# Simulated properties of VCo5F20, polymorph S9 (part 1 of 2)

The nominal charges in VCo5F20 are V +5, Co +3 and F -1. A structure search gave the polymorphs and their orderings their names. “The learned potential” is the interatomic potential of that search. PET-MAD and PET-OMat are open learned potentials, and are named wherever they're used. Our DFT code, like VASP, is a plane-wave DFT code. These logs supplement a report on the compound, whose other calculations supply the inputs that aren't derived here.

S9, an ordered state, as relaxed in r²SCAN+rVV10 with no U, in fractional coordinates:
P1; a 4.839, b 5.292, c 11.968, α 80.4, β 89.8, γ 89.5
V 0.568 0.741 0.591
Co 0.534 0.113 0.994
Co 0.535 0.923 0.290
Co 0.040 0.617 0.009
Co 0.044 0.411 0.312
Co 0.053 0.397 0.784
F 0.395 0.830 0.455
F 0.220 0.118 0.256
F 0.839 0.720 0.337
F 0.250 0.541 0.649
F 0.901 0.501 0.150
F 0.866 0.326 0.943
F 0.386 0.221 0.848
F 0.209 0.919 0.039
F 0.853 0.914 0.545
F 0.397 0.981 0.646
F 0.728 0.630 0.730
F 0.348 0.633 0.250
F 0.710 0.214 0.337
F 0.895 0.134 0.747
F 0.371 0.408 0.042
F 0.166 0.678 0.856
F 0.715 0.819 0.957
F 0.689 0.020 0.140
F 0.180 0.335 0.446
F 0.678 0.457 0.551
V has 6 F at 1.70–1.94 Å; Co has 5 or 6 F at 1.72–2.07 Å (uncounted ones from 2.09).
By those neighbours, no two V share an anion; the Co polyhedra share corners with one another and form sheets. All the bonds between cations and anions together form a three-dimensional network.

A calculation below may use another cell or other axes, or relax the structure again.

## Magnetism of VCo5F20, polymorph S9

The report has this polymorph's magnetic study, which fixed its Hubbard U as follows.

Our DFT code, linear response in r²SCAN+U, polymorph S9, in a first state, with U in = Co 4.0 eV, cell repeated 2×1×1
Crystal: 52 atoms, lattice volume = 604.357 Å³
Co (atom 21 and its equivalents): n₀ = 6.6253, χ₀ = -0.1662 eV⁻¹, χ = -0.0939 eV⁻¹, U = 4.630 eV
Co (atom 22 and its equivalents): n₀ = 6.6248, χ₀ = -0.1667 eV⁻¹, χ = -0.0937 eV⁻¹, U = 4.670 eV
Co (atom 23 and its equivalents): n₀ = 6.6338, χ₀ = -0.1675 eV⁻¹, χ = -0.0940 eV⁻¹, U = 4.672 eV
Co (atom 24 and its equivalents): n₀ = 6.6786, χ₀ = -0.1823 eV⁻¹, χ = -0.0927 eV⁻¹, U = 5.303 eV
Co (atom 25 and its equivalents): n₀ = 6.6974, χ₀ = -0.1880 eV⁻¹, χ = -0.0948 eV⁻¹, U = 5.225 eV

Our DFT code, linear response in r²SCAN+U, polymorph S9, in the lowest state of that study, with U in = Co 4.9 eV, cell repeated 2×1×1
Crystal: 52 atoms, lattice volume = 604.357 Å³
Co (atom 21 and its equivalents): n₀ = 6.5987, χ₀ = -0.1556 eV⁻¹, χ = -0.0911 eV⁻¹, U = 4.555 eV
Co (atom 22 and its equivalents): n₀ = 6.5983, χ₀ = -0.1554 eV⁻¹, χ = -0.0906 eV⁻¹, U = 4.599 eV
Co (atom 23 and its equivalents): n₀ = 6.6078, χ₀ = -0.1567 eV⁻¹, χ = -0.0910 eV⁻¹, U = 4.608 eV
Co (atom 24 and its equivalents): n₀ = 6.6531, χ₀ = -0.1715 eV⁻¹, χ = -0.0902 eV⁻¹, U = 5.262 eV
Co (atom 25 and its equivalents): n₀ = 6.6718, χ₀ = -0.1776 eV⁻¹, χ = -0.0925 eV⁻¹, U = 5.185 eV

U by element, polymorph S9. The U used comes from the state before the last search, as the mean over that element's sites, and the last column is how far it moves when recalculated in that search's lowest state
element  U used (eV)  from             change (eV)
Co       4.9          linear response  -0.06

## The Hubbard U of VCo5F20, polymorph S9

Semilocal functionals spread the electrons of a partly filled d or f shell too far, because each electron partly repels itself. DFT+U adds a penalty on fractional occupations of that shell, and its strength U has to come from somewhere. Here it is calculated in two ways, in VASP 6.6.1 with r²SCAN.

The structure is polymorph S9. These are its lattice vectors in Å, and its atoms with their fractional coordinates:

```
   4.8393    0.0018   -0.0097
   0.0475    5.2920   -0.0369
   0.0607    2.0868   11.7846
1 F 0.3946 0.8295 0.4554
2 F 0.2200 0.1183 0.2560
3 F 0.8395 0.7204 0.3375
4 F 0.2499 0.5411 0.6489
5 F 0.9011 0.5015 0.1496
6 F 0.8662 0.3256 0.9434
7 F 0.3859 0.2210 0.8482
8 F 0.2089 0.9190 0.0387
9 F 0.8527 0.9140 0.5451
10 F 0.3973 0.9811 0.6460
11 F 0.7282 0.6302 0.7303
12 F 0.3480 0.6328 0.2505
13 F 0.7097 0.2142 0.3372
14 F 0.8946 0.1335 0.7471
15 F 0.3706 0.4080 0.0420
16 F 0.1658 0.6781 0.8559
17 F 0.7148 0.8195 0.9567
18 F 0.6886 0.0196 0.1398
19 F 0.1803 0.3352 0.4463
20 F 0.6779 0.4572 0.5512
21 V 0.5679 0.7415 0.5913
22 Co 0.5342 0.1133 0.9935
23 Co 0.5351 0.9232 0.2902
24 Co 0.0401 0.6168 0.0093
25 Co 0.0440 0.4112 0.3119
26 Co 0.0531 0.3966 0.7838
```

### The U that matches a hybrid functional

A hybrid functional removes part of the same self-interaction error as a U does, with no parameter for each element. So one way to fix U is to ask at which value r²SCAN+U leaves the same moment on the open shell as HSE06 does. That moment measures how far the shell's electrons are shared with its neighbours. All these runs have the cell of 26 atoms, a 3×3×1 k-mesh and a cutoff of 500 eV, so that they can be compared directly. The U has Dudarev's form, in which it stands for U − J. Every run starts from the orbitals at U = 4 eV, directly or through its neighbours in U, and is restarted if it doesn't settle, sometimes from free atoms. The inputs shown are excerpts, and the cycles shown are the last start's last. HSE06 has PRECFOCK = Fast. In the tables of moments, ion 22 is Co, ion 23 is Co, ion 24 is Co, ion 25 is Co, ion 26 is Co.

#### r²SCAN+U at U = 0 eV

```
DAV:  13    -0.209509154570E+03   -0.52702E-04   -0.46463E-04  5610   0.210E-01    0.431E-02
DAV:  14    -0.209509175075E+03   -0.20506E-04   -0.46635E-05  2475   0.116E-01
   1 F= -.20950918E+03 E0= -.20950918E+03  d E =-.419872E-16  mag=    20.0000

 magnetization (x)
# of ion       s       p       d       f       tot
   22        0.009   0.008   3.252  -0.000   3.269
   23        0.010   0.009   3.236  -0.000   3.255
   24        0.009   0.009   3.243  -0.000   3.261
   25        0.010   0.016   3.210   0.000   3.236
   26        0.013   0.011   3.172  -0.000   3.195
```

| Spin | Highest filled level (eV) | Lowest empty level (eV) |
| --- | --- | --- |
| 1 | 0.3091 | 1.6009 |
| 2 | 0.2371 | 0.9424 |

The gap is 0.9424 − (0.3091) = 0.6333 eV.

#### r²SCAN+U at U = 2 eV

```
DAV:   8    -0.205694725498E+03    0.11763E-03   -0.51623E-04  5970   0.430E-01    0.571E-02
DAV:   9    -0.205694723573E+03    0.19246E-05   -0.11716E-04  3330   0.200E-01
   1 F= -.20569472E+03 E0= -.20569472E+03  d E =-.124090E-12  mag=    20.0000

 magnetization (x)
# of ion       s       p       d       f       tot
   22        0.010   0.010   3.327  -0.000   3.347
   23        0.011   0.010   3.321  -0.000   3.341
   24        0.009   0.010   3.318  -0.000   3.338
   25        0.010   0.017   3.271   0.000   3.299
   26        0.013   0.013   3.244  -0.000   3.270
```

| Spin | Highest filled level (eV) | Lowest empty level (eV) |
| --- | --- | --- |
| 1 | -0.1769 | 1.6393 |
| 2 | -0.4534 | 1.2935 |

The gap is 1.2935 − (-0.1769) = 1.4704 eV.

#### r²SCAN+U at U = 4 eV

```
ENCUT = 500
LASPH = True
LMAXMIX = 6
EDIFF = 2.6e-05
ISMEAR = 0
SIGMA = 0.03
ISPIN = 2
LDAU = True
LDAUTYPE = 2
LDAUL = -1 -1 2
LDAUU = 0 0 4
LDAUJ = 0 0 0
METAGGA = R2SCAN
ISTART = 0
ICHARG = 2
```

```
DAV:  57    -0.202254133754E+03   -0.41942E-04   -0.10692E-04  3690   0.661E-02    0.175E-02
DAV:  58    -0.202254125201E+03    0.85526E-05   -0.22692E-05  2160   0.100E-01
   1 F= -.20225413E+03 E0= -.20225413E+03  d E =-.441395E-70  mag=    20.0000

 magnetization (x)
# of ion       s       p       d       f       tot
   22        0.010   0.011   3.397  -0.000   3.418
   23        0.011   0.011   3.392  -0.000   3.414
   24        0.010   0.011   3.387  -0.000   3.408
   25        0.011   0.018   3.337   0.000   3.367
   26        0.014   0.014   3.314  -0.000   3.342
```

| Spin | Highest filled level (eV) | Lowest empty level (eV) |
| --- | --- | --- |
| 1 | -0.5739 | 1.6791 |
| 2 | -0.9169 | 1.6216 |

The gap is 1.6216 − (-0.5739) = 2.1955 eV.

#### r²SCAN+U at U = 6 eV

```
DAV:  10    -0.199127787926E+03    0.42318E-04   -0.95258E-06  2685   0.161E-01    0.212E-02
DAV:  11    -0.199127787131E+03    0.79492E-06   -0.21615E-05  2850   0.133E-01
   1 F= -.19912779E+03 E0= -.19912779E+03  d E =-.722022E-17  mag=    20.0000

 magnetization (x)
# of ion       s       p       d       f       tot
   22        0.011   0.012   3.462  -0.000   3.485
   23        0.012   0.012   3.457  -0.000   3.481
   24        0.011   0.012   3.451  -0.000   3.474
   25        0.012   0.019   3.401   0.000   3.433
   26        0.015   0.015   3.381  -0.000   3.410
```

| Spin | Highest filled level (eV) | Lowest empty level (eV) |
| --- | --- | --- |
| 1 | -0.8720 | 1.7297 |
| 2 | -0.9342 | 1.6911 |

The gap is 1.6911 − (-0.8720) = 2.5631 eV.

#### r²SCAN+U at U = 8 eV

```
DAV:  10    -0.196288651743E+03    0.46364E-04   -0.15746E-05  2580   0.159E-01    0.214E-02
DAV:  11    -0.196288650501E+03    0.12419E-05   -0.45597E-05  3180   0.181E-01
   1 F= -.19628865E+03 E0= -.19628865E+03  d E =-.450721E-23  mag=    20.0000

 magnetization (x)
# of ion       s       p       d       f       tot
   22        0.012   0.013   3.522   0.000   3.547
   23        0.013   0.013   3.517  -0.000   3.543
   24        0.012   0.014   3.511  -0.000   3.537
   25        0.013   0.020   3.462   0.000   3.496
   26        0.016   0.016   3.444  -0.000   3.475
```

| Spin | Highest filled level (eV) | Lowest empty level (eV) |
| --- | --- | --- |
| 1 | -1.0045 | 1.7883 |
| 2 | -0.8455 | 1.7596 |

The gap is 1.7596 − (-0.8455) = 2.6051 eV.

#### r²SCAN+U at U = 10 eV

```
DAV:  10    -0.193716570538E+03    0.60158E-04   -0.19473E-05  2550   0.143E-01    0.180E-02
DAV:  11    -0.193716575663E+03   -0.51256E-05   -0.76098E-05  3285   0.184E-01
   1 F= -.19371658E+03 E0= -.19371658E+03  d E =-.146850E-71  mag=    20.0000

 magnetization (x)
# of ion       s       p       d       f       tot
   22        0.013   0.014   3.578   0.000   3.605
   23        0.014   0.014   3.573  -0.000   3.601
   24        0.013   0.015   3.567  -0.000   3.595
   25        0.014   0.021   3.520   0.000   3.555
   26        0.017   0.017   3.503  -0.000   3.537
```

| Spin | Highest filled level (eV) | Lowest empty level (eV) |
| --- | --- | --- |
| 1 | -0.8581 | 1.8472 |
| 2 | -0.7247 | 1.8254 |

The gap is 1.8254 − (-0.7247) = 2.5501 eV.

#### HSE06

```
ENCUT = 500
LASPH = True
LMAXMIX = 6
EDIFF = 0.000104
ISMEAR = 0
SIGMA = 0.03
ISPIN = 2
GGA = PE
LHFCALC = True
HFSCREEN = 0.20787
PRECFOCK = Fast
ISTART = 1
ICHARG = 0
```

```
DAV:   7    -0.183492304561E+03    0.16942E-03   -0.30914E-04  3825   0.366E-01    0.268E-01
DAV:   8    -0.183492233162E+03    0.71399E-04   -0.15800E-04  2925   0.218E-01
   1 F= -.18349223E+03 E0= -.18349223E+03  d E =-.661218E-88  mag=    20.0000

 magnetization (x)
# of ion       s       p       d       f       tot
   22        0.007   0.007   3.376   0.000   3.390
   23        0.008   0.008   3.368   0.000   3.385
   24        0.007   0.008   3.363   0.000   3.378
   25        0.008   0.015   3.307   0.000   3.330
   26        0.011   0.010   3.285   0.000   3.306
```

| Spin | Highest filled level (eV) | Lowest empty level (eV) |
| --- | --- | --- |
| 1 | -1.2169 | 2.0834 |
| 2 | -1.5968 | 1.7579 |

The gap is 1.7579 − (-1.2169) = 2.9748 eV.

#### Matching

HSE06's gap is 2.9748 eV, and the scan's gaps run from 0.6333 to 2.6051 eV. No two neighbouring runs with a gap and HSE06's spin state lie on either side of it, so the gap fixes no U.

The gap reaches half of HSE06's at U = 2 + 2 × (1.4874 − 1.4704) / (2.1955 − 1.4704) = 2.05 eV. No shell that gets a U is given a lower one, so that the crystal stays clearly an insulator, as it is in HSE06.

Co's mean moment is 3.3398 μB in HSE06, and 3.2962 and 3.3654 at U = 2 and 4 eV. So U = 2 + 2 × (3.3398 − 3.2962) / (3.3654 − 3.2962) = 3.26 eV. Atom by atom the same working gives 3.40, 3.32, 3.30, 3.09, 3.17, and those that match have a standard deviation of 0.11 eV. The moment changes by 0.0346 μB per eV there, so its last printed digit is worth 0.03 eV. In quadrature these give ± 0.12 eV, which is numerical only.

### Linear response

The exact energy is straight between whole numbers of electrons, and a semilocal functional's is curved. DFT+U assumes that the same should hold for one shell. Linear response measures that curvature. The levels of one atom's shell are lowered by a small amount α, and the shell's electrons N are counted. With the density held the answer is χ₀ = dN/dα, which comes from the orbitals mixing anew, and in a metal also from their refilling. Once the density is self-consistent it is χ, which the electrons' repulsion has made smaller. Then U = 1/χ − 1/χ₀. In VASP the shift is LDAUTYPE = 3, whose LDAUU and LDAUJ lower the two spins' levels. It can't be joined with a U, so the state that answers is plain r²SCAN's. A meta-GGA's potential depends on the kinetic-energy density too, so that is held along with the density. The occupation matrices are held with them, which is why the bare count is read from the table of charges. Only the shifted atom's own answer is inverted, and not the matrix over all sites.

#### Co (atom 22), in a cell of 26 atoms

The cell is the primitive one, which puts the shifted atom's nearest image 4.84 Å away, and the k-mesh is 3×3×2. The shifted atom is made a species of its own, so these outputs number the ions anew, with it as ion 1. Of the other Co, ion 23 lies 3.52 Å from it, ion 24 lies 3.55 Å from it, ion 25 lies 4.95 Å from it, ion 26 lies 3.56 Å from it.

The main lines of the ground state's input and its cycles, both from its last start if it needed several, the shell's occupation matrix for each spin, and the charges and moments:

```
ENCUT = 500
LASPH = True
LMAXMIX = 6
EDIFF = 5.2e-07
ISMEAR = 0
SIGMA = 0.03
ISPIN = 2
METAGGA = R2SCAN
LDAU = True
LDAUTYPE = 3
LDAUL = 2 -1 -1 2
LDAUU = 0 0 0 0
LDAUJ = 0 0 0 0
ISTART = 0
ICHARG = 2
```

```
       N       E                     dE             d eps       ncg     rms          rms(c)
DAV:   1     0.671280541161E+04    0.67128E+04   -0.10311E+05  9648   0.306E+03
DAV:   2     0.155099661848E+04   -0.51618E+04   -0.46345E+04  9306   0.128E+03
DAV:   3    -0.477136136326E+01   -0.15558E+04   -0.14445E+04 11925   0.802E+02
DAV:   4    -0.299913734157E+03   -0.29514E+03   -0.25759E+03 12132   0.413E+02
DAV:   5    -0.354098156947E+03   -0.54184E+02   -0.51742E+02 12222   0.277E+02
DAV:   6    -0.362828741825E+03   -0.87306E+01   -0.84638E+01 12240   0.108E+02    0.574E+01
DAV:   7    -0.225649695997E+03    0.13718E+03   -0.18869E+02 10935   0.230E+02    0.323E+01
DAV:   8    -0.216613526106E+03    0.90362E+01   -0.44817E+01 11997   0.142E+02    0.399E+01
DAV:   9    -0.210443910793E+03    0.61696E+01   -0.20868E+01 11754   0.104E+02    0.246E+01
DAV:  10    -0.210637277013E+03   -0.19337E+00   -0.14233E+01 11592   0.896E+01    0.320E+01
DAV:  11    -0.208861351255E+03    0.17759E+01   -0.75090E+00 11079   0.694E+01    0.219E+01
DAV:  12    -0.208670855342E+03    0.19050E+00   -0.34670E+00 10881   0.443E+01    0.127E+01
DAV:  13    -0.209164457399E+03   -0.49360E+00   -0.15033E+00 11583   0.235E+01    0.105E+01
DAV:  14    -0.209387480649E+03   -0.22302E+00   -0.85384E-01 11178   0.300E+01    0.655E+00
DAV:  15    -0.209418431029E+03   -0.30950E-01   -0.79925E-01 12204   0.164E+01    0.357E+00
DAV:  16    -0.209505224884E+03   -0.86794E-01   -0.29526E-01 10710   0.174E+01    0.200E+00
DAV:  17    -0.209515559244E+03   -0.10334E-01   -0.83725E-02 11628   0.721E+00    0.101E+00
DAV:  18    -0.209506948960E+03    0.86103E-02   -0.23866E-02 11457   0.440E+00    0.691E-01
DAV:  19    -0.209509985032E+03   -0.30361E-02   -0.84533E-03 12240   0.231E+00    0.452E-01
DAV:  20    -0.209510706238E+03   -0.72121E-03   -0.34139E-03 12195   0.223E+00    0.308E-01
DAV:  21    -0.209510796372E+03   -0.90134E-04   -0.31844E-03 12186   0.166E+00    0.222E-01
DAV:  22    -0.209511237607E+03   -0.44124E-03   -0.14676E-03 12150   0.977E-01    0.198E-01
DAV:  23    -0.209511401986E+03   -0.16438E-03   -0.14781E-03 11925   0.138E+00    0.147E-01
DAV:  24    -0.209511771760E+03   -0.36977E-03   -0.20527E-03 12150   0.110E+00    0.127E-01
DAV:  25    -0.209512134964E+03   -0.36320E-03   -0.10374E-03 12204   0.741E-01    0.107E-01
DAV:  26    -0.209512366502E+03   -0.23154E-03   -0.84030E-04 12123   0.778E-01    0.990E-02
DAV:  27    -0.209512489699E+03   -0.12320E-03   -0.11897E-03 11835   0.925E-01    0.947E-02
DAV:  28    -0.209512165677E+03    0.32402E-03   -0.28270E-03 11835   0.147E+00    0.942E-02
DAV:  29    -0.209512702800E+03   -0.53712E-03   -0.17244E-03 12204   0.683E-01    0.630E-02
DAV:  30    -0.209512881533E+03   -0.17873E-03   -0.52188E-04 11673   0.614E-01    0.369E-02
DAV:  31    -0.209512950587E+03   -0.69054E-04   -0.13778E-04 11871   0.271E-01    0.314E-02
DAV:  32    -0.209512925962E+03    0.24625E-04   -0.25679E-04 11781   0.425E-01    0.324E-02
DAV:  33    -0.209512967117E+03   -0.41155E-04   -0.12764E-04 11223   0.252E-01    0.222E-02
DAV:  34    -0.209512921507E+03    0.45610E-04   -0.23472E-04 11799   0.403E-01    0.238E-02
DAV:  35    -0.209512990617E+03   -0.69109E-04   -0.64972E-05 11583   0.134E-01    0.115E-02
DAV:  36    -0.209512985533E+03    0.50838E-05   -0.28271E-05  9189   0.156E-01    0.117E-02
DAV:  37    -0.209512989898E+03   -0.43647E-05   -0.96914E-06  7776   0.761E-02    0.780E-03
DAV:  38    -0.209512991625E+03   -0.17278E-05   -0.52988E-06  6417   0.728E-02    0.516E-03
DAV:  39    -0.209512991605E+03    0.20606E-07   -0.71608E-06  7173   0.587E-02    0.432E-03
DAV:  40    -0.209512993247E+03   -0.16424E-05   -0.34556E-06  6219   0.241E-02    0.225E-03
DAV:  41    -0.209512993405E+03   -0.15805E-06   -0.14495E-06  4698   0.143E-02
   1 F= -.20951299E+03 E0= -.20951299E+03  d E =-.299804E-27  mag=    20.0000
```

```
spin component  1
  0.9690 -0.0077  0.0014 -0.0055  0.0116
 -0.0077  0.9581 -0.0043 -0.0040 -0.0049
  0.0014 -0.0043  0.9701  0.0162  0.0031
 -0.0055 -0.0040  0.0162  0.9619  0.0031
  0.0116 -0.0049  0.0031  0.0031  0.9592
spin component  2
  0.3294  0.0763 -0.1055  0.2092 -0.0989
  0.0763  0.1673 -0.1131  0.1137 -0.0777
 -0.1055 -0.1131  0.2911 -0.1610  0.1467
  0.2092  0.1137 -0.1610  0.5412 -0.2003
 -0.0989 -0.0777  0.1467 -0.2003  0.2333
```

```
 total charge
# of ion       s       p       d       f       tot
    1        2.142   6.291   6.356   0.021  14.810
   23        2.143   6.291   6.358   0.022  14.814
   24        2.144   6.294   6.361   0.022  14.820
   25        2.144   6.294   6.385   0.023  14.846
   26        2.146   6.299   6.398   0.024  14.867

 magnetization (x)
# of ion       s       p       d       f       tot
    1        0.009   0.008   3.252  -0.000   3.269
   23        0.010   0.009   3.236  -0.000   3.255
   24        0.009   0.009   3.243  -0.000   3.261
   25        0.010   0.016   3.210   0.000   3.236
   26        0.013   0.011   3.172  -0.000   3.195
```

The two traces add to 4.8183 + 1.5623 = 6.3806 d electrons. The table of charges is a slightly different projection, and has 6.356. A run with the density held has this input, and a self-consistent one ICHARG = 1 in place of 11:

```
ENCUT = 500
LASPH = True
LMAXMIX = 6
EDIFF = 5.2e-07
ISMEAR = 0
SIGMA = 0.03
ISPIN = 2
METAGGA = R2SCAN
LDAU = True
LDAUTYPE = 3
LDAUL = 2 -1 -1 2
LDAUU = 0.2 0.0 0.0 0.0
LDAUJ = 0.2 0.0 0.0 0.0
ISTART = 1
ICHARG = 11
```

With the density held, and LDAUU = 0 and LDAUJ = 0, which should give back the ground state:

```
DAV:   5    -0.209512993134E+03   -0.11307E-07   -0.11621E-07  3708   0.563E-03
DAV:   6    -0.209512993144E+03   -0.99390E-08   -0.95083E-08  3708   0.512E-03
   1 F= -.20951299E+03 E0= -.20951299E+03  d E =-.148190E-24  mag=    20.0000

 total charge
# of ion       s       p       d       f       tot
    1        2.142   6.291   6.356   0.021  14.810
   23        2.143   6.291   6.358   0.022  14.814
   24        2.144   6.294   6.361   0.022  14.820
   25        2.144   6.294   6.385   0.023  14.846
   26        2.146   6.299   6.398   0.024  14.867

 magnetization (x)
# of ion       s       p       d       f       tot
    1        0.009   0.008   3.252  -0.000   3.269
   23        0.010   0.009   3.236  -0.000   3.255
   24        0.009   0.009   3.243  -0.000   3.261
   25        0.010   0.016   3.210   0.000   3.236
   26        0.013   0.011   3.172  -0.000   3.195
```

With the density held, and LDAUU = 0.2 and LDAUJ = 0.2:

```
DAV:   5    -0.210793954981E+03   -0.10809E-06   -0.10817E-06  3708   0.167E-02
DAV:   6    -0.210793955051E+03   -0.70402E-07   -0.70368E-07  3708   0.112E-02
   1 F= -.21079396E+03 E0= -.21079396E+03  d E =-.347651E-25  mag=    20.0000

 total charge
# of ion       s       p       d       f       tot
    1        2.142   6.291   6.405   0.021  14.859
   23        2.143   6.291   6.356   0.022  14.811
   24        2.144   6.294   6.352   0.022  14.811
   25        2.144   6.294   6.385   0.023  14.846
   26        2.146   6.299   6.395   0.024  14.864

 magnetization (x)
# of ion       s       p       d       f       tot
    1        0.009   0.008   3.207  -0.000   3.225
   23        0.010   0.009   3.239  -0.000   3.258
   24        0.009   0.009   3.251  -0.000   3.269
   25        0.010   0.016   3.211   0.000   3.237
   26        0.013   0.011   3.174  -0.000   3.198
```

With the density held, and LDAUU = -0.2 and LDAUJ = -0.2:

```
DAV:   5    -0.208241519927E+03   -0.11896E-06   -0.11885E-06  3735   0.169E-02
DAV:   6    -0.208241520004E+03   -0.77504E-07   -0.77767E-07  3708   0.117E-02
   1 F= -.20824152E+03 E0= -.20824152E+03  d E =-.346648E-25  mag=    20.0000

 total charge
# of ion       s       p       d       f       tot
    1        2.142   6.291   6.310   0.021  14.764
   23        2.143   6.291   6.360   0.022  14.815
   24        2.144   6.294   6.370   0.022  14.829
   25        2.144   6.294   6.385   0.023  14.847
   26        2.146   6.299   6.400   0.024  14.869

 magnetization (x)
# of ion       s       p       d       f       tot
    1        0.009   0.008   3.293  -0.000   3.310
   23        0.010   0.009   3.235  -0.000   3.254
   24        0.009   0.009   3.234  -0.000   3.251
   25        0.010   0.016   3.210   0.000   3.236
   26        0.013   0.011   3.169  -0.000   3.193
```

Self-consistent, with LDAUU = 0.2 and LDAUJ = 0.2:

```
DAV:  10    -0.210790543849E+03    0.61242E-06   -0.22715E-07  4140   0.149E-02    0.188E-03
DAV:  11    -0.210790543586E+03    0.26369E-06   -0.38949E-07  4167   0.130E-02
   1 F= -.21079054E+03 E0= -.21079054E+03  d E =-.161853E-25  mag=    20.0000

spin component  1
  0.9691 -0.0077  0.0014 -0.0055  0.0115
 -0.0077  0.9580 -0.0043 -0.0041 -0.0049
  0.0014 -0.0043  0.9701  0.0162  0.0031
 -0.0055 -0.0041  0.0162  0.9618  0.0031
  0.0115 -0.0049  0.0031  0.0031  0.9593
spin component  2
  0.3330  0.0766 -0.1047  0.2082 -0.0987
  0.0766  0.1700 -0.1136  0.1133 -0.0772
 -0.1047 -0.1136  0.2938 -0.1608  0.1467
  0.2082  0.1133 -0.1608  0.5441 -0.1994
 -0.0987 -0.0772  0.1467 -0.1994  0.2353
```

The traces are 4.8183 + 1.5762 = 6.3945.

Self-consistent, with LDAUU = -0.2 and LDAUJ = -0.2:

```
DAV:  10    -0.208238231575E+03   -0.73811E-06   -0.22772E-07  4140   0.167E-02    0.170E-03
DAV:  11    -0.208238231688E+03   -0.11262E-06   -0.40181E-07  4140   0.121E-02
   1 F= -.20823823E+03 E0= -.20823823E+03  d E =-.734574E-20  mag=    20.0000

spin component  1
  0.9691 -0.0077  0.0014 -0.0055  0.0116
 -0.0077  0.9581 -0.0043 -0.0040 -0.0048
  0.0014 -0.0043  0.9701  0.0162  0.0031
 -0.0055 -0.0040  0.0162  0.9619  0.0032
  0.0116 -0.0048  0.0031  0.0032  0.9592
spin component  2
  0.3257  0.0757 -0.1065  0.2101 -0.0987
  0.0757  0.1643 -0.1126  0.1139 -0.0779
 -0.1065 -0.1126  0.2888 -0.1618  0.1468
  0.2101  0.1139 -0.1618  0.5386 -0.2007
 -0.0987 -0.0779  0.1468 -0.2007  0.2309
```

The traces are 4.8184 + 1.5483 = 6.3667.

With the density held, and LDAUU = 0.1 and LDAUJ = 0.1:

```
DAV:   5    -0.210152247702E+03   -0.72519E-07   -0.72742E-07  3708   0.146E-02
DAV:   6    -0.210152247754E+03   -0.51958E-07   -0.51782E-07  3708   0.929E-03
   1 F= -.21015225E+03 E0= -.21015225E+03  d E =-.444435E-25  mag=    20.0000

 total charge
# of ion       s       p       d       f       tot
    1        2.142   6.291   6.380   0.021  14.834
   23        2.143   6.291   6.357   0.022  14.812
   24        2.144   6.294   6.356   0.022  14.815
   25        2.144   6.294   6.385   0.023  14.846
   26        2.146   6.299   6.396   0.024  14.866

 magnetization (x)
# of ion       s       p       d       f       tot
    1        0.009   0.008   3.230  -0.000   3.247
   23        0.010   0.009   3.237  -0.000   3.256
   24        0.009   0.009   3.247  -0.000   3.265
   25        0.010   0.016   3.210   0.000   3.236
   26        0.013   0.011   3.173  -0.000   3.197
```

With the density held, and LDAUU = -0.1 and LDAUJ = -0.1:

```
DAV:   5    -0.208876104582E+03   -0.68321E-07   -0.68394E-07  3708   0.142E-02
DAV:   6    -0.208876104631E+03   -0.48429E-07   -0.48539E-07  3708   0.916E-03
   1 F= -.20887610E+03 E0= -.20887610E+03  d E =-.376842E-25  mag=    20.0000

 total charge
# of ion       s       p       d       f       tot
    1        2.142   6.291   6.333   0.021  14.787
   23        2.143   6.291   6.359   0.022  14.814
   24        2.144   6.294   6.365   0.022  14.824
   25        2.144   6.294   6.385   0.023  14.847
   26        2.146   6.299   6.399   0.024  14.868

 magnetization (x)
# of ion       s       p       d       f       tot
    1        0.009   0.008   3.273  -0.000   3.290
   23        0.010   0.009   3.236  -0.000   3.254
   24        0.009   0.009   3.238  -0.000   3.256
   25        0.010   0.016   3.210   0.000   3.236
   26        0.013   0.011   3.170  -0.000   3.194
```

Self-consistent, with LDAUU = 0.1 and LDAUJ = 0.1:

```
DAV:   9    -0.210151418807E+03    0.98140E-06   -0.33231E-07  4221   0.108E-02    0.136E-03
DAV:  10    -0.210151418546E+03    0.26070E-06   -0.18445E-07  4086   0.979E-03
   1 F= -.21015142E+03 E0= -.21015142E+03  d E =-.523170E-25  mag=    20.0000

spin component  1
  0.9691 -0.0077  0.0014 -0.0055  0.0115
 -0.0077  0.9581 -0.0043 -0.0041 -0.0048
  0.0014 -0.0043  0.9701  0.0162  0.0031
 -0.0055 -0.0041  0.0162  0.9618  0.0031
  0.0115 -0.0048  0.0031  0.0031  0.9593
spin component  2
  0.3312  0.0764 -0.1052  0.2087 -0.0988
  0.0764  0.1686 -0.1134  0.1134 -0.0774
 -0.1052 -0.1134  0.2925 -0.1610  0.1467
  0.2087  0.1134 -0.1610  0.5427 -0.1998
 -0.0988 -0.0774  0.1467 -0.1998  0.2342
```

The traces are 4.8184 + 1.5692 = 6.3876.

Self-consistent, with LDAUU = -0.1 and LDAUJ = -0.1:

```
DAV:   9    -0.208875264546E+03   -0.78306E-06   -0.35248E-07  4185   0.121E-02    0.132E-03
DAV:  10    -0.208875264765E+03   -0.21960E-06   -0.15953E-07  4140   0.112E-02
   1 F= -.20887526E+03 E0= -.20887526E+03  d E =-.511823E-23  mag=    20.0000

spin component  1
  0.9691 -0.0077  0.0014 -0.0055  0.0116
 -0.0077  0.9581 -0.0043 -0.0040 -0.0049
  0.0014 -0.0043  0.9701  0.0162  0.0031
 -0.0055 -0.0040  0.0162  0.9618  0.0032
  0.0116 -0.0049  0.0031  0.0032  0.9592
spin component  2
  0.3276  0.0759 -0.1061  0.2097 -0.0987
  0.0759  0.1658 -0.1129  0.1138 -0.0778
 -0.1061 -0.1129  0.2901 -0.1615  0.1467
  0.2097  0.1138 -0.1615  0.5400 -0.2004
 -0.0987 -0.0778  0.1467 -0.2004  0.2320
```

The traces are 4.8183 + 1.5555 = 6.3738.

With the density held, and LDAUU = 0.2 and LDAUJ = -0.2:

```
DAV:   5    -0.210168837742E+03   -0.10911E-06   -0.10914E-06  3735   0.167E-02
DAV:   6    -0.210168837813E+03   -0.70810E-07   -0.70939E-07  3708   0.113E-02
   1 F= -.21016884E+03 E0= -.21016884E+03  d E =-.265775E-25  mag=    20.0000

 total charge
# of ion       s       p       d       f       tot
    1        2.142   6.291   6.315   0.021  14.769
   23        2.143   6.291   6.360   0.022  14.815
   24        2.144   6.294   6.370   0.022  14.829
   25        2.144   6.294   6.385   0.023  14.847
   26        2.146   6.299   6.400   0.024  14.869

 magnetization (x)
# of ion       s       p       d       f       tot
    1        0.009   0.008   3.298  -0.000   3.315
   23        0.010   0.009   3.235  -0.000   3.254
   24        0.009   0.009   3.234  -0.000   3.251
   25        0.010   0.016   3.210   0.000   3.236
   26        0.013   0.011   3.169  -0.000   3.193
```

With the density held, and LDAUU = -0.2 and LDAUJ = 0.2:

```
DAV:   5    -0.208866637166E+03   -0.11777E-06   -0.11788E-06  3708   0.170E-02
DAV:   6    -0.208866637243E+03   -0.77249E-07   -0.77196E-07  3708   0.116E-02
   1 F= -.20886664E+03 E0= -.20886664E+03  d E =-.453125E-25  mag=    20.0000

 total charge
# of ion       s       p       d       f       tot
    1        2.142   6.291   6.400   0.021  14.854
   23        2.143   6.291   6.356   0.022  14.811
   24        2.144   6.294   6.352   0.022  14.811
   25        2.144   6.294   6.385   0.023  14.846
   26        2.146   6.299   6.395   0.024  14.864

 magnetization (x)
# of ion       s       p       d       f       tot
    1        0.009   0.008   3.203  -0.000   3.220
   23        0.010   0.009   3.239  -0.000   3.258
   24        0.009   0.009   3.252  -0.000   3.269
   25        0.010   0.016   3.211   0.000   3.237
   26        0.013   0.011   3.174  -0.000   3.198
```

Self-consistent, with LDAUU = 0.2 and LDAUJ = -0.2:

```
DAV:   9    -0.210166377378E+03    0.54802E-06   -0.49970E-07  4167   0.183E-02    0.262E-03
DAV:  10    -0.210166377318E+03    0.59452E-07   -0.59578E-07  4356   0.170E-02
   1 F= -.21016638E+03 E0= -.21016638E+03  d E =-.424221E-20  mag=    20.0000

spin component  1
  0.9699 -0.0076  0.0014 -0.0054  0.0114
 -0.0076  0.9590 -0.0043 -0.0040 -0.0048
  0.0014 -0.0043  0.9709  0.0160  0.0030
 -0.0054 -0.0040  0.0160  0.9628  0.0031
  0.0114 -0.0048  0.0030  0.0031  0.9601
spin component  2
  0.3245  0.0755 -0.1068  0.2103 -0.0986
  0.0755  0.1635 -0.1124  0.1139 -0.0780
 -0.1068 -0.1124  0.2881 -0.1619  0.1467
  0.2103  0.1139 -0.1619  0.5376 -0.2009
 -0.0986 -0.0780  0.1467 -0.2009  0.2302
```

The traces are 4.8227 + 1.5439 = 6.3666.

Self-consistent, with LDAUU = -0.2 and LDAUJ = 0.2:

```
DAV:   9    -0.208864244452E+03    0.36560E-06   -0.50931E-07  4284   0.176E-02    0.289E-03
DAV:  10    -0.208864244301E+03    0.15092E-06   -0.58692E-07  4419   0.170E-02
   1 F= -.20886424E+03 E0= -.20886424E+03  d E =-.860124E-26  mag=    20.0000

spin component  1
  0.9682 -0.0079  0.0014 -0.0056  0.0117
 -0.0079  0.9570 -0.0043 -0.0042 -0.0049
  0.0014 -0.0043  0.9692  0.0164  0.0031
 -0.0056 -0.0042  0.0164  0.9608  0.0032
  0.0117 -0.0049  0.0031  0.0032  0.9583
spin component  2
  0.3343  0.0768 -0.1044  0.2079 -0.0988
  0.0768  0.1710 -0.1138  0.1132 -0.0771
 -0.1044 -0.1138  0.2946 -0.1608  0.1467
  0.2079  0.1132 -0.1608  0.5451 -0.1991
 -0.0988 -0.0771  0.1467 -0.1991  0.2360
```

The traces are 4.8135 + 1.5810 = 6.3945.

For shifts of ±0.2 eV, χ₀ = (6.405 − 6.310) / 0.4 = 0.23750 and χ = (6.3945 − 6.3667) / 0.4 = 0.06950 electrons per eV. So U = 1/χ − 1/χ₀ = 14.39 − 4.21 = 10.18 eV, which the rounding of the printed numbers leaves uncertain by 0.07.

The energy falls by Nα + χα²/2, so the last cycles' energies give the same quantities by another road: χ₀ = (2 × (-209.5129931) − (-210.7939551) − (-208.2415200)) / 0.2² = 0.23722, and χ = (2 × (-209.5129934) − (-210.7905436) − (-208.2382317)) / 0.2² = 0.06971. From these U = 10.13 eV.

For shifts of ±0.1 eV, χ₀ = (6.380 − 6.333) / 0.2 = 0.23500 and χ = (6.3876 − 6.3738) / 0.2 = 0.06900 electrons per eV. So U = 1/χ − 1/χ₀ = 14.49 − 4.26 = 10.24 eV, which the rounding of the printed numbers leaves uncertain by 0.14.

The energy falls by Nα + χα²/2, so the last cycles' energies give the same quantities by another road: χ₀ = (2 × (-209.5129931) − (-210.1522478) − (-208.8761046)) / 0.1² = 0.23661, and χ = (2 × (-209.5129934) − (-210.1514185) − (-208.8752648)) / 0.1² = 0.06965. From these U = 10.13 eV.

For Hund's J the two spins are counted apart. With the density held they are half the sum and half the difference of the charge and the moment.

| Run | Lowering of ↑ (eV) | Of ↓ (eV) | ↑ electrons | ↓ electrons |
| --- | --- | --- | --- | --- |
| bare | 0.2 | 0.2 | 4.8060 | 1.5990 |
| bare | -0.2 | -0.2 | 4.8015 | 1.5085 |
| bare | 0.2 | -0.2 | 4.8065 | 1.5085 |
| bare | -0.2 | 0.2 | 4.8015 | 1.5985 |
| screened | 0.2 | 0.2 | 4.8183 | 1.5762 |
| screened | -0.2 | -0.2 | 4.8184 | 1.5483 |
| screened | 0.2 | -0.2 | 4.8227 | 1.5439 |
| screened | -0.2 | 0.2 | 4.8135 | 1.5810 |

Half the sum of the two kinds of shift's slopes is the answer to ↑ alone, and half their difference that to ↓ alone. With a row for each spin that answers and a column for each that is shifted, χ₀ = [[0.0119, -0.0006], [0.0006, 0.2256]] and χ = [[0.0114, -0.0116], [-0.0115, 0.0812]]. Moving the printed numbers at random by their rounding moves J by more than 0.3 eV, so these matrices give none.

#### Co (atom 22), in a cell of 52 atoms

The cell is the primitive one repeated 2×1×1, which puts the shifted atom's nearest image 5.29 Å away, and the k-mesh is 2×3×2. The shifted atom is made a species of its own, so these outputs number the ions anew, with it as ion 1. Of the other Co, ion 44 lies 3.52 Å from it, ion 45 lies 3.55 Å from it, ion 46 lies 4.95 Å from it, ion 47 lies 3.56 Å from it, ion 48 lies 4.84 Å from it, ion 49 lies 5.98 Å from it, ion 50 lies 3.56 Å from it, ion 51 lies 5.02 Å from it, ion 52 lies 3.69 Å from it.

The main lines of the ground state's input and its cycles, both from its last start if it needed several, the shell's occupation matrix for each spin, and the charges and moments:

```
ENCUT = 500
LASPH = True
LMAXMIX = 6
EDIFF = 1.04e-06
ISMEAR = 0
SIGMA = 0.03
ISPIN = 2
METAGGA = R2SCAN
LDAU = True
LDAUTYPE = 3
LDAUL = 2 -1 -1 2
LDAUU = 0 0 0 0
LDAUJ = 0 0 0 0
ISTART = 0
ICHARG = 2
```

```
       N       E                     dE             d eps       ncg     rms          rms(c)
DAV:   1     0.153868348506E+05    0.15387E+05   -0.18422E+05 14640   0.307E+03
DAV:   2     0.439506026198E+04   -0.10992E+05   -0.98477E+04 13150   0.129E+03
DAV:   3     0.564257571108E+03   -0.38308E+04   -0.35431E+04 17780   0.842E+02
DAV:   4    -0.377245838744E+03   -0.94150E+03   -0.80681E+03 19295   0.534E+02
DAV:   5    -0.638932606275E+03   -0.26169E+03   -0.23836E+03 19345   0.380E+02
DAV:   6    -0.705821087543E+03   -0.66888E+02   -0.63982E+02 19520   0.203E+02    0.784E+01
DAV:   7    -0.453313494219E+03    0.25251E+03   -0.62971E+02 18380   0.254E+02    0.483E+01
DAV:   8    -0.436197315797E+03    0.17116E+02   -0.11410E+02 19350   0.159E+02    0.581E+01
DAV:   9    -0.422241253076E+03    0.13956E+02   -0.43381E+01 18840   0.116E+02    0.372E+01
DAV:  10    -0.421025202043E+03    0.12161E+01   -0.37717E+01 17480   0.992E+01    0.390E+01
DAV:  11    -0.419473140167E+03    0.15521E+01   -0.23807E+01 17800   0.755E+01    0.382E+01
DAV:  12    -0.417445934964E+03    0.20272E+01   -0.10173E+01 18430   0.514E+01    0.220E+01
DAV:  13    -0.417610612264E+03   -0.16468E+00   -0.12690E+00 18920   0.218E+01    0.173E+01
DAV:  14    -0.418256300433E+03   -0.64569E+00   -0.80947E-01 17000   0.181E+01    0.148E+01
DAV:  15    -0.418871027428E+03   -0.61473E+00   -0.22859E+00 16730   0.368E+01    0.900E+00
DAV:  16    -0.418809506942E+03    0.61520E-01   -0.21226E+00 18780   0.200E+01    0.593E+00
DAV:  17    -0.418933925903E+03   -0.12442E+00   -0.54312E-01 18030   0.131E+01    0.390E+00
DAV:  18    -0.419035700258E+03   -0.10177E+00   -0.20124E-01 18720   0.125E+01    0.185E+00
DAV:  19    -0.419042969652E+03   -0.72694E-02   -0.94378E-02 19410   0.486E+00    0.133E+00
DAV:  20    -0.419044696901E+03   -0.17272E-02   -0.27681E-02 19040   0.308E+00    0.991E-01
DAV:  21    -0.419041900116E+03    0.27968E-02   -0.20831E-02 19310   0.342E+00    0.644E-01
DAV:  22    -0.419043817970E+03   -0.19179E-02   -0.17520E-02 19490   0.211E+00    0.489E-01
DAV:  23    -0.419045541608E+03   -0.17236E-02   -0.86475E-03 19100   0.178E+00    0.380E-01
DAV:  24    -0.419047581137E+03   -0.20395E-02   -0.12552E-02 19290   0.201E+00    0.327E-01
DAV:  25    -0.419049511415E+03   -0.19303E-02   -0.78762E-03 19050   0.113E+00    0.276E-01
DAV:  26    -0.419050556553E+03   -0.10451E-02   -0.36911E-03 19170   0.108E+00    0.242E-01
DAV:  27    -0.419051362552E+03   -0.80600E-03   -0.38085E-03 19520   0.953E-01    0.206E-01
DAV:  28    -0.419051821272E+03   -0.45872E-03   -0.22095E-03 19290   0.852E-01    0.177E-01
DAV:  29    -0.419052136470E+03   -0.31520E-03   -0.15280E-03 19520   0.607E-01    0.144E-01
DAV:  30    -0.419052204669E+03   -0.68199E-04   -0.66440E-04 19400   0.591E-01    0.995E-02
DAV:  31    -0.419052272275E+03   -0.67606E-04   -0.41946E-04 19520   0.360E-01    0.747E-02
DAV:  32    -0.419052298181E+03   -0.25906E-04   -0.17497E-04 18190   0.312E-01    0.618E-02
DAV:  33    -0.419052339752E+03   -0.41572E-04   -0.29782E-04 19320   0.286E-01    0.519E-02
DAV:  34    -0.419052379753E+03   -0.40000E-04   -0.19823E-04 19090   0.263E-01    0.419E-02
DAV:  35    -0.419052407706E+03   -0.27953E-04   -0.18045E-04 19030   0.226E-01    0.326E-02
DAV:  36    -0.419052422315E+03   -0.14609E-04   -0.15289E-04 18090   0.227E-01    0.278E-02
DAV:  37    -0.419052444008E+03   -0.21693E-04   -0.10916E-04 18260   0.154E-01    0.238E-02
DAV:  38    -0.419052453453E+03   -0.94456E-05   -0.68148E-05 15920   0.159E-01    0.192E-02
DAV:  39    -0.419052453581E+03   -0.12779E-06   -0.63400E-05 15570   0.136E-01    0.168E-02
DAV:  40    -0.419052466823E+03   -0.13242E-04   -0.41236E-05 14890   0.839E-02    0.117E-02
DAV:  41    -0.419052467302E+03   -0.47855E-06   -0.14286E-05 11710   0.670E-02    0.893E-03
DAV:  42    -0.419052466399E+03    0.90241E-06   -0.13111E-05 11120   0.609E-02    0.660E-03
DAV:  43    -0.419052470424E+03   -0.40245E-05   -0.13411E-05 12960   0.360E-02    0.380E-03
DAV:  44    -0.419052471085E+03   -0.66076E-06   -0.20454E-06  7540   0.244E-02
   1 F= -.41905247E+03 E0= -.41905247E+03  d E =-.437803E-36  mag=    40.0000
```

```
spin component  1
  0.9691 -0.0077  0.0014 -0.0055  0.0116
 -0.0077  0.9580 -0.0043 -0.0041 -0.0048
  0.0014 -0.0043  0.9701  0.0162  0.0031
 -0.0055 -0.0041  0.0162  0.9618  0.0032
  0.0116 -0.0048  0.0031  0.0032  0.9592
spin component  2
  0.3293  0.0758 -0.1059  0.2092 -0.0983
  0.0758  0.1667 -0.1129  0.1131 -0.0771
 -0.1059 -0.1129  0.2919 -0.1620  0.1468
  0.2092  0.1131 -0.1620  0.5418 -0.1996
 -0.0983 -0.0771  0.1468 -0.1996  0.2326
```

```
 total charge
# of ion       s       p       d       f       tot
    1        2.142   6.291   6.356   0.021  14.810
   44        2.143   6.291   6.358   0.022  14.814
   45        2.144   6.294   6.361   0.022  14.820
   46        2.144   6.294   6.385   0.023  14.846
   47        2.146   6.299   6.398   0.024  14.867
   48        2.142   6.291   6.356   0.021  14.810
   49        2.143   6.291   6.358   0.022  14.814
   50        2.144   6.294   6.361   0.022  14.820
   51        2.144   6.294   6.385   0.023  14.846
   52        2.146   6.299   6.398   0.024  14.867

 magnetization (x)
# of ion       s       p       d       f       tot
    1        0.009   0.008   3.252  -0.000   3.269
   44        0.010   0.009   3.236  -0.000   3.255
   45        0.009   0.009   3.243  -0.000   3.261
   46        0.010   0.016   3.210   0.000   3.236
   47        0.013   0.011   3.172  -0.000   3.195
   48        0.009   0.008   3.252  -0.000   3.269
   49        0.010   0.009   3.237  -0.000   3.255
   50        0.009   0.009   3.243  -0.000   3.261
   51        0.010   0.016   3.210   0.000   3.236
   52        0.013   0.011   3.172  -0.000   3.195
```

The two traces add to 4.8182 + 1.5623 = 6.3805 d electrons. The table of charges is a slightly different projection, and has 6.356. A run with the density held has this input, and a self-consistent one ICHARG = 1 in place of 11:

```
ENCUT = 500
LASPH = True
LMAXMIX = 6
EDIFF = 1.04e-06
ISMEAR = 0
SIGMA = 0.03
ISPIN = 2
METAGGA = R2SCAN
LDAU = True
LDAUTYPE = 3
LDAUL = 2 -1 -1 2
LDAUU = 0.2 0.0 0.0 0.0
LDAUJ = 0.2 0.0 0.0 0.0
ISTART = 1
ICHARG = 11
```

With the density held, and LDAUU = 0 and LDAUJ = 0, which should give back the ground state:

```
DAV:   5    -0.419052472744E+03   -0.54511E-07   -0.54457E-07  6070   0.963E-03
DAV:   6    -0.419052472788E+03   -0.44703E-07   -0.44595E-07  6050   0.729E-03
   1 F= -.41905247E+03 E0= -.41905247E+03  d E =-.473670E-31  mag=    40.0000

 total charge
# of ion       s       p       d       f       tot
    1        2.142   6.291   6.356   0.021  14.810
   44        2.143   6.291   6.358   0.022  14.814
   45        2.144   6.294   6.361   0.022  14.820
   46        2.144   6.294   6.385   0.023  14.846
   47        2.146   6.299   6.398   0.024  14.867
   48        2.142   6.291   6.356   0.021  14.810
   49        2.143   6.291   6.358   0.022  14.813
   50        2.144   6.294   6.361   0.022  14.820
   51        2.144   6.294   6.385   0.023  14.846
   52        2.146   6.299   6.398   0.024  14.867

 magnetization (x)
# of ion       s       p       d       f       tot
    1        0.009   0.008   3.252  -0.000   3.269
   44        0.010   0.009   3.236  -0.000   3.255
   45        0.009   0.009   3.243  -0.000   3.261
   46        0.010   0.016   3.210   0.000   3.236
   47        0.013   0.011   3.172  -0.000   3.195
   48        0.009   0.008   3.252  -0.000   3.269
   49        0.010   0.009   3.237  -0.000   3.255
   50        0.009   0.009   3.243  -0.000   3.261
   51        0.010   0.016   3.210   0.000   3.236
   52        0.013   0.011   3.172  -0.000   3.195
```

With the density held, and LDAUU = 0.2 and LDAUJ = 0.2:

```
DAV:   5    -0.420333447163E+03   -0.20457E-06   -0.20470E-06  6050   0.180E-02
DAV:   6    -0.420333447305E+03   -0.14235E-06   -0.14247E-06  6050   0.110E-02
   1 F= -.42033345E+03 E0= -.42033345E+03  d E =-.558191E-31  mag=    40.0000

 total charge
# of ion       s       p       d       f       tot
    1        2.142   6.291   6.405   0.021  14.859
   44        2.143   6.291   6.356   0.022  14.811
   45        2.144   6.294   6.355   0.022  14.814
   46        2.144   6.294   6.385   0.023  14.846
   47        2.146   6.299   6.396   0.024  14.865
   48        2.142   6.291   6.356   0.021  14.809
   49        2.143   6.291   6.358   0.022  14.813
   50        2.144   6.294   6.358   0.022  14.817
   51        2.144   6.294   6.385   0.023  14.846
   52        2.146   6.299   6.397   0.024  14.867

 magnetization (x)
# of ion       s       p       d       f       tot
    1        0.009   0.008   3.207  -0.000   3.225
   44        0.010   0.009   3.239  -0.000   3.258
   45        0.009   0.009   3.249  -0.000   3.267
   46        0.010   0.016   3.210   0.000   3.236
   47        0.013   0.011   3.174  -0.000   3.198
   48        0.009   0.008   3.252  -0.000   3.269
   49        0.010   0.009   3.237  -0.000   3.255
   50        0.009   0.009   3.246  -0.000   3.263
   51        0.010   0.016   3.210   0.000   3.236
   52        0.013   0.011   3.172  -0.000   3.196
```

With the density held, and LDAUU = -0.2 and LDAUJ = -0.2:

```
DAV:   5    -0.417781033100E+03   -0.20923E-06   -0.20916E-06  6050   0.180E-02
DAV:   6    -0.417781033247E+03   -0.14724E-06   -0.14725E-06  6050   0.111E-02
   1 F= -.41778103E+03 E0= -.41778103E+03  d E =-.402908E-31  mag=    40.0000

 total charge
# of ion       s       p       d       f       tot
    1        2.142   6.291   6.310   0.021  14.764
   44        2.143   6.291   6.360   0.022  14.815
   45        2.144   6.294   6.367   0.022  14.826
   46        2.144   6.294   6.385   0.023  14.847
   47        2.146   6.299   6.399   0.024  14.869
   48        2.142   6.291   6.356   0.021  14.810
   49        2.143   6.291   6.358   0.022  14.814
   50        2.144   6.294   6.364   0.022  14.823
   51        2.144   6.294   6.385   0.023  14.847
   52        2.146   6.299   6.398   0.024  14.868

 magnetization (x)
# of ion       s       p       d       f       tot
    1        0.009   0.008   3.293  -0.000   3.310
   44        0.010   0.009   3.235  -0.000   3.254
   45        0.009   0.009   3.236  -0.000   3.254
   46        0.010   0.016   3.210   0.000   3.236
   47        0.013   0.011   3.170  -0.000   3.194
   48        0.009   0.008   3.251  -0.000   3.269
   49        0.010   0.009   3.236  -0.000   3.255
   50        0.009   0.009   3.240  -0.000   3.258
   51        0.010   0.016   3.210   0.000   3.236
   52        0.013   0.011   3.171  -0.000   3.195
```

Self-consistent, with LDAUU = 0.2 and LDAUJ = 0.2:

```
DAV:   9    -0.420330018430E+03    0.16911E-05   -0.89229E-07  6810   0.130E-02    0.287E-03
DAV:  10    -0.420330017982E+03    0.44770E-06   -0.39781E-07  6560   0.124E-02
   1 F= -.42033002E+03 E0= -.42033002E+03  d E =-.215485E-28  mag=    40.0000

spin component  1
  0.9691 -0.0078  0.0014 -0.0055  0.0116
 -0.0078  0.9580 -0.0043 -0.0041 -0.0048
  0.0014 -0.0043  0.9701  0.0162  0.0031
 -0.0055 -0.0041  0.0162  0.9619  0.0031
  0.0116 -0.0048  0.0031  0.0031  0.9593
spin component  2
  0.3330  0.0765 -0.1048  0.2082 -0.0984
  0.0765  0.1699 -0.1136  0.1131 -0.0769
 -0.1048 -0.1136  0.2942 -0.1613  0.1467
  0.2082  0.1131 -0.1613  0.5444 -0.1990
 -0.0984 -0.0769  0.1467 -0.1990  0.2348
```

The traces are 4.8184 + 1.5763 = 6.3947.

Self-consistent, with LDAUU = -0.2 and LDAUJ = -0.2:

```
DAV:   9    -0.417777717617E+03   -0.19298E-05   -0.88374E-07  6840   0.137E-02    0.308E-03
DAV:  10    -0.417777718048E+03   -0.43074E-06   -0.37614E-07  6600   0.137E-02
   1 F= -.41777772E+03 E0= -.41777772E+03  d E =-.944701E-24  mag=    40.0000

spin component  1
  0.9691 -0.0077  0.0014 -0.0055  0.0116
 -0.0077  0.9581 -0.0043 -0.0041 -0.0048
  0.0014 -0.0043  0.9701  0.0162  0.0031
 -0.0055 -0.0041  0.0162  0.9619  0.0032
  0.0116 -0.0048  0.0031  0.0032  0.9592
spin component  2
  0.3257  0.0755 -0.1066  0.2101 -0.0986
  0.0755  0.1641 -0.1124  0.1136 -0.0777
 -0.1066 -0.1124  0.2891 -0.1620  0.1468
  0.2101  0.1136 -0.1620  0.5388 -0.2006
 -0.0986 -0.0777  0.1468 -0.2006  0.2308
```

The traces are 4.8184 + 1.5485 = 6.3669.

With the density held, and LDAUU = 0.2 and LDAUJ = -0.2:

```
DAV:   5    -0.419708350897E+03   -0.20477E-06   -0.20459E-06  6050   0.178E-02
DAV:   6    -0.419708351040E+03   -0.14307E-06   -0.14313E-06  6050   0.110E-02
   1 F= -.41970835E+03 E0= -.41970835E+03  d E =-.347017E-31  mag=    40.0000

 total charge
# of ion       s       p       d       f       tot
    1        2.142   6.291   6.315   0.021  14.768
   44        2.143   6.291   6.360   0.022  14.815
   45        2.144   6.294   6.367   0.022  14.826
   46        2.144   6.294   6.385   0.023  14.847
   47        2.146   6.299   6.399   0.024  14.869
   48        2.142   6.291   6.356   0.021  14.810
   49        2.143   6.291   6.358   0.022  14.814
   50        2.144   6.294   6.364   0.022  14.823
   51        2.144   6.294   6.385   0.023  14.847
   52        2.146   6.299   6.398   0.024  14.868

 magnetization (x)
# of ion       s       p       d       f       tot
    1        0.009   0.008   3.298  -0.000   3.315
   44        0.010   0.009   3.235  -0.000   3.254
   45        0.009   0.009   3.236  -0.000   3.254
   46        0.010   0.016   3.210   0.000   3.236
   47        0.013   0.011   3.170  -0.000   3.194
   48        0.009   0.008   3.251  -0.000   3.269
   49        0.010   0.009   3.236  -0.000   3.255
   50        0.009   0.009   3.240  -0.000   3.258
   51        0.010   0.016   3.210   0.000   3.236
   52        0.013   0.011   3.171  -0.000   3.195
```

With the density held, and LDAUU = -0.2 and LDAUJ = 0.2:

```
DAV:   5    -0.418406129366E+03   -0.20911E-06   -0.20927E-06  6050   0.182E-02
DAV:   6    -0.418406129512E+03   -0.14657E-06   -0.14658E-06  6050   0.111E-02
   1 F= -.41840613E+03 E0= -.41840613E+03  d E =-.647744E-31  mag=    40.0000

 total charge
# of ion       s       p       d       f       tot
    1        2.142   6.291   6.401   0.021  14.854
   44        2.143   6.291   6.356   0.022  14.811
   45        2.144   6.294   6.355   0.022  14.814
   46        2.144   6.294   6.385   0.023  14.846
   47        2.146   6.299   6.396   0.024  14.865
   48        2.142   6.291   6.356   0.021  14.809
   49        2.143   6.291   6.358   0.022  14.813
   50        2.144   6.294   6.358   0.022  14.817
   51        2.144   6.294   6.385   0.023  14.846
   52        2.146   6.299   6.397   0.024  14.867

 magnetization (x)
# of ion       s       p       d       f       tot
    1        0.009   0.008   3.203  -0.000   3.220
   44        0.010   0.009   3.239  -0.000   3.258
   45        0.009   0.009   3.249  -0.000   3.267
   46        0.010   0.016   3.210   0.000   3.236
   47        0.013   0.011   3.174  -0.000   3.198
   48        0.009   0.008   3.252  -0.000   3.269
   49        0.010   0.009   3.237  -0.000   3.255
   50        0.009   0.009   3.246  -0.000   3.263
   51        0.010   0.016   3.210   0.000   3.236
   52        0.013   0.011   3.172  -0.000   3.196
```

Self-consistent, with LDAUU = 0.2 and LDAUJ = -0.2:

```
DAV:   9    -0.419705865925E+03    0.44078E-07   -0.88960E-07  6920   0.184E-02    0.343E-03
DAV:  10    -0.419705866086E+03   -0.16121E-06   -0.88584E-07  6840   0.135E-02
   1 F= -.41970587E+03 E0= -.41970587E+03  d E =-.756071E-24  mag=    40.0000

spin component  1
  0.9699 -0.0076  0.0014 -0.0054  0.0115
 -0.0076  0.9590 -0.0043 -0.0040 -0.0048
  0.0014 -0.0043  0.9709  0.0160  0.0030
 -0.0054 -0.0040  0.0160  0.9629  0.0032
  0.0115 -0.0048  0.0030  0.0032  0.9601
spin component  2
  0.3245  0.0753 -0.1069  0.2103 -0.0986
  0.0753  0.1632 -0.1122  0.1135 -0.0778
 -0.1069 -0.1122  0.2882 -0.1620  0.1469
  0.2103  0.1135 -0.1620  0.5377 -0.2009
 -0.0986 -0.0778  0.1469 -0.2009  0.2302
```

The traces are 4.8228 + 1.5438 = 6.3666.

Self-consistent, with LDAUU = -0.2 and LDAUJ = 0.2:

```
DAV:   9    -0.418403719504E+03    0.49564E-07   -0.79354E-07  6670   0.170E-02    0.312E-03
DAV:  10    -0.418403719672E+03   -0.16764E-06   -0.96604E-07  6880   0.127E-02
   1 F= -.41840372E+03 E0= -.41840372E+03  d E =-.206350E-28  mag=    40.0000

spin component  1
  0.9682 -0.0079  0.0014 -0.0056  0.0117
 -0.0079  0.9570 -0.0043 -0.0042 -0.0049
  0.0014 -0.0043  0.9692  0.0164  0.0031
 -0.0056 -0.0042  0.0164  0.9608  0.0032
  0.0117 -0.0049  0.0031  0.0032  0.9583
spin component  2
  0.3342  0.0767 -0.1045  0.2079 -0.0984
  0.0767  0.1709 -0.1138  0.1132 -0.0768
 -0.1045 -0.1138  0.2950 -0.1613  0.1466
  0.2079  0.1132 -0.1613  0.5455 -0.1987
 -0.0984 -0.0768  0.1466 -0.1987  0.2354
```

The traces are 4.8135 + 1.5810 = 6.3945.

For shifts of ±0.2 eV, χ₀ = (6.405 − 6.310) / 0.4 = 0.23750 and χ = (6.3947 − 6.3669) / 0.4 = 0.06950 electrons per eV. So U = 1/χ − 1/χ₀ = 14.39 − 4.21 = 10.18 eV, which the rounding of the printed numbers leaves uncertain by 0.07.

The energy falls by Nα + χα²/2, so the last cycles' energies give the same quantities by another road: χ₀ = (2 × (-419.0524728) − (-420.3334473) − (-417.7810332)) / 0.2² = 0.23837, and χ = (2 × (-419.0524711) − (-420.3300180) − (-417.7777180)) / 0.2² = 0.06985. From these U = 10.12 eV.

For Hund's J the two spins are counted apart. With the density held they are half the sum and half the difference of the charge and the moment.

| Run | Lowering of ↑ (eV) | Of ↓ (eV) | ↑ electrons | ↓ electrons |
| --- | --- | --- | --- | --- |
| bare | 0.2 | 0.2 | 4.8060 | 1.5990 |
| bare | -0.2 | -0.2 | 4.8015 | 1.5085 |
| bare | 0.2 | -0.2 | 4.8065 | 1.5085 |
| bare | -0.2 | 0.2 | 4.8020 | 1.5990 |
| screened | 0.2 | 0.2 | 4.8184 | 1.5763 |
| screened | -0.2 | -0.2 | 4.8184 | 1.5485 |
| screened | 0.2 | -0.2 | 4.8228 | 1.5438 |
| screened | -0.2 | 0.2 | 4.8135 | 1.5810 |

Half the sum of the two kinds of shift's slopes is the answer to ↑ alone, and half their difference that to ↓ alone. With a row for each spin that answers and a column for each that is shifted, χ₀ = [[0.0113, 0.0000], [0.0000, 0.2263]] and χ = [[0.0116, -0.0116], [-0.0117, 0.0812]]. Moving the printed numbers at random by their rounding moves J by more than 0.3 eV, so these matrices give none.

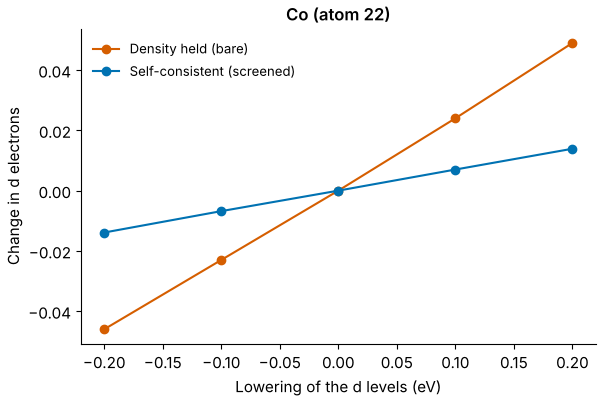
The electrons that one atom's shell gains as its levels are lowered, in the cell of 26 atoms. U is the inverse slope of the screened line less that of the bare one.

#### Results of the linear response

Co (atom 22) has U = 10.18 eV in the cell of 52 atoms, from the counts. Its errors are 0.07 eV from the printed digits, 0.06 eV from the difference between counts and energies, 0.00 eV from halving the shift (by the energies), 0.00 eV from the change from the smaller cell, or 0.09 eV in quadrature.

### The U that is adopted

All of this crystal's polymorphs share one U for each element, so that their results can be compared. It was fixed on polymorph S9, and is rounded to 0.1 eV. Co takes the U that matches HSE06's moment, since a d shell's sharing of electrons with its neighbours sets bond lengths and magnetic couplings.

| Element | U (eV) | Fixed by |
| --- | --- | --- |
| Co | 3.3 | HSE06's moment |


```
```

### Limits

The open shells' moments start parallel. That need not be the lowest spin order, so gaps in another order or on another k-mesh will differ. There is no spin–orbit coupling, and the atoms are held where r²SCAN+rVV10 put them. The runs leave out rVV10. A U belongs to the projectors on which it acts, here those of VASP's Co_sv_GW, and doesn't carry over to another code or another PAW file. Only the atoms named were shifted. Any other kind of site may answer differently, which the errors leave out. A matched U is a fit to HSE06, and the linear response's is a curvature of r²SCAN's energy, so the two need not agree, and neither's error covers their difference.

## Charges and bonding of VCo5F20 in polymorph S9

It is one ordered structure, in space group P1.

Bader's analysis divides space at the surfaces across which the electron density has no gradient, so that each nucleus has a basin. The basins were found in the density of all electrons, rebuilt from the projector-augmented waves, with the weights of Yu and Trinkle in critic2. The smooth valence density was then added up in them, since a grid can't resolve the cusps at the nuclei.

The cell has 26 atoms, and these vectors in Å, which fix the axes x, y and z and all fractional coordinates: a₁ = (4.8393, 0.0018, -0.0097); a₂ = (0.0475, 5.2920, -0.0369); a₃ = (0.0607, 2.0868, 11.7846). The density is that of r²SCAN+rVV10 in VASP at 600 eV, on a 5×5×2 mesh of k-points, and is tabulated on a grid of 90×90×200 points. A Hubbard U − J of 3.3 eV on the d shell of Co is added, as calculated in VASP for this composition, chosen within the range tried to match HSE06's moment, and the structure is kept as it was relaxed, without a U and with the relaxation's own spins. The spins are in the lowest collinear order that was found for a cell of 26 atoms, with opposed sublattices.

```
       N       E                     dE             d eps       ncg     rms          rms(c)
DAV:   1     0.811091200302E+04    0.81109E+04   -0.10715E+05 22883   0.404E+03
DAV:   2     0.252616249708E+04   -0.55847E+04   -0.50423E+04 21498   0.166E+03
DAV:   3     0.373610064632E+03   -0.21526E+04   -0.20304E+04 28449   0.106E+03
DAV:   4    -0.157511910725E+03   -0.53112E+03   -0.47342E+03 29501   0.599E+02
DAV:   5    -0.289600385258E+03   -0.13209E+03   -0.11996E+03 29873   0.434E+02
DAV:   6    -0.326994795270E+03   -0.37394E+02   -0.35916E+02 29974   0.249E+02    0.530E+01
DAV:   7    -0.207423761390E+03    0.11957E+03   -0.38602E+02 28864   0.298E+02    0.399E+01
DAV:   8    -0.202340829218E+03    0.50829E+01   -0.14864E+02 29760   0.242E+02    0.414E+01
DAV:   9    -0.195266713896E+03    0.70741E+01   -0.32236E+01 28592   0.124E+02    0.407E+01
DAV:  10    -0.192606915540E+03    0.26598E+01   -0.28721E+01 29311   0.952E+01    0.318E+01
DAV:  11    -0.196687617318E+03   -0.40807E+01   -0.44742E+01 25416   0.180E+02    0.448E+01
DAV:  12    -0.191840134776E+03    0.48475E+01   -0.27736E+01 26604   0.101E+02    0.205E+01
DAV:  13    -0.192197334373E+03   -0.35720E+00   -0.20875E+00 28920   0.438E+01    0.184E+01
DAV:  14    -0.192389179360E+03   -0.19184E+00   -0.70999E-01 29384   0.229E+01    0.129E+01
DAV:  15    -0.193407788160E+03   -0.10186E+01   -0.50812E-01 29808   0.166E+01    0.121E+01
DAV:  16    -0.195298839287E+03   -0.18911E+01   -0.14337E+00 28752   0.538E+01    0.827E+00
DAV:  17    -0.195636113287E+03   -0.33727E+00   -0.11379E+00 30024   0.225E+01    0.721E+00
DAV:  18    -0.195815001283E+03   -0.17889E+00   -0.41055E-01 28678   0.223E+01    0.540E+00
DAV:  19    -0.195940209984E+03   -0.12521E+00   -0.13980E-01 30088   0.181E+01    0.414E+00
DAV:  20    -0.195960364852E+03   -0.20155E-01   -0.95037E-02 29933   0.103E+01    0.336E+00
DAV:  21    -0.195951055022E+03    0.93098E-02   -0.43653E-02 29960   0.913E+00    0.263E+00
DAV:  22    -0.195946404621E+03    0.46504E-02   -0.35308E-02 30160   0.944E+00    0.191E+00
DAV:  23    -0.195947188795E+03   -0.78417E-03   -0.32697E-02 30160   0.625E+00    0.152E+00
DAV:  24    -0.195943557393E+03    0.36314E-02   -0.13581E-02 30160   0.485E+00    0.125E+00
DAV:  25    -0.195938660807E+03    0.48966E-02   -0.13954E-02 30144   0.464E+00    0.101E+00
DAV:  26    -0.195937413137E+03    0.12477E-02   -0.83101E-03 30160   0.285E+00    0.855E-01
DAV:  27    -0.195934320066E+03    0.30931E-02   -0.59253E-03 29792   0.423E+00    0.643E-01
DAV:  28    -0.195933347681E+03    0.97239E-03   -0.72194E-03 30087   0.223E+00    0.550E-01
DAV:  29    -0.195932830636E+03    0.51705E-03   -0.25471E-03 30152   0.163E+00    0.474E-01
DAV:  30    -0.195931686733E+03    0.11439E-02   -0.25809E-03 29598   0.315E+00    0.327E-01
DAV:  31    -0.195931579722E+03    0.10701E-03   -0.37057E-03 30152   0.203E+00    0.243E-01
DAV:  32    -0.195931685702E+03   -0.10598E-03   -0.15952E-03 29966   0.166E+00    0.174E-01
DAV:  33    -0.195932318952E+03   -0.63325E-03   -0.28705E-03 28504   0.382E+00    0.113E-01
DAV:  34    -0.195933132787E+03   -0.81384E-03   -0.42321E-03 29911   0.865E-01    0.891E-02
DAV:  35    -0.195933610421E+03   -0.47763E-03   -0.60850E-04 28520   0.992E-01    0.962E-02
DAV:  36    -0.195934360561E+03   -0.75014E-03   -0.10977E-03 28560   0.131E+00    0.109E-01
DAV:  37    -0.195934916860E+03   -0.55630E-03   -0.87606E-04 29328   0.872E-01    0.119E-01
DAV:  38    -0.195935524526E+03   -0.60767E-03   -0.67375E-04 27888   0.118E+00    0.129E-01
DAV:  39    -0.195936189254E+03   -0.66473E-03   -0.19372E-03 29424   0.189E+00    0.131E-01
DAV:  40    -0.195936681025E+03   -0.49177E-03   -0.13932E-03 29558   0.854E-01    0.121E-01
DAV:  41    -0.195936905493E+03   -0.22447E-03   -0.31423E-04 25912   0.905E-01    0.901E-02
DAV:  42    -0.195937099332E+03   -0.19384E-03   -0.53867E-03 29096   0.351E+00    0.104E-01
DAV:  43    -0.195937949821E+03   -0.85049E-03   -0.23975E-03 30040   0.790E-01    0.622E-02
DAV:  44    -0.195938169372E+03   -0.21955E-03   -0.75717E-04 27231   0.109E+00    0.657E-02
DAV:  45    -0.195938321307E+03   -0.15193E-03   -0.99829E-04 29560   0.111E+00    0.761E-02
DAV:  46    -0.195938496613E+03   -0.17531E-03   -0.84892E-04 26998   0.112E+00    0.814E-02
DAV:  47    -0.195938596552E+03   -0.99939E-04   -0.56873E-04 28496   0.773E-01    0.771E-02
DAV:  48    -0.195938674049E+03   -0.77497E-04   -0.18366E-04 18952   0.419E-01    0.611E-02
DAV:  49    -0.195938661500E+03    0.12548E-04   -0.28111E-04 21816   0.796E-01    0.503E-02
DAV:  50    -0.195938725984E+03   -0.64483E-04   -0.27650E-04 25360   0.267E-01    0.332E-02
DAV:  51    -0.195938706689E+03    0.19295E-04   -0.14517E-04 19352   0.515E-01    0.344E-02
DAV:  52    -0.195938688763E+03    0.17926E-04   -0.25959E-04 22488   0.870E-01    0.264E-02
DAV:  53    -0.195938712665E+03   -0.23902E-04   -0.52309E-05 15952   0.143E-01    0.230E-02
DAV:  54    -0.195938723353E+03   -0.10688E-04   -0.12110E-05 11544   0.203E-01    0.178E-02
DAV:  55    -0.195938719549E+03    0.38035E-05   -0.87288E-06  9848   0.150E-01
   1 F= -.19593872E+03 E0= -.19593872E+03  d E =-.642162E-65  mag=    -4.0005
```

This is critic2's table, with the atoms in order of atomic number. Volumes are in bohr³, each of 0.14818 Å³. The last column has the valence electrons in each basin, and the columns cp, ncp and mult, which label the sites, aren't used. Nor are Pop and Lap, the sums of the whole density and its Laplacian, which the cusps spoil.

```
* Integrated atomic properties
# Integrable properties 1 to 4
# Id   cp   ncp   Name  Z   mult     Volume            Pop             Lap          electrons
  1    1    1      F    9   --   8.38042463E+01  9.59698862E+00  7.61864737E-01  7.61414373E+00
  2    2    2      F    9   --   8.55374917E+01  9.67347518E+00 -1.71894258E-01  7.67813936E+00
  3    3    3      F    9   --   8.56867801E+01  9.64755152E+00  1.95037489E-01  7.68299367E+00
  4    4    4      F    9   --   8.56207825E+01  9.64131434E+00 -1.24457569E-01  7.66896093E+00
  5    5    5      F    9   --   8.55604324E+01  9.78155102E+00 -8.87862719E-02  7.66767176E+00
  6    6    6      F    9   --   7.83858333E+01  9.73428576E+00  6.27410708E-02  7.73850044E+00
  7    7    7      F    9   --   8.76354769E+01  9.67308800E+00 -6.75113182E-01  7.68406360E+00
  8    8    8      F    9   --   8.48814737E+01  9.67736663E+00  1.07504484E-02  7.69154283E+00
  9    9    9      F    9   --   9.12994629E+01  9.47638031E+00  2.17856724E-01  7.45345037E+00
  10   10   10     F    9   --   9.45116858E+01  9.46933905E+00  4.52410652E-01  7.47596387E+00
  11   11   11     F    9   --   8.42425230E+01  9.62332411E+00 -3.87527231E-02  7.63101439E+00
  12   12   12     F    9   --   8.73673194E+01  9.75617536E+00 -2.61949217E-01  7.70963647E+00
  13   13   13     F    9   --   8.76881564E+01  9.67446139E+00 -5.27667642E-03  7.70104668E+00
  14   14   14     F    9   --   9.71689903E+01  9.52596740E+00 -7.32498174E-02  7.55335394E+00
  15   15   15     F    9   --   8.54906460E+01  9.66407187E+00  1.39081281E-01  7.69828448E+00
  16   16   16     F    9   --   8.65202121E+01  9.77234849E+00  1.29451973E-01  7.67294182E+00
  17   17   17     F    9   --   8.78383722E+01  9.66639775E+00 -1.79481085E-01  7.68856084E+00
  18   18   18     F    9   --   8.50225695E+01  9.74944818E+00 -1.05210570E-01  7.68421580E+00
  19   19   19     F    9   --   9.89751749E+01  9.56149274E+00  2.14216489E-01  7.55766380E+00
  20   20   20     F    9   --   9.17380694E+01  9.53111764E+00 -6.40966040E-02  7.49049915E+00
  21   21   21     V    23  --   3.96789301E+01  2.06803712E+01  2.44076656E-01  1.04037266E+01
  22   22   22     Co   27  --   4.79551756E+01  2.55558931E+01  1.74729677E-01  1.49508442E+01
  23   23   23     Co   27  --   4.85194237E+01  2.90288101E+01 -7.19904888E-01  1.49520046E+01
  24   24   24     Co   27  --   4.83896310E+01  2.40795385E+01 -1.07535598E-01  1.49591337E+01
  25   25   25     Co   27  --   4.95181622E+01  2.51249661E+01 -1.03005375E-02  1.49894564E+01
  26   26   26     Co   27  --   5.01645767E+01  2.44979758E+01  2.37918024E-02  1.50021858E+01
------------------------------------------------------------------------------------------------
  Sum                            2.03920160E+03  3.41863700E+02 -2.96963738E-11  2.37999999E+02
```

critic2 took 4.6 s, reading the grids included, with 16 threads (Intel(R) Xeon(R) Processor).

The basins hold 238.000 of the cell's 238 valence electrons, and fill 302.18 of its 302.18 Å³. An atom's charge is the valence count that the calculation gives it, less the electrons N in its basin. Its radius is that of a sphere of the basin's volume.

The moments are sums of VASP's spin density in soft-edged spheres round the atoms, as large as can be without overlapping (radii F 0.77 Å, Co 0.78 Å). They miss the spin between the spheres, so they can lie below VASP's projected moments.

| Site | Atoms | Fractional position | Valence | N | Charge (e) | Volume (Å³) | Radius (Å) | Moment in a sphere (μB) |
| --- | --- | --- | --- | --- | --- | --- | --- | --- |
| V | 1 | 0.568 0.741 0.591 | 13 | 10.404 | +2.596 | 5.88 | 1.12 | -0.01 |
| Co1 | 1 | 0.534 0.113 0.994 | 17 | 14.951 | +2.049 | 7.11 | 1.19 | +3.09 |
| Co2 | 1 | 0.535 0.923 0.290 | 17 | 14.952 | +2.048 | 7.19 | 1.20 | -3.09 |
| Co3 | 1 | 0.040 0.617 0.009 | 17 | 14.959 | +2.041 | 7.17 | 1.20 | -3.09 |
| Co4 | 1 | 0.044 0.411 0.312 | 17 | 14.989 | +2.011 | 7.34 | 1.21 | +3.04 |
| Co5 | 1 | 0.053 0.397 0.784 | 17 | 15.002 | +1.998 | 7.43 | 1.21 | -3.04 |
| F1 | 1 | 0.395 0.830 0.455 | 7 | 7.614 | -0.614 | 12.42 | 1.44 | -0.04 |
| F2 | 1 | 0.220 0.118 0.256 | 7 | 7.678 | -0.678 | 12.68 | 1.45 | -0.08 |
| F3 | 1 | 0.840 0.720 0.337 | 7 | 7.683 | -0.683 | 12.70 | 1.45 | -0.08 |
| F4 | 1 | 0.250 0.541 0.649 | 7 | 7.669 | -0.669 | 12.69 | 1.45 | -0.07 |
| F5 | 1 | 0.901 0.501 0.150 | 7 | 7.668 | -0.668 | 12.68 | 1.45 | -0.11 |
| F6 | 1 | 0.866 0.326 0.943 | 7 | 7.739 | -0.739 | 11.62 | 1.40 | -0.04 |
| F7 | 1 | 0.386 0.221 0.848 | 7 | 7.684 | -0.684 | 12.99 | 1.46 | +0.04 |
| F8 | 1 | 0.209 0.919 0.039 | 7 | 7.691 | -0.691 | 12.58 | 1.44 | -0.01 |
| F9 | 1 | 0.853 0.914 0.545 | 7 | 7.454 | -0.454 | 13.53 | 1.48 | 0.00 |
| F10 | 1 | 0.397 0.981 0.646 | 7 | 7.476 | -0.476 | 14.01 | 1.50 | 0.00 |
| F11 | 1 | 0.728 0.630 0.730 | 7 | 7.631 | -0.631 | 12.48 | 1.44 | -0.04 |
| F12 | 1 | 0.348 0.633 0.250 | 7 | 7.710 | -0.710 | 12.95 | 1.46 | -0.02 |
| F13 | 1 | 0.710 0.214 0.337 | 7 | 7.701 | -0.701 | 12.99 | 1.46 | -0.01 |
| F14 | 1 | 0.895 0.134 0.747 | 7 | 7.553 | -0.553 | 14.40 | 1.51 | -0.30 |
| F15 | 1 | 0.371 0.408 0.042 | 7 | 7.698 | -0.698 | 12.67 | 1.45 | +0.01 |
| F16 | 1 | 0.166 0.678 0.856 | 7 | 7.673 | -0.673 | 12.82 | 1.45 | -0.18 |
| F17 | 1 | 0.715 0.819 0.957 | 7 | 7.689 | -0.689 | 13.02 | 1.46 | +0.02 |
| F18 | 1 | 0.689 0.020 0.140 | 7 | 7.684 | -0.684 | 12.60 | 1.44 | +0.03 |
| F19 | 1 | 0.180 0.335 0.446 | 7 | 7.558 | -0.558 | 14.67 | 1.52 | +0.30 |
| F20 | 1 | 0.678 0.457 0.551 | 7 | 7.490 | -0.490 | 13.59 | 1.48 | 0.00 |

For an error bar the charges were found again in r²SCAN+U with lighter settings: 500 eV, a 2×2×1 mesh, a grid of 72×80×180 points and no rVV10.

```
* Integrated atomic properties
# Integrable properties 1 to 4
# Id   cp   ncp   Name  Z   mult     Volume            Pop             Lap          electrons
  1    1    1      F    9   --   8.39181650E+01  9.57495737E+00  6.43473325E-02  7.61450440E+00
  2    2    2      F    9   --   8.53738644E+01  9.67052376E+00  3.82054465E-01  7.67600749E+00
  3    3    3      F    9   --   8.55691767E+01  9.61333267E+00 -4.60896320E-01  7.68125394E+00
  4    4    4      F    9   --   8.54694978E+01  9.73204327E+00  4.74143674E-01  7.66819824E+00
  5    5    5      F    9   --   8.56377866E+01  9.86153597E+00  2.21230469E-01  7.66752571E+00
  6    6    6      F    9   --   7.83174938E+01  9.74707703E+00  1.59647311E-02  7.73964505E+00
  7    7    7      F    9   --   8.75264656E+01  9.64453032E+00  3.27658313E-01  7.68144852E+00
  8    8    8      F    9   --   8.47621124E+01  9.70341265E+00 -8.46486140E-03  7.69012708E+00
  9    9    9      F    9   --   9.12133632E+01  9.45256579E+00 -5.27120441E-02  7.45016316E+00
  10   10   10     F    9   --   9.45552407E+01  9.40389471E+00 -3.43411135E-01  7.47404869E+00
  11   11   11     F    9   --   8.42567456E+01  9.54499740E+00  1.77727750E-02  7.63012323E+00
  12   12   12     F    9   --   8.73902102E+01  9.74745962E+00 -1.02705222E-01  7.70934211E+00
  13   13   13     F    9   --   8.76611284E+01  9.75514304E+00  1.69811622E-01  7.70078550E+00
  14   14   14     F    9   --   9.71983237E+01  9.47466856E+00 -1.18870029E-03  7.55037530E+00
  15   15   15     F    9   --   8.54717167E+01  9.62950873E+00  5.16654933E-02  7.69928604E+00
  16   16   16     F    9   --   8.67820275E+01  9.77953898E+00 -1.38111013E-01  7.67347072E+00
  17   17   17     F    9   --   8.77798633E+01  9.62449765E+00 -1.35215041E-02  7.68914079E+00
  18   18   18     F    9   --   8.51627187E+01  9.62620932E+00 -1.82165305E-01  7.68308094E+00
  19   19   19     F    9   --   9.89895964E+01  9.59179931E+00 -1.59027055E-01  7.55495479E+00
  20   20   20     F    9   --   9.18409426E+01  9.46931578E+00  2.01776475E-01  7.48901202E+00
  21   21   21     V    23  --   3.96976536E+01  1.97215099E+01 -6.40021898E-02  1.04127598E+01
  22   22   22     Co   27  --   4.79416921E+01  2.44113524E+01  1.14616916E-01  1.49527907E+01
  23   23   23     Co   27  --   4.85437143E+01  2.41196476E+01 -1.56702628E-02  1.49539777E+01
  24   24   24     Co   27  --   4.84652070E+01  2.44739652E+01  3.39692700E-02  1.49621010E+01
  25   25   25     Co   27  --   4.95258557E+01  2.85770756E+01 -6.76578736E-01  1.49915485E+01
  26   26   26     Co   27  --   5.01510363E+01  2.60018028E+01  1.43442811E-01  1.50043326E+01
------------------------------------------------------------------------------------------------
  Sum                            2.03920160E+03  3.39952365E+02 -4.37505587E-12  2.38000004E+02
```

critic2 took 1.9 s, reading the grids included, with 16 threads (Intel(R) Xeon(R) Processor).

Then they were found with those settings in the hybrid HSE06, with no U.

```
       N       E                     dE             d eps       ncg     rms          rms(c)
DAV:   1    -0.183928618768E+03   -0.18393E+03   -0.25844E+00  3990   0.451E+01    0.256E+00
DAV:   2    -0.183830683842E+03    0.97935E-01   -0.40141E-01  3900   0.126E+01    0.111E+00
DAV:   3    -0.183848633826E+03   -0.17950E-01   -0.89855E-02  4275   0.686E+00    0.126E+00
DAV:   4    -0.183843064571E+03    0.55693E-02   -0.15964E-02  3825   0.184E+00    0.836E-01
DAV:   5    -0.183843111122E+03   -0.46551E-04   -0.94550E-03  3570   0.145E+00    0.511E-01
DAV:   6    -0.183842946764E+03    0.16436E-03   -0.20500E-03  2310   0.841E-01    0.364E-01
DAV:   7    -0.183842802036E+03    0.14473E-03   -0.33940E-04  1440   0.557E-01    0.274E-01
DAV:   8    -0.183842801316E+03    0.72055E-06   -0.44691E-04  1395   0.410E-01    0.208E-01
DAV:   9    -0.183842791709E+03    0.96065E-05   -0.28594E-04  1395   0.374E-01    0.159E-01
DAV:  10    -0.183842809298E+03   -0.17589E-04   -0.25707E-04  1395   0.325E-01    0.124E-01
DAV:  11    -0.183842829588E+03   -0.20290E-04   -0.21337E-04  1395   0.316E-01    0.998E-02
DAV:  12    -0.183842852699E+03   -0.23111E-04   -0.19516E-04  1350   0.289E-01    0.824E-02
DAV:  13    -0.183842875186E+03   -0.22487E-04   -0.16794E-04  1260   0.285E-01    0.702E-02
DAV:  14    -0.183842897096E+03   -0.21910E-04   -0.15609E-04  1215   0.262E-01
   1 F= -.18384290E+03 E0= -.18384290E+03  d E =-.347825E-19  mag=    -4.0000
```

```
* Integrated atomic properties
# Integrable properties 1 to 4
# Id   cp   ncp   Name  Z   mult     Volume            Pop             Lap          electrons
  1    1    1      F    9   --   8.40023262E+01  9.58930099E+00  5.32475125E-02  7.62912515E+00
  2    2    2      F    9   --   8.53886829E+01  9.67537713E+00  3.59406190E-01  7.68061526E+00
  3    3    3      F    9   --   8.55283539E+01  9.61857595E+00 -4.48585886E-01  7.68634064E+00
  4    4    4      F    9   --   8.53902274E+01  9.74347520E+00  4.76088220E-01  7.67986952E+00
  5    5    5      F    9   --   8.56986856E+01  9.86779676E+00  2.10688828E-01  7.67372634E+00
  6    6    6      F    9   --   7.82294074E+01  9.74979246E+00  1.69563161E-02  7.74208387E+00
  7    7    7      F    9   --   8.74864142E+01  9.64909539E+00  3.47766693E-01  7.68574117E+00
  8    8    8      F    9   --   8.46842825E+01  9.70325978E+00 -2.38059752E-03  7.68987429E+00
  9    9    9      F    9   --   9.14216265E+01  9.46905253E+00 -5.43447936E-02  7.46713626E+00
  10   10   10     F    9   --   9.47812122E+01  9.42199247E+00 -3.64223973E-01  7.49244604E+00
  11   11   11     F    9   --   8.43213751E+01  9.55883749E+00  2.02323812E-02  7.64396362E+00
  12   12   12     F    9   --   8.73418083E+01  9.75012766E+00 -1.01811447E-01  7.71180112E+00
  13   13   13     F    9   --   8.75668712E+01  9.75845945E+00  1.56876139E-01  7.70400502E+00
  14   14   14     F    9   --   9.70973546E+01  9.47336025E+00  1.02540148E-02  7.54945322E+00
  15   15   15     F    9   --   8.54346217E+01  9.63226666E+00  6.29972663E-02  7.70201709E+00
  16   16   16     F    9   --   8.68837957E+01  9.78833854E+00 -1.44064555E-01  7.68216297E+00
  17   17   17     F    9   --   8.77361778E+01  9.62740655E+00 -1.52069474E-02  7.69208185E+00
  18   18   18     F    9   --   8.51469574E+01  9.62980369E+00 -1.82574779E-01  7.68628003E+00
  19   19   19     F    9   --   9.89050635E+01  9.59199984E+00 -1.62768347E-01  7.55533995E+00
  20   20   20     F    9   --   9.20754925E+01  9.48721367E+00  2.05655196E-01  7.50730380E+00
  21   21   21     V    23  --   3.92253158E+01  1.96279459E+01 -6.73241934E-02  1.03195634E+01
  22   22   22     Co   27  --   4.79643199E+01  2.43989762E+01  1.05712590E-01  1.49404015E+01
  23   23   23     Co   27  --   4.85678661E+01  2.41088076E+01 -1.42111995E-02  1.49429036E+01
  24   24   24     Co   27  --   4.84945657E+01  2.44636405E+01  3.91804614E-02  1.49514313E+01
  25   25   25     Co   27  --   4.96081709E+01  2.85719568E+01 -6.34125848E-01  1.49863673E+01
  26   26   26     Co   27  --   5.02206233E+01  2.59955887E+01  1.26560757E-01  1.49979698E+01
------------------------------------------------------------------------------------------------
  Sum                            2.03920160E+03  3.39952448E+02 -1.04352360E-11  2.38000004E+02
```

The error bar is the root of the sum of the squares of the two changes in each element's mean. It covers the settings and the choice between these two functionals, and not the choice of how to divide space.

| Element | First run (e) | Lighter settings (e) | HSE06 (e) | ± |
| --- | --- | --- | --- | --- |
| V | +2.596 | +2.587 | +2.680 | 0.094 |
| Co | +2.029 | +2.027 | +2.036 | 0.009 |
| F | -0.637 | -0.636 | -0.643 | 0.007 |

Hirshfeld's rule divides space otherwise. It shares the density at each point among the atoms in proportion to their free, neutral densities, and usually gives smaller charges. Here it was applied to the smooth valence density of the first run.

```
* Integrated atomic properties
# Integrable properties 1 to 4
# Id   cp   ncp   Name  Z   mult     Volume            Pop             Lap          electrons
  1    1    1      F    9   --   6.19258068E+01  9.12886532E+00 -1.94796207E+00  7.14739096E+00
  2    2    2      F    9   --   6.18161928E+01  9.17606952E+00 -1.94818751E+00  7.18368159E+00
  3    3    3      F    9   --   6.10682508E+01  9.14208727E+00 -1.99206708E+00  7.18045564E+00
  4    4    4      F    9   --   6.15046992E+01  9.14842774E+00 -2.01210781E+00  7.17793044E+00
  5    5    5      F    9   --   6.22519813E+01  9.28948397E+00 -1.94896561E+00  7.17846149E+00
  6    6    6      F    9   --   5.46637303E+01  9.16885140E+00 -2.27813014E+00  7.17555511E+00
  7    7    7      F    9   --   6.29997255E+01  9.17541317E+00 -1.95584272E+00  7.18920236E+00
  8    8    8      F    9   --   6.08865282E+01  9.17764794E+00 -1.96296277E+00  7.19476396E+00
  9    9    9      F    9   --   7.21696281E+01  9.12627879E+00 -1.44010938E+00  7.10411854E+00
  10   10   10     F    9   --   7.44984158E+01  9.12576634E+00 -1.40718139E+00  7.13314989E+00
  11   11   11     F    9   --   6.21688836E+01  9.15025208E+00 -1.95832747E+00  7.15941456E+00
  12   12   12     F    9   --   6.25383786E+01  9.26246688E+00 -1.93780269E+00  7.21849430E+00
  13   13   13     F    9   --   6.27434942E+01  9.18132764E+00 -1.93241150E+00  7.21055603E+00
  14   14   14     F    9   --   7.41157733E+01  9.14818643E+00 -1.40213872E+00  7.17876356E+00
  15   15   15     F    9   --   6.18650903E+01  9.17029130E+00 -1.94022164E+00  7.20712009E+00
  16   16   16     F    9   --   6.43513042E+01  9.28148498E+00 -1.92002154E+00  7.18477561E+00
  17   17   17     F    9   --   6.33826559E+01  9.17440683E+00 -1.92749464E+00  7.19929764E+00
  18   18   18     F    9   --   6.17083411E+01  9.25625125E+00 -1.95243971E+00  7.19382400E+00
  19   19   19     F    9   --   7.57135514E+01  9.18879333E+00 -1.38298427E+00  7.18805934E+00
  20   20   20     F    9   --   7.22794846E+01  9.18051105E+00 -1.44614870E+00  7.14065327E+00
  21   21   21     V    23  --   1.44216923E+02  2.26200535E+01  8.02904528E+00  1.23397509E+01
  22   22   22     Co   27  --   1.17883898E+02  2.70331202E+01  5.79265757E+00  1.64197230E+01
  23   23   23     Co   27  --   1.19291250E+02  3.04940647E+01  5.73604582E+00  1.64087572E+01
  24   24   24     Co   27  --   1.17144046E+02  2.55497743E+01  5.76167019E+00  1.64210377E+01
  25   25   25     Co   27  --   1.23612686E+02  2.65848044E+01  5.76018839E+00  1.64406804E+01
  26   26   26     Co   27  --   1.22400879E+02  2.59290198E+01  5.61390007E+00  1.64243816E+01
------------------------------------------------------------------------------------------------
  Sum                            2.03920160E+03  3.41863700E+02  4.32933689E-11  2.37999999E+02
```

critic2 took 8.9 s, reading the grids included, with 16 threads (Intel(R) Xeon(R) Processor).

| Element | Valence | Mean N | Hirshfeld charge (e) | Bader charge (e) |
| --- | --- | --- | --- | --- |
| V | 13 | 12.340 | +0.660 | +2.596 |
| Co | 17 | 16.423 | +0.577 | +2.029 |
| F | 7 | 7.177 | -0.177 | -0.637 |

The nominal charges are oxidation states that were assumed with the composition, and not calculated, so they need not be this structure's. Against them the mean Bader charges are V +2.60 for +5 (52%), Co +2.03 for +3 (68%) and F -0.64 for -1 (64%).

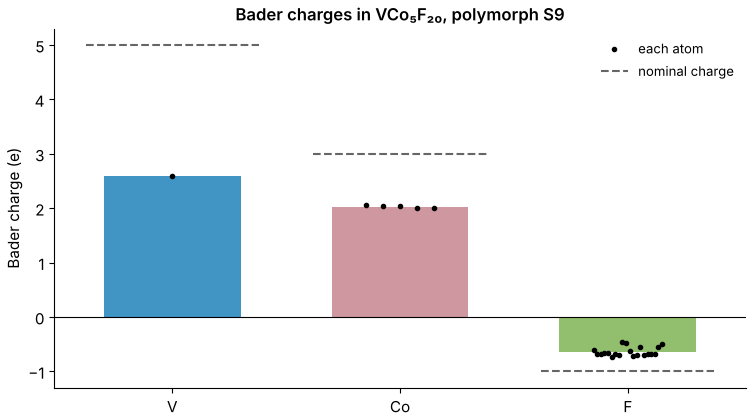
The Bader charge of each atom (dots) and each element's mean (bars), with the assumed nominal charges (dashed).

Neighbours are pairs with no third atom in the sphere that they span, and within 1.2 times either atom's nearest distance, with each distance scaled by the two covalent radii. A contact with under a fifth of the density of the densest one between the same elements is left out, as is one whose line dips twice. Along each pair's straight line the density of all electrons was interpolated, and its least value found. That lies close to the bond critical point of an unbent bond. It is low where closed shells touch, and higher where electrons are shared. Its place divides the distance into two radii.

| Pair | Distance (Å) | In the cell | Least density (e/Å³) | First radius (Å) | Second radius (Å) |
| --- | --- | --- | --- | --- | --- |
| V–F9 | 1.699 | 1 | 1.294 | 0.87 | 0.83 |
| V–F10 | 1.724 | 1 | 1.204 | 0.88 | 0.84 |
| V–F20 | 1.733 | 1 | 1.177 | 0.88 | 0.85 |
| V–F1 | 1.820 | 1 | 0.898 | 0.93 | 0.89 |
| V–F11 | 1.841 | 1 | 0.849 | 0.94 | 0.90 |
| V–F4 | 1.936 | 1 | 0.639 | 0.97 | 0.97 |
| Co5–F14 | 1.717 | 1 | 1.111 | 0.86 | 0.86 |
| Co4–F19 | 1.724 | 1 | 1.091 | 0.86 | 0.86 |
| Co3–F5 | 1.817 | 1 | 0.825 | 0.91 | 0.91 |
| Co2–F2 | 1.842 | 1 | 0.769 | 0.92 | 0.92 |
| Co2–F3 | 1.847 | 1 | 0.755 | 0.92 | 0.92 |
| Co1–F7 | 1.879 | 1 | 0.690 | 0.94 | 0.94 |
| Co3–F8 | 1.888 | 1 | 0.655 | 0.93 | 0.96 |
| Co1–F18 | 1.891 | 1 | 0.668 | 0.93 | 0.96 |
| Co1–F17 | 1.892 | 1 | 0.661 | 0.93 | 0.96 |
| Co3–F16 | 1.909 | 1 | 0.653 | 0.94 | 0.97 |
| Co1–F8 | 1.915 | 1 | 0.607 | 0.94 | 0.98 |
| Co1–F15 | 1.917 | 1 | 0.617 | 0.94 | 0.98 |
| Co2–F12 | 1.919 | 1 | 0.608 | 0.94 | 0.98 |
| Co5–F4 | 1.921 | 1 | 0.586 | 0.94 | 0.98 |
| Co5–F16 | 1.926 | 1 | 0.616 | 0.94 | 0.98 |
| Co2–F13 | 1.929 | 1 | 0.592 | 0.95 | 0.98 |
| Co4–F13 | 1.929 | 1 | 0.583 | 0.95 | 0.98 |
| Co2–F18 | 1.935 | 1 | 0.572 | 0.95 | 0.99 |
| Co3–F15 | 1.938 | 1 | 0.573 | 0.95 | 0.99 |
| Co3–F17 | 1.943 | 1 | 0.566 | 0.95 | 0.99 |
| Co5–F7 | 1.947 | 1 | 0.551 | 0.95 | 0.99 |
| Co4–F12 | 1.953 | 1 | 0.547 | 0.96 | 1.00 |
| Co4–F3 | 1.971 | 1 | 0.509 | 0.97 | 1.01 |
| Co4–F2 | 1.974 | 1 | 0.508 | 0.97 | 1.01 |
| Co1–F6 | 2.002 | 1 | 0.474 | 0.98 | 1.02 |
| Co5–F11 | 2.028 | 1 | 0.435 | 0.99 | 1.03 |
| Co3–F6 | 2.035 | 1 | 0.440 | 1.00 | 1.04 |
| Co4–F5 | 2.042 | 1 | 0.435 | 1.00 | 1.04 |
| Co2–F1 | 2.070 | 1 | 0.386 | 1.01 | 1.06 |
| Co5–F6 | 2.088 | 1 | 0.379 | 1.02 | 1.06 |

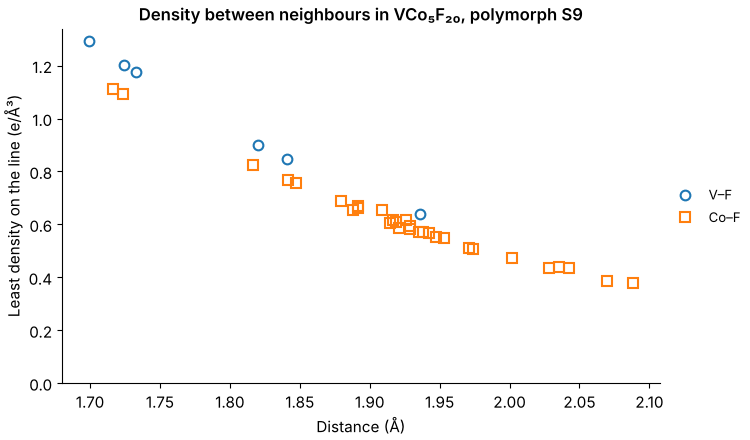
The least electron density on the straight line between each pair of neighbours, against their distance.

This is the density in e/Å³ along the densest contact of each pair of elements, against the share of the way from the first atom to the second.

| Share | V–F, 1.70 Å | Co–F, 1.72 Å |
| --- | --- | --- |
| 0.15 | 21.6 | 34.9 |
| 0.20 | 13.1 | 23.4 |
| 0.25 | 9.61 | 13.2 |
| 0.30 | 6.18 | 6.76 |
| 0.35 | 3.71 | 3.45 |
| 0.40 | 2.27 | 1.92 |
| 0.45 | 1.55 | 1.28 |
| 0.50 | 1.3 | 1.11 |
| 0.55 | 1.39 | 1.24 |
| 0.60 | 1.76 | 1.62 |
| 0.65 | 2.46 | 2.31 |
| 0.70 | 3.6 | 3.44 |
| 0.75 | 5.38 | 5.18 |
| 0.80 | 7.87 | 7.66 |
| 0.85 | 11.1 | 10.8 |

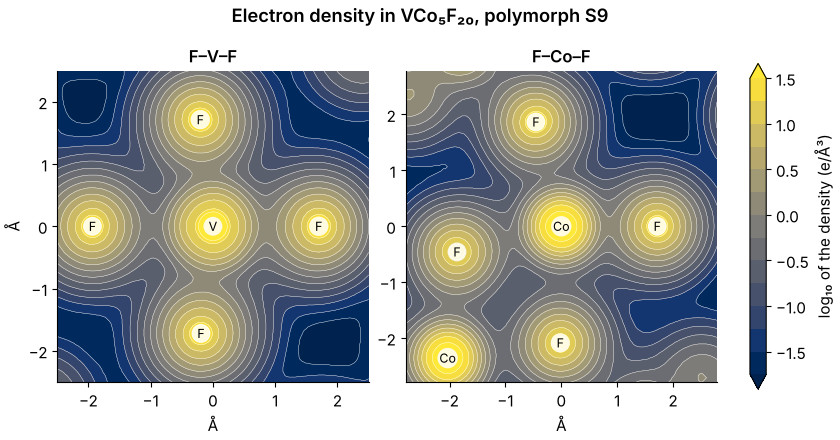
The density of all electrons in planes through F–V–F and F–Co–F, with contours a quarter of a decade apart. Atoms within 0.35 Å of a plane are labelled.

The electron localisation function, ELF, is near 1 where electrons pair, 0.5 in a uniform gas, and near 0 between closed shells. It was found from the smooth valence orbitals, as the mean of the two spins', on a grid of 30×32×72 points, so it is only qualitative near a nucleus, and means nothing inside the cores. These are its values along the same lines.

| Share | V–F | Co–F |
| --- | --- | --- |
| 0.25 | 0.77 | 0.63 |
| 0.30 | 0.76 | 0.53 |
| 0.35 | 0.65 | 0.38 |
| 0.40 | 0.45 | 0.24 |
| 0.45 | 0.27 | 0.18 |
| 0.50 | 0.24 | 0.23 |
| 0.55 | 0.38 | 0.40 |
| 0.60 | 0.60 | 0.61 |
| 0.65 | 0.75 | 0.76 |
| 0.70 | 0.79 | 0.80 |
| 0.75 | 0.76 | 0.77 |

| Pair | Mean ELF where the density is least |
| --- | --- |
| V–F | 0.21 |
| Co–F | 0.14 |

Its maxima above 0.6 that lie over 0.45 Å from every nucleus mark bonding pairs, lone pairs, or the closed outer shell of an anion or a cation. One this close to a heavy atom can lie inside its core. In a void with almost no density the function is unreliable. Those over 0.5 Å beyond the nearest atom's covalent radius aren't listed. This is the highest beside each site.

| Nearest site | ELF | Fractional position | Distance (Å) | Next nearest | Its distance (Å) |
| --- | --- | --- | --- | --- | --- |
| F18 | 0.86 | 0.767 0.094 0.139 | 0.55 | Co1 | 2.06 |
| F17 | 0.86 | 0.633 0.750 0.944 | 0.58 | Co1 | 2.15 |
| F11 | 0.86 | 0.700 0.688 0.764 | 0.56 | V | 2.14 |
| F8 | 0.86 | 0.133 0.000 0.042 | 0.57 | Co1 | 2.09 |
| F7 | 0.86 | 0.467 0.250 0.819 | 0.53 | Co1 | 2.11 |
| F13 | 0.86 | 0.667 0.250 0.375 | 0.56 | Co4 | 2.11 |
| F15 | 0.86 | 0.467 0.469 0.042 | 0.57 | Co1 | 2.08 |
| F2 | 0.86 | 0.133 0.062 0.250 | 0.53 | Co2 | 2.10 |
| F12 | 0.86 | 0.367 0.625 0.208 | 0.52 | Co2 | 2.16 |
| F10 | 0.86 | 0.300 0.000 0.667 | 0.55 | V | 2.18 |
| F16 | 0.86 | 0.267 0.719 0.847 | 0.54 | Co3 | 2.21 |
| F3 | 0.86 | 0.900 0.781 0.361 | 0.55 | Co2 | 2.04 |
| F4 | 0.86 | 0.267 0.469 0.625 | 0.52 | V | 2.05 |
| F1 | 0.86 | 0.300 0.875 0.458 | 0.52 | V | 2.08 |
| F20 | 0.86 | 0.633 0.375 0.542 | 0.52 | V | 2.14 |
| F5 | 0.86 | 0.800 0.469 0.153 | 0.52 | Co3 | 2.11 |
| F6 | 0.86 | 0.933 0.250 0.958 | 0.52 | Co1 | 2.09 |
| F9 | 0.85 | 0.900 0.000 0.556 | 0.54 | V | 2.12 |
| F14 | 0.85 | 0.800 0.094 0.764 | 0.53 | Co5 | 2.07 |
| F19 | 0.85 | 0.133 0.250 0.472 | 0.55 | Co4 | 2.01 |
| V | 0.81 | 0.500 0.688 0.611 | 0.47 | F4 | 1.47 |

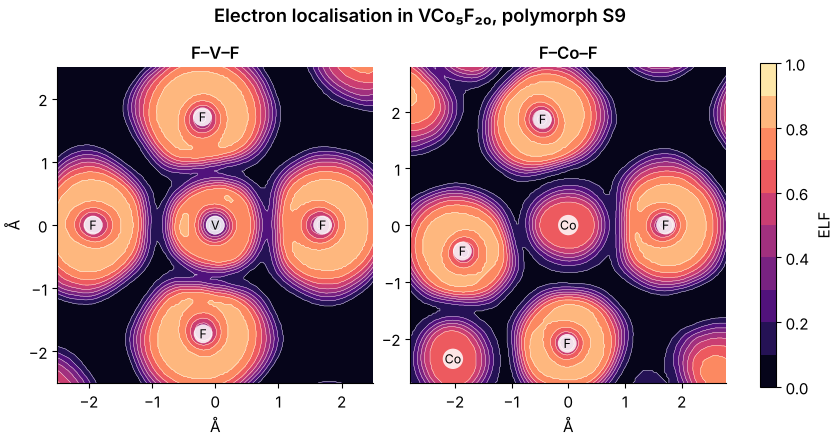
The electron localisation function of the valence electrons in planes through F–V–F and F–Co–F. Atoms within 0.35 Å of a plane are labelled, and values inside their cores mean nothing. Any specks or ragged edges where the density is low are numerical noise.

VASP averages an electron's electrostatic energy in the smooth density over a small sphere round each nucleus. Between atoms of one element, a lower energy tends to bind the core electrons more tightly. It isn't a core level, which also feels exchange and correlation, and the true shape of the atom's own shells inside its sphere. So calculated core levels can split by more or less. These are VASP's values in eV, with the atoms in order of atomic number.

```
 average (electrostatic) potential at core
       1-121.2593       2-120.5902       3-120.6018       4-120.6386       5-120.8550
       6-121.1472       7-120.5985       8-120.5899       9-121.5049      10-120.9284
      11-121.1327      12-119.9372      13-119.9333      14-120.0860      15-120.3844
      16-120.7141      17-120.4823      18-120.5472      19-119.7367      20-120.8161
      21-108.7183      22 -98.0495      23 -97.9064      24 -98.0996      25 -97.3130
      26 -97.6906
```

| Site | Energy at the core (eV) | Below the element's mean (eV) | Madelung potential of the Bader charges (V) | Of the nominal charges (V) |
| --- | --- | --- | --- | --- |
| V | -108.718 | 0.00 | -25.49 | -48.17 |
| Co1 | -98.049 | +0.24 | -20.48 | -29.34 |
| Co2 | -97.906 | +0.09 | -20.78 | -30.59 |
| Co3 | -98.100 | +0.29 | -20.20 | -29.03 |
| Co4 | -97.313 | -0.50 | -20.88 | -31.84 |
| Co5 | -97.691 | -0.12 | -19.96 | -30.14 |
| F1 | -121.259 | +0.64 | +9.46 | +16.00 |
| F2 | -120.590 | -0.03 | +9.44 | +13.77 |
| F3 | -120.602 | -0.02 | +9.55 | +13.60 |
| F4 | -120.639 | +0.01 | +9.48 | +15.43 |
| F5 | -120.855 | +0.23 | +9.34 | +14.31 |
| F6 | -121.147 | +0.52 | +11.71 | +17.04 |
| F7 | -120.599 | -0.03 | +9.63 | +14.23 |
| F8 | -120.590 | -0.03 | +10.21 | +15.38 |
| F9 | -121.505 | +0.88 | +6.54 | +13.92 |
| F10 | -120.928 | +0.30 | +5.96 | +12.88 |
| F11 | -121.133 | +0.51 | +9.66 | +16.74 |
| F12 | -119.937 | -0.69 | +9.52 | +13.58 |
| F13 | -119.933 | -0.69 | +9.12 | +12.51 |
| F14 | -120.086 | -0.54 | +5.94 | +9.67 |
| F15 | -120.384 | -0.24 | +10.02 | +15.12 |
| F16 | -120.714 | +0.09 | +9.36 | +14.19 |
| F17 | -120.482 | -0.14 | +9.65 | +14.48 |
| F18 | -120.547 | -0.08 | +9.69 | +14.56 |
| F19 | -119.737 | -0.89 | +5.58 | +8.49 |
| F20 | -120.816 | +0.19 | +6.54 | +13.44 |

The Madelung potentials are Ewald sums over point charges at the other nuclei. A higher one binds electrons more tightly, but it leaves out the atom's own charge and the shapes of its neighbours, so it need not follow small shifts. Their energy, E = ½ Σ qV, is -7.47 eV per atom with the Bader charges and -18.71 with the nominal ones.

## Elastic constants of VCo5F20, polymorph S9

The elastic tensor says how hard the crystal is to deform in each way, and so whether it is mechanically stable, how stiff a polycrystal or a film of it would be, and how fast sound travels in it. It is found here by straining the cell a little, relaxing the atoms and reading the stress.

### The set-up

The calculations are in VASP, with the projector augmented-wave method, plane waves up to 600 eV and r²SCAN+rVV10 with a Hubbard U of 3.3 eV on Co's d shell (fitted to HSE06's moment). The cell has 26 atoms, and its k-mesh is 4×4×2, centred on Γ. There is no spin–orbit coupling. Every distorted cell keeps that mesh and the same Fourier grids, of which the finer is 100×108×240, so that the errors of the grids cancel between cells. VASP calculates one fixed geometry at a time, which is called a point, and a quasi-Newton optimiser outside it moves the atoms between points, with a first guess at the curvatures that it corrects as it goes. The U comes from a separate calculation on this compound, and is held fixed as the cell is strained. No error bar here covers its uncertainty. The spins are in the lowest collinear order that was found for this structure. The cell's moment is 4.00 μB, and the moments within the atoms' spheres are 3.09, -3.09, -3.09, 3.04, -3.04 μB on Co.

The U and these settings move the minimum a little, so the cell was relaxed again, from where an earlier relaxation had ended, and then the atoms alone. The points' volumes were 302.18, 308.26, 304.57, 305.46, 304.73, 304.46, 304.47, 304.17, 304.58, 304.58, 304.58, 304.58, 304.58, 304.58, 304.58, 304.58, 304.58, 304.58, 304.58, 304.58, 304.58, 304.58, 304.58, 304.58 and 304.58 Å³. The second is a deliberate change, which tests the stress against the energy. A soft crystal's stress depends strongly on where its atoms sit, so the limit on forces is 3 meV/Å, or 6 after eight points. A relaxation that never meets its limits ends by calculating its best geometry again. VASP's input for the last of these points was:

```
ENCUT = 600
PREC = Normal
LASPH = True
GGA_COMPAT = False
LMAXMIX = 6
LREAL = False
ISIF = 2
ALGO = Normal
EDIFF = 1.3e-06
NELM = 100
NELMIN = 14
NBANDS = 145
ISMEAR = 0
SIGMA = 0.03
NGXF = 100
NGYF = 108
NGZF = 240
NGX = 30
NGY = 36
NGZ = 80
AMIX = 0.2
AMIX_MAG = 0.6
BMIX_MAG = 0.3
AMIN = 0.03
ISPIN = 2
MAGMOM = 0.0 0.0 0.0 0.0 0.0 0.0 0.0 0.0 0.0 0.0 0.0 0.0 0.0 0.0 0.0 0.0 0.0 0.0 0.0 0.0 0.0 3.269 -3.255 -3.26 3.237 -3.195
LDAU = True
LDAUTYPE = 2
LDAUL = -1 -1 2
LDAUU = 0.0 0.0 3.3
LDAUJ = 0 0 0
METAGGA = R2SCAN
LUSE_VDW = True
IVDW_NL = 2
BPARAM = 11.95
CPARAM = 0.0093
```

At the first point the electrons settled in these cycles, whose columns are the step, the energy in eV, its change, the change of the band energy, the number of evaluations, and the residuals of the orbitals and of the density:

```
DAV:   1     0.645891975353E+04    0.64589E+04   -0.12463E+05 19095   0.390E+03
DAV:   2     0.128853871184E+04   -0.51704E+04   -0.47520E+04 18450   0.146E+03
DAV:   3    -0.125347360854E+03   -0.14139E+04   -0.13194E+04 23970   0.849E+02
DAV:   4    -0.316839323749E+03   -0.19149E+03   -0.18577E+03 23985   0.341E+02
DAV:   5    -0.334047019501E+03   -0.17208E+02   -0.16794E+02 23175   0.935E+01
DAV:   6    -0.336748197973E+03   -0.27012E+01   -0.26203E+01 23970   0.486E+01    0.554E+01
DAV:   7    -0.205706509254E+03    0.13104E+03   -0.18075E+02 21435   0.245E+02    0.374E+01
DAV:   8    -0.198488065824E+03    0.72184E+01   -0.57873E+01 22980   0.188E+02    0.300E+01
DAV:   9    -0.194047214760E+03    0.44409E+01   -0.15162E+01 22800   0.103E+02    0.235E+01
DAV:  10    -0.193864304873E+03    0.18291E+00   -0.49697E+00 22305   0.790E+01    0.146E+01
DAV:  11    -0.195046337904E+03   -0.11820E+01   -0.13539E+00 23145   0.231E+01    0.119E+01
DAV:  12    -0.195399131161E+03   -0.35279E+00   -0.30978E+00 22380   0.499E+01    0.458E+00
DAV:  13    -0.195783568470E+03   -0.38444E+00   -0.54011E-01 23760   0.203E+01    0.290E+00
DAV:  14    -0.195893506452E+03   -0.10994E+00   -0.14419E-01 22680   0.115E+01    0.115E+00
DAV:  15    -0.195902734383E+03   -0.92279E-02   -0.35618E-02 23985   0.492E+00    0.674E-01
DAV:  16    -0.195906240982E+03   -0.35066E-02   -0.68857E-03 23745   0.256E+00    0.453E-01
DAV:  17    -0.195907370493E+03   -0.11295E-02   -0.67489E-03 21510   0.316E+00    0.250E-01
DAV:  18    -0.195908276399E+03   -0.90591E-03   -0.23118E-03 23415   0.149E+00    0.199E-01
DAV:  19    -0.195909583712E+03   -0.13073E-02   -0.12259E-03 22545   0.159E+00    0.181E-01
DAV:  20    -0.195910398440E+03   -0.81473E-03   -0.72318E-04 23730   0.820E-01    0.170E-01
DAV:  21    -0.195911409096E+03   -0.10107E-02   -0.47557E-04 22545   0.103E+00    0.157E-01
DAV:  22    -0.195912735928E+03   -0.13268E-02   -0.78823E-04 23880   0.113E+00    0.155E-01
DAV:  23    -0.195915246805E+03   -0.25109E-02   -0.25387E-03 23130   0.225E+00    0.154E-01
DAV:  24    -0.195917318781E+03   -0.20720E-02   -0.28552E-03 23970   0.184E+00    0.147E-01
DAV:  25    -0.195920205080E+03   -0.28863E-02   -0.41356E-03 22920   0.295E+00    0.149E-01
DAV:  26    -0.195922712567E+03   -0.25075E-02   -0.51436E-03 23940   0.245E+00    0.141E-01
DAV:  27    -0.195925184149E+03   -0.24716E-02   -0.40541E-03 22650   0.278E+00    0.143E-01
DAV:  28    -0.195927794999E+03   -0.26109E-02   -0.69061E-03 23610   0.310E+00    0.137E-01
DAV:  29    -0.195930296489E+03   -0.25015E-02   -0.26262E-02 22095   0.629E+00    0.191E-01
DAV:  30    -0.195932928225E+03   -0.26317E-02   -0.65682E-03 23445   0.978E-01    0.106E-01
DAV:  31    -0.195934612674E+03   -0.16844E-02   -0.11345E-02 22305   0.388E+00    0.119E-01
DAV:  32    -0.195936246343E+03   -0.16337E-02   -0.65311E-03 24000   0.207E+00    0.833E-02
DAV:  33    -0.195937371539E+03   -0.11252E-02   -0.94436E-03 22590   0.314E+00    0.837E-02
DAV:  34    -0.195938063815E+03   -0.69228E-03   -0.36087E-03 24000   0.150E+00    0.939E-02
DAV:  35    -0.195938889275E+03   -0.82546E-03   -0.45825E-03 22680   0.204E+00    0.672E-02
DAV:  36    -0.195939497280E+03   -0.60800E-03   -0.33239E-03 24000   0.156E+00    0.513E-02
DAV:  37    -0.195939419362E+03    0.77918E-04   -0.96900E-04 23955   0.746E-01    0.801E-02
DAV:  38    -0.195939885462E+03   -0.46610E-03   -0.35206E-03 21690   0.193E+00    0.594E-02
DAV:  39    -0.195940166003E+03   -0.28054E-03   -0.81992E-04 24000   0.450E-01    0.481E-02
DAV:  40    -0.195940393896E+03   -0.22789E-03   -0.10478E-03 21480   0.113E+00    0.363E-02
DAV:  41    -0.195940480544E+03   -0.86648E-04   -0.89134E-04 24000   0.966E-01    0.524E-02
DAV:  42    -0.195940651155E+03   -0.17061E-03   -0.13029E-03 22395   0.118E+00    0.364E-02
DAV:  43    -0.195940734704E+03   -0.83549E-04   -0.38838E-04 23985   0.301E-01    0.374E-02
DAV:  44    -0.195940784605E+03   -0.49901E-04   -0.14639E-04 21225   0.446E-01    0.352E-02
DAV:  45    -0.195940787164E+03   -0.25590E-05   -0.21638E-04 23940   0.509E-01    0.419E-02
DAV:  46    -0.195940830129E+03   -0.42965E-04   -0.36584E-04 22275   0.706E-01    0.353E-02
DAV:  47    -0.195940860223E+03   -0.30094E-04   -0.18046E-04 22515   0.242E-01    0.365E-02
DAV:  48    -0.195940896014E+03   -0.35791E-04   -0.68527E-05 19335   0.290E-01    0.287E-02
DAV:  49    -0.195940906724E+03   -0.10710E-04   -0.20405E-05 15405   0.712E-02    0.280E-02
DAV:  50    -0.195940929065E+03   -0.22341E-04   -0.80570E-06 14265   0.950E-02    0.211E-02
DAV:  51    -0.195940943953E+03   -0.14889E-04   -0.88466E-06 14025   0.947E-02    0.158E-02
DAV:  52    -0.195940960892E+03   -0.16939E-04   -0.63728E-05 18360   0.236E-01    0.993E-03
DAV:  53    -0.195940969874E+03   -0.89819E-05   -0.20110E-05 16545   0.819E-02    0.758E-03
DAV:  54    -0.195940973745E+03   -0.38706E-05   -0.91619E-06 10140   0.550E-02    0.700E-03
DAV:  55    -0.195940972025E+03    0.17196E-05   -0.63358E-06 11235   0.910E-02    0.726E-03
DAV:  56    -0.195940972442E+03   -0.41649E-06   -0.29051E-06 10605   0.103E-02
```

For each point the next listing has VASP's last cycle, its energy in eV and its stress, and then the largest force. The stress is in kbar, in the order xx, yy, zz, xy, yz, zx, and is positive in compression. Below, stresses are multiplied by −0.1, to be in GPa and positive in tension, and are put in the order xx, yy, zz, yz, xz, xy.

```
point 1
DAV:  56    -0.195940972442E+03   -0.41649E-06   -0.29051E-06 10605   0.103E-02
   1 F= -.19594097E+03 E0= -.19594097E+03  d E =-.654776E-64  mag=    -4.0000
  in kB     -18.85608   -17.79964   -19.58869     1.28402    -0.88156     0.11819
  largest force 292.2 meV/Å
point 2
DAV:  30    -0.195936144828E+03   -0.76418E-06   -0.28228E-06  9045   0.532E-02
   1 F= -.19593614E+03 E0= -.19593614E+03  d E =-.134690E-33  mag=    -4.0000
  in kB     -26.64906   -26.83546   -27.93670     1.16127    -0.91451     0.37442
  largest force 263.8 meV/Å
point 3
DAV:  69    -0.195957559303E+03   -0.61720E-06   -0.13563E-06  8745   0.283E-02
   1 F= -.19595756E+03 E0= -.19595756E+03  d E =-.400550E-27  mag=    -4.0000
  in kB     -15.71258   -12.37975   -12.19609     0.08567     0.50819     1.58592
  largest force 198.2 meV/Å
point 4
DAV:  60    -0.195963112493E+03   -0.40594E-06   -0.11445E-05 12165   0.805E-02
   1 F= -.19596311E+03 E0= -.19596311E+03  d E =-.144464E-40  mag=    -4.0000
  in kB     -11.72215   -13.90822   -13.53864    -0.74555    -0.00402    -0.81888
  largest force 93.5 meV/Å
point 5
DAV:  29    -0.195967614609E+03   -0.11477E-05   -0.43890E-06  9150   0.481E-02
   1 F= -.19596761E+03 E0= -.19596761E+03  d E =-.426845E-43  mag=    -4.0000
  in kB     -13.92204   -13.91127   -14.90925    -0.05109     0.01536     0.06595
  largest force 26.1 meV/Å
point 6
DAV:  10    -0.195967645758E+03    0.57559E-06   -0.79432E-06 13590   0.724E-02
   1 F= -.19596765E+03 E0= -.19596765E+03  d E =-.726629E-44  mag=    -4.0000
  in kB     -14.67384   -14.16833   -14.18260     0.05840     0.13434    -0.04168
  largest force 24.3 meV/Å
point 7
DAV:   9    -0.195968018991E+03   -0.29461E-06   -0.49819E-06 12825   0.635E-02
   1 F= -.19596802E+03 E0= -.19596802E+03  d E =-.258183E-44  mag=    -4.0000
  in kB     -13.27331   -13.82126   -13.26305    -0.01198    -0.09813    -0.01605
  largest force 21.7 meV/Å
point 8
DAV:  30    -0.195966266690E+03   -0.10965E-05   -0.12821E-05 11055   0.625E-02
   1 F= -.19596627E+03 E0= -.19596627E+03  d E =-.987579E-47  mag=    -4.0000
  in kB     -13.36561   -13.41426   -11.39548     0.01157    -0.11519    -0.07127
  largest force 54.6 meV/Å
point 9
DAV:  12    -0.195967892668E+03   -0.12778E-05   -0.34501E-06  9180   0.411E-02
   1 F= -.19596789E+03 E0= -.19596789E+03  d E =-.142461E-44  mag=    -4.0000
  in kB     -13.97467   -13.88903   -13.76163    -0.05805     0.00026    -0.06714
  largest force 10.0 meV/Å
point 10
DAV:   5    -0.195967898841E+03   -0.65573E-06   -0.19191E-06  9120   0.176E-02
   1 F= -.19596790E+03 E0= -.19596790E+03  d E =-.133602E-44  mag=    -4.0000
  in kB     -13.82960   -13.74080   -13.62569    -0.05376     0.00510    -0.07576
  largest force 10.6 meV/Å
point 11
DAV:   9    -0.195967674010E+03   -0.46464E-06   -0.45049E-06 10920   0.572E-02
   1 F= -.19596767E+03 E0= -.19596767E+03  d E =-.714738E-44  mag=    -4.0000
  in kB     -13.73962   -13.95088   -13.86349    -0.14571    -0.32738     0.39156
  largest force 17.2 meV/Å
point 12
DAV:   9    -0.195967923815E+03   -0.44766E-06   -0.21403E-06  9510   0.449E-02
   1 F= -.19596792E+03 E0= -.19596792E+03  d E =-.835030E-45  mag=    -4.0000
  in kB     -13.88783   -13.75307   -14.02781    -0.11007    -0.04601    -0.17695
  largest force 18.3 meV/Å
point 13
DAV:   8    -0.195967744496E+03    0.57490E-06   -0.11300E-06  9015   0.303E-02
   1 F= -.19596774E+03 E0= -.19596774E+03  d E =-.248138E-44  mag=    -4.0000
  in kB     -13.99991   -14.04204   -14.40310    -0.14641    -0.19635     0.15241
  largest force 30.2 meV/Å
point 14
DAV:  18    -0.195967912765E+03   -0.19958E-07   -0.31941E-06  9135   0.183E-02
   1 F= -.19596791E+03 E0= -.19596791E+03  d E =-.768502E-44  mag=    -4.0000
  in kB     -13.97439   -13.87222   -13.91728    -0.09685    -0.07084     0.18127
  largest force 15.8 meV/Å
point 15
DAV:  16    -0.195967922720E+03   -0.22864E-06   -0.42282E-06  9480   0.251E-02
   1 F= -.19596792E+03 E0= -.19596792E+03  d E =-.136360E-44  mag=    -4.0000
  in kB     -13.84842   -13.72124   -13.87715    -0.10604    -0.16074    -0.01626
  largest force 14.6 meV/Å
point 16
DAV:  14    -0.195967971774E+03   -0.39458E-07   -0.65749E-07  7920   0.226E-02
   1 F= -.19596797E+03 E0= -.19596797E+03  d E =-.267149E-44  mag=    -4.0000
  in kB     -13.79460   -13.82564   -13.69077    -0.06356    -0.12713     0.13191
  largest force 8.0 meV/Å
point 17
DAV:  14    -0.195967962940E+03   -0.22061E-07   -0.59822E-07  7800   0.220E-02
   1 F= -.19596796E+03 E0= -.19596796E+03  d E =-.372102E-44  mag=    -4.0000
  in kB     -13.87194   -13.72704   -13.83542    -0.09084    -0.09729     0.01640
  largest force 6.0 meV/Å
point 18
DAV:  14    -0.195967957246E+03   -0.22219E-06   -0.86394E-07  7800   0.233E-02
   1 F= -.19596796E+03 E0= -.19596796E+03  d E =-.288033E-44  mag=    -4.0000
  in kB     -13.87222   -13.72554   -13.82694    -0.07353    -0.07873     0.01430
  largest force 8.0 meV/Å
point 19
DAV:  14    -0.195967977119E+03   -0.33106E-07   -0.62392E-07  7860   0.214E-02
   1 F= -.19596798E+03 E0= -.19596798E+03  d E =-.241782E-44  mag=    -4.0000
  in kB     -13.75599   -13.84650   -13.67342    -0.11283    -0.14986     0.11744
  largest force 9.1 meV/Å
point 20
DAV:  14    -0.195967968939E+03   -0.16007E-07   -0.57751E-07  7800   0.171E-02
   1 F= -.19596797E+03 E0= -.19596797E+03  d E =-.149279E-44  mag=    -4.0000
  in kB     -13.94643   -13.69371   -13.77434    -0.00856    -0.04010    -0.00642
  largest force 7.4 meV/Å
point 21
DAV:  14    -0.195967967659E+03   -0.72847E-07   -0.46540E-07  7800   0.154E-02
   1 F= -.19596797E+03 E0= -.19596797E+03  d E =-.238098E-44  mag=    -4.0000
  in kB     -13.79672   -13.73958   -13.74090    -0.06738    -0.08593     0.04266
  largest force 5.1 meV/Å
point 22
DAV:  14    -0.195967972208E+03   -0.20330E-06   -0.58304E-07  8010   0.171E-02
   1 F= -.19596797E+03 E0= -.19596797E+03  d E =-.469073E-44  mag=    -4.0000
  in kB     -13.78909   -13.80415   -13.71692    -0.12403    -0.10749     0.07716
  largest force 10.3 meV/Å
point 23
DAV:  14    -0.195967969870E+03   -0.39392E-07   -0.91600E-07  8865   0.141E-02
   1 F= -.19596797E+03 E0= -.19596797E+03  d E =-.182902E-44  mag=    -4.0000
  in kB     -13.92994   -13.75129   -13.75169    -0.00079    -0.04124     0.02447
  largest force 9.6 meV/Å
point 24
DAV:  14    -0.195967977447E+03   -0.15825E-07   -0.63472E-07  7620   0.149E-02
   1 F= -.19596798E+03 E0= -.19596798E+03  d E =-.169706E-44  mag=    -4.0000
  in kB     -13.83353   -13.75267   -13.72549    -0.07488    -0.05936     0.03866
  largest force 2.7 meV/Å
point 25
DAV:  14    -0.195967977703E+03    0.81709E-08   -0.62520E-08  6405   0.544E-03
   1 F= -.19596798E+03 E0= -.19596798E+03  d E =-.180165E-44  mag=    -4.0000
  in kB     -13.86047   -13.77153   -13.74208    -0.07618    -0.06992     0.03851
  largest force 1.6 meV/Å
```

The last point's cell, and its atoms' positions in Å and forces in eV/Å, follow. The atoms are in the order 20 F, 1 V and 5 Co.

```
  volume of cell :      304.58
      direct lattice vectors                 reciprocal lattice vectors
     4.856741526  0.000510403  0.002622168     0.205899810 -0.001944915 -0.000444935
     0.050215284  5.313811798  0.009898518    -0.000002263  0.188249297 -0.032451535
     0.044734687  2.035119634 11.805596811    -0.000045731 -0.000157407  0.084732894

 POSITION                                       TOTAL-FORCE (eV/Angst)
 -----------------------------------------------------------------------------------
      1.99715      5.35148      5.38543         0.000160     -0.000569     -0.000080
      1.11220      1.18204      3.04272         0.000979     -0.000317     -0.000535
      4.11338      4.50308      3.96847         0.000840     -0.000514     -0.000277
      1.27356      4.19634      7.67117        -0.000562      0.000336     -0.000256
      4.45105      2.98306      1.78284         0.000200      0.000682      0.001204
      4.24202      3.66174     11.14028        -0.000118      0.000486      0.000054
      1.89963      2.88935     10.04266        -0.000033      0.000059      0.000216
      1.08338      4.93245      0.46229         0.000095      0.000762      0.000490
      4.21757      5.95485      6.46443        -0.000320     -0.000399     -0.000305
      2.01536      6.51366      7.64201         0.000554      0.000309     -0.000103
      3.59832      4.81571      8.63582        -0.000402     -0.000142     -0.000122
      1.73270      3.90452      3.00145         0.000735      0.000603      0.000013
      3.49659      1.80977      3.95604        -0.000135     -0.000943      0.000171
      4.38954      2.22592      8.82210         0.000346     -0.000176      0.000062
      1.78746      2.23044      0.48049        -0.000411      0.001030      0.000602
      0.87237      5.33019     10.09976        -0.000298      0.000305     -0.000295
      3.58288      6.31430     11.31011         0.000195      0.000167      0.000013
      3.31852      0.38777      1.64181        -0.000261      0.000969     -0.000689
      0.87836      2.70823      5.27648        -0.000100     -0.001561     -0.000250
      3.32953      3.55583      6.51445        -0.000541     -0.000417      0.000102
      2.82557      5.14023      6.99112        -0.000500     -0.001162     -0.000182
      2.64332      2.62194     11.73218         0.000043      0.000472      0.000787
      2.66438      5.51217      3.44572        -0.000717      0.000070     -0.000155
      0.22213      3.29192      0.09613         0.000165      0.000117     -0.000269
      0.24931      2.83466      3.66869        -0.000269      0.000623     -0.000750
      0.30879      3.69884      9.25197         0.000358     -0.000788      0.000554
 -----------------------------------------------------------------------------------
    total drift:                               -0.008036     -0.009792     -0.015770
```

This is the unstrained structure of polymorph S9. Reduced by its symmetry, with the conventional cell in Å and degrees and one atom of each site, it is:

```
P1; a 4.857, b 5.314, c 11.980, α 80.1, β 89.8, γ 89.5
V 0.569 0.741 0.591
Co 0.534 0.113 0.994
Co 0.536 0.926 0.291
Co 0.039 0.617 0.008
Co 0.044 0.415 0.310
Co 0.052 0.396 0.783
F 0.398 0.833 0.455
F 0.225 0.124 0.258
F 0.836 0.719 0.335
F 0.251 0.541 0.649
F 0.910 0.504 0.150
F 0.861 0.328 0.943
F 0.381 0.218 0.850
F 0.213 0.914 0.038
F 0.854 0.911 0.547
F 0.399 0.978 0.646
F 0.728 0.626 0.731
F 0.348 0.638 0.254
F 0.715 0.212 0.335
F 0.896 0.133 0.747
F 0.363 0.404 0.040
F 0.165 0.676 0.855
F 0.720 0.822 0.957
F 0.682 0.020 0.139
F 0.173 0.339 0.447
F 0.676 0.458 0.551
V has 6 F at 1.70–1.94 Å; Co has 5 or 6 F at 1.72–2.06 Å.
```

Tensors and directions refer to the frame that has x along a and y in the plane of a and b. In it the conventional cell's vectors, in Å, are:

```
a = 4.8567 0.0005 0.0026
b = 0.0502 5.3138 0.0099
c = 0.0447 2.0351 11.8056
```

### The strained cells

Hooke's law in Voigt's notation is σ = C ε, where the indices 1 to 6 stand for xx, yy, zz, yz, xz and xy, and a shear is the engineering strain, twice the tensor's entry. The symmetry of this cell leaves 21 independent constants. Each strain gives six stresses, and 6 strains fix them all. Each is taken with both signs, and half the difference of the two stresses is used, which cancels the stress at rest and the term of second order. In each run the first point has the atoms carried along by the strain, and the later ones relax them at a fixed cell. The last geometry is calculated again, from its own orbitals, since the stress settles later than the energy. The forces' change between such repeats is their noise, and can take them a little over the limit.

Strain 1 is ε₁ = 1%.

```
point 1
DAV:  69    -0.195945470672E+03   -0.25208E-06   -0.78205E-06 10740   0.225E-02
   1 F= -.19594547E+03 E0= -.19594547E+03  d E =-.769842E-26  mag=    -3.9999
  in kB     -32.58285   -25.31001   -19.05649     1.20350     1.41161     0.88280
  largest force 386.9 meV/Å
point 2
DAV:  45    -0.195936746345E+03   -0.11986E-05   -0.92958E-06 15525   0.245E-02
   1 F= -.19593675E+03 E0= -.19593675E+03  d E =-.392325E-23  mag=    -4.0000
  in kB     -15.07930   -18.50250   -14.65934    -2.50938    -2.38807     2.12523
  largest force 433.2 meV/Å
point 3
DAV:  50    -0.195959126553E+03   -0.29991E-07   -0.75011E-06 11685   0.735E-02
   1 F= -.19595913E+03 E0= -.19595913E+03  d E =-.147969E-28  mag=    -4.0000
  in kB     -21.57225   -17.16702   -14.52424     0.80740     0.89630     0.23194
  largest force 55.8 meV/Å
point 4
DAV:  27    -0.195959453087E+03    0.12255E-05   -0.12902E-05 13335   0.104E-01
   1 F= -.19595945E+03 E0= -.19595945E+03  d E =-.159206E-28  mag=    -4.0000
  in kB     -19.52565   -17.43441   -14.52802     0.14434    -0.01496     0.14521
  largest force 88.0 meV/Å
point 5
DAV:  25    -0.195959522083E+03   -0.76368E-06   -0.65509E-06 11340   0.818E-02
   1 F= -.19595952E+03 E0= -.19595952E+03  d E =-.246445E-28  mag=    -4.0000
  in kB     -20.26820   -16.98782   -15.97544    -0.62092     0.36237     1.06477
  largest force 71.7 meV/Å
point 6
DAV:  26    -0.195960666448E+03   -0.67828E-06   -0.21844E-06  9360   0.194E-02
   1 F= -.19596067E+03 E0= -.19596067E+03  d E =-.668428E-28  mag=    -4.0000
  in kB     -20.67213   -17.05399   -15.15475    -0.01889     0.65525     0.38823
  largest force 12.0 meV/Å
point 7
DAV:  14    -0.195960762191E+03   -0.63113E-06   -0.22705E-06  8805   0.391E-02
   1 F= -.19596076E+03 E0= -.19596076E+03  d E =-.191110E-29  mag=    -4.0000
  in kB     -20.62210   -17.14346   -14.99088     0.11040     0.56956     0.39558
  largest force 16.2 meV/Å
point 8
DAV:  14    -0.195960819317E+03   -0.11262E-06   -0.34930E-07  7800   0.177E-02
   1 F= -.19596082E+03 E0= -.19596082E+03  d E =-.548276E-29  mag=    -4.0000
  in kB     -20.59257   -17.14076   -15.14484    -0.07039     0.50735     0.42529
  largest force 8.2 meV/Å
point 9
DAV:  14    -0.195960807318E+03   -0.22100E-06   -0.75578E-07  7800   0.203E-02
   1 F= -.19596081E+03 E0= -.19596081E+03  d E =-.719315E-29  mag=    -4.0000
  in kB     -20.56609   -17.22467   -15.16933    -0.06296     0.50964     0.46345
  largest force 9.9 meV/Å
point 10
DAV:  14    -0.195960812051E+03   -0.28127E-06   -0.26926E-06  9285   0.404E-02
   1 F= -.19596081E+03 E0= -.19596081E+03  d E =-.933334E-29  mag=    -4.0000
  in kB     -20.53764   -17.11154   -15.18469     0.00559     0.52019     0.42329
  largest force 10.9 meV/Å
point 11
DAV:  14    -0.195960821569E+03    0.10214E-06   -0.83672E-07  7860   0.243E-02
   1 F= -.19596082E+03 E0= -.19596082E+03  d E =-.391109E-29  mag=    -4.0000
  in kB     -20.60667   -17.13983   -15.14071     0.00626     0.54038     0.47584
  largest force 6.7 meV/Å
point 12
DAV:  14    -0.195960824983E+03   -0.34005E-06   -0.53149E-07  7800   0.145E-02
   1 F= -.19596082E+03 E0= -.19596082E+03  d E =-.105195E-28  mag=    -4.0000
  in kB     -20.55214   -17.17919   -15.20740    -0.10599     0.48073     0.45915
  largest force 8.4 meV/Å
point 13
DAV:  14    -0.195960819543E+03    0.46223E-06   -0.24765E-07  7800   0.150E-02
   1 F= -.19596082E+03 E0= -.19596082E+03  d E =-.958269E-29  mag=    -4.0000
  in kB     -20.60810   -17.17426   -15.20506    -0.01388     0.56324     0.42005
  largest force 5.4 meV/Å
point 14
DAV:  14    -0.195960808415E+03   -0.66868E-06   -0.66760E-07  7830   0.324E-02
   1 F= -.19596081E+03 E0= -.19596081E+03  d E =-.663586E-29  mag=    -4.0000
  in kB     -20.59213   -17.12433   -15.16479     0.01223     0.50095     0.49668
  largest force 8.8 meV/Å
point 15
DAV:  14    -0.195960834017E+03    0.73647E-07   -0.25970E-07  7800   0.151E-02
   1 F= -.19596083E+03 E0= -.19596083E+03  d E =-.586301E-29  mag=    -4.0000
  in kB     -20.57030   -17.13196   -15.15710    -0.09889     0.51669     0.45889
  largest force 6.1 meV/Å
point 16
DAV:  14    -0.195960825957E+03    0.28944E-07   -0.29597E-07  7800   0.121E-02
   1 F= -.19596083E+03 E0= -.19596083E+03  d E =-.101312E-28  mag=    -4.0000
  in kB     -20.60125   -17.15987   -15.23512    -0.02778     0.52426     0.41506
  largest force 5.4 meV/Å
point 17
DAV:  14    -0.195960826144E+03   -0.95461E-08   -0.43400E-08  6840   0.459E-03
   1 F= -.19596083E+03 E0= -.19596083E+03  d E =-.102105E-28  mag=    -4.0000
  in kB     -20.60479   -17.16636   -15.23692    -0.02679     0.52409     0.41962
  largest force 4.0 meV/Å
```

The last point's cell, positions and forces are:

```
  volume of cell :      307.62
      direct lattice vectors                 reciprocal lattice vectors
     4.905308900  0.000510400  0.002622200     0.203861200 -0.001944918 -0.000444934
     0.050717500  5.313811800  0.009898500    -0.000002240  0.188249297 -0.032451535
     0.045182000  2.035119600 11.805596800    -0.000045279 -0.000157407  0.084732895

 POSITION                                       TOTAL-FORCE (eV/Angst)
 -----------------------------------------------------------------------------------
      2.02874      5.35987      5.39271         0.000223     -0.000846     -0.000166
      1.13211      1.19439      3.05724        -0.001552      0.001197      0.000780
      4.13243      4.50036      3.95665         0.003107     -0.001601      0.000215
      1.29759      4.19998      7.68060         0.000424      0.000359      0.000906
      4.50564      2.98289      1.77801        -0.000374     -0.000354      0.000647
      4.28062      3.66500     11.13888        -0.001531      0.000163     -0.000417
      1.92011      2.89227     10.03781         0.000328      0.000635      0.000025
      1.10897      4.92616      0.44861        -0.000478      0.001630     -0.000476
      4.25660      5.93317      6.46330         0.000385     -0.001599     -0.001167
      2.06073      6.50819      7.65343         0.001415     -0.000058     -0.000315
      3.64491      4.79859      8.63197         0.000500      0.000148     -0.000394
      1.72891      3.91706      3.01441         0.002812      0.002791      0.000237
      3.53966      1.80882      3.94716        -0.000560     -0.001626      0.000076
      4.45276      2.22088      8.82056         0.000103      0.000555      0.000672
      1.79784      2.22758      0.46866        -0.001961      0.001007      0.000764
      0.87186      5.32974     10.09713        -0.000829      0.000883      0.000494
      3.63196      6.32485     11.31745        -0.001240     -0.001177      0.000113
      3.33334      0.39364      1.64225        -0.000313      0.001811     -0.000882
      0.85831      2.72204      5.28398         0.000838      0.000652     -0.000955
      3.33990      3.54238      6.51058        -0.000386     -0.001709      0.000159
      2.85903      5.13088      6.99591         0.000358     -0.001019     -0.000740
      2.67123      2.62457     11.72565        -0.000104     -0.000065     -0.000797
      2.68407      5.51787      3.44789        -0.000249     -0.000150      0.000118
      0.22728      3.29356      0.09326        -0.000545     -0.000125     -0.000292
      0.24320      2.84087      3.67024        -0.000418     -0.000336      0.001215
      0.32028      3.69490      9.25229         0.000047     -0.001167      0.000180
 -----------------------------------------------------------------------------------
    total drift:                                0.006691     -0.002516     -0.009410
```

Strain 1 reversed is ε₁ = −1%.

```
point 1
DAV:  59    -0.195948047465E+03   -0.11556E-05   -0.19952E-06  9240   0.235E-02
   1 F= -.19594805E+03 E0= -.19594805E+03  d E =-.354025E-71  mag=    -4.0000
  in kB       7.52704    -1.66656    -5.22152     0.21717    -1.19613     0.04114
  largest force 411.2 meV/Å
point 2
DAV:  33    -0.195957547539E+03   -0.30541E-06   -0.48720E-06 10695   0.963E-02
   1 F= -.19595755E+03 E0= -.19595755E+03  d E =-.543646E-64  mag=    -4.0000
  in kB      -9.61805   -10.88021   -12.55640     0.50179     0.11965    -1.01394
  largest force 70.1 meV/Å
point 3
DAV:  28    -0.195957947985E+03    0.31098E-06   -0.10490E-05 11130   0.987E-02
   1 F= -.19595795E+03 E0= -.19595795E+03  d E =-.464567E-67  mag=    -4.0000
  in kB      -8.52358   -11.84607   -13.64607    -0.38165    -1.46962    -0.61700
  largest force 68.6 meV/Å
point 4
DAV:  38    -0.195960739263E+03   -0.98475E-06   -0.75135E-06 12420   0.804E-02
   1 F= -.19596074E+03 E0= -.19596074E+03  d E =-.235213E-60  mag=    -4.0000
  in kB      -5.69706    -9.52153   -11.49991    -0.44544    -0.77796    -0.03037
  largest force 28.5 meV/Å
point 5
DAV:  27    -0.195960468581E+03   -0.74313E-06   -0.27764E-06 10710   0.694E-02
   1 F= -.19596047E+03 E0= -.19596047E+03  d E =-.639770E-65  mag=    -4.0000
  in kB      -6.36633    -9.73224   -11.11394     0.11305    -0.33835    -0.72527
  largest force 28.7 meV/Å
point 6
DAV:  23    -0.195961189427E+03   -0.12398E-05   -0.86442E-06 11385   0.568E-02
   1 F= -.19596119E+03 E0= -.19596119E+03  d E =-.333634E-63  mag=    -4.0000
  in kB      -6.81521   -10.00703   -11.77985    -0.12488    -0.71543    -0.28125
  largest force 10.6 meV/Å
point 7
DAV:  19    -0.195961162172E+03   -0.11887E-05   -0.15773E-06  9135   0.197E-02
   1 F= -.19596116E+03 E0= -.19596116E+03  d E =-.221526E-64  mag=    -4.0000
  in kB      -6.86317   -10.36963   -12.01353    -0.16066    -0.62119    -0.63026
  largest force 18.5 meV/Å
point 8
DAV:  17    -0.195961133562E+03    0.34289E-06   -0.36263E-06 10485   0.323E-02
   1 F= -.19596113E+03 E0= -.19596113E+03  d E =-.500306E-61  mag=    -4.0000
  in kB      -6.49307   -10.13611   -11.68548    -0.22844    -0.70214    -0.15859
  largest force 22.8 meV/Å
point 9
DAV:  14    -0.195961241265E+03   -0.91217E-06   -0.17535E-06  8205   0.406E-02
   1 F= -.19596124E+03 E0= -.19596124E+03  d E =-.218860E-63  mag=    -4.0000
  in kB      -6.58225    -9.80707   -11.67146    -0.10559    -0.64697    -0.40068
  largest force 14.2 meV/Å
point 10
DAV:  14    -0.195961264236E+03    0.33418E-07   -0.12478E-06  8655   0.265E-02
   1 F= -.19596126E+03 E0= -.19596126E+03  d E =-.203920E-63  mag=    -4.0000
  in kB      -6.68520   -10.15848   -11.80684    -0.20875    -0.67638    -0.39551
  largest force 9.9 meV/Å
point 11
DAV:  14    -0.195961272323E+03   -0.54215E-06   -0.18073E-06  9300   0.382E-02
   1 F= -.19596127E+03 E0= -.19596127E+03  d E =-.166734E-62  mag=    -4.0000
  in kB      -6.60252   -10.15047   -11.78496    -0.16679    -0.72214    -0.29907
  largest force 8.1 meV/Å
point 12
DAV:  14    -0.195961274820E+03   -0.16455E-06   -0.56798E-07  7920   0.161E-02
   1 F= -.19596127E+03 E0= -.19596127E+03  d E =-.104507E-62  mag=    -4.0000
  in kB      -6.68124    -9.97098   -11.78860    -0.14707    -0.62983    -0.39524
  largest force 11.3 meV/Å
point 13
DAV:  14    -0.195961276230E+03   -0.14366E-06   -0.70452E-07  7800   0.190E-02
   1 F= -.19596128E+03 E0= -.19596128E+03  d E =-.253591E-63  mag=    -4.0000
  in kB      -6.65921   -10.09330   -11.74531    -0.18558    -0.63207    -0.39090
  largest force 7.9 meV/Å
point 14
DAV:  14    -0.195961259768E+03   -0.16759E-06   -0.84326E-07  8055   0.256E-02
   1 F= -.19596126E+03 E0= -.19596126E+03  d E =-.529495E-63  mag=    -4.0000
  in kB      -6.62145   -10.15647   -11.76268    -0.22502    -0.76750    -0.36429
  largest force 13.6 meV/Å
point 15
DAV:  14    -0.195961270546E+03   -0.12507E-07   -0.11186E-06  8850   0.163E-02
   1 F= -.19596127E+03 E0= -.19596127E+03  d E =-.740472E-63  mag=    -4.0000
  in kB      -6.67412   -10.04611   -11.81221    -0.09515    -0.63152    -0.36482
  largest force 9.2 meV/Å
point 16
DAV:  14    -0.195961283379E+03   -0.15570E-06   -0.50305E-07  7800   0.148E-02
   1 F= -.19596128E+03 E0= -.19596128E+03  d E =-.654289E-63  mag=    -4.0000
  in kB      -6.67533   -10.04551   -11.78658    -0.19351    -0.64277    -0.37994
  largest force 6.3 meV/Å
point 17
DAV:  14    -0.195961288716E+03   -0.72192E-07   -0.24047E-07  7800   0.119E-02
   1 F= -.19596129E+03 E0= -.19596129E+03  d E =-.677025E-63  mag=    -4.0000
  in kB      -6.67049   -10.14406   -11.79200    -0.17791    -0.71071    -0.39477
  largest force 5.7 meV/Å
point 18
DAV:  14    -0.195961288923E+03   -0.83528E-08   -0.46378E-08  6585   0.418E-03
   1 F= -.19596129E+03 E0= -.19596129E+03  d E =-.684067E-63  mag=    -4.0000
  in kB      -6.66586   -10.11476   -11.77492    -0.17799    -0.70702    -0.39940
  largest force 4.6 meV/Å
```

The last point's cell, positions and forces are:

```
  volume of cell :      301.53
      direct lattice vectors                 reciprocal lattice vectors
     4.808174100  0.000510400  0.002622200     0.207979607 -0.001944914 -0.000444937
     0.049713100  5.313811800  0.009898500    -0.000002285  0.188249297 -0.032451535
     0.044287400  2.035119600 11.805596800    -0.000046193 -0.000157407  0.084732895

 POSITION                                       TOTAL-FORCE (eV/Angst)
 -----------------------------------------------------------------------------------
      1.96590      5.34309      5.37798         0.000325      0.000587      0.000201
      1.09431      1.17127      3.02906        -0.001097      0.003098     -0.000847
      4.09619      4.50883      3.97999         0.001839     -0.002877     -0.000629
      1.24914      4.19033      7.66032         0.000808      0.000909      0.000566
      4.39853      2.98564      1.79030         0.000636     -0.000552      0.000959
      4.20138      3.65995     11.14136        -0.000898     -0.001516     -0.000274
      1.88004      2.88345     10.04982         0.000385      0.000430     -0.000213
      1.05571      4.93932      0.47652        -0.001017     -0.000830     -0.000179
      4.17868      5.97320      6.46553         0.000105      0.000223     -0.000195
      1.97116      6.51666      7.63111         0.001016      0.000551      0.000408
      3.55100      4.82878      8.63885         0.000515     -0.000147     -0.000202
      1.73866      3.89442      2.98997         0.003215      0.003011      0.001224
      3.45539      1.81234      3.96592        -0.002358     -0.002072     -0.001230
      4.32946      2.22920      8.82356         0.000670      0.000302     -0.000279
      1.77229      2.23512      0.49420        -0.001289      0.000331     -0.000633
      0.87317      5.32916     10.09881        -0.000654      0.000148     -0.000099
      3.53511      6.30289     11.30065        -0.000105     -0.001891      0.001393
      3.30063      0.38527      1.63993        -0.001054     -0.001230     -0.000567
      0.89524      2.69505      5.26948         0.000007      0.000159      0.001334
      3.31707      3.56697      6.51627        -0.000698      0.000592      0.000494
      2.79200      5.14690      6.98598         0.000831      0.000986      0.000633
      2.61355      2.61975     11.74026        -0.000133     -0.000819     -0.000493
      2.64623      5.50899      3.44596        -0.000540     -0.000518     -0.000109
      0.21550      3.29091      0.09738         0.000016      0.000590     -0.000330
      0.25715      2.83090      3.66592        -0.001066      0.000737     -0.000733
      0.29852      3.70208      9.25146         0.000542     -0.000202     -0.000199
 -----------------------------------------------------------------------------------
    total drift:                               -0.003070     -0.008732     -0.013147
```

Strain 2 is ε₂ = 1%.

```
point 1
DAV:  74    -0.195944360951E+03   -0.90714E-06   -0.64946E-06 12375   0.215E-02
   1 F= -.19594436E+03 E0= -.19594436E+03  d E =-.292617E-35  mag=    -4.0000
  in kB     -25.35419   -38.15470   -20.17944     0.16091    -2.61276    -0.13221
  largest force 429.6 meV/Å
point 2
DAV:  33    -0.195958149791E+03   -0.61974E-06   -0.41935E-06 11700   0.147E-02
   1 F= -.19595815E+03 E0= -.19595815E+03  d E =-.180126E-35  mag=    -4.0000
  in kB     -17.35767   -20.74490   -15.16072     0.55527     1.00130     0.90758
  largest force 90.1 meV/Å
point 3
DAV:  38    -0.195952889278E+03    0.31505E-08   -0.32388E-06  9255   0.329E-02
   1 F= -.19595289E+03 E0= -.19595289E+03  d E =-.634877E-38  mag=    -4.0000
  in kB     -14.66924   -19.52616   -13.30888     0.51477     1.02468    -0.60389
  largest force 203.2 meV/Å
point 4
DAV:  38    -0.195959796782E+03   -0.93404E-06   -0.63827E-06  9660   0.430E-02
   1 F= -.19595980E+03 E0= -.19595980E+03  d E =-.135614E-36  mag=    -4.0000
  in kB     -17.02599   -22.16125   -15.40490    -0.05016     0.63215     0.28615
  largest force 16.6 meV/Å
point 5
DAV:  26    -0.195959828749E+03   -0.12573E-05   -0.11151E-06  7980   0.288E-02
   1 F= -.19595983E+03 E0= -.19595983E+03  d E =-.936813E-40  mag=    -4.0000
  in kB     -17.48059   -22.25523   -15.24714     0.23752     0.83368    -0.05182
  largest force 23.3 meV/Å
point 6
DAV:  17    -0.195959959885E+03    0.26623E-07   -0.25624E-06  9720   0.249E-02
   1 F= -.19595996E+03 E0= -.19595996E+03  d E =-.130799E-38  mag=    -4.0000
  in kB     -17.12885   -22.12052   -15.22603     0.12813     0.74498     0.19334
  largest force 8.7 meV/Å
point 7
DAV:  14    -0.195959888206E+03   -0.48347E-06   -0.78359E-07  7890   0.225E-02
   1 F= -.19595989E+03 E0= -.19595989E+03  d E =-.584843E-38  mag=    -4.0000
  in kB     -17.12089   -21.93980   -15.37101     0.08813     0.71741     0.12631
  largest force 11.4 meV/Å
point 8
DAV:  14    -0.195959980060E+03   -0.16205E-06   -0.34047E-07  7800   0.194E-02
   1 F= -.19595998E+03 E0= -.19595998E+03  d E =-.202171E-38  mag=    -4.0000
  in kB     -17.20388   -22.02009   -15.29678     0.13749     0.79162     0.10620
  largest force 7.6 meV/Å
point 9
DAV:  14    -0.195959974915E+03   -0.72103E-06   -0.40254E-06 10290   0.500E-02
   1 F= -.19595997E+03 E0= -.19595997E+03  d E =-.179853E-38  mag=    -4.0000
  in kB     -17.22083   -22.09973   -15.21547     0.12775     0.71805     0.20120
  largest force 9.1 meV/Å
point 10
DAV:  14    -0.195959968062E+03   -0.13383E-06   -0.60137E-07  7830   0.155E-02
   1 F= -.19595997E+03 E0= -.19595997E+03  d E =-.129816E-38  mag=    -4.0000
  in kB     -17.26851   -22.08945   -15.39026     0.14396     0.79300     0.07813
  largest force 8.7 meV/Å
point 11
DAV:  14    -0.195959945621E+03   -0.45882E-06   -0.15000E-06  8610   0.181E-02
   1 F= -.19595995E+03 E0= -.19595995E+03  d E =-.374339E-38  mag=    -4.0000
  in kB     -17.01930   -21.99671   -15.37050     0.08452     0.71474     0.08783
  largest force 8.2 meV/Å
point 12
DAV:  14    -0.195959974538E+03   -0.48277E-06   -0.24612E-06  8790   0.490E-02
   1 F= -.19595997E+03 E0= -.19595997E+03  d E =-.197852E-38  mag=    -4.0000
  in kB     -17.23163   -22.10698   -15.20232     0.15926     0.75947     0.24278
  largest force 11.1 meV/Å
point 13
DAV:  14    -0.195959979222E+03   -0.97280E-07   -0.41154E-07  7770   0.161E-02
   1 F= -.19595998E+03 E0= -.19595998E+03  d E =-.136314E-38  mag=    -4.0000
  in kB     -17.10733   -22.05227   -15.32883     0.11744     0.72685     0.11255
  largest force 4.3 meV/Å
point 14
DAV:  14    -0.195959979705E+03   -0.58397E-07   -0.61695E-08  6630   0.722E-03
   1 F= -.19595998E+03 E0= -.19595998E+03  d E =-.138853E-38  mag=    -4.0000
  in kB     -17.07069   -21.99494   -15.27170     0.12352     0.72388     0.12087
  largest force 3.3 meV/Å
```

The last point's cell, positions and forces are:

```
  volume of cell :      307.62
      direct lattice vectors                 reciprocal lattice vectors
     4.856741500  0.000515500  0.002622200     0.205899812 -0.001925659 -0.000444936
     0.050215300  5.366949900  0.009898500    -0.000002262  0.186385443 -0.032451535
     0.044734700  2.055470800 11.805596800    -0.000045732 -0.000155849  0.084732895

 POSITION                                       TOTAL-FORCE (eV/Angst)
 -----------------------------------------------------------------------------------
      1.99704      5.40868      5.38886         0.000554     -0.001350     -0.000227
      1.12045      1.21171      3.04968        -0.001134      0.001691      0.000169
      4.10029      4.53762      3.95915         0.002105     -0.002154     -0.000038
      1.27341      4.23935      7.67563         0.000906      0.000290      0.000288
      4.45340      3.01541      1.77814         0.000203     -0.000484      0.002907
      4.23963      3.70627     11.14288        -0.001929     -0.000010     -0.000702
      1.90080      2.91966     10.04343        -0.000296     -0.001528      0.000446
      1.09612      4.96585      0.45117        -0.000247      0.000661      0.000039
      4.21808      5.99972      6.46892         0.000016      0.001001     -0.000402
      2.01740      6.55800      7.65018        -0.000273     -0.000279     -0.000948
      3.60052      4.85470      8.63649        -0.000410      0.001110      0.000752
      1.71966      3.96556      3.00951         0.001458      0.000931      0.000240
      3.50544      1.81524      3.94929        -0.001917     -0.002735      0.000099
      4.39330      2.25972      8.82466         0.000649      0.001976      0.000107
      1.78114      2.23965      0.47480        -0.002385      0.001069      0.000500
      0.87243      5.37109     10.09678        -0.000049      0.000405     -0.000989
      3.59514      6.39111     11.31528         0.001270     -0.002064     -0.000926
      3.31479      0.39738      1.64213        -0.001152      0.001370     -0.002450
      0.86915      2.74494      5.27404         0.000055     -0.000793     -0.000135
      3.32248      3.60119      6.51064         0.000825     -0.000548      0.000631
      2.82486      5.18533      6.99397        -0.000282     -0.000127      0.000143
      2.64632      2.64839     11.73090        -0.000406      0.001420      0.001570
      2.66168      5.57177      3.44791         0.000606      0.000797      0.001630
      0.22727      3.32502      0.09204         0.001085      0.000042     -0.001882
      0.24554      2.86808      3.66397         0.001070      0.000047     -0.000523
      0.30869      3.73456      9.25616        -0.000319     -0.000739     -0.000300
 -----------------------------------------------------------------------------------
    total drift:                               -0.001920     -0.003973     -0.012834
```

Strain 2 reversed is ε₂ = −1%.

```
point 1
DAV:  89    -0.195942540970E+03    0.66403E-06   -0.28917E-06 10470   0.361E-02
   1 F= -.19594254E+03 E0= -.19594254E+03  d E =-.500634E-55  mag=    -4.0000
  in kB      -1.87643    12.24362    -6.96155    -0.00396     3.07879     0.12902
  largest force 467.4 meV/Å
point 2
DAV:  34    -0.195953290709E+03   -0.57781E-06   -0.11987E-06  7935   0.299E-02
   1 F= -.19595329E+03 E0= -.19595329E+03  d E =-.254541E-46  mag=    -4.0000
  in kB      -9.39112    -7.85919   -11.80422    -1.05506    -1.81662    -0.63106
  largest force 196.4 meV/Å
point 3
DAV:  42    -0.195952456199E+03   -0.92429E-06   -0.44476E-06 10065   0.183E-02
   1 F= -.19595246E+03 E0= -.19595246E+03  d E =-.527291E-42  mag=    -4.0000
  in kB     -14.95152    -9.80031   -14.23833    -0.07032    -1.54812    -0.09296
  largest force 148.8 meV/Å
point 4
DAV:  31    -0.195958136027E+03   -0.86873E-06   -0.22523E-06  7875   0.376E-02
   1 F= -.19595814E+03 E0= -.19595814E+03  d E =-.155279E-50  mag=    -4.0000
  in kB     -10.58746    -5.99742   -11.67305    -0.22843    -0.77566    -0.28374
  largest force 30.0 meV/Å
point 5
DAV:  27    -0.195958988665E+03    0.58022E-06   -0.18077E-06  9315   0.261E-02
   1 F= -.19595899E+03 E0= -.19595899E+03  d E =-.103507E-46  mag=    -4.0000
  in kB      -9.74223    -4.68308   -11.92716    -0.44610    -0.74947     0.33299
  largest force 46.6 meV/Å
point 6
DAV:  24    -0.195958799428E+03    0.20579E-06   -0.33401E-06  9720   0.570E-02
   1 F= -.19595880E+03 E0= -.19595880E+03  d E =-.102488E-47  mag=    -4.0000
  in kB      -9.90181    -5.18127   -11.98233    -0.15270    -1.28731    -0.11208
  largest force 33.7 meV/Å
point 7
DAV:  26    -0.195959261757E+03   -0.93805E-06   -0.30573E-06  9825   0.272E-02
   1 F= -.19595926E+03 E0= -.19595926E+03  d E =-.632283E-49  mag=    -4.0000
  in kB     -10.17872    -5.25429   -11.91877    -0.26083    -0.90963     0.01565
  largest force 6.7 meV/Å
point 8
DAV:  14    -0.195959275920E+03   -0.98927E-06   -0.24306E-06  9825   0.290E-02
   1 F= -.19595928E+03 E0= -.19595928E+03  d E =-.180575E-48  mag=    -4.0000
  in kB     -10.10766    -5.08949   -11.95322    -0.25734    -0.90215    -0.12074
  largest force 12.5 meV/Å
point 9
DAV:  14    -0.195959278627E+03    0.61482E-08   -0.41964E-07  7800   0.152E-02
   1 F= -.19595928E+03 E0= -.19595928E+03  d E =-.131888E-48  mag=    -4.0000
  in kB     -10.12636    -5.20826   -11.91961    -0.21929    -0.91864     0.02719
  largest force 4.4 meV/Å
point 10
DAV:  14    -0.195959278977E+03    0.36016E-08   -0.54429E-08  6900   0.580E-03
   1 F= -.19595928E+03 E0= -.19595928E+03  d E =-.133347E-48  mag=    -4.0000
  in kB     -10.14853    -5.22220   -11.95607    -0.22298    -0.91483     0.01597
  largest force 2.9 meV/Å
```

The last point's cell, positions and forces are:

```
  volume of cell :      301.53
      direct lattice vectors                 reciprocal lattice vectors
     4.856741500  0.000505300  0.002622200     0.205899812 -0.001964561 -0.000444936
     0.050215300  5.260673700  0.009898500    -0.000002263  0.190150804 -0.032451534
     0.044734700  2.014768400 11.805596800    -0.000045732 -0.000158997  0.084732895

 POSITION                                       TOTAL-FORCE (eV/Angst)
 -----------------------------------------------------------------------------------
      1.99706      5.29432      5.38216         0.000947      0.000990     -0.000577
      1.10496      1.15235      3.03614        -0.000077      0.001222     -0.000964
      4.12686      4.46968      3.97809         0.000668      0.000643     -0.000028
      1.27175      4.15442      7.66632        -0.000565     -0.001016      0.000768
      4.44851      2.95084      1.78720         0.001095      0.001167     -0.001463
      4.24436      3.61672     11.13776         0.000799      0.000053      0.000338
      1.89826      2.85999     10.04127        -0.001075      0.000264     -0.000158
      1.07080      4.89886      0.47311         0.000618      0.000322     -0.000102
      4.21717      5.90734      6.45942         0.000510     -0.001142      0.002649
      2.01482      6.46924      7.63458        -0.000874     -0.000794     -0.000741
      3.59506      4.77478      8.63511        -0.000950     -0.001403      0.000767
      1.74470      3.84523      2.99237        -0.000220      0.000830     -0.000623
      3.49029      1.80415      3.96371         0.000554      0.000791     -0.000044
      4.38614      2.19115      8.81887        -0.001454     -0.000704      0.000352
      1.79432      2.22129      0.48589         0.001066     -0.000546     -0.001028
      0.87119      5.28921     10.10317        -0.000345     -0.000632      0.000315
      3.57039      6.23875     11.30580         0.000051      0.000272      0.000606
      3.32244      0.37877      1.64204         0.001238     -0.000327      0.000506
      0.88842      2.67236      5.27852        -0.000486      0.000059     -0.000494
      3.33466      3.50917      6.51816        -0.000995     -0.000405     -0.000676
      2.82568      5.09412      6.98829        -0.000986     -0.000619     -0.000441
      2.63974      2.59562     11.73357         0.000613     -0.000692      0.000005
      2.66783      5.45334      3.44384         0.000939      0.000590      0.000135
      0.21722      3.25866      0.10029        -0.001254      0.000033      0.000689
      0.25402      2.80231      3.67315         0.000420      0.001202      0.000981
      0.30839      3.66233      9.24775        -0.000237     -0.000158     -0.000775
 -----------------------------------------------------------------------------------
    total drift:                               -0.009612     -0.009787     -0.014931
```

Strain 3 is ε₃ = 1%.

```
point 1
DAV:  74    -0.195943192280E+03   -0.52488E-05   -0.29043E-05 11760   0.789E-02
   1 F= -.19594319E+03 E0= -.19594319E+03  d E =-.710945E-33  mag=    -4.0001
  in kB     -22.07502   -20.10770   -39.03367     0.68715     1.23178    -1.45519
  largest force 390.1 meV/Å
point 2
DAV:  51    -0.195956209109E+03   -0.29763E-06   -0.32242E-06 10515   0.515E-02
   1 F= -.19595621E+03 E0= -.19595621E+03  d E =-.205612E-19  mag=    -4.0000
  in kB     -15.53406   -15.53228   -18.62575    -0.35561     0.91706     0.61843
  largest force 122.4 meV/Å
point 3
DAV:  41    -0.195955962557E+03    0.51968E-06   -0.64914E-06 12060   0.724E-02
   1 F= -.19595596E+03 E0= -.19595596E+03  d E =-.802361E-36  mag=    -4.0000
  in kB     -14.18057   -14.87965   -18.83921    -0.12804     0.75462     0.18052
  largest force 181.3 meV/Å
point 4
DAV:  52    -0.195959544735E+03    0.51643E-06   -0.10327E-05 16230   0.134E-01
   1 F= -.19595954E+03 E0= -.19595954E+03  d E =-.139963E-21  mag=    -4.0000
  in kB     -16.88087   -15.25901   -21.41466    -0.20029     1.45607     0.14885
  largest force 46.7 meV/Å
point 5
DAV:  30    -0.195959087079E+03    0.51949E-06   -0.12582E-05 15285   0.116E-01
   1 F= -.19595909E+03 E0= -.19595909E+03  d E =-.443988E-29  mag=    -4.0000
  in kB     -15.15906   -16.10478   -23.53228    -0.78452     0.54956     0.26791
  largest force 72.5 meV/Å
point 6
DAV:  33    -0.195960251591E+03   -0.79349E-06   -0.10325E-05 15120   0.125E-01
   1 F= -.19596025E+03 E0= -.19596025E+03  d E =-.712784E-24  mag=    -4.0000
  in kB     -16.32858   -15.37212   -21.41814    -0.32983     1.23060     0.22572
  largest force 12.7 meV/Å
point 7
DAV:  28    -0.195960434136E+03   -0.12271E-05   -0.82787E-06 13410   0.258E-02
   1 F= -.19596043E+03 E0= -.19596043E+03  d E =-.519563E-25  mag=    -4.0000
  in kB     -15.94781   -15.43662   -21.74544    -0.35032     1.05614     0.20866
  largest force 8.3 meV/Å
point 8
DAV:  14    -0.195960403354E+03    0.98038E-06   -0.10001E-06  8880   0.418E-02
   1 F= -.19596040E+03 E0= -.19596040E+03  d E =-.182482E-24  mag=    -4.0000
  in kB     -15.92829   -15.41733   -21.67755    -0.34496     1.09236     0.38228
  largest force 13.2 meV/Å
point 9
DAV:  14    -0.195960433025E+03   -0.47642E-06   -0.70098E-07  8070   0.323E-02
   1 F= -.19596043E+03 E0= -.19596043E+03  d E =-.220278E-25  mag=    -4.0000
  in kB     -16.05853   -15.40004   -21.73286    -0.34091     1.17157     0.15066
  largest force 9.4 meV/Å
point 10
DAV:  14    -0.195960427488E+03   -0.34477E-06   -0.35610E-07  7800   0.191E-02
   1 F= -.19596043E+03 E0= -.19596043E+03  d E =-.916353E-25  mag=    -4.0000
  in kB     -15.97930   -15.42779   -21.68817    -0.38581     1.03720     0.23111
  largest force 6.9 meV/Å
point 11
DAV:  14    -0.195960419264E+03   -0.14847E-06   -0.12154E-06  8910   0.257E-02
   1 F= -.19596042E+03 E0= -.19596042E+03  d E =-.229036E-24  mag=    -4.0000
  in kB     -16.01290   -15.44817   -21.63779    -0.34503     1.10979     0.34408
  largest force 8.9 meV/Å
point 12
DAV:  14    -0.195960418638E+03   -0.56563E-07   -0.65975E-07  8010   0.212E-02
   1 F= -.19596042E+03 E0= -.19596042E+03  d E =-.570850E-25  mag=    -4.0000
  in kB     -16.01928   -15.41631   -21.70056    -0.35036     1.15792     0.24512
  largest force 6.5 meV/Å
point 13
DAV:  14    -0.195960419986E+03   -0.64016E-06   -0.83519E-07  8265   0.166E-02
   1 F= -.19596042E+03 E0= -.19596042E+03  d E =-.350155E-25  mag=    -4.0000
  in kB     -16.05758   -15.34727   -21.73822    -0.36705     1.10853     0.15508
  largest force 11.3 meV/Å
point 14
DAV:  14    -0.195960419639E+03    0.36674E-06   -0.52311E-07  7800   0.215E-02
   1 F= -.19596042E+03 E0= -.19596042E+03  d E =-.214185E-24  mag=    -4.0000
  in kB     -15.97330   -15.45988   -21.61109    -0.36233     1.08652     0.31281
  largest force 8.5 meV/Å
point 15
DAV:  14    -0.195960425991E+03    0.84117E-07   -0.42232E-07  7800   0.209E-02
   1 F= -.19596043E+03 E0= -.19596043E+03  d E =-.117861E-24  mag=    -4.0000
  in kB     -16.04470   -15.41702   -21.72845    -0.33834     1.14158     0.26217
  largest force 7.0 meV/Å
point 16
DAV:  14    -0.195960422451E+03   -0.35863E-06   -0.70824E-07  7800   0.247E-02
   1 F= -.19596042E+03 E0= -.19596042E+03  d E =-.344525E-25  mag=    -4.0000
  in kB     -16.00721   -15.38309   -21.71257    -0.32753     1.11918     0.20139
  largest force 8.1 meV/Å
point 17
DAV:  14    -0.195960436475E+03   -0.18888E-06   -0.30793E-07  7800   0.169E-02
   1 F= -.19596044E+03 E0= -.19596044E+03  d E =-.947840E-25  mag=    -4.0000
  in kB     -16.06412   -15.44279   -21.71125    -0.37918     1.09700     0.22178
  largest force 5.1 meV/Å
point 18
DAV:  14    -0.195960428595E+03    0.13542E-06   -0.45907E-07  7800   0.223E-02
   1 F= -.19596043E+03 E0= -.19596043E+03  d E =-.134005E-24  mag=    -4.0000
  in kB     -16.02084   -15.46505   -21.70192    -0.34433     1.11875     0.29968
  largest force 7.8 meV/Å
point 19
DAV:  14    -0.195960435641E+03   -0.17761E-06   -0.36937E-07  7800   0.138E-02
   1 F= -.19596044E+03 E0= -.19596044E+03  d E =-.957965E-25  mag=    -4.0000
  in kB     -16.07078   -15.43199   -21.69927    -0.38027     1.09909     0.20720
  largest force 7.8 meV/Å
point 20
DAV:  14    -0.195960436288E+03   -0.52256E-07   -0.66750E-08  6735   0.693E-03
   1 F= -.19596044E+03 E0= -.19596044E+03  d E =-.971772E-25  mag=    -4.0000
  in kB     -16.06164   -15.42447   -21.68397    -0.37912     1.10155     0.21169
  largest force 4.2 meV/Å
```

The last point's cell, positions and forces are:

```
  volume of cell :      307.62
      direct lattice vectors                 reciprocal lattice vectors
     4.856741500  0.000510400  0.002648400     0.205899812 -0.001944916 -0.000440530
     0.050215300  5.313811800  0.009997500    -0.000002263  0.188249297 -0.032130232
     0.044734700  2.035119600 11.923652800    -0.000045731 -0.000157407  0.083893955

 POSITION                                       TOTAL-FORCE (eV/Angst)
 -----------------------------------------------------------------------------------
      2.01804      5.34799      5.44146        -0.000589      0.000522      0.000176
      1.11138      1.18074      3.07915        -0.000340      0.001415      0.000438
      4.11923      4.51742      3.99235         0.000380     -0.000696     -0.000236
      1.29121      4.18231      7.76512         0.000398      0.000959     -0.000371
      4.46193      2.98831      1.80928         0.000252     -0.000747      0.002253
      4.22518      3.66862     11.25483         0.000189     -0.001482     -0.000103
      1.89960      2.88210     10.17341         0.001728     -0.000215      0.000891
      1.06886      4.93311      0.46896         0.000226     -0.000836      0.000132
      4.22921      5.94255      6.53587        -0.000919      0.000671     -0.002271
      2.01784      6.50218      7.70119         0.000851      0.000609      0.000582
      3.61297      4.81110      8.70120         0.000291      0.000372     -0.000073
      1.74049      3.91083      3.02953         0.000401      0.000573      0.001568
      3.49718      1.81618      3.98382        -0.000771     -0.000261     -0.000856
      4.40010      2.23096      8.93085         0.000980      0.001056     -0.000774
      1.75961      2.23454      0.49506        -0.001306      0.001252      0.000031
      0.86976      5.32570     10.20571        -0.000238     -0.000521     -0.001376
      3.58482      6.30538     11.42889         0.001727     -0.003796      0.000014
      3.29201      0.39756      1.65043        -0.001983     -0.000810     -0.002285
      0.86995      2.72069      5.29730        -0.000245      0.000134      0.002018
      3.32884      3.54376      6.57645        -0.000353      0.000688     -0.000415
      2.83279      5.12920      7.05423         0.000944      0.000861      0.000294
      2.63259      2.62193     11.86082         0.000479     -0.000413      0.000798
      2.66523      5.51836      3.48070        -0.001671     -0.000604     -0.000145
      0.20946      3.28825      0.09718         0.000445     -0.000220     -0.000435
      0.24924      2.84358      3.68436        -0.001078      0.000037      0.000101
      0.31754      3.70713      9.35371         0.000201      0.001451      0.000044
 -----------------------------------------------------------------------------------
    total drift:                               -0.007401     -0.027741     -0.019553
```

Strain 3 reversed is ε₃ = −1%.

```
point 1
DAV:  80    -0.195931816066E+03    0.37378E-05   -0.10068E-05 11100   0.281E-02
   1 F= -.19593182E+03 E0= -.19593182E+03  d E =-.422368E-52  mag=    -4.0000
  in kB      -7.99899    -8.39256    11.48711    -0.18951    -0.88461     0.29258
  largest force 419.4 meV/Å
point 2
DAV:  50    -0.195936791151E+03   -0.46677E-06   -0.38964E-06 11520   0.533E-02
   1 F= -.19593679E+03 E0= -.19593679E+03  d E =-.114808E-16  mag=    -4.0000
  in kB     -14.27828   -13.89336    -0.01325     0.73752    -2.03146     0.61623
  largest force 168.8 meV/Å
point 3
DAV:  35    -0.195946286169E+03   -0.97849E-06   -0.35844E-06 10860   0.474E-02
   1 F= -.19594629E+03 E0= -.19594629E+03  d E =-.184240E-37  mag=    -4.0000
  in kB     -15.80781   -14.80718   -10.25159     1.24104    -0.77632    -0.85008
  largest force 167.8 meV/Å
point 4
DAV:  26    -0.195954707057E+03   -0.49873E-06   -0.11803E-05 11220   0.997E-02
   1 F= -.19595471E+03 E0= -.19595471E+03  d E =-.906849E-48  mag=    -4.0000
  in kB     -12.35374   -12.21886    -3.36092     0.46973    -1.20883     0.22523
  largest force 55.0 meV/Å
point 5
DAV:  42    -0.195954943092E+03   -0.58069E-06   -0.71971E-06 11610   0.196E-02
   1 F= -.19595494E+03 E0= -.19595494E+03  d E =-.152443E-54  mag=    -4.0000
  in kB     -10.13969   -11.22305     1.19448     0.05414    -1.12717     0.16893
  largest force 106.5 meV/Å
point 6
DAV:  27    -0.195958107285E+03   -0.52460E-06   -0.11411E-06  8670   0.169E-02
   1 F= -.19595811E+03 E0= -.19595811E+03  d E =-.535096E-54  mag=    -4.0000
  in kB     -12.07556   -11.71645    -2.94531     0.41672    -1.05826    -0.32239
  largest force 15.7 meV/Å
point 7
DAV:  17    -0.195958096611E+03   -0.15966E-06   -0.53066E-07  7950   0.136E-02
   1 F= -.19595810E+03 E0= -.19595810E+03  d E =-.323771E-54  mag=    -4.0000
  in kB     -11.86816   -11.96915    -3.92896     0.19076    -1.36751    -0.32610
  largest force 19.5 meV/Å
point 8
DAV:  15    -0.195958218575E+03   -0.72810E-06   -0.36636E-06 11400   0.186E-02
   1 F= -.19595822E+03 E0= -.19595822E+03  d E =-.269903E-54  mag=    -4.0000
  in kB     -12.20414   -11.88674    -3.77527     0.36613    -1.08417    -0.31242
  largest force 8.9 meV/Å
point 9
DAV:  15    -0.195958255586E+03    0.16035E-06   -0.59179E-07  8370   0.153E-02
   1 F= -.19595826E+03 E0= -.19595826E+03  d E =-.129406E-54  mag=    -4.0000
  in kB     -12.08503   -11.82058    -3.43628     0.36465    -1.15808    -0.40326
  largest force 11.0 meV/Å
point 10
DAV:  14    -0.195958245570E+03   -0.89109E-07   -0.10935E-06  8625   0.206E-02
   1 F= -.19595825E+03 E0= -.19595825E+03  d E =-.558621E-54  mag=    -4.0000
  in kB     -12.10006   -12.00070    -3.62056     0.33860    -1.21425    -0.25081
  largest force 9.6 meV/Å
point 11
DAV:  14    -0.195958268012E+03   -0.59700E-06   -0.22647E-06 10620   0.227E-02
   1 F= -.19595827E+03 E0= -.19595827E+03  d E =-.148467E-54  mag=    -4.0000
  in kB     -12.15764   -11.88778    -3.83204     0.32741    -1.11197    -0.37714
  largest force 4.0 meV/Å
point 12
DAV:  14    -0.195958271891E+03   -0.32427E-06   -0.94154E-07  7890   0.133E-02
   1 F= -.19595827E+03 E0= -.19595827E+03  d E =-.173722E-54  mag=    -4.0000
  in kB     -12.15576   -11.90922    -3.80456     0.34125    -1.12424    -0.35009
  largest force 5.4 meV/Å
```

The last point's cell, positions and forces are:

```
  volume of cell :      301.53
      direct lattice vectors                 reciprocal lattice vectors
     4.856741500  0.000510400  0.002596000     0.205899812 -0.001944916 -0.000449430
     0.050215300  5.313811800  0.009799500    -0.000002262  0.188249297 -0.032779328
     0.044734700  2.035119600 11.687540800    -0.000045732 -0.000157407  0.085588783

 POSITION                                       TOTAL-FORCE (eV/Angst)
 -----------------------------------------------------------------------------------
      1.97889      5.35489      5.33106         0.000462      0.000394      0.000747
      1.11420      1.18438      3.00557         0.000827      0.000560     -0.000827
      4.11400      4.50069      3.94206        -0.000190     -0.000744     -0.001244
      1.25916      4.20149      7.57563         0.000114      0.000727      0.002291
      4.44177      2.98510      1.76691         0.001718     -0.001372     -0.004419
      4.25121      3.65881     11.02677         0.002282      0.001723      0.000587
      1.90481      2.88597      9.91996         0.000156     -0.000183      0.003392
      1.08918      4.93626      0.45760        -0.000829      0.000424      0.002001
      4.20937      5.96185      6.39791        -0.002075     -0.000465     -0.001261
      2.01401      6.51817      7.58486         0.000548     -0.000607     -0.001793
      3.58378      4.81167      8.57140         0.000157      0.000071     -0.002601
      1.73381      3.90280      2.97278         0.000368      0.000211     -0.000446
      3.49580      1.80847      3.93044        -0.001049     -0.001626     -0.001476
      4.38587      2.21624      8.71974        -0.000620     -0.000713      0.001083
      1.79426      2.23222      0.47386         0.002694      0.000751      0.001856
      0.88021      5.32875      9.98189        -0.002830     -0.000691      0.003782
      3.58601      6.31363     11.18429         0.001532      0.001902     -0.000959
      3.33620      0.38837      1.62532        -0.001058     -0.000172     -0.002038
      0.88373      2.69877      5.24734         0.000033     -0.000261     -0.002513
      3.33143      3.56326      6.44999        -0.000235      0.000482     -0.000011
      2.82076      5.14568      6.92883        -0.000513     -0.000484      0.000573
      2.64857      2.62251     11.60760         0.000181     -0.000812      0.002964
      2.66444      5.51159      3.41650        -0.000269      0.003459     -0.000236
      0.22963      3.29715      0.09009        -0.003697     -0.002896     -0.002592
      0.25012      2.83248      3.64257         0.001897      0.000742      0.001360
      0.30383      3.68930      9.15036         0.000398     -0.000421      0.001780
 -----------------------------------------------------------------------------------
    total drift:                               -0.002677      0.008242     -0.010561
```

Strain 4 is ε₄ = 1.5%.

```
point 1
DAV:  61    -0.195955213310E+03    0.79714E-06   -0.41898E-06 10440   0.826E-02
   1 F= -.19595521E+03 E0= -.19595521E+03  d E =-.399449E-39  mag=    -4.0000
  in kB     -12.15503   -17.67666   -11.72695     0.42063    -8.34829     0.23666
  largest force 227.5 meV/Å
point 2
DAV:  39    -0.195958678078E+03   -0.35462E-06   -0.42689E-06  9840   0.278E-02
   1 F= -.19595868E+03 E0= -.19595868E+03  d E =-.691710E-39  mag=    -4.0000
  in kB     -14.49590   -12.31805   -11.65680     0.90278    -2.12836     0.18400
  largest force 75.5 meV/Å
point 3
DAV:  30    -0.195959750799E+03   -0.40303E-06   -0.15124E-06  9060   0.333E-02
   1 F= -.19595975E+03 E0= -.19595975E+03  d E =-.617883E-41  mag=    -4.0000
  in kB     -12.25496   -11.21671   -11.71893     0.17391    -2.56771    -0.32567
  largest force 87.8 meV/Å
point 4
DAV:  47    -0.195960472981E+03   -0.60120E-06   -0.84352E-06 11730   0.340E-02
   1 F= -.19596047E+03 E0= -.19596047E+03  d E =-.194979E-36  mag=    -4.0000
  in kB     -12.09846   -12.12560   -12.21977    -0.63960    -4.15897     0.47866
  largest force 45.5 meV/Å
point 5
DAV:  41    -0.195961458794E+03   -0.93097E-06   -0.25284E-06  9420   0.227E-02
   1 F= -.19596146E+03 E0= -.19596146E+03  d E =-.501544E-41  mag=    -4.0000
  in kB     -13.34787   -13.50630   -11.88550     0.17920    -3.90290    -0.01279
  largest force 41.2 meV/Å
point 6
DAV:  14    -0.195961958315E+03   -0.68230E-06   -0.22635E-06  7995   0.422E-02
   1 F= -.19596196E+03 E0= -.19596196E+03  d E =-.372798E-41  mag=    -4.0000
  in kB     -12.92009   -12.06713   -11.96982     0.07119    -3.27909    -0.06046
  largest force 13.3 meV/Å
point 7
DAV:  17    -0.195961752598E+03    0.84739E-06   -0.58396E-07  7845   0.288E-02
   1 F= -.19596175E+03 E0= -.19596175E+03  d E =-.662836E-41  mag=    -4.0000
  in kB     -12.51215   -12.30267   -12.25130    -0.20772    -3.71792     0.11352
  largest force 17.3 meV/Å
point 8
DAV:  14    -0.195962011052E+03    0.17331E-07   -0.54151E-07  7800   0.169E-02
   1 F= -.19596201E+03 E0= -.19596201E+03  d E =-.114319E-40  mag=    -4.0000
  in kB     -12.72535   -12.45333   -12.12201    -0.04620    -3.60914     0.04474
  largest force 6.6 meV/Å
point 9
DAV:  14    -0.195962004282E+03   -0.46634E-06   -0.55053E-07  7800   0.202E-02
   1 F= -.19596200E+03 E0= -.19596200E+03  d E =-.142578E-40  mag=    -4.0000
  in kB     -12.65358   -12.64665   -12.15375    -0.10838    -3.77054     0.10465
  largest force 15.2 meV/Å
point 10
DAV:  14    -0.195962047287E+03    0.10888E-06   -0.35049E-07  7740   0.148E-02
   1 F= -.19596205E+03 E0= -.19596205E+03  d E =-.834481E-41  mag=    -4.0000
  in kB     -12.80107   -12.43751   -12.13756    -0.03463    -3.60716     0.02569
  largest force 3.3 meV/Å
point 11
DAV:  14    -0.195962047442E+03   -0.10783E-07   -0.47571E-08  6495   0.415E-03
   1 F= -.19596205E+03 E0= -.19596205E+03  d E =-.827061E-41  mag=    -4.0000
  in kB     -12.81589   -12.47288   -12.14113    -0.02772    -3.60421     0.03420
  largest force 3.7 meV/Å
```

The last point's cell, positions and forces are:

```
  volume of cell :      304.56
      direct lattice vectors                 reciprocal lattice vectors
     4.856741500  0.000530100  0.002626000     0.205899812 -0.001941688 -0.000430373
     0.050215300  5.313886000  0.049752100    -0.000002264  0.188503288 -0.033865310
     0.044734700  2.123661600 11.820860200    -0.000045731 -0.000792949  0.084738842

 POSITION                                       TOTAL-FORCE (eV/Angst)
 -----------------------------------------------------------------------------------
      1.99479      5.39053      5.42189        -0.000613     -0.002603      0.000022
      1.11753      1.20662      3.05149        -0.000959      0.000094     -0.000747
      4.11390      4.51975      4.00563         0.000303      0.000646     -0.000219
      1.26582      4.26060      7.70094         0.001392     -0.000281      0.000357
      4.45713      2.99614      1.80575        -0.000545      0.000824      0.001213
      4.24216      3.74674     11.17112         0.000822     -0.000110      0.000730
      1.90358      2.97392     10.06405        -0.000122     -0.000537      0.000650
      1.08190      4.92814      0.49398        -0.000053     -0.000524      0.000913
      4.21268      6.01606      6.50285        -0.000938     -0.001025     -0.002912
      2.01105      6.57661      7.67381        -0.000144     -0.000573     -0.001876
      3.58823      4.88603      8.67909         0.001802      0.002871     -0.001463
      1.73504      3.92939      3.03097        -0.000809      0.001461     -0.000106
      3.50220      1.82699      3.96591        -0.000869     -0.001400     -0.000591
      4.38989      2.29964      8.85448         0.000784      0.000492      0.000393
      1.78522      2.22643      0.49277        -0.000660     -0.000247      0.000335
      0.86757      5.41136     10.12968         0.000094     -0.001036      0.000373
      3.58143      6.39965     11.35764        -0.000297     -0.000851      0.001237
      3.32231      0.39484      1.64199         0.000102     -0.000175     -0.000109
      0.88512      2.73131      5.29778        -0.000430      0.000531      0.000490
      3.33577      3.61488      6.56499         0.001127      0.000044      0.001328
      2.82161      5.20021      7.02969        -0.000955      0.002067      0.000068
      2.64290      2.70670     11.75256         0.000112     -0.000712      0.001085
      2.66756      5.53298      3.48658         0.000652      0.000048     -0.000012
      0.22295      3.28862      0.11299         0.000501     -0.000609     -0.000672
      0.25338      2.85516      3.69075        -0.000371      0.000879     -0.000653
      0.30333      3.77515      9.28636         0.000076      0.000728      0.000165
 -----------------------------------------------------------------------------------
    total drift:                               -0.006180     -0.020448     -0.009182
```

Strain 4 reversed is ε₄ = −1.5%.

```
point 1
DAV:  58    -0.195955010160E+03    0.23888E-06   -0.22915E-06 10335   0.202E-02
   1 F= -.19595501E+03 E0= -.19595501E+03  d E =-.407266E-80  mag=    -4.0002
  in kB     -16.00367   -10.05199   -15.11256     0.39002     8.67362    -0.04793
  largest force 237.7 meV/Å
point 2
DAV:  29    -0.195949821604E+03   -0.12164E-05   -0.31032E-06  8910   0.490E-02
   1 F= -.19594982E+03 E0= -.19594982E+03  d E =-.200736E-48  mag=    -4.0000
  in kB     -10.94225   -16.46888   -14.97427    -2.01154     0.56116     0.75912
  largest force 281.8 meV/Å
point 3
DAV:  42    -0.195963053404E+03    0.79578E-06   -0.49970E-06 11910   0.810E-02
   1 F= -.19596305E+03 E0= -.19596305E+03  d E =-.171809E-49  mag=    -4.0000
  in kB     -15.35648   -16.24501   -14.95862     0.43743     3.23858    -0.25099
  largest force 38.5 meV/Å
point 4
DAV:  23    -0.195963451836E+03    0.36642E-07   -0.50434E-07  7890   0.117E-02
   1 F= -.19596345E+03 E0= -.19596345E+03  d E =-.657142E-46  mag=    -4.0000
  in kB     -14.60069   -14.93290   -15.27734    -0.04602     3.11292     0.21403
  largest force 21.0 meV/Å
point 5
DAV:  28    -0.195963577073E+03   -0.42810E-06   -0.26484E-06 10980   0.237E-02
   1 F= -.19596358E+03 E0= -.19596358E+03  d E =-.991402E-46  mag=    -4.0000
  in kB     -14.45035   -14.94088   -14.91768    -0.21342     3.47179     0.09061
  largest force 29.6 meV/Å
point 6
DAV:  22    -0.195963678800E+03   -0.11896E-05   -0.81843E-06 11595   0.796E-02
   1 F= -.19596368E+03 E0= -.19596368E+03  d E =-.142954E-46  mag=    -4.0000
  in kB     -14.82554   -15.06434   -14.99154    -0.08798     3.49144     0.15755
  largest force 17.1 meV/Å
point 7
DAV:  23    -0.195963662741E+03    0.63573E-06   -0.12798E-05 15075   0.143E-01
   1 F= -.19596366E+03 E0= -.19596366E+03  d E =-.567551E-48  mag=    -4.0000
  in kB     -14.84400   -15.25066   -15.12132     0.07616     3.18747    -0.14568
  largest force 31.1 meV/Å
point 8
DAV:  15    -0.195963798884E+03   -0.10011E-05   -0.80659E-06 12240   0.217E-02
   1 F= -.19596380E+03 E0= -.19596380E+03  d E =-.203130E-46  mag=    -4.0000
  in kB     -14.65814   -15.08479   -15.08327    -0.10190     3.30919     0.15633
  largest force 8.3 meV/Å
point 9
DAV:  14    -0.195963798315E+03   -0.10213E-06   -0.78493E-07  7905   0.258E-02
   1 F= -.19596380E+03 E0= -.19596380E+03  d E =-.280296E-46  mag=    -4.0000
  in kB     -14.68449   -14.95076   -15.18639    -0.13707     3.42526    -0.03565
  largest force 9.4 meV/Å
point 10
DAV:  14    -0.195963806784E+03   -0.13037E-06   -0.50712E-07  7710   0.172E-02
   1 F= -.19596381E+03 E0= -.19596381E+03  d E =-.865748E-47  mag=    -4.0000
  in kB     -14.74679   -15.05937   -15.07600    -0.08153     3.36654     0.06243
  largest force 4.3 meV/Å
point 11
DAV:  14    -0.195963807155E+03   -0.29075E-07   -0.12601E-07  6810   0.136E-02
   1 F= -.19596381E+03 E0= -.19596381E+03  d E =-.884929E-47  mag=    -4.0000
  in kB     -14.62562   -14.94385   -14.98255    -0.09675     3.37136     0.05021
  largest force 2.5 meV/Å
point 12
DAV:  14    -0.195963807467E+03   -0.29104E-09   -0.82256E-08  6630   0.525E-03
   1 F= -.19596381E+03 E0= -.19596381E+03  d E =-.911257E-47  mag=    -4.0000
  in kB     -14.72529   -15.02939   -15.07776    -0.09523     3.37420     0.04833
  largest force 2.6 meV/Å
```

The last point's cell, positions and forces are:

```
  volume of cell :      304.56
      direct lattice vectors                 reciprocal lattice vectors
     4.856741500  0.000490700  0.002618400     0.205899811 -0.001948362 -0.000459548
     0.050215300  5.313737600 -0.029955100    -0.000002261  0.188016485 -0.031041410
     0.044734700  1.946577600 11.790333400    -0.000045732  0.000478117  0.084736480

 POSITION                                       TOTAL-FORCE (eV/Angst)
 -----------------------------------------------------------------------------------
      2.00001      5.31455      5.34919        -0.000226      0.000005      0.000039
      1.10703      1.15935      3.03452         0.000702     -0.000399     -0.000077
      4.11340      4.48927      3.93102        -0.001244      0.001307      0.000171
      1.28013      4.13121      7.64055         0.000364      0.000064      0.000244
      4.44531      2.97110      1.76027        -0.000851     -0.000197     -0.000065
      4.24185      3.57630     11.10951        -0.000120      0.000438      0.000033
      1.89676      2.80429     10.02144        -0.000176     -0.000418      0.000045
      1.08445      4.93709      0.43023        -0.001232     -0.002069     -0.001109
      4.22371      5.89043      6.42763         0.000372     -0.000292      0.000826
      2.02092      6.44916      7.61084         0.000228      0.000255      0.000527
      3.60729      4.74038      8.59177        -0.000139      0.000159      0.000128
      1.73031      3.88187      2.97258        -0.000348     -0.000928     -0.000483
      3.49147      1.79477      3.94661         0.000679      0.000795      0.000114
      4.39068      2.14998      8.78915        -0.000200      0.000290      0.000353
      1.78953      2.23501      0.46852         0.000549     -0.001351     -0.000950
      0.87604      5.24781     10.06911         0.000692      0.000357     -0.000271
      3.58442      6.22899     11.26248        -0.001264      0.000630      0.000149
      3.31444      0.38206      1.64213         0.000537      0.000626     -0.000059
      0.87138      2.68620      5.25532        -0.000137      0.000167      0.000637
      3.32010      3.49523      6.46021         0.000023     -0.000010      0.001059
      2.82948      5.07829      6.95246        -0.000689     -0.000237      0.000656
      2.64374      2.53722     11.71259        -0.000433     -0.000046     -0.002148
      2.66085      5.49380      3.40581         0.001035     -0.000172      0.000258
      0.22117      3.29498      0.07924         0.001983      0.001140     -0.000381
      0.24520      2.81688      3.64694         0.000630     -0.000521     -0.000180
      0.31536      3.62033      9.21737        -0.000738      0.000408      0.000484
 -----------------------------------------------------------------------------------
    total drift:                               -0.003807      0.003275     -0.012898
```

Strain 5 is ε₅ = 1.5%.

```
point 1
DAV:  79    -0.195952758719E+03   -0.10424E-05   -0.29821E-06 11340   0.171E-02
   1 F= -.19595276E+03 E0= -.19595276E+03  d E =-.818156E-46  mag=    -4.0000
  in kB     -14.01570   -14.21011   -15.17203     2.59282     0.15880    -9.79302
  largest force 210.5 meV/Å
point 2
DAV:  37    -0.195958165226E+03   -0.72203E-06   -0.62718E-06 13650   0.601E-02
   1 F= -.19595817E+03 E0= -.19595817E+03  d E =-.933645E-34  mag=    -4.0000
  in kB     -11.37033   -13.20472   -13.23185    -0.83549    -0.75834    -2.87784
  largest force 146.7 meV/Å
point 3
DAV:  51    -0.195960086209E+03   -0.50633E-06   -0.31350E-06 12255   0.116E-02
   1 F= -.19596009E+03 E0= -.19596009E+03  d E =-.566790E-41  mag=    -4.0000
  in kB     -13.36883   -13.51641   -11.97950     0.12726     0.26510    -2.22219
  largest force 121.0 meV/Å
point 4
DAV:  23    -0.195961915493E+03   -0.12462E-05   -0.75256E-06 11385   0.238E-02
   1 F= -.19596192E+03 E0= -.19596192E+03  d E =-.680420E-41  mag=    -4.0000
  in kB     -13.44731   -13.96553   -13.27457     0.24529    -0.16281    -4.35122
  largest force 21.9 meV/Å
point 5
DAV:  23    -0.195961988193E+03   -0.92840E-06   -0.39962E-06  9165   0.506E-02
   1 F= -.19596199E+03 E0= -.19596199E+03  d E =-.360308E-40  mag=    -4.0000
  in kB     -12.81141   -13.75847   -13.40310     0.08274    -0.18310    -4.11904
  largest force 14.9 meV/Å
point 6
DAV:  17    -0.195962098303E+03    0.46421E-08   -0.74050E-07  9420   0.114E-02
   1 F= -.19596210E+03 E0= -.19596210E+03  d E =-.410706E-39  mag=    -4.0000
  in kB     -13.09074   -13.50045   -13.12084     0.08855    -0.02950    -3.71346
  largest force 17.6 meV/Å
point 7
DAV:  17    -0.195962008700E+03   -0.43774E-06   -0.18320E-06 10185   0.108E-02
   1 F= -.19596201E+03 E0= -.19596201E+03  d E =-.310685E-40  mag=    -4.0000
  in kB     -13.18545   -13.63756   -13.04825     0.00523    -0.10096    -4.03583
  largest force 16.1 meV/Å
point 8
DAV:  14    -0.195962150806E+03   -0.28744E-06   -0.79358E-07  8100   0.244E-02
   1 F= -.19596215E+03 E0= -.19596215E+03  d E =-.385793E-40  mag=    -4.0000
  in kB     -13.11013   -13.73839   -13.08229     0.11453    -0.14370    -3.94857
  largest force 10.8 meV/Å
point 9
DAV:  16    -0.195962071589E+03   -0.49038E-06   -0.16523E-06 10185   0.159E-02
   1 F= -.19596207E+03 E0= -.19596207E+03  d E =-.181493E-40  mag=    -4.0000
  in kB     -13.19570   -13.75422   -13.25025     0.01361    -0.13572    -4.22672
  largest force 18.4 meV/Å
point 10
DAV:  14    -0.195962137821E+03   -0.21391E-06   -0.11339E-06  8820   0.171E-02
   1 F= -.19596214E+03 E0= -.19596214E+03  d E =-.639522E-40  mag=    -4.0000
  in kB     -13.16622   -13.77562   -13.11351     0.08086    -0.12162    -3.94254
  largest force 3.9 meV/Å
point 11
DAV:  14    -0.195962139770E+03   -0.93933E-07   -0.78513E-07  7590   0.125E-02
   1 F= -.19596214E+03 E0= -.19596214E+03  d E =-.502211E-40  mag=    -4.0000
  in kB     -13.04366   -13.64294   -13.02995     0.06247    -0.11296    -3.95942
  largest force 5.7 meV/Å
point 12
DAV:  14    -0.195962139703E+03   -0.25029E-08   -0.58791E-08  6495   0.449E-03
   1 F= -.19596214E+03 E0= -.19596214E+03  d E =-.466715E-40  mag=    -4.0000
  in kB     -13.15314   -13.74366   -13.15541     0.06351    -0.10309    -3.97067
  largest force 4.3 meV/Å
point 13
DAV:  14    -0.195962139981E+03   -0.16480E-07   -0.22812E-07  6450   0.720E-03
   1 F= -.19596214E+03 E0= -.19596214E+03  d E =-.470516E-40  mag=    -4.0000
  in kB     -13.16163   -13.73844   -13.15138     0.06284    -0.10377    -3.97341
  largest force 4.1 meV/Å
```

The last point's cell, positions and forces are:

```
  volume of cell :      304.56
      direct lattice vectors                 reciprocal lattice vectors
     4.856761200  0.000510400  0.039047800     0.205914730 -0.001944914 -0.001989297
     0.050289500  5.313811800  0.010275100     0.000241138  0.188249297 -0.032453343
     0.133276700  2.035119600 11.805932300    -0.000681267 -0.000157407  0.084738004

 POSITION                                       TOTAL-FORCE (eV/Angst)
 -----------------------------------------------------------------------------------
      2.05383      5.35215      5.41399        -0.000896      0.000841      0.000373
      1.13542      1.18056      3.06315        -0.001766      0.002091     -0.000320
      4.14047      4.50964      3.98903         0.000791     -0.001819      0.000164
      1.34453      4.19405      7.68144        -0.000369      0.000933     -0.000556
      4.46053      2.98146      1.82506        -0.000723      0.000950      0.001449
      4.31469      3.66305     11.17195         0.000944      0.000353      0.000264
      1.96815      2.88621     10.05769        -0.000085      0.000816     -0.000330
      1.06795      4.93100      0.47688         0.000095     -0.000823     -0.000091
      4.28917      5.95069      6.47943         0.000327     -0.000420     -0.000778
      2.09220      6.51173      7.66694         0.001092      0.000050      0.001221
      3.67155      4.80991      8.65569         0.000703     -0.000023     -0.000621
      1.75800      3.90719      3.01024         0.001997      0.002777      0.000840
      3.52209      1.81138      3.98871        -0.003015     -0.002670     -0.000659
      4.46148      2.22239      8.85766         0.001481     -0.000181     -0.000086
      1.77437      2.22942      0.48598         0.000620     -0.000590     -0.000741
      0.94600      5.32930     10.10212         0.000721     -0.000047     -0.000256
      3.65847      6.31380     11.34102        -0.000437      0.000532      0.000460
      3.31855      0.39579      1.65805         0.000144     -0.000319      0.000548
      0.90883      2.72063      5.28058        -0.000636     -0.000428     -0.001062
      3.39693      3.55328      6.53127        -0.000457     -0.000488     -0.000065
      2.89893      5.13802      7.01181         0.000565     -0.000120      0.000484
      2.71456      2.62025     11.75083         0.000512     -0.001332     -0.001754
      2.68915      5.51458      3.46794        -0.002145      0.000840      0.001098
      0.20855      3.29207      0.09626         0.000731     -0.000795      0.000672
      0.27397      2.83778      3.67392        -0.000147      0.000380      0.000343
      0.38064      3.69418      9.25627        -0.000049     -0.000509     -0.000598
 -----------------------------------------------------------------------------------
    total drift:                               -0.022388      0.001155     -0.009169
```

Strain 5 reversed is ε₅ = −1.5%.

```
point 1
DAV:  65    -0.195951975271E+03    0.55998E-06   -0.44027E-06 10800   0.392E-02
   1 F= -.19595198E+03 E0= -.19595198E+03  d E =-.676692E-60  mag=    -4.0001
  in kB     -15.23524   -15.05438   -11.39512    -2.62549    -0.74246    10.20054
  largest force 226.4 meV/Å
point 2
DAV:  18    -0.195959993217E+03   -0.91805E-06   -0.54093E-06 11820   0.149E-02
   1 F= -.19595999E+03 E0= -.19595999E+03  d E =-.590803E-53  mag=    -4.0000
  in kB     -15.16226   -14.94926   -13.38848     0.13447    -0.11375     3.79074
  largest force 43.3 meV/Å
point 3
DAV:  32    -0.195960723181E+03   -0.22870E-06   -0.42743E-06  8925   0.398E-02
   1 F= -.19596072E+03 E0= -.19596072E+03  d E =-.199270E-49  mag=    -4.0000
  in kB     -14.23302   -13.94232   -14.22108     0.04989    -0.29539     3.75139
  largest force 26.4 meV/Å
point 4
DAV:  10    -0.195961237290E+03   -0.11369E-05   -0.62677E-06 12765   0.446E-02
   1 F= -.19596124E+03 E0= -.19596124E+03  d E =-.188225E-48  mag=    -4.0000
  in kB     -14.44278   -13.60946   -14.11502    -0.18475     0.12583     4.13808
  largest force 14.3 meV/Å
point 5
DAV:  14    -0.195960800303E+03   -0.91582E-07   -0.62571E-06 10425   0.501E-02
   1 F= -.19596080E+03 E0= -.19596080E+03  d E =-.131319E-45  mag=    -4.0000
  in kB     -13.98582   -13.82868   -13.95414    -0.55529    -0.23009     4.64011
  largest force 34.5 meV/Å
point 6
DAV:  16    -0.195961329309E+03   -0.12782E-05   -0.51645E-06  9945   0.156E-02
   1 F= -.19596133E+03 E0= -.19596133E+03  d E =-.679496E-48  mag=    -4.0000
  in kB     -14.37760   -13.91693   -14.05017    -0.22718    -0.14088     3.94810
  largest force 17.1 meV/Å
point 7
DAV:  16    -0.195961170768E+03    0.36902E-06   -0.55372E-07  8145   0.189E-02
   1 F= -.19596117E+03 E0= -.19596117E+03  d E =-.209167E-46  mag=    -4.0000
  in kB     -14.45383   -13.90622   -13.99267    -0.17502    -0.08906     4.30820
  largest force 29.6 meV/Å
point 8
DAV:  16    -0.195961378358E+03    0.67129E-06   -0.72542E-07  7890   0.238E-02
   1 F= -.19596138E+03 E0= -.19596138E+03  d E =-.929417E-48  mag=    -4.0000
  in kB     -14.33151   -13.75885   -14.03017    -0.27478    -0.03836     4.13949
  largest force 3.8 meV/Å
point 9
DAV:  14    -0.195961384996E+03   -0.61058E-06   -0.24942E-06  7935   0.339E-02
   1 F= -.19596138E+03 E0= -.19596138E+03  d E =-.134982E-47  mag=    -4.0000
  in kB     -14.35297   -13.85408   -14.11611    -0.27842    -0.08671     4.11315
  largest force 4.4 meV/Å
point 10
DAV:  14    -0.195961387118E+03   -0.98225E-08   -0.12507E-07  7410   0.725E-03
   1 F= -.19596139E+03 E0= -.19596139E+03  d E =-.157950E-47  mag=    -4.0000
  in kB     -14.26336   -13.78412   -13.99435    -0.27041    -0.09136     4.13288
  largest force 6.9 meV/Å
point 11
DAV:  14    -0.195961390358E+03   -0.44041E-07   -0.18270E-07  7095   0.745E-03
   1 F= -.19596139E+03 E0= -.19596139E+03  d E =-.174910E-47  mag=    -4.0000
  in kB     -14.36047   -13.89576   -14.06172    -0.26828    -0.10047     4.17278
  largest force 8.0 meV/Å
point 12
DAV:  14    -0.195961391952E+03   -0.16089E-06   -0.13955E-06  7155   0.219E-02
   1 F= -.19596139E+03 E0= -.19596139E+03  d E =-.164039E-47  mag=    -4.0000
  in kB     -14.35763   -13.90467   -14.09483    -0.26840    -0.09892     4.15999
  largest force 8.4 meV/Å
```

The last point's cell, positions and forces are:

```
  volume of cell :      304.56
      direct lattice vectors                 reciprocal lattice vectors
     4.856721800  0.000510400 -0.033803400     0.205908058 -0.001944917  0.001099376
     0.050141100  5.313811800  0.009521900    -0.000245663  0.188249297 -0.032453377
    -0.043807300  2.035119600 11.805261300     0.000589799 -0.000157407  0.084737318

 POSITION                                       TOTAL-FORCE (eV/Angst)
 -----------------------------------------------------------------------------------
      1.94314      5.34976      5.35619        -0.000218     -0.000812     -0.000059
      1.09317      1.18291      3.02276        -0.001859      0.002309     -0.000003
      4.09128      4.49872      3.94725         0.001986     -0.002529     -0.000330
      1.20217      4.19679      7.66056         0.000247     -0.000018     -0.000097
      4.44259      2.98520      1.74178        -0.000690      0.000686     -0.005748
      4.16506      3.66133     11.10839         0.000257      0.000081      0.000519
      1.82834      2.89053     10.02826        -0.003194      0.002400     -0.003724
      1.09454      4.93462      0.44854        -0.000095     -0.001781     -0.000421
      4.14573      5.95920      6.45183        -0.000700     -0.001332     -0.001080
      1.93706      6.51440      7.61645        -0.000097      0.000670     -0.000581
      3.52316      4.82031      8.61676         0.000244      0.000719      0.000567
      1.71153      3.90225      2.99094         0.001428      0.000938      0.000466
      3.47670      1.80855      3.92478        -0.001267     -0.001218     -0.000379
      4.31564      2.22858      8.78691        -0.000453      0.000027      0.000178
      1.79624      2.23241      0.47535         0.004789     -0.004867     -0.001661
      0.79632      5.33051     10.09623         0.000467      0.000766      0.002784
      3.50422      6.31498     11.27854        -0.005292      0.006238      0.001958
      3.31779      0.38208      1.62453         0.002032     -0.001407      0.005133
      0.85365      2.69616      5.27057         0.000037      0.000097     -0.000679
      3.26337      3.55799      6.49791        -0.000245     -0.000404      0.000544
      2.75189      5.14144      6.97093         0.000481      0.001300     -0.000691
      2.56756      2.62404     11.71497         0.000972     -0.000811      0.000287
      2.64355      5.51045      3.42453         0.000048     -0.000085     -0.001289
      0.23185      3.29225      0.09481         0.000212      0.000237      0.003522
      0.22912      2.83257      3.66217         0.000022     -0.000497      0.001258
      0.23541      3.70250      9.24740         0.000891     -0.000706     -0.000472
 -----------------------------------------------------------------------------------
    total drift:                               -0.012989     -0.018681     -0.020098
```

Strain 6 is ε₆ = 1.5%.

```
point 1
DAV:  68    -0.195944285495E+03   -0.58722E-06   -0.42132E-06 11130   0.482E-02
   1 F= -.19594429E+03 E0= -.19594429E+03  d E =-.138419E-55  mag=    -4.0000
  in kB     -13.84930   -12.88929   -13.08617   -16.63212     0.31773     2.38735
  largest force 307.6 meV/Å
point 2
DAV:  31    -0.195953734072E+03   -0.10488E-05   -0.81556E-06 12240   0.314E-02
   1 F= -.19595373E+03 E0= -.19595373E+03  d E =-.114067E-53  mag=    -4.0000
  in kB     -15.08572   -12.91227   -14.13799    -7.72535     0.98664    -0.54851
  largest force 66.4 meV/Å
point 3
DAV:  41    -0.195952724755E+03    0.66088E-07   -0.85705E-06 14805   0.113E-01
   1 F= -.19595272E+03 E0= -.19595272E+03  d E =-.496672E-47  mag=    -4.0000
  in kB     -12.74320   -12.41625   -14.72028    -7.68425    -0.52639     0.42464
  largest force 89.2 meV/Å
point 4
DAV:  36    -0.195955289438E+03   -0.27469E-06   -0.41742E-06  9765   0.427E-02
   1 F= -.19595529E+03 E0= -.19595529E+03  d E =-.300649E-49  mag=    -4.0000
  in kB     -13.36921   -13.75784   -14.05064    -8.89471    -0.16945     0.16194
  largest force 42.0 meV/Å
point 5
DAV:  27    -0.195955039314E+03   -0.73561E-06   -0.63688E-06 13560   0.176E-02
   1 F= -.19595504E+03 E0= -.19595504E+03  d E =-.282869E-51  mag=    -4.0000
  in kB     -13.79459   -12.95632   -14.37216    -8.97215    -0.01787     0.51999
  largest force 43.1 meV/Å
point 6
DAV:  26    -0.195955613981E+03   -0.10320E-05   -0.39061E-06  8400   0.691E-02
   1 F= -.19595561E+03 E0= -.19595561E+03  d E =-.808739E-51  mag=    -4.0000
  in kB     -13.81702   -13.39766   -14.22070    -8.71622     0.00870     0.13802
  largest force 5.2 meV/Å
point 7
DAV:  17    -0.195955592163E+03   -0.15739E-06   -0.17991E-06  9720   0.151E-02
   1 F= -.19595559E+03 E0= -.19595559E+03  d E =-.104428E-50  mag=    -4.0000
  in kB     -13.81193   -13.39838   -14.26340    -8.70124     0.03368     0.26762
  largest force 12.3 meV/Å
point 8
DAV:  14    -0.195955626427E+03   -0.11461E-06   -0.47736E-07  7800   0.185E-02
   1 F= -.19595563E+03 E0= -.19595563E+03  d E =-.863757E-51  mag=    -4.0000
  in kB     -13.72236   -13.34104   -14.32890    -8.73792    -0.01439     0.16601
  largest force 3.9 meV/Å
point 9
DAV:  14    -0.195955617692E+03   -0.28497E-06   -0.10032E-06  9390   0.138E-02
   1 F= -.19595562E+03 E0= -.19595562E+03  d E =-.540970E-51  mag=    -4.0000
  in kB     -13.80813   -13.36003   -14.28537    -8.74154     0.05148     0.16057
  largest force 7.3 meV/Å
point 10
DAV:  14    -0.195955623599E+03   -0.30763E-06   -0.36235E-07  7845   0.222E-02
   1 F= -.19595562E+03 E0= -.19595562E+03  d E =-.684642E-51  mag=    -4.0000
  in kB     -13.78173   -13.39948   -14.21064    -8.69627    -0.03175     0.27375
  largest force 8.3 meV/Å
point 11
DAV:  14    -0.195955616926E+03    0.18378E-06   -0.39484E-07  7800   0.125E-02
   1 F= -.19595562E+03 E0= -.19595562E+03  d E =-.968212E-51  mag=    -4.0000
  in kB     -13.65153   -13.32721   -14.25117    -8.71475    -0.01810     0.20494
  largest force 5.4 meV/Å
point 12
DAV:  14    -0.195955625005E+03   -0.76162E-06   -0.23001E-06  9885   0.263E-02
   1 F= -.19595563E+03 E0= -.19595563E+03  d E =-.108445E-50  mag=    -4.0000
  in kB     -13.75889   -13.25789   -14.31788    -8.76862     0.02494     0.14592
  largest force 7.2 meV/Å
point 13
DAV:  14    -0.195955619218E+03   -0.31277E-06   -0.51328E-07  7800   0.179E-02
   1 F= -.19595562E+03 E0= -.19595562E+03  d E =-.109738E-50  mag=    -4.0000
  in kB     -13.83551   -13.42550   -14.15759    -8.77488    -0.03645     0.28869
  largest force 5.9 meV/Å
point 14
DAV:  14    -0.195955619754E+03   -0.10448E-06   -0.10506E-07  7170   0.123E-02
   1 F= -.19595562E+03 E0= -.19595562E+03  d E =-.986961E-51  mag=    -4.0000
  in kB     -13.88503   -13.46151   -14.22335    -8.77785    -0.04286     0.27041
  largest force 5.2 meV/Å
```

The last point's cell, positions and forces are:

```
  volume of cell :      304.56
      direct lattice vectors                 reciprocal lattice vectors
     4.856745300  0.036936000  0.002622200     0.205925983 -0.003489361 -0.000444936
     0.090068900  5.314188400  0.009898500    -0.001414213  0.188259904 -0.032451534
     0.059998100  2.035455100 11.805596800    -0.000044553 -0.000157073  0.084732895

 POSITION                                       TOTAL-FORCE (eV/Angst)
 -----------------------------------------------------------------------------------
      2.02760      5.36722      5.38251        -0.000852      0.001774      0.001529
      1.11999      1.18365      3.02302         0.000226      0.001635     -0.000677
      4.15218      4.53390      3.98651        -0.001314     -0.001683      0.000009
      1.30034      4.21285      7.67294        -0.001047      0.001417      0.000482
      4.47879      3.03116      1.78342        -0.000152     -0.000952     -0.001875
      4.27464      3.69859     11.14750         0.001451     -0.000912     -0.000169
      1.93002      2.90673     10.04227        -0.000607      0.003519     -0.002169
      1.13011      4.94153      0.45013         0.000657      0.000669     -0.002234
      4.23835      5.98282      6.46599         0.000484     -0.000729      0.001554
      2.03458      6.53608      7.63900         0.000513      0.000075      0.001392
      3.62261      4.85218      8.63988        -0.001427     -0.001481      0.000645
      1.76074      3.91619      3.01574         0.000193      0.000680      0.001265
      3.51836      1.82902      3.94087        -0.001136     -0.000055     -0.001666
      4.41437      2.26647      8.82471        -0.000417     -0.000421      0.000587
      1.81723      2.25067      0.49076         0.001755      0.000000     -0.002066
      0.90983      5.33179     10.09857         0.001163      0.000182      0.000344
      3.63359      6.34043     11.29712         0.000357      0.001913     -0.000712
      3.32900      0.39524      1.64103         0.000739     -0.003613      0.002632
      0.90226      2.69164      5.27447        -0.000343      0.000440      0.000864
      3.36131      3.57917      6.52348        -0.001986     -0.000730      0.000934
      2.84858      5.16336      6.99224         0.000974      0.000372      0.000316
      2.67014      2.64458     11.73277         0.002480     -0.000624     -0.004578
      2.70799      5.52782      3.44416        -0.002014     -0.001478      0.000038
      0.25494      3.30034      0.09659         0.001949      0.000297      0.000506
      0.27290      2.83099      3.66787        -0.002884     -0.000586      0.001655
      0.33371      3.70338      9.25307         0.001239      0.000290      0.001394
 -----------------------------------------------------------------------------------
    total drift:                               -0.006292     -0.005751     -0.018002
```

Strain 6 reversed is ε₆ = −1.5%.

```
point 1
DAV:  76    -0.195941572486E+03    0.35201E-06   -0.62392E-07  8490   0.130E-02
   1 F= -.19594157E+03 E0= -.19594157E+03  d E =-.154597E-34  mag=    -4.0000
  in kB     -13.54099   -14.21764   -13.89841    16.68861    -0.23682    -2.21322
  largest force 325.0 meV/Å
point 2
DAV:  52    -0.195938671097E+03   -0.11108E-05   -0.19652E-06 10305   0.609E-02
   1 F= -.19593867E+03 E0= -.19593867E+03  d E =-.336169E-19  mag=    -4.0000
  in kB     -10.83276   -15.75278   -12.14326     6.77454    -2.25665     1.16551
  largest force 318.5 meV/Å
point 3
DAV:  45    -0.195954558743E+03   -0.78008E-06   -0.67826E-06 12105   0.946E-02
   1 F= -.19595456E+03 E0= -.19595456E+03  d E =-.100772E-33  mag=    -4.0000
  in kB     -14.45136   -15.02674   -13.38831     9.99585    -0.03597    -0.94885
  largest force 55.7 meV/Å
point 4
DAV:  18    -0.195955877580E+03    0.83111E-06   -0.10946E-05 11805   0.657E-02
   1 F= -.19595588E+03 E0= -.19595588E+03  d E =-.272792E-33  mag=    -4.0000
  in kB     -13.91747   -13.61556   -12.95296     7.86268    -0.16542     0.09346
  largest force 31.9 meV/Å
point 5
DAV:  17    -0.195955939503E+03   -0.88662E-06   -0.54907E-06  9990   0.207E-02
   1 F= -.19595594E+03 E0= -.19595594E+03  d E =-.292176E-34  mag=    -4.0000
  in kB     -13.95097   -14.09651   -12.96641     8.35698    -0.00543     0.07960
  largest force 17.3 meV/Å
point 6
DAV:  17    -0.195956193883E+03   -0.92114E-08   -0.21972E-06  9555   0.130E-02
   1 F= -.19595619E+03 E0= -.19595619E+03  d E =-.615932E-33  mag=    -4.0000
  in kB     -13.68970   -14.21286   -12.84737     8.88365    -0.21156    -0.00732
  largest force 19.0 meV/Å
point 7
DAV:  21    -0.195956108615E+03   -0.72210E-06   -0.40464E-06 11520   0.244E-02
   1 F= -.19595611E+03 E0= -.19595611E+03  d E =-.168823E-34  mag=    -4.0000
  in kB     -13.61307   -14.29942   -12.97376     8.53319    -0.42095    -0.27503
  largest force 30.7 meV/Å
point 8
DAV:  22    -0.195956371129E+03   -0.81461E-06   -0.26511E-06  9420   0.332E-02
   1 F= -.19595637E+03 E0= -.19595637E+03  d E =-.429427E-34  mag=    -4.0000
  in kB     -13.94189   -14.12418   -13.02767     8.44031    -0.13983    -0.05244
  largest force 9.4 meV/Å
point 9
DAV:  16    -0.195956399643E+03    0.29536E-06   -0.62071E-07  8565   0.203E-02
   1 F= -.19595640E+03 E0= -.19595640E+03  d E =-.935057E-35  mag=    -4.0000
  in kB     -13.78448   -14.04240   -13.01477     8.45888    -0.17638    -0.08757
  largest force 5.6 meV/Å
point 10
DAV:  14    -0.195956404777E+03   -0.39165E-06   -0.23475E-07  7260   0.187E-02
   1 F= -.19595640E+03 E0= -.19595640E+03  d E =-.860621E-35  mag=    -4.0000
  in kB     -13.78022   -14.04926   -13.03672     8.45064    -0.18203    -0.09122
  largest force 5.5 meV/Å
```

The last point's cell, positions and forces are:

```
  volume of cell :      304.56
      direct lattice vectors                 reciprocal lattice vectors
     4.856737700 -0.035915200  0.002622200     0.205896805 -0.000400689 -0.000444936
     0.010361700  5.313435200  0.009898500     0.001409688  0.188259869 -0.032451535
     0.029471300  2.034784100 11.805596800    -0.000046915 -0.000157759  0.084732895

 POSITION                                       TOTAL-FORCE (eV/Angst)
 -----------------------------------------------------------------------------------
      1.96731      5.33033      5.38664         0.000160      0.000826     -0.000598
      1.10625      1.18071      3.06078        -0.002185      0.002057     -0.000563
      4.07951      4.47234      3.95032         0.001322     -0.002375      0.000560
      1.24788      4.17709      7.67025         0.000197      0.000385     -0.000420
      4.42448      2.93701      1.78296        -0.000863      0.000198      0.005393
      4.20584      3.62726     11.13259         0.000363      0.000482     -0.000454
      1.86578      2.87164     10.04415         0.002643     -0.001213      0.002344
      1.03368      4.92546      0.47773        -0.001129     -0.001149      0.000443
      4.19608      5.92477      6.45995        -0.000855      0.000333      0.002582
      1.99541      6.48919      7.64145        -0.000706     -0.000145      0.000385
      3.57494      4.78050      8.63074        -0.001221     -0.000623      0.000117
      1.70898      3.89330      2.98715         0.002732      0.002542      0.001696
      3.47759      1.78915      3.97232        -0.002802     -0.002829     -0.000954
      4.36215      2.18546      8.82089         0.000164      0.000929      0.000228
      1.75566      2.21244      0.47071        -0.003311      0.002355      0.001774
      0.83288      5.32978     10.10137         0.000456     -0.000239     -0.003324
      3.52861      6.29062     11.32488         0.001895     -0.003450     -0.002085
      3.30867      0.38326      1.64293        -0.001932      0.000840     -0.002370
      0.85740      2.72181      5.27732        -0.000333     -0.000055     -0.001035
      3.29971      3.52996      6.50636         0.000032     -0.000556     -0.000118
      2.80268      5.11455      6.98873         0.000568     -0.000637     -0.001278
      2.61278      2.60150     11.73370         0.001895     -0.000254     -0.000164
      2.62358      5.49667      3.44764         0.000821     -0.000271     -0.000026
      0.18682      3.28590      0.09507         0.001559      0.000308     -0.002234
      0.22896      2.83845      3.66860        -0.000012     -0.000032      0.000302
      0.28226      3.69405      9.25138         0.000544      0.002573     -0.000200
 -----------------------------------------------------------------------------------
    total drift:                               -0.014369     -0.007689     -0.013624
```

### From the stresses to their changes

With a finite basis, VASP's normal stresses carry an offset, which its energies don't, and which falls as one over the volume. It can be read from any strain that changes the volume, provided that both its cells settled and stayed in the same state. Between the two signs, Simpson's rule gives the work per volume as (σ₊ + 4σ₀ + σ₋)·ε/3, and the excess of that over the rise in energy per volume, divided by the change in relative volume, is the offset.

| strain | work (MPa) | rise in energy (MPa) | change in relative volume | offset (GPa) |
| --- | --- | --- | --- | --- |
| 1 | 27.57 | 0.24 | 0.020 | 1.366 |
| 2 | 27.43 | -0.37 | 0.020 | 1.390 |
| 3 | 26.82 | -1.14 | 0.020 | 1.398 |

Their median, 1.390 GPa, times the unstrained volume over the cell's own, is taken off every normal stress from here on. The values span 0.032 GPa. That leaves the unstrained cell with a stress of -0.004 -0.013 -0.016 0.007 -0.004 0.008 GPa.

Strain 1. Less the offset, the relaxed stress is 0.684 0.340 0.147 -0.052 -0.042 0.003 GPa, and the opposite strain's -0.738 -0.393 -0.227 0.071 0.040 0.018. Half their difference is 0.711 0.366 0.187 -0.062 -0.041 -0.008 GPa. From the first points, with the atoms clamped, it is 2.019 1.196 0.706 -0.130 -0.042 -0.049 GPa. The atoms relaxed away from where the strain put them. Taking half the difference between the two signs, the root mean square and the largest shift of each element are, in mÅ: F 19.5 and 31.3; V 10.8 and 10.8; Co 8.5 and 10.9.

Strain 2. Less the offset, the relaxed stress is 0.331 0.823 0.151 -0.072 -0.012 -0.012 GPa, and the opposite strain's -0.389 -0.882 -0.209 0.091 -0.002 0.022. Half their difference is 0.360 0.853 0.180 -0.082 -0.005 -0.017 GPa. From the first points, with the atoms clamped, it is 1.188 2.534 0.675 0.285 0.013 -0.008 GPa. The atoms relaxed away from where the strain put them. Taking half the difference between the two signs, the root mean square and the largest shift of each element are, in mÅ: F 15.0 and 26.0; V 6.5 and 6.5; Co 5.7 and 7.7.

Strain 3. Less the offset, the relaxed stress is 0.230 0.166 0.792 -0.110 -0.021 0.038 GPa, and the opposite strain's -0.189 -0.213 -1.024 0.112 0.035 -0.034. Half their difference is 0.209 0.190 0.908 -0.111 -0.028 0.036 GPa. From the first points, with the atoms clamped, it is 0.718 0.600 2.540 -0.106 0.087 -0.044 GPa. The atoms relaxed away from where the strain put them. Taking half the difference between the two signs, the root mean square and the largest shift of each element are, in mÅ: F 18.1 and 30.7; V 12.5 and 12.5; Co 12.5 and 16.7.

Strain 4. Less the offset, the relaxed stress is -0.109 -0.143 -0.176 0.360 -0.003 0.003 GPa, and the opposite strain's 0.082 0.113 0.118 -0.337 -0.005 0.010. Half their difference is -0.095 -0.128 -0.147 0.349 0.001 -0.003 GPa. From the first points, with the atoms clamped, it is -0.192 0.381 -0.169 0.851 -0.014 -0.002 GPa. The atoms relaxed away from where the strain put them. Taking half the difference between the two signs, the root mean square and the largest shift of each element are, in mÅ: F 13.3 and 29.0; V 9.4 and 9.4; Co 8.6 and 12.1.

Strain 5. Less the offset, the relaxed stress is -0.074 -0.016 -0.075 0.010 0.397 -0.006 GPa, and the opposite strain's 0.046 0.000 0.019 0.010 -0.416 0.027. Half their difference is -0.060 -0.008 -0.047 0.000 0.407 -0.017 GPa. From the first points, with the atoms clamped, it is -0.061 -0.042 0.189 -0.045 1.000 -0.261 GPa. The atoms relaxed away from where the strain put them. Taking half the difference between the two signs, the root mean square and the largest shift of each element are, in mÅ: F 15.0 and 29.6; V 21.2 and 21.2; Co 9.7 and 14.7.

Strain 6. Less the offset, the relaxed stress is -0.002 -0.044 0.032 0.004 -0.027 0.878 GPa, and the opposite strain's -0.012 0.015 -0.087 0.018 0.009 -0.845. Half their difference is 0.005 -0.029 0.059 -0.007 -0.018 0.861 GPa. From the first points, with the atoms clamped, it is 0.015 -0.066 -0.041 -0.028 -0.230 1.666 GPa. The atoms relaxed away from where the strain put them. Taking half the difference between the two signs, the root mean square and the largest shift of each element are, in mÅ: F 16.9 and 30.5; V 16.0 and 16.0; Co 7.3 and 10.9.

### Checks

The energies give a second estimate of each strain's stiffness, ε·Cε/|ε|², which owes nothing to the stresses. It can be much noisier, since the number of plane waves changes in steps with the cell, and so is only a check against gross errors. The sag is the work done on a cell, by the trapezoid rule, less its rise in energy, as a mean over the two signs. It is near zero if the response is linear, and large if the atoms or electrons fell into another state.

| strain | stiffness from the stresses (GPa) | from the energies (GPa) | mean sag (meV/atom) | largest shift of an atom (mÅ) | largest stress that the fit misses (GPa) |
| --- | --- | --- | --- | --- | --- |
| 1 | 71.1 | 72.8 | -0.006 | 32.8 | 0.011 |
| 2 | 85.3 | 87.8 | -0.009 | 26.8 | 0.005 |
| 3 | 90.8 | 90.7 | 0.000 | 35.3 | 0.011 |
| 4 | 23.3 | 23.6 | -0.003 | 31.4 | 0.006 |
| 5 | 27.1 | 29.0 | -0.016 | 30.4 | 0.002 |
| 6 | 57.4 | 55.9 | 0.012 | 30.7 | 0.005 |

To test the k-mesh, strain 1's relaxed cells were calculated again on a 6×5×3 mesh, without relaxing further. Less the offset, the stress came out, in GPa, as:

```
strain 1          0.6858 0.3389 0.1441 -0.0561 -0.0478 -0.0079
strain 1 reversed -0.7207 -0.3876 -0.2257 0.0660 0.0423 0.0081
```

Divided by the strain's smallest component, 1%, the change in half their difference moves a constant by at most 0.76 GPa.

To test the strain's size, strain 6 was repeated at half of it.

For ε₆ = 0.75%, the points were:

```
point 1
DAV:  65    -0.195961289695E+03   -0.12471E-05   -0.52609E-06 12990   0.772E-02
   1 F= -.19596129E+03 E0= -.19596129E+03  d E =-.761989E-50  mag=    -4.0000
  in kB     -14.02928   -13.40181   -13.46742    -8.26124     0.20276     1.18682
  largest force 156.1 meV/Å
point 2
DAV:  29    -0.195963727249E+03   -0.26658E-06   -0.28362E-06  8715   0.538E-02
   1 F= -.19596373E+03 E0= -.19596373E+03  d E =-.309056E-49  mag=    -4.0000
  in kB     -14.39255   -13.48131   -13.95145    -3.96668     0.37002    -0.23810
  largest force 29.6 meV/Å
point 3
DAV:  25    -0.195962867098E+03   -0.97221E-07   -0.56142E-06 13020   0.104E-01
   1 F= -.19596287E+03 E0= -.19596287E+03  d E =-.119106E-45  mag=    -4.0000
  in kB     -13.36562   -13.05233   -14.36552    -3.74483    -0.31346     0.45333
  largest force 72.6 meV/Å
point 4
DAV:  23    -0.195964041162E+03   -0.95551E-06   -0.59024E-06 13140   0.938E-02
   1 F= -.19596404E+03 E0= -.19596404E+03  d E =-.294241E-47  mag=    -4.0000
  in kB     -13.67454   -13.74556   -13.93449    -4.48809    -0.13077     0.07491
  largest force 20.2 meV/Å
point 5
DAV:  22    -0.195963866575E+03   -0.53152E-06   -0.54922E-06  9975   0.623E-02
   1 F= -.19596387E+03 E0= -.19596387E+03  d E =-.667165E-48  mag=    -4.0000
  in kB     -14.00468   -13.66836   -13.93910    -4.56989     0.06011     0.37478
  largest force 31.4 meV/Å
point 6
DAV:  25    -0.195964109158E+03   -0.72304E-06   -0.59813E-06 12165   0.780E-02
   1 F= -.19596411E+03 E0= -.19596411E+03  d E =-.206673E-48  mag=    -4.0000
  in kB     -13.90616   -13.56099   -14.01262    -4.40203    -0.04308     0.09421
  largest force 6.0 meV/Å
point 7
DAV:  14    -0.195964106200E+03   -0.12614E-06   -0.85707E-07  9330   0.132E-02
   1 F= -.19596411E+03 E0= -.19596411E+03  d E =-.718451E-48  mag=    -4.0000
  in kB     -13.86821   -13.67143   -14.00040    -4.35935    -0.06512     0.16736
  largest force 6.1 meV/Å
point 8
DAV:  14    -0.195964114447E+03   -0.93722E-07   -0.44866E-07  7770   0.152E-02
   1 F= -.19596411E+03 E0= -.19596411E+03  d E =-.967997E-48  mag=    -4.0000
  in kB     -13.81773   -13.59642   -14.08351    -4.39501    -0.03459     0.10326
  largest force 3.3 meV/Å
point 9
DAV:  14    -0.195964113467E+03   -0.12673E-06   -0.11228E-06  8490   0.169E-02
   1 F= -.19596411E+03 E0= -.19596411E+03  d E =-.514030E-48  mag=    -4.0000
  in kB     -13.88794   -13.54061   -14.03913    -4.42089    -0.02954     0.07998
  largest force 4.1 meV/Å
point 10
DAV:  14    -0.195964114475E+03   -0.10605E-06   -0.38992E-07  6975   0.955E-03
   1 F= -.19596411E+03 E0= -.19596411E+03  d E =-.532459E-48  mag=    -4.0000
  in kB     -13.74564   -13.41573   -13.89451    -4.40707    -0.02530     0.08407
  largest force 3.2 meV/Å
point 11
DAV:  14    -0.195964114861E+03   -0.10979E-06   -0.12633E-07  6630   0.746E-03
   1 F= -.19596411E+03 E0= -.19596411E+03  d E =-.534770E-48  mag=    -4.0000
  in kB     -13.80407   -13.48443   -13.93556    -4.40492    -0.02964     0.09733
  largest force 3.2 meV/Å
```

For ε₆ = −0.75%, the points were:

```
point 1
DAV:  76    -0.195960197042E+03   -0.37675E-06   -0.10470E-05 14610   0.140E-01
   1 F= -.19596020E+03 E0= -.19596020E+03  d E =-.551454E-39  mag=    -4.0001
  in kB     -14.61473   -15.12560   -14.69743     8.27929    -0.31771    -0.84448
  largest force 160.0 meV/Å
point 2
DAV:  44    -0.195958166802E+03   -0.10003E-06   -0.13086E-06  8880   0.110E-02
   1 F= -.19595817E+03 E0= -.19595817E+03  d E =-.406070E-29  mag=    -4.0000
  in kB     -12.04821   -14.97364   -12.93506     3.23227    -1.28580     0.84040
  largest force 190.4 meV/Å
point 3
DAV:  35    -0.195964549529E+03   -0.45141E-06   -0.65265E-06 11835   0.903E-02
   1 F= -.19596455E+03 E0= -.19596455E+03  d E =-.538801E-38  mag=    -4.0000
  in kB     -14.04383   -14.54489   -13.45914     4.70525    -0.13754    -0.31132
  largest force 34.9 meV/Å
point 4
DAV:   8    -0.195964863405E+03   -0.29596E-06   -0.60027E-06 13035   0.102E-01
   1 F= -.19596486E+03 E0= -.19596486E+03  d E =-.194934E-37  mag=    -4.0000
  in kB     -14.12650   -14.01240   -13.48991     3.98382    -0.01620     0.05732
  largest force 23.0 meV/Å
point 5
DAV:  26    -0.195964757758E+03   -0.87547E-06   -0.30540E-06 10590   0.205E-02
   1 F= -.19596476E+03 E0= -.19596476E+03  d E =-.939811E-39  mag=    -4.0000
  in kB     -14.04873   -13.97266   -13.34372     4.13254     0.11240     0.02137
  largest force 14.6 meV/Å
point 6
DAV:  17    -0.195964991784E+03    0.21855E-06   -0.47658E-07  8520   0.169E-02
   1 F= -.19596499E+03 E0= -.19596499E+03  d E =-.231774E-38  mag=    -4.0000
  in kB     -13.70232   -14.16072   -13.30975     4.48376    -0.21728     0.00554
  largest force 16.0 meV/Å
point 7
DAV:  16    -0.195965031559E+03   -0.95028E-06   -0.49837E-07  7800   0.247E-02
   1 F= -.19596503E+03 E0= -.19596503E+03  d E =-.206276E-39  mag=    -4.0000
  in kB     -13.86826   -13.98852   -13.35924     4.26580    -0.06050    -0.14734
  largest force 14.7 meV/Å
point 8
DAV:  24    -0.195964963696E+03    0.37064E-07   -0.11678E-06  8550   0.120E-02
   1 F= -.19596496E+03 E0= -.19596496E+03  d E =-.667237E-39  mag=    -4.0000
  in kB     -14.13185   -13.84591   -13.37794     4.09736     0.10216     0.12171
  largest force 19.9 meV/Å
point 9
DAV:  14    -0.195965085068E+03   -0.69130E-06   -0.10468E-06  7800   0.273E-02
   1 F= -.19596509E+03 E0= -.19596509E+03  d E =-.219497E-39  mag=    -4.0000
  in kB     -13.79034   -13.98845   -13.36671     4.22461    -0.09260    -0.06055
  largest force 14.1 meV/Å
point 10
DAV:  14    -0.195965071444E+03   -0.48314E-06   -0.83714E-07  7890   0.237E-02
   1 F= -.19596507E+03 E0= -.19596507E+03  d E =-.939202E-40  mag=    -4.0000
  in kB     -13.92069   -13.89784   -13.35874     4.23915    -0.08054    -0.05748
  largest force 7.8 meV/Å
point 11
DAV:  14    -0.195965070764E+03   -0.52816E-06   -0.13693E-06  8205   0.424E-02
   1 F= -.19596507E+03 E0= -.19596507E+03  d E =-.136418E-39  mag=    -4.0000
  in kB     -13.99171   -13.94632   -13.33446     4.22706     0.00812     0.05383
  largest force 13.1 meV/Å
point 12
DAV:  14    -0.195965086234E+03   -0.26372E-06   -0.10735E-06  7800   0.230E-02
   1 F= -.19596509E+03 E0= -.19596509E+03  d E =-.476709E-39  mag=    -4.0000
  in kB     -13.95283   -13.94477   -13.42324     4.23512    -0.06253    -0.02263
  largest force 7.9 meV/Å
point 13
DAV:  14    -0.195965104911E+03   -0.23140E-06   -0.10777E-06  9375   0.154E-02
   1 F= -.19596510E+03 E0= -.19596510E+03  d E =-.129112E-39  mag=    -4.0000
  in kB     -13.86663   -13.95581   -13.38930     4.23764    -0.08896    -0.05584
  largest force 8.5 meV/Å
point 14
DAV:  14    -0.195965110901E+03    0.54635E-07   -0.38601E-07  7680   0.158E-02
   1 F= -.19596511E+03 E0= -.19596511E+03  d E =-.160329E-39  mag=    -4.0000
  in kB     -13.92118   -13.92649   -13.39382     4.25049    -0.06546    -0.03374
  largest force 5.2 meV/Å
point 15
DAV:  14    -0.195965111095E+03    0.21981E-07   -0.11697E-07  6900   0.131E-02
   1 F= -.19596511E+03 E0= -.19596511E+03  d E =-.140243E-39  mag=    -4.0000
  in kB     -13.75111   -13.79967   -13.26188     4.24831    -0.06336    -0.02127
  largest force 3.7 meV/Å
point 16
DAV:  14    -0.195965111986E+03   -0.66866E-07   -0.12134E-07  6555   0.828E-03
   1 F= -.19596511E+03 E0= -.19596511E+03  d E =-.138421E-39  mag=    -4.0000
  in kB     -13.90802   -13.93561   -13.40419     4.24015    -0.06787    -0.02724
  largest force 3.0 meV/Å
point 17
DAV:  14    -0.195965111999E+03    0.88032E-07   -0.34172E-08  6405   0.426E-03
   1 F= -.19596511E+03 E0= -.19596511E+03  d E =-.142337E-39  mag=    -4.0000
  in kB     -13.82194   -13.88461   -13.33647     4.23510    -0.07134    -0.01732
  largest force 3.3 meV/Å
```

Less the offset, the relaxed stress is -0.010 -0.042 0.003 0.003 -0.010 0.440 GPa, and the opposite strain's -0.008 -0.002 -0.057 0.007 0.002 -0.424. Half their difference is -0.001 -0.020 0.030 -0.002 -0.006 0.432 GPa. Doubled, that is -0.002 -0.040 0.060 -0.004 -0.011 0.864 GPa, against the whole strain's 0.005 -0.029 0.059 -0.007 -0.018 0.861. The difference has a part of 0.0057 GPa that is common to the three normal stresses, and at most 0.0066 GPa besides. The first is read as noise in the pressure, which any strain would have, and over a normal strain of 1% it is 0.57 GPa in a constant. The second holds noise as well as any curvature, and over the whole strain's smallest component, 1.5%, it is 0.44 GPa.

### The tensor

A least-squares fit of a tensor with the crystal's symmetry to all these stresses has 15 to spare. It leaves at most 1.11 GPa unexplained in a constant, and a standard deviation of 0.59 GPa. With the atoms relaxed it is, in GPa:

```
    71.1     36.3     19.8     -6.3     -4.0      0.0
    36.3     85.3     18.5     -8.4     -0.5     -1.9
    19.8     18.5     90.8    -10.2     -3.0      3.8
    -6.3     -8.4    -10.2     23.3      0.0     -0.3
    -4.0     -0.5     -3.0      0.0     27.1     -1.2
     0.0     -1.9      3.8     -0.3     -1.2     57.4
```

With the atoms clamped it is:

```
   201.9    119.2     71.2    -12.9     -4.1     -0.8
   119.2    253.4     63.7     26.4     -1.5     -3.3
    71.2     63.7    254.0    -11.1     11.4     -3.2
   -12.9     26.4    -11.1     56.7     -2.0     -1.0
    -4.1     -1.5     11.4     -2.0     66.6    -16.4
    -0.8     -3.3     -3.2     -1.0    -16.4    111.1
```

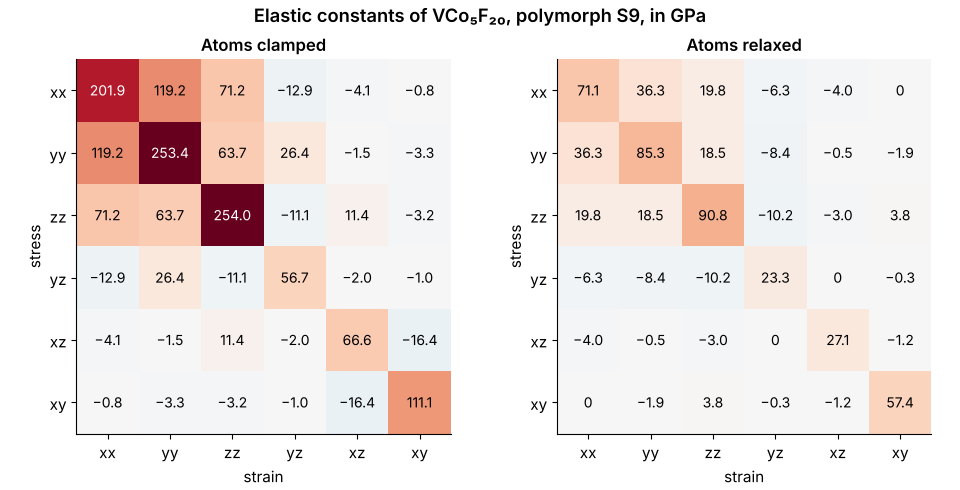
The elastic constants of polymorph S9 in GPa, with the atoms carried along by the strain (left) and after they relax (right). The atoms' own relaxation lowers the six diagonal constants by 48 to 66%.

The error bar of a constant is taken as the root of the summed squares of the fit's scatter, the change with the mesh and the change with the size of the strain, which is √(0.59² + 0.76² + 0.44²) = 1.06 GPa. A constant with an index of 1, 2 or 3 also has the noise in the pressure, which makes √(1.06² + 0.57²) = 1.20 GPa. It covers those alone, as far as the runs here test them. It leaves out the cutoff, the Fourier grids, the limit on forces, the stress left in the unstrained cell, the functional's error and the effect of temperature.

A crystal is mechanically stable if every strain costs energy, which needs all six eigenvalues to be positive in Kelvin's form, where each shear's row and column is multiplied by √2. They are 39.3, 41.8, 54.8, 73.5, 115.7 and 137.6 GPa. It is mechanically stable, since the tensor's least eigenvalue is 39.3 GPa, for a strain in the proportions ε₁ = 1, ε₂ = −0.87, ε₃ = −0.24, ε₄ = −0.98, ε₅ = 0.38. This tests uniform strains only. The atoms relax within each strained cell's own size and symmetry, so an unstable vibration need not show.

### A polycrystal's moduli

The compliance is the tensor's inverse. In 1/TPa it is:

```
   18.72    -7.31    -2.36     1.38     2.36    -0.03
   -7.31    15.43    -1.25     3.06    -0.89     0.59
   -2.36    -1.25    12.34     4.30     0.97    -0.82
    1.38     3.06     4.30    46.36     0.70     0.10
    2.36    -0.89     0.97     0.70    37.35     0.66
   -0.03     0.59    -0.82     0.10     0.66    17.50
```

Voigt's bound gives every grain the same strain. With A = C₁₁ + C₂₂ + C₃₃ = 247.1, B = C₁₂ + C₁₃ + C₂₃ = 74.6 and D = C₄₄ + C₅₅ + C₆₆ = 107.8 GPa, the bulk modulus is (A + 2B)/9 = 44.0 GPa and the shear modulus (A − B + 3D)/15 = 33.1 GPa. Reuss's bound gives every grain the same stress. The same sums of the compliance are A′ = 46.48, B′ = -10.93 and D′ = 101.22 per TPa, so the bulk modulus is 1/(A′ + 2B′) = 40.6 GPa and the shear modulus 15/(4A′ − 4B′ + 3D′) = 28.1 GPa.

Hill's means of the two bounds are K = 42.3 GPa and G = 30.6 GPa. Young's modulus is then 9KG/(3K + G) = 74.0 GPa, and Poisson's ratio (3K − 2G)/(6K + 2G) = 0.209. The universal index of anisotropy comes from the ratios of the bounds, as 5 × 33.062/28.128 + 44.037/40.606 − 6 = 0.96, where an isotropic solid has 0.

Pugh's ratio K/G is 1.38. The larger it is, the more easily the crystal shears for its resistance to compression.

### How it depends on direction

Written with four indices, C_ijkl is the entry of Voigt's matrix, and S_ijkl is that of the compliance above, halved for each of its two pairs of indices that is a shear. Along a unit vector n, Young's modulus is 1/(S_ijkl n_i n_j n_k n_l), and the linear compressibility, by which a pressure shortens that direction, is S_ijkk n_i n_j. The shear modulus and Poisson's ratio also depend on a second direction at right angles, so the table has their ranges. The squares of the three sound speeds are the eigenvalues of C_ijkl n_j n_l over the density. The directions are those of the conventional cell.

| direction | Young's modulus (GPa) | linear compressibility (1/TPa) | shear modulus (GPa) | Poisson's ratio | sound speeds (km/s) |
| --- | --- | --- | --- | --- | --- |
| [1 0 0] | 53.4 | 9.05 | 26.8 to 57.2 | 0.12 to 0.40 | 2.60, 3.81, 4.25 |
| [0 1 0] | 64.7 | 6.88 | 21.6 to 57.2 | 0.08 to 0.48 | 2.36, 3.81, 4.67 |
| [0 0 1] | 69.9 | 10.14 | 22.8 to 27.0 | 0.11 to 0.18 | 2.36, 2.64, 4.65 |
| [1 1 0] | 105.4 | 7.75 | 20.6 to 23.4 | -0.05 to 0.24 | 2.32, 2.48, 5.36 |
| [1 −1 0] | 112.9 | 7.98 | 20.0 to 24.8 | -0.09 to 0.19 | 2.27, 2.54, 5.45 |
| [1 0 1] | 64.0 | 10.80 | 22.3 to 29.2 | 0.02 to 0.29 | 2.46, 2.77, 4.46 |
| [1 0 −1] | 70.9 | 9.17 | 22.8 to 31.4 | 0.09 to 0.26 | 2.47, 2.89, 4.67 |
| [0 1 1] | 50.0 | 12.14 | 30.2 to 31.4 | 0.15 to 0.24 | 2.77, 2.96, 4.06 |
| [0 1 −1] | 87.3 | 6.33 | 23.0 to 28.4 | 0.17 to 0.27 | 2.52, 2.75, 4.98 |
| [1 1 1] | 52.7 | 12.39 | 22.4 to 37.5 | 0.01 to 0.33 | 2.40, 3.13, 4.12 |
| [1 1 −1] | 85.8 | 5.87 | 24.1 to 30.2 | 0.13 to 0.36 | 2.54, 2.89, 5.02 |
| [1 −1 1] | 76.6 | 7.53 | 22.4 to 30.7 | 0.16 to 0.26 | 2.42, 3.00, 4.77 |
| [1 −1 −1] | 54.6 | 11.21 | 24.5 to 39.8 | 0.08 to 0.31 | 2.46, 3.28, 4.23 |

Over all directions, given as Cartesian unit vectors, Young's modulus runs from 46.2 GPa along (0.01, 0.73, 0.68) to 114.5 GPa along (-0.65, 0.75, -0.08), and the linear compressibility runs from 3.19 per TPa along (0.15, 0.76, -0.63) to 12.49 per TPa along (0.25, 0.59, 0.77). The shear modulus runs from 19.7 to 57.2 GPa, and Poisson's ratio from -0.13 to 0.54. For some directions of pull it widens sideways, with a negative Poisson's ratio.

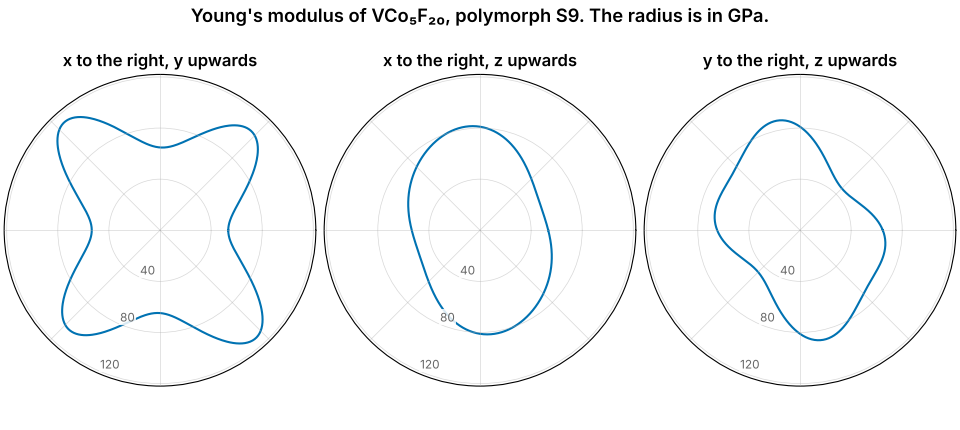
Young's modulus of polymorph S9 along each direction in the three Cartesian planes. An isotropic solid would give three equal circles. Over all directions, in these planes or not, it runs from 46.2 to 114.5 GPa.

### Sound and the Debye temperature

With the standard atomic masses, the cell's 725.58 u in 304.58 Å³ make a density ρ of 3.956 g/cm³. In a polycrystal the longitudinal speed is √((K + 4G/3)/ρ) = 4.584 km/s and the transverse √(G/ρ) = 2.781 km/s. With these as v_l and v_t, Debye's mean speed is v = [(2/v_t³ + 1/v_l³)/3]^(−1/3) = 3.073 km/s. Averaging the single crystal's own 1/v³ over directions gives 3.014 km/s instead. With 26 atoms in the cell, Debye's wave number is k_D = (6π² N/V)^(1/3) = 1.7162 per Å, and the Debye temperature is ħ k_D v/k_B = 403 K. It governs the lattice's heat capacity at low temperatures, and ignores the optical branches.

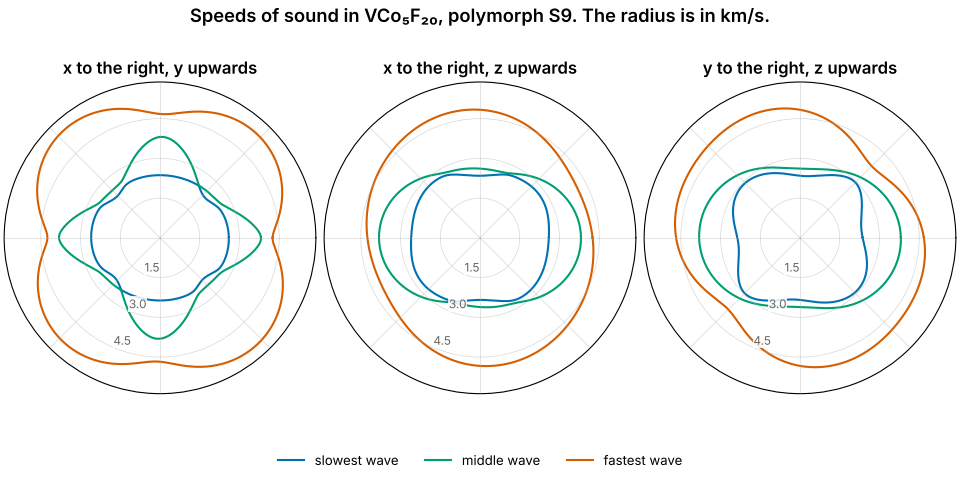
The phase speeds of the three sound waves of polymorph S9 along each direction in the three Cartesian planes. In these planes the slowest falls to 2.25 km/s, and the fastest reaches 5.45 km/s.

For error bars, the working above was repeated on 1,000 tensors. In each, every independent constant was shifted by a Gaussian draw with a standard deviation of 1.06 GPa. The noise in the pressure, 0.57 GPa, was drawn once for all the constants whose indices are both at most 3, and separately for each that has one such index. Half the range that holds the middle 68% of the results gives K = 42.3 ± 0.8 GPa, G = 30.6 ± 0.5 GPa, a Young's modulus of 74.0 ± 0.9 GPa, a Poisson's ratio of 0.209 ± 0.006, a longitudinal speed of 4.58 ± 0.03 km/s, a transverse speed of 2.78 ± 0.02 km/s and a Debye temperature of 403 ± 3 K. These leave out the uncertainty of Hill's mean itself, which the bounds put within ±1.7 GPa for K and ±2.5 GPa for G.

### Films

A film that is held to a substrate has an equal strain e in its plane and no stress on its faces. Its energy per volume is M e², where M is the plane's biaxial modulus, and its strain along the normal is proportional to e. The tensor gives these for the low-index planes:

| plane | biaxial modulus (GPa) | normal strain over e | energy at a misfit of 2% (meV/atom) |
| --- | --- | --- | --- |
| (1 0 0) | 84.3 | -0.79 | 2.5 |
| (0 1 0) | 72.2 | -0.62 | 2.1 |
| (0 0 1) | 103.6 | -0.36 | 3.0 |
| (1 1 0) | 106.9 | -0.20 | 3.1 |
| (1 0 1) | 86.2 | -0.83 | 2.5 |
| (1 0 −1) | 84.4 | -0.71 | 2.5 |
| (1 −1 0) | 118.0 | -0.16 | 3.5 |
| (0 1 1) | 89.5 | -0.69 | 2.6 |
| (0 1 −1) | 62.0 | -0.70 | 1.8 |
| (1 1 1) | 120.2 | -0.20 | 3.5 |
| (1 1 −1) | 91.9 | -0.34 | 2.7 |
| (1 −1 1) | 102.2 | -0.33 | 3.0 |
| (1 −1 −1) | 124.0 | -0.18 | 3.6 |

### How far to trust it

These are the constants of a perfect crystal at 0 K without vibrations. Warming usually softens a crystal, and pores soften a polycrystal much more. No error bar here covers the functional's own error. The cell has no centre of inversion, so a strain may polarise it. These constants are at zero electric field, and the sound speeds leave out the stiffening that such a polarisation would bring.

## Compression and biaxial strain of VCo5F20, polymorph S9

The elastic constants hold for small strains. These calculations go further, to see how the crystal stiffens under pressure, which of its bonds give way, and what it would cost to hold it to a substrate. They also follow its gap.

### The set-up

The settings and the unstrained structure are those of the elastic constants: VASP with plane waves up to 600 eV and r²SCAN+rVV10 with a Hubbard U of 3.3 eV on Co's d shell (fitted to HSE06's moment), in a cell of 26 atoms with a 4×4×2 k-mesh. There is no spin–orbit coupling. The spins are in the lowest collinear order that was found for this structure. Normal stresses first have the finite basis's offset taken off, which the strained cells put at 1.390 GPa, with tension positive, times the unstrained volume over the cell's own. The unstrained cell keeps a stress of -0.004 -0.013 -0.016 0.007 -0.004 0.008 GPa, with tension positive and in the order xx, yy, zz, yz, xz, xy. All pressures, stresses and energies here are counted from the unstrained cell's. A gap is the least over the k-mesh and the two k-points at which an earlier k-mesh had its band edges, so an edge that moved elsewhere, or to another k-point that was equivalent before the strain, would be missed. That earlier run had no U, so the true gap may be smaller even at rest. The k-points are in the calculated cell's reciprocal vectors. A relaxation starts from a guess in the open learned potential PET-OMat, as far as that stays near the start, and DFT takes it to forces under 10 meV/Å, or 20 after eight points. One that doesn't get there may end by repeating its best geometry. For each point the listings have VASP's last cycle, its energy in eV and its stress, and then the largest force. The stress is in kbar, in the order xx, yy, zz, xy, yz, zx, and is positive in compression, so a tenth of the mean of the first three is a pressure in GPa. The unstrained cell's last point was:

```
DAV:  14    -0.195967977703E+03    0.81709E-08   -0.62520E-08  6405   0.544E-03
   1 F= -.19596798E+03 E0= -.19596798E+03  d E =-.180165E-44  mag=    -4.0000
  in kB     -13.86047   -13.77153   -13.74208    -0.07618    -0.06992     0.03851
```

The levels, in eV, are:

```
on the mesh  k = 0.5000 0.5000 0.5000  spin 2  highest filled -0.8007  lowest empty 1.5435
on the mesh  k = 0.0000 0.5000 0.0000  spin 1  highest filled -0.8751  lowest empty 1.4792
at an edge   k = 0.0000 0.0000 0.5000  spin 1  highest filled -0.8010  lowest empty 1.4985
at an edge   k = 0.0000 0.0000 0.0000  spin 1  highest filled -0.8052  lowest empty 1.4958
at an edge   k = 0.0000 0.0000 0.5000  spin 2  highest filled -0.8497  lowest empty 1.5467
at an edge   k = 0.0000 0.0000 0.0000  spin 2  highest filled -0.8489  lowest empty 1.5475
```

The gap is 1.4792 − (-0.8007) = 2.2799 eV.

### Under pressure

At each pressure the cell and the atoms relax to the least enthalpy, E + PV. The cell keeps its atoms and whatever symmetry it has, so a transition that needs a larger or less symmetric one would not show. Space groups are those found within 0.01 Å.

At a target of -2.00 GPa the points were:

```
point 1
DAV:  83    -0.195967852495E+03   -0.12260E-05   -0.71408E-06 12840   0.328E-02
   1 F= -.19596785E+03 E0= -.19596785E+03  d E =-.294769E-44  mag=    -4.0000
  in kB     -14.23779   -13.94849   -13.70961     0.13653     0.03044     0.02285
  largest force 18.4 meV/Å
point 2
DAV:  46    -0.195905810112E+03   -0.12139E-05   -0.77590E-06 12060   0.614E-02
   1 F= -.19590581E+03 E0= -.19590581E+03  d E =-.621116E-24  mag=    -4.0000
  in kB     -29.44859   -31.45650   -29.55494    -0.13208     0.30199     0.79711
  largest force 117.4 meV/Å
point 3
DAV:  69    -0.195807922764E+03   -0.22519E-07   -0.57891E-07  7830   0.224E-02
   1 F= -.19580792E+03 E0= -.19580792E+03  d E =-.143574E-28  mag=    -4.0000
  in kB     -37.71973   -36.86096   -34.92554    -0.38338     0.71701    -1.93710
  largest force 248.9 meV/Å
point 4
DAV:  49    -0.195814741542E+03    0.65216E-06   -0.30848E-06 10590   0.246E-02
   1 F= -.19581474E+03 E0= -.19581474E+03  d E =-.286480E-16  mag=    -4.0000
  in kB     -35.80512   -31.75736   -33.03852     0.46164     1.23678     0.41835
  largest force 152.9 meV/Å
point 5
DAV:  46    -0.195839170831E+03    0.11328E-05   -0.32360E-06  9450   0.352E-02
   1 F= -.19583917E+03 E0= -.19583917E+03  d E =-.182189E-16  mag=    -4.0000
  in kB     -29.89821   -32.54380   -32.39965    -0.20101    -0.75438     0.50588
  largest force 183.4 meV/Å
point 6
DAV:  33    -0.195825054049E+03   -0.65242E-06   -0.32102E-06 10620   0.647E-02
   1 F= -.19582505E+03 E0= -.19582505E+03  d E =-.627191E-17  mag=    -4.0000
  in kB     -34.01115   -32.69009   -33.26753     0.30520     0.39744     0.19266
  largest force 55.8 meV/Å
point 7
DAV:  27    -0.195831797925E+03    0.42574E-06   -0.83798E-06 10620   0.764E-02
   1 F= -.19583180E+03 E0= -.19583180E+03  d E =-.143789E-17  mag=    -4.0000
  in kB     -32.50179   -33.29037   -32.75113    -0.31511    -0.36186     0.08104
  largest force 53.8 meV/Å
point 8
DAV:  28    -0.195831905657E+03   -0.67346E-06   -0.62374E-06 12030   0.927E-02
   1 F= -.19583191E+03 E0= -.19583191E+03  d E =-.327382E-19  mag=    -4.0000
  in kB     -33.17613   -33.15831   -33.11078     0.03646     0.13415     0.11551
  largest force 16.7 meV/Å
point 9
DAV:  28    -0.195833367003E+03   -0.49831E-06   -0.27293E-06 10395   0.991E-03
   1 F= -.19583337E+03 E0= -.19583337E+03  d E =-.549047E-20  mag=    -4.0000
  in kB     -33.01515   -32.86980   -33.24620    -0.08858     0.01538     0.04221
  largest force 15.1 meV/Å
```

The last point's cell, positions and forces are:

```
  volume of cell :      324.29
      direct lattice vectors                 reciprocal lattice vectors
     4.966809901  0.000702913  0.019448144     0.201341002 -0.001903286 -0.001087119
     0.051548424  5.404853629  0.084470130     0.000107756  0.185552763 -0.034226041
     0.086540834  2.234700767 12.115459793    -0.000323951 -0.001290636  0.082779543

 POSITION                                       TOTAL-FORCE (eV/Angst)
 -----------------------------------------------------------------------------------
      2.13230      5.50477      5.61406         0.000369      0.001516     -0.002624
      1.18631      1.29749      3.20316         0.006806     -0.005140      0.000217
      4.14150      4.58615      4.05742        -0.007403      0.004971      0.000077
      1.39138      4.38742      7.99112        -0.003165     -0.003672      0.002841
      4.61626      3.05617      1.87657        -0.000776      0.005184     -0.009182
      4.33022      3.92858     11.49294         0.001884     -0.000570     -0.000388
      1.98466      3.12260     10.37996        -0.002479      0.000914      0.002114
      1.14085      4.96421      0.49035        -0.000524     -0.004691     -0.000737
      4.35553      6.06291      6.68058         0.011437      0.002986     -0.004113
      2.15969      6.68062      7.86445        -0.001624      0.009006      0.001046
      3.76821      4.99566      8.86582         0.000556      0.000097     -0.000105
      1.71208      4.08526      3.17468        -0.005583     -0.005869     -0.000508
      3.62683      1.83847      4.01565         0.005546      0.005750      0.002153
      4.59110      2.44855      9.17061         0.000510     -0.003084     -0.000618
      1.75181      2.23303      0.49614         0.006070     -0.004247     -0.002024
      0.88361      5.56593     10.42338        -0.001831     -0.001846      0.005914
      3.75037      6.62982     11.73834        -0.006855      0.005233      0.003773
      3.29664      0.43701      1.68514         0.000956      0.000034      0.001809
      0.81240      2.85713      5.39349         0.000892     -0.002106      0.002068
      3.38672      3.68096      6.77104         0.001740     -0.014506     -0.003649
      2.94778      5.28680      7.22899        -0.009970      0.007248      0.007790
      2.73017      2.83626     12.06139         0.001551     -0.001503     -0.004742
      2.71556      5.65975      3.61172         0.000406      0.000331     -0.002351
      0.21761      3.34223      0.13389         0.000189     -0.000054      0.006969
      0.23849      2.94186      3.76077        -0.000200     -0.001185     -0.005731
      0.37808      3.93737      9.56977         0.001496      0.005204      0.000002
 -----------------------------------------------------------------------------------
    total drift:                               -0.008006      0.004170      0.017914
```

The levels, in eV, are:

```
on the mesh  k = 0.5000 0.5000 0.0000  spin 2  highest filled -1.3798  lowest empty 0.9793
on the mesh  k = 0.0000 0.5000 0.0000  spin 1  highest filled -1.4237  lowest empty 0.9196
at an edge   k = 0.0000 0.0000 0.5000  spin 1  highest filled -1.3835  lowest empty 0.9330
at an edge   k = 0.0000 0.0000 0.0000  spin 1  highest filled -1.3870  lowest empty 0.9298
at an edge   k = 0.0000 0.0000 0.5000  spin 2  highest filled -1.4688  lowest empty 0.9725
at an edge   k = 0.0000 0.0000 0.0000  spin 2  highest filled -1.4682  lowest empty 0.9732
```

The gap is 0.9196 − (-1.3798) = 2.2994 eV.

At a target of 2.00 GPa the points were:

```
point 1
DAV:  84    -0.195499828942E+03    0.88604E-06   -0.32349E-06 10485   0.204E-02
   1 F= -.19549983E+03 E0= -.19549983E+03  d E =-.317113E-20  mag=    -4.0000
  in kB      26.28567    27.61607    24.70224     2.51999    -2.09216    -1.38373
  largest force 1331.0 meV/Å
point 2
DAV:  85    -0.195777708025E+03   -0.52775E-06   -0.10638E-06  8685   0.412E-02
   1 F= -.19577771E+03 E0= -.19577771E+03  d E =-.218044E-80  mag=    -4.0000
  in kB       1.40693     2.06500     0.07681    -0.59475    -1.66275     0.17685
  largest force 408.8 meV/Å
point 3
DAV:  37    -0.195839620031E+03    0.27232E-06   -0.49794E-06 10725   0.937E-02
   1 F= -.19583962E+03 E0= -.19583962E+03  d E =-.452851E-17  mag=    -4.0000
  in kB      -2.61413    -5.25286    -0.64608    -1.17370    -1.84104     1.33068
  largest force 652.0 meV/Å
point 4
DAV:  37    -0.195868848933E+03   -0.61729E-06   -0.59642E-06 12030   0.670E-02
   1 F= -.19586885E+03 E0= -.19586885E+03  d E =-.371226E-18  mag=    -4.0000
  in kB      -0.06920    -1.89271     4.24380    -0.53086     0.95162     1.38726
  largest force 401.0 meV/Å
point 5
DAV:  31    -0.195877767837E+03    0.10472E-06   -0.10944E-06  8505   0.220E-02
   1 F= -.19587777E+03 E0= -.19587777E+03  d E =-.194404E-16  mag=    -4.0000
  in kB       5.44922     3.36943     7.23146    -0.35659     0.66103     1.94163
  largest force 221.3 meV/Å
point 6
DAV:  27    -0.195886966512E+03   -0.96101E-06   -0.45058E-06 10230   0.229E-02
   1 F= -.19588697E+03 E0= -.19588697E+03  d E =-.260837E-13  mag=    -4.0000
  in kB       6.31378     6.17507     6.00683    -0.23834     0.00437    -0.16006
  largest force 123.4 meV/Å
point 7
DAV:  14    -0.195889602636E+03   -0.11883E-05   -0.37564E-06  9885   0.192E-02
   1 F= -.19588960E+03 E0= -.19588960E+03  d E =-.532206E-13  mag=    -4.0000
  in kB       4.35797     4.61624     4.81825    -0.22954    -0.56079     0.72773
  largest force 200.5 meV/Å
point 8
DAV:  29    -0.195891129870E+03   -0.92391E-06   -0.81386E-06 14610   0.938E-02
   1 F= -.19589113E+03 E0= -.19589113E+03  d E =-.354261E-13  mag=    -4.0000
  in kB       6.38169     6.02342     6.31811     0.23884     0.07732     0.08082
  largest force 53.3 meV/Å
point 9
DAV:  17    -0.195891174771E+03   -0.69704E-07   -0.10476E-06  8595   0.143E-02
   1 F= -.19589117E+03 E0= -.19589117E+03  d E =-.492450E-13  mag=    -4.0000
  in kB       5.06575     4.84082     5.73680    -0.25616     0.02607     0.28531
  largest force 100.3 meV/Å
point 10
DAV:  17    -0.195892277465E+03   -0.37757E-06   -0.28329E-06 10350   0.114E-02
   1 F= -.19589228E+03 E0= -.19589228E+03  d E =-.106398E-13  mag=    -4.0000
  in kB       5.74067     5.70873     5.70131    -0.12177    -0.05244     0.04617
  largest force 16.7 meV/Å
```

The last point's cell, positions and forces are:

```
  volume of cell :      292.07
      direct lattice vectors                 reciprocal lattice vectors
     4.775254117  0.000148204 -0.008115467     0.209413019 -0.001947835  0.000011523
     0.048866377  5.253508659 -0.024947410    -0.000059670  0.190199296 -0.031637222
     0.017358273  1.935017808 11.633069125     0.000145963  0.000406528  0.085893999

 POSITION                                       TOTAL-FORCE (eV/Angst)
 -----------------------------------------------------------------------------------
      1.90546      5.24430      5.25687         0.002227      0.002531     -0.004106
      1.06533      1.12018      2.95186        -0.002258      0.001499     -0.001390
      4.08807      4.45573      3.92149         0.001695     -0.001558      0.001404
      1.20072      4.08935      7.49231        -0.003918     -0.001072     -0.001098
      4.34108      2.94203      1.74820        -0.000031     -0.000211      0.000217
      4.16619      3.52728     10.94933         0.002973      0.002315      0.000957
      1.85151      2.76531      9.86508        -0.003507      0.004033     -0.005678
      1.03610      4.91212      0.45683         0.001224      0.000198     -0.000370
      4.12473      5.88896      6.33169         0.002513     -0.000651      0.001070
      1.92242      6.41876      7.50466        -0.003440      0.008576      0.001442
      3.48527      4.72222      8.50790        -0.000568     -0.000841      0.000333
      1.74524      3.80083      2.90933         0.001871      0.004868     -0.001073
      3.40427      1.79250      3.92600        -0.001286     -0.004211     -0.000201
      4.26047      2.11461      8.64748         0.004424      0.004700      0.003466
      1.78114      2.23239      0.48904         0.001768     -0.001470     -0.003765
      0.86599      5.20719      9.91594        -0.000837      0.001997      0.000836
      3.47435      6.13155     11.06642        -0.003996      0.005320      0.004930
      3.30670      0.36544      1.60949         0.003694     -0.002530      0.008316
      0.90404      2.61079      5.21040        -0.001750      0.000164     -0.003587
      3.29190      3.48194      6.38252         0.001614     -0.016305     -0.002959
      2.74653      5.05422      6.85565         0.001667      0.008658      0.003065
      2.57459      2.51391     11.55450        -0.000051      0.000682     -0.007153
      2.62458      5.42382      3.36325         0.000002     -0.002941      0.000090
      0.21675      3.26004      0.08044         0.000230     -0.005053     -0.001025
      0.25528      2.77391      3.61496         0.000362      0.000601      0.001826
      0.27046      3.58443      9.07944        -0.004621     -0.009300      0.004452
 -----------------------------------------------------------------------------------
    total drift:                                0.004473      0.014842     -0.004830
```

The levels, in eV, are:

```
on the mesh  k = 0.0000 0.0000 0.5000  spin 1  highest filled -0.3552  lowest empty 1.9008
on the mesh  k = 0.0000 0.5000 0.0000  spin 1  highest filled -0.4421  lowest empty 1.8781
at an edge   k = 0.0000 0.0000 0.5000  spin 1  highest filled -0.3554  lowest empty 1.9010
at an edge   k = 0.0000 0.0000 0.0000  spin 1  highest filled -0.3598  lowest empty 1.8981
at an edge   k = 0.0000 0.0000 0.5000  spin 2  highest filled -0.3973  lowest empty 1.9564
at an edge   k = 0.0000 0.0000 0.0000  spin 2  highest filled -0.3965  lowest empty 1.9571
```

The gap is 1.8781 − (-0.3552) = 2.2333 eV.

At a target of 5.00 GPa the points were:

```
point 1
DAV:  75    -0.194686412904E+03    0.19721E-06   -0.19755E-06 10395   0.171E-02
   1 F= -.19468641E+03 E0= -.19468641E+03  d E =-.206415E-87  mag=    -4.0000
  in kB      93.26529   104.52389    97.97093     2.14778     3.15778    -0.42308
  largest force 1125.3 meV/Å
point 2
DAV:  68    -0.195490643726E+03    0.94542E-06   -0.71993E-06 13035   0.326E-02
   1 F= -.19549064E+03 E0= -.19549064E+03  d E =-.818033E-30  mag=    -4.0000
  in kB      25.30909    29.25049    26.61194     2.43621    -0.68101    -1.20059
  largest force 435.6 meV/Å
point 3
DAV:  71    -0.195563403147E+03    0.57011E-06   -0.30382E-06  9960   0.186E-02
   1 F= -.19556340E+03 E0= -.19556340E+03  d E =-.444791E-19  mag=    -4.0000
  in kB      23.20882    24.98227    27.28370     1.43919    -0.96779     0.18229
  largest force 593.3 meV/Å
point 4
DAV:  45    -0.195577364837E+03    0.55569E-06   -0.11025E-06  8550   0.503E-02
   1 F= -.19557736E+03 E0= -.19557736E+03  d E =-.303292E-17  mag=    -4.0000
  in kB      29.18574    22.68409    31.68911    -2.96082    -1.55818     3.76642
  largest force 627.5 meV/Å
point 5
DAV:  34    -0.195575398279E+03   -0.87821E-07   -0.72680E-06 11205   0.494E-02
   1 F= -.19557540E+03 E0= -.19557540E+03  d E =-.885133E-20  mag=    -4.0000
  in kB      37.66765    34.63700    37.42812    -2.15320     0.28436     2.46852
  largest force 195.5 meV/Å
point 6
DAV:  61    -0.195575135921E+03   -0.36196E-06   -0.98274E-06 12060   0.523E-02
   1 F= -.19557514E+03 E0= -.19557514E+03  d E =-.107191E-27  mag=    -4.0000
  in kB      34.47863    34.32243    35.90059    -1.77932    -1.12714     2.47050
  largest force 354.6 meV/Å
point 7
DAV:  30    -0.195599291543E+03   -0.10945E-05   -0.75409E-06 10935   0.956E-02
   1 F= -.19559929E+03 E0= -.19559929E+03  d E =-.161575E-24  mag=    -4.0000
  in kB      36.30806    35.80859    34.05980     0.60887    -0.48638    -1.00171
  largest force 226.5 meV/Å
point 8
DAV:  17    -0.195603886548E+03   -0.76217E-06   -0.58554E-06 12075   0.181E-02
   1 F= -.19560389E+03 E0= -.19560389E+03  d E =-.109106E-25  mag=    -4.0000
  in kB      34.69687    35.57668    34.64296    -0.05252    -0.00834     0.24458
  largest force 120.0 meV/Å
point 9
DAV:  21    -0.195604439962E+03   -0.80546E-06   -0.72762E-06 12390   0.547E-02
   1 F= -.19560444E+03 E0= -.19560444E+03  d E =-.175325E-26  mag=    -4.0000
  in kB      35.17870    34.43700    34.85659    -0.45606    -0.06626     0.50125
  largest force 141.8 meV/Å
point 10
DAV:  15    -0.195605664100E+03   -0.36803E-06   -0.49299E-06 10380   0.181E-02
   1 F= -.19560566E+03 E0= -.19560566E+03  d E =-.153118E-28  mag=    -4.0000
  in kB      35.24492    34.83639    34.82576    -0.06642    -0.31304     0.23400
  largest force 23.1 meV/Å
point 11
DAV:  19    -0.195605864338E+03   -0.24206E-06   -0.37679E-06 10080   0.519E-02
   1 F= -.19560586E+03 E0= -.19560586E+03  d E =-.612278E-30  mag=    -4.0000
  in kB      34.89774    35.30965    34.79333    -0.18815    -0.05387     0.22180
  largest force 24.9 meV/Å
point 12
DAV:   6    -0.195605914003E+03    0.35442E-06   -0.12576E-05 16935   0.769E-02
   1 F= -.19560591E+03 E0= -.19560591E+03  d E =-.216648E-11  mag=    -4.0000
  in kB      34.78534    35.30410    34.93201     0.03084    -0.01890    -0.00582
  largest force 15.0 meV/Å
```

The last point's cell, positions and forces are:

```
  volume of cell :      278.71
      direct lattice vectors                 reciprocal lattice vectors
     4.688189767  0.001737705 -0.022389550     0.213305874 -0.002038530  0.000664238
     0.049635133  5.178133667 -0.047697870    -0.000220513  0.192834423 -0.031207404
    -0.017968886  1.855280249 11.464133996     0.000415671  0.000798329  0.087100024

 POSITION                                       TOTAL-FORCE (eV/Angst)
 -----------------------------------------------------------------------------------
      1.81264      5.13658      5.13822         0.001451     -0.005101      0.003117
      1.01143      1.07257      2.86579         0.001786      0.001893      0.000043
      4.05073      4.41690      3.88741        -0.002202     -0.001404     -0.000059
      1.11726      3.99294      7.31804        -0.004643     -0.001623     -0.003446
      4.22785      2.91061      1.72758         0.002201     -0.000393     -0.004910
      4.08339      3.40367     10.76492        -0.001342      0.001037      0.000339
      1.80892      2.64990      9.68635         0.001959     -0.001268     -0.000404
      0.99383      4.87256      0.45611         0.001613     -0.001172      0.000179
      4.03390      5.81190      6.20837         0.000598      0.002154      0.000385
      1.83476      6.33011      7.37029        -0.004547      0.009740      0.008428
      3.35666      4.62189      8.39014         0.005186      0.000881     -0.000830
      1.74736      3.70569      2.82545         0.001387     -0.001181     -0.000001
      3.30453      1.78464      3.90194        -0.002714      0.000612      0.000249
      4.13239      2.00330      8.49519        -0.005436     -0.009059     -0.004014
      1.76123      2.22810      0.49922         0.002688     -0.002717     -0.000859
      0.85720      5.08718      9.72531        -0.002116     -0.000953      0.004509
      3.36437      5.94740     10.83438         0.000843     -0.000002      0.000525
      3.27928      0.35963      1.57326        -0.001200     -0.000805      0.000832
      0.91782      2.52079      5.15168        -0.000540     -0.001173     -0.000966
      3.24191      3.40266      6.26676         0.001148     -0.013465     -0.006603
      2.66341      4.96783      6.72735         0.002018      0.004410     -0.008156
      2.49587      2.42265     11.37482         0.000035      0.002122      0.001868
      2.57611      5.33704      3.29053         0.003220     -0.000662      0.002334
      0.21418      3.21289      0.06336        -0.004329      0.005774      0.004606
      0.25205      2.72334      3.56922         0.002877      0.003584      0.002521
      0.23028      3.47669      8.91030         0.000057      0.008772      0.000314
 -----------------------------------------------------------------------------------
    total drift:                               -0.011692     -0.000982      0.009866
```

The levels, in eV, are:

```
on the mesh  k = 0.0000 0.0000 0.5000  spin 1  highest filled 0.2351  lowest empty 2.3890
on the mesh  k = 0.0000 0.5000 0.5000  spin 1  highest filled 0.1488  lowest empty 2.3623
at an edge   k = 0.0000 0.0000 0.5000  spin 1  highest filled 0.2351  lowest empty 2.3892
at an edge   k = 0.0000 0.0000 0.0000  spin 1  highest filled 0.2300  lowest empty 2.3862
at an edge   k = 0.0000 0.0000 0.5000  spin 2  highest filled 0.1734  lowest empty 2.4547
at an edge   k = 0.0000 0.0000 0.0000  spin 2  highest filled 0.1740  lowest empty 2.4553
```

The gap is 2.3623 − 0.2351 = 2.1272 eV.

At a target of 7.00 GPa the points were:

```
point 1
DAV:  95    -0.194259867505E+03   -0.26602E-06   -0.41599E-06 11250   0.454E-02
   1 F= -.19425987E+03 E0= -.19425987E+03  d E =-.223367E-21  mag=    -4.0000
  in kB     114.39764   126.86983   121.96879     4.50453     1.18219    -1.26070
  largest force 1417.1 meV/Å
point 2
DAV:  31    -0.195227486125E+03    0.40333E-05   -0.69865E-05 16365   0.564E-02
   1 F= -.19522749E+03 E0= -.19522749E+03  d E =-.303922E-98  mag=    -3.9974
  in kB      35.43723    44.18299    43.35103     3.78838    -1.75266    -5.26399
  largest force 467.4 meV/Å
point 3
DAV:  59    -0.195259299038E+03   -0.40498E-06   -0.38749E-06 12930   0.150E-02
   1 F= -.19525930E+03 E0= -.19525930E+03  d E =-.528237E-14  mag=    -4.0000
  in kB      50.34438    48.71688    48.78358    -0.27983    -1.35075     0.31401
  largest force 458.8 meV/Å
point 4
DAV:  47    -0.195312947058E+03   -0.38581E-06   -0.11369E-06  9105   0.199E-02
   1 F= -.19531295E+03 E0= -.19531295E+03  d E =-.108360E-23  mag=    -4.0000
  in kB      49.97886    43.99862    51.47875    -2.08030    -1.15367     3.76622
  largest force 575.7 meV/Å
point 5
DAV:  26    -0.195305447095E+03    0.75418E-06   -0.46310E-06 10365   0.359E-02
   1 F= -.19530545E+03 E0= -.19530545E+03  d E =-.977910E-26  mag=    -4.0000
  in kB      57.24853    54.51046    57.36376    -1.92332     0.56361     2.67388
  largest force 157.7 meV/Å
point 6
DAV:  45    -0.195304945884E+03    0.10714E-05   -0.47871E-06 11880   0.305E-02
   1 F= -.19530495E+03 E0= -.19530495E+03  d E =-.926252E-19  mag=    -4.0000
  in kB      53.82498    53.11263    55.95995    -1.29965    -0.60420     4.49178
  largest force 468.7 meV/Å
point 7
DAV:  31    -0.195332702392E+03   -0.11802E-05   -0.12782E-05 13485   0.137E-01
   1 F= -.19533270E+03 E0= -.19533270E+03  d E =-.671010E-15  mag=    -4.0000
  in kB      57.84370    57.33489    55.41165     0.08170    -0.05712     0.92637
  largest force 155.1 meV/Å
point 8
DAV:  37    -0.195341119458E+03   -0.11034E-05   -0.86119E-06 12795   0.191E-02
   1 F= -.19534112E+03 E0= -.19534112E+03  d E =-.160788E-17  mag=    -4.0000
  in kB      52.17486    52.83073    52.19364    -0.49960    -0.78188     0.92427
  largest force 167.3 meV/Å
point 9
DAV:  28    -0.195344073137E+03   -0.12028E-05   -0.98284E-06 12645   0.785E-02
   1 F= -.19534407E+03 E0= -.19534407E+03  d E =-.906100E-19  mag=    -4.0000
  in kB      54.89735    54.83204    54.15337    -0.29510    -0.16368     0.50700
  largest force 72.5 meV/Å
point 10
DAV:  24    -0.195343889987E+03   -0.85819E-06   -0.35778E-06  9405   0.320E-02
   1 F= -.19534389E+03 E0= -.19534389E+03  d E =-.965995E-22  mag=    -4.0000
  in kB      55.68825    55.24568    54.65773    -0.17620    -0.44052     0.55239
  largest force 58.3 meV/Å
point 11
DAV:  23    -0.195345175399E+03   -0.12023E-05   -0.33700E-06  8880   0.802E-02
   1 F= -.19534518E+03 E0= -.19534518E+03  d E =-.117204E-25  mag=    -4.0000
  in kB      55.44250    55.28636    54.83042    -0.22214    -0.28416     0.25172
  largest force 32.6 meV/Å
point 12
DAV:  35    -0.195349730587E+03   -0.95472E-06   -0.34836E-06 10890   0.380E-02
   1 F= -.19534973E+03 E0= -.19534973E+03  d E =-.716668E-36  mag=    -4.0000
  in kB      54.74516    54.68895    54.61043    -0.03208     0.10016    -0.25042
  largest force 19.5 meV/Å
```

The last point's cell, positions and forces are:

```
  volume of cell :      271.90
      direct lattice vectors                 reciprocal lattice vectors
     4.649523736  0.000883974 -0.025116649     0.215080534 -0.002014845  0.000806964
     0.048351596  5.137064996 -0.060839461    -0.000204145  0.194299030 -0.030952377
    -0.025675234  1.810081136 11.362689694     0.000474332  0.001035885  0.087843386

 POSITION                                       TOTAL-FORCE (eV/Angst)
 -----------------------------------------------------------------------------------
      1.77436      5.07418      5.07222        -0.003404     -0.004049      0.001353
      0.98974      1.04723      2.82312        -0.003535     -0.002478     -0.001556
      4.03290      4.37922      3.85989         0.002230      0.004210      0.003290
      1.07933      3.95024      7.22593        -0.002800      0.004731      0.000146
      4.18024      2.88101      1.70390        -0.018865      0.001155      0.004752
      4.05953      3.33419     10.65933        -0.001895     -0.010360      0.006287
      1.79640      2.60276      9.57710        -0.006124      0.002614     -0.003797
      0.97632      4.85053      0.45142         0.005836     -0.003837      0.001147
      3.99984      5.75858      6.13227         0.001868      0.006127     -0.000119
      1.80542      6.28415      7.29109        -0.000871     -0.001054      0.004718
      3.30322      4.56527      8.32173         0.003697     -0.000418     -0.012548
      1.74599      3.65083      2.78203         0.000211      0.005917     -0.000793
      3.26022      1.77392      3.88228        -0.000971     -0.002255     -0.003380
      4.08370      1.94063      8.40461        -0.001890      0.004658      0.004095
      1.77166      2.22321      0.50247        -0.006435     -0.000970     -0.016278
      0.85011      5.03150      9.62894         0.008504     -0.003703     -0.011541
      3.31308      5.85916     10.70517         0.001558     -0.005758      0.009200
      3.27343      0.34602      1.56023         0.000791     -0.001258     -0.000612
      0.91663      2.46961      5.12349         0.005290     -0.002664     -0.001523
      3.21377      3.35153      6.20307         0.005594     -0.009462     -0.003636
      2.63171      4.91800      6.65623         0.001762      0.002008      0.011885
      2.46993      2.37349     11.26765         0.007178      0.015993      0.002507
      2.55609      5.28432      3.24747         0.005718     -0.008424      0.000628
      0.21337      3.19063      0.05826         0.002101      0.013308      0.007633
      0.25419      2.68881      3.54418        -0.001703     -0.000397      0.003748
      0.21528      3.41778      8.81569        -0.003846     -0.003634     -0.005606
 -----------------------------------------------------------------------------------
    total drift:                               -0.004543      0.003747     -0.013376
```

The levels, in eV, are:

```
on the mesh  k = 0.0000 0.0000 0.5000  spin 1  highest filled 0.4911  lowest empty 2.6479
on the mesh  k = 0.0000 0.5000 0.5000  spin 1  highest filled 0.3953  lowest empty 2.6198
at an edge   k = 0.0000 0.0000 0.5000  spin 1  highest filled 0.4910  lowest empty 2.6475
at an edge   k = 0.0000 0.0000 0.0000  spin 1  highest filled 0.4864  lowest empty 2.6449
at an edge   k = 0.0000 0.0000 0.5000  spin 2  highest filled 0.4499  lowest empty 2.7182
at an edge   k = 0.0000 0.0000 0.0000  spin 2  highest filled 0.4506  lowest empty 2.7186
```

The gap is 2.6198 − 0.4911 = 2.1287 eV.

At a target of 15.00 GPa the points were:

```
point 1
DAV:  34    -0.192749885896E+03    0.48315E-05   -0.28528E-05 13410   0.269E-01
   1 F= -.19274989E+03 E0= -.19274989E+03  d E =-.667609E-11  mag=    -4.0013
  in kB     201.77978   218.14767   219.07756     8.81503     1.54108   -12.76358
  largest force 1723.8 meV/Å
point 2
DAV:  40    -0.194180830417E+03   -0.11268E-06   -0.38979E-06 10755   0.468E-02
   1 F= -.19418083E+03 E0= -.19418083E+03  d E =-.511485E-31  mag=    -4.0000
  in kB     116.53272   115.65002   112.69335    -2.10866    -0.60432    -0.56471
  largest force 406.0 meV/Å
point 3
DAV:  29    -0.194023030807E+03    0.80377E-06   -0.39286E-07  7830   0.289E-02
   1 F= -.19402303E+03 E0= -.19402303E+03  d E =-.840072E-12  mag=    -4.0000
  in kB     133.80908   132.74792   131.81570    -0.73677    -0.22004     0.35951
  largest force 164.9 meV/Å
point 4
DAV:  28    -0.194015251861E+03   -0.58946E-06   -0.29861E-06 10170   0.204E-02
   1 F= -.19401525E+03 E0= -.19401525E+03  d E =-.149537E-16  mag=    -4.0000
  in kB     134.88643   134.28180   135.03290    -0.33764    -0.47110     1.14906
  largest force 130.6 meV/Å
point 5
DAV:  24    -0.194019760038E+03   -0.10916E-05   -0.85362E-06 12810   0.101E-01
   1 F= -.19401976E+03 E0= -.19401976E+03  d E =-.887131E-17  mag=    -4.0000
  in kB     133.94875   133.57338   134.24906    -0.08786    -0.38116     0.51291
  largest force 58.2 meV/Å
point 6
DAV:  24    -0.194024128405E+03   -0.82214E-06   -0.20304E-06  9885   0.693E-02
   1 F= -.19402413E+03 E0= -.19402413E+03  d E =-.442192E-20  mag=    -4.0000
  in kB     133.52691   132.97699   133.01194    -0.26286    -0.32751     0.52739
  largest force 28.5 meV/Å
point 7
DAV:  20    -0.194025915698E+03   -0.12571E-05   -0.34001E-06 11790   0.947E-02
   1 F= -.19402592E+03 E0= -.19402592E+03  d E =-.333127E-22  mag=    -4.0000
  in kB     133.40678   133.19771   132.73974    -0.14196    -0.15871     0.24121
  largest force 33.1 meV/Å
point 8
DAV:  21    -0.194025181473E+03   -0.11980E-06   -0.73049E-06 10455   0.785E-02
   1 F= -.19402518E+03 E0= -.19402518E+03  d E =-.106490E-24  mag=    -4.0000
  in kB     133.52712   133.22345   132.98769    -0.19180    -0.14697     0.21300
  largest force 20.3 meV/Å
point 9
DAV:  21    -0.194022068094E+03   -0.93092E-06   -0.29295E-06  9330   0.392E-02
   1 F= -.19402207E+03 E0= -.19402207E+03  d E =-.113300E-27  mag=    -4.0000
  in kB     133.75030   133.50195   133.52205    -0.35351    -0.17661     0.00994
  largest force 18.6 meV/Å
```

The last point's cell, positions and forces are:

```
  volume of cell :      252.08
      direct lattice vectors                 reciprocal lattice vectors
     4.557215021  0.011445093 -0.028307844     0.219444747 -0.002583542  0.000965401
     0.058866194  4.967337955 -0.087582383    -0.000693645  0.200785720 -0.030489053
    -0.029006897  1.686431867 11.106660220     0.000553835  0.001576726  0.089798104

 POSITION                                       TOTAL-FORCE (eV/Angst)
 -----------------------------------------------------------------------------------
      1.71353      4.86430      4.91800         0.002171      0.000174     -0.002708
      0.91466      0.97024      2.69899        -0.011534      0.010251     -0.003958
      4.02064      4.28084      3.82113         0.013898     -0.009743      0.007507
      1.01531      3.79841      6.99315        -0.000150     -0.000000      0.000659
      4.04933      2.80521      1.67673        -0.004865     -0.001130      0.008568
      4.02646      3.12565     10.40119        -0.002485     -0.004911     -0.000324
      1.79475      2.45204      9.30220        -0.002047     -0.000478     -0.001138
      0.95171      4.73311      0.44125         0.000186      0.002856      0.001697
      3.94670      5.58124      5.95984         0.000699      0.000414     -0.001482
      1.70116      1.14527      7.18437         0.000027      0.000612      0.001155
      3.19113      4.36515      8.15074        -0.000257     -0.001197     -0.000349
      1.72907      3.50306      2.66571         0.006012      0.008165      0.007424
      3.16356      1.73242      3.84693        -0.003276     -0.010434     -0.000925
      3.98439      1.75985      8.21054        -0.000369     -0.001880     -0.000324
      1.78076      2.19472      0.51475        -0.008515      0.002372     -0.002549
      0.86362      4.83743      9.37340         0.001239     -0.002098     -0.001768
      3.22159      5.55423     10.38949        -0.000726     -0.004907     -0.000091
      3.24626      0.32764      1.51982        -0.000898      0.000025     -0.007202
      0.94278      2.31955      5.03673         0.000992      0.001090      0.005714
      3.18313      3.17512      6.05268         0.000312     -0.003473     -0.002627
      2.58550      4.74253      6.48221        -0.000308      0.002295     -0.001047
      2.42370      2.23679     10.99190         0.007594      0.002879      0.014294
      2.51877      5.10189      3.14374        -0.006160      0.002042      0.007390
      0.21409      3.08673      0.05150         0.010195      0.004802     -0.013592
      0.25637      2.58195      3.48220        -0.003574     -0.000203     -0.013544
      0.20843      3.23235      8.57003         0.001838      0.002479     -0.000777
 -----------------------------------------------------------------------------------
    total drift:                               -0.012970     -0.005043      0.032798
```

The levels, in eV, are:

```
on the mesh  k = 0.0000 0.0000 0.0000  spin 2  highest filled 1.3698  lowest empty 3.6163
on the mesh  k = 0.0000 0.5000 0.5000  spin 1  highest filled 1.2972  lowest empty 3.4844
at an edge   k = 0.0000 0.0000 0.5000  spin 1  highest filled 1.3288  lowest empty 3.5195
at an edge   k = 0.0000 0.0000 0.0000  spin 1  highest filled 1.3248  lowest empty 3.5179
at an edge   k = 0.0000 0.0000 0.5000  spin 2  highest filled 1.3683  lowest empty 3.6170
at an edge   k = 0.0000 0.0000 0.0000  spin 2  highest filled 1.3699  lowest empty 3.6164
```

The gap is 3.4844 − 1.3699 = 2.1145 eV.

Together, the points are:

| pressure (GPa) | volume (Å³/atom) | energy (meV/atom) | a, b, c (Å) | space group | gap (eV) | cell's moment (μB) | largest atom's moment (μB) | Co–F (Å) | V–F (Å) |
| --- | --- | --- | --- | --- | --- | --- | --- | --- | --- |
| -2.010 | 12.473 | 5.18 | 4.9668, 5.4058, 12.3201 | P1 | 2.299 | 4.00 | 3.09 | 1.9239 | 1.7961 |
| 0.000 | 11.715 | 0.00 | 4.8567, 5.3141, 11.9798 | P1 | 2.280 | 4.00 | 3.09 | 1.9149 | 1.7922 |
| 2.010 | 11.233 | 2.91 | 4.7753, 5.2538, 11.7929 | P1 | 2.233 | 4.00 | 3.09 | 1.9074 | 1.7887 |
| 5.009 | 10.720 | 13.93 | 4.6882, 5.1786, 11.6133 | P1 | 2.127 | 4.00 | 3.08 | 1.8979 | 1.7845 |
| 7.014 | 10.458 | 23.78 | 4.6496, 5.1377, 11.5060 | P1 | 2.129 | 4.00 | 3.08 | 1.8924 | 1.7821 |
| 15.028 | 9.695 | 74.84 | 4.5573, 4.9685, 11.2340 | P1 | 2.115 | 4.00 | 3.07 | 1.8738 | 1.7732 |

By 15.03 GPa the crystal's lengths have changed by -6.11% on average, and its mean bond lengths by -2.14% for Co–F and -1.06% for V–F. The columns of bonds follow the same pairs of atoms at every pressure, those that at rest are within 1.2 times an atom's nearest distance and under 1 Å longer than the sum of the covalent radii, or else under 1.1 times that sum, counting only a cation's distances to anions. No kind of bond shortens nearly as much as the cell, so the volume is lost largely by bending or from the spaces between the polyhedra.

The Birch–Murnaghan equation of third order is P = (3K/2)(x⁷ − x⁵)[1 + (3/4)(K′ − 4)(x² − 1)], with x = (V₀/V)^(1/3). With V₀ held at 11.715 Å³/atom, a fit to 6 points gives K = 41.2 ± 0.3 GPa and K′ = 7.20 ± 0.12, where the error bars are the standard errors of the fit. It returns the pressures -2.054 0.000 2.006 5.002 6.970 15.045 GPa, and misses none by more than 0.045. The same equation fitted to the energies, with V₀ free, gives V₀ = 11.721 Å³/atom, K = 41.0 GPa and K′ = 7.28. A single crystal under pressure has the same stress everywhere, so K should equal Reuss's bound from the elastic tensor, which is 40.6 GPa.

The parabola through the three points nearest to zero pressure gives the gap a slope of -16.4 ± 10.5 meV/GPa. Against the logarithm of the volume the slope, which is the gap's deformation potential, is +0.79 ± 0.27 eV. The error bar is the largest change as further points join the fit.

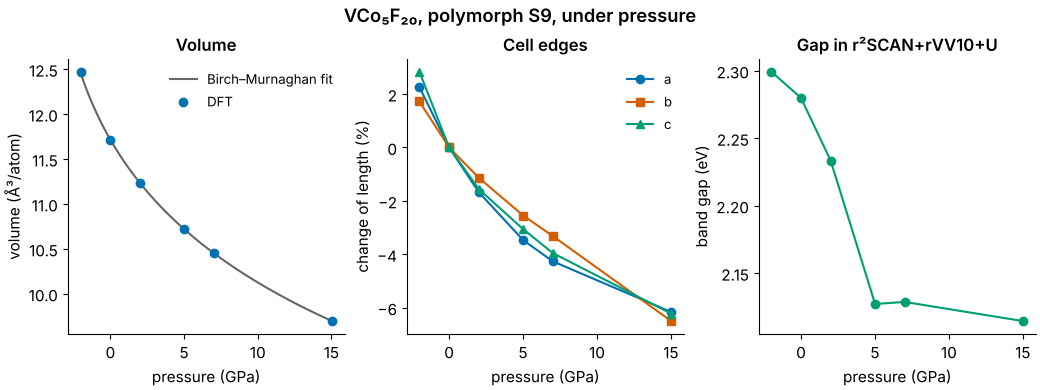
The volume of polymorph S9 against pressure (left), and the change in its cell's edges (middle) and its gap in DFT (right). That is the conventional P1 cell of these runs, whose a, b and c at rest are 4.86, 5.31 and 11.98 Å. At 15.03 GPa the volume is 17.2% smaller than at rest.

### As a strained film

The (0 0 1) planes are the lattice's most widely spaced, with the normal (0.00, 0.00, 1.00), and are the one orientation tried for a film. That plane is stretched or squeezed equally in all directions, as a substrate would hold it, with a positive misfit for a stretch, while the atoms, the thickness and the tilt of the cell's third axis relax. The cell is bulk crystal, with no surface or interface.

At a misfit of -3.0% the points were:

```
point 1
DAV:  72    -0.195309887870E+03   -0.46651E-05   -0.44158E-05 12105   0.154E-01
   1 F= -.19530989E+03 E0= -.19530989E+03  d E =-.312958E-13  mag=    -4.0004
  in kB     101.89431   118.71079    38.83436     0.39171     7.06446     0.32048
  largest force 1922.6 meV/Å
point 2
DAV:  32    -0.195628413824E+03   -0.73032E-06   -0.73997E-06  9555   0.466E-02
   1 F= -.19562841E+03 E0= -.19562841E+03  d E =-.266125E-23  mag=    -4.0000
  in kB      28.59684    29.29832   -26.81081    -2.66103    -4.05406    -3.07895
  largest force 901.7 meV/Å
point 3
DAV:  55    -0.195089429799E+03   -0.42284E-06   -0.24668E-06  9465   0.673E-02
   1 F= -.19508943E+03 E0= -.19508943E+03  d E =-.735088E-70  mag=    -4.0000
  in kB      -2.95108    -1.39860    -5.21520     3.86089    -7.54888    -7.82894
  largest force 1800.5 meV/Å
point 4
DAV:  37    -0.195746318298E+03   -0.11954E-05   -0.29010E-06 10185   0.561E-02
   1 F= -.19574632E+03 E0= -.19574632E+03  d E =-.125439E-22  mag=    -4.0000
  in kB      23.84576    25.00973   -18.96041    -3.08733    -2.62573    -0.50167
  largest force 221.9 meV/Å
point 5
DAV:  32    -0.195709409154E+03   -0.51242E-06   -0.70598E-07  8280   0.178E-02
   1 F= -.19570941E+03 E0= -.19570941E+03  d E =-.194354E-83  mag=    -4.0000
  in kB      21.01692    26.61695   -16.79190    -0.53111     1.56210    -0.89717
  largest force 688.8 meV/Å
point 6
DAV:  36    -0.195762960906E+03   -0.11031E-05   -0.33639E-06 10125   0.620E-02
   1 F= -.19576296E+03 E0= -.19576296E+03  d E =-.226048E-17  mag=    -4.0000
  in kB      23.93720    26.71433   -15.65150    -1.73659    -1.49314    -1.30799
  largest force 114.2 meV/Å
point 7
DAV:  39    -0.195771591610E+03    0.10071E-05   -0.11609E-06  8925   0.272E-02
   1 F= -.19577159E+03 E0= -.19577159E+03  d E =-.233744E-92  mag=    -4.0000
  in kB      21.48045    25.59254   -13.44854    -0.96846    -0.18593    -1.68603
  largest force 92.3 meV/Å
point 8
DAV:  47    -0.195775427637E+03   -0.29418E-06   -0.95867E-06 15270   0.135E-01
   1 F= -.19577543E+03 E0= -.19577543E+03  d E =-.378972E-64  mag=    -4.0000
  in kB      18.12490    24.14884   -11.07494    -0.12133     1.41793    -0.62645
  largest force 116.6 meV/Å
point 9
DAV:  27    -0.195778313074E+03   -0.39820E-06   -0.27500E-06  8610   0.730E-02
   1 F= -.19577831E+03 E0= -.19577831E+03  d E =-.169327E-41  mag=    -4.0000
  in kB      17.21171    22.35243   -12.96438    -0.24849     1.01528    -0.08547
  largest force 101.4 meV/Å
point 10
DAV:  27    -0.195777491776E+03   -0.63177E-06   -0.45803E-06 10140   0.648E-02
   1 F= -.19577749E+03 E0= -.19577749E+03  d E =-.244719E-56  mag=    -4.0000
  in kB      19.06048    23.49749   -15.27637    -1.03696    -0.52604    -0.43676
  largest force 98.8 meV/Å
point 11
DAV:  18    -0.195781996061E+03   -0.91558E-06   -0.63039E-06  9165   0.493E-02
   1 F= -.19578200E+03 E0= -.19578200E+03  d E =-.122107E-42  mag=    -4.0000
  in kB      18.17758    23.43721   -14.38637    -0.84717     0.90181    -0.16818
  largest force 29.4 meV/Å
point 12
DAV:  24    -0.195782969426E+03   -0.38271E-06   -0.12534E-06  8655   0.216E-02
   1 F= -.19578297E+03 E0= -.19578297E+03  d E =-.623210E-44  mag=    -4.0000
  in kB      18.44474    23.63468   -14.70203    -0.88746     0.43378    -0.09022
  largest force 19.4 meV/Å
```

The last point's cell, positions and forces are:

```
  volume of cell :      290.70
      direct lattice vectors                 reciprocal lattice vectors
     4.711050502  0.000533656 -0.018211406     0.212268962 -0.002005175  0.000479263
     0.048721251  5.154440255 -0.013467545    -0.000142298  0.193927501 -0.031127981
    -0.008873662  1.920780288 11.966512640     0.000322884  0.000215201  0.083532232

 POSITION                                       TOTAL-FORCE (eV/Angst)
 -----------------------------------------------------------------------------------
      1.89368      5.13071      5.40411        -0.001058      0.003611     -0.000799
      1.01331      1.06075      3.01373         0.001262     -0.002013      0.001805
      4.06595      4.42129      4.04426        -0.007847      0.000292      0.001486
      1.18735      3.99284      7.72608         0.001353     -0.003581      0.004345
      4.27042      2.90956      1.82416        -0.003025      0.001964      0.002051
      4.07357      3.47127     11.26927         0.006324     -0.001639     -0.003420
      1.80646      2.71241     10.22183         0.005803      0.000283      0.005389
      0.97311      4.84771      0.52110         0.003991      0.000379     -0.002593
      4.08070      5.80919      6.51319         0.008429     -0.007098      0.014310
      1.86344      6.32946      7.65562        -0.013904      0.012304      0.005684
      3.44051      4.67513      8.69588        -0.002779     -0.002353      0.003566
      1.75417      3.70266      2.96188        -0.000567      0.006815     -0.001038
      3.32770      1.79185      4.03678        -0.000681     -0.004621      0.000164
      4.18531      2.09589      8.93532         0.001609     -0.004171      0.006478
      1.72448      2.22787      0.53828         0.000965     -0.002569     -0.002265
      0.84745      5.14138     10.22989         0.003766     -0.002589     -0.010018
      3.38094      5.99356     11.40165        -0.002182     -0.001585      0.003330
      3.22057      0.37237      1.64698         0.002314      0.004200     -0.003520
      0.90276      2.55920      5.27536        -0.005608      0.007853     -0.012548
      3.26552      3.39376      6.57578        -0.004613      0.004199      0.005050
      2.70144      4.96620      7.01968         0.003613     -0.004153     -0.014769
      2.49573      2.49108     11.92005         0.002365     -0.009379     -0.004592
      2.58759      5.32373      3.46129        -0.005927      0.001485      0.003350
      0.18735      3.18958      0.09892         0.001740     -0.004751      0.003362
      0.24598      2.72934      3.67796         0.002362      0.002241      0.003011
      0.26618      3.56856      9.35459         0.002293      0.004873     -0.007818
 -----------------------------------------------------------------------------------
    total drift:                                0.003350      0.000887      0.001357
```

The levels, in eV, are:

```
on the mesh  k = 0.0000 0.0000 0.5000  spin 1  highest filled -0.1581  lowest empty 2.0066
on the mesh  k = 0.0000 0.5000 0.5000  spin 1  highest filled -0.2456  lowest empty 1.9848
at an edge   k = 0.0000 0.0000 0.5000  spin 1  highest filled -0.1582  lowest empty 2.0070
at an edge   k = 0.0000 0.0000 0.0000  spin 1  highest filled -0.1618  lowest empty 2.0034
at an edge   k = 0.0000 0.0000 0.5000  spin 2  highest filled -0.2450  lowest empty 2.0574
at an edge   k = 0.0000 0.0000 0.0000  spin 2  highest filled -0.2444  lowest empty 2.0581
```

The gap is 1.9848 − (-0.1581) = 2.1429 eV.

At a misfit of -1.5% the points were:

```
point 1
DAV:  80    -0.195810685652E+03    0.55329E-06   -0.81253E-07  9990   0.186E-02
   1 F= -.19581069E+03 E0= -.19581069E+03  d E =-.327925-100  mag=    -4.0000
  in kB      38.89959    46.35748    10.50041     0.22021     2.96151     0.29555
  largest force 900.5 meV/Å
point 2
DAV:  47    -0.195669659330E+03   -0.11802E-05   -0.23787E-06 10545   0.209E-02
   1 F= -.19566966E+03 E0= -.19566966E+03  d E =-.249606E-28  mag=    -4.0000
  in kB     -10.05974    -5.65516   -32.61261    -1.18146     2.17751    -3.39658
  largest force 1418.0 meV/Å
point 3
DAV:  79    -0.195881286879E+03   -0.12021E-05   -0.36573E-06  9945   0.498E-02
   1 F= -.19588129E+03 E0= -.19588129E+03  d E =-.163774E-81  mag=    -4.0000
  in kB       4.40816     1.32314   -14.28737    -1.22112    -3.96478    -1.58714
  largest force 527.3 meV/Å
point 4
DAV:  61    -0.195904939856E+03   -0.97897E-06   -0.28703E-06 12045   0.747E-02
   1 F= -.19590494E+03 E0= -.19590494E+03  d E =-.482030E-39  mag=    -4.0000
  in kB      -2.61168     0.28323   -16.12277    -1.24294    -0.27421    -0.17037
  largest force 300.2 meV/Å
point 5
DAV:  48    -0.195898629703E+03    0.24541E-06   -0.15137E-06  9000   0.307E-02
   1 F= -.19589863E+03 E0= -.19589863E+03  d E =-.780210E-56  mag=    -4.0000
  in kB       2.24617     4.86748   -13.06192     0.05475     0.93992    -0.45644
  largest force 319.4 meV/Å
point 6
DAV:  39    -0.195922720195E+03   -0.40804E-06   -0.90689E-07  8970   0.511E-02
   1 F= -.19592272E+03 E0= -.19592272E+03  d E =-.400055E-48  mag=    -4.0000
  in kB       1.40108     5.21493   -12.87640    -0.32424     0.12567    -0.51940
  largest force 57.7 meV/Å
point 7
DAV:  25    -0.195925031113E+03   -0.81520E-06   -0.55249E-06 13155   0.110E-01
   1 F= -.19592503E+03 E0= -.19592503E+03  d E =-.151856E-35  mag=    -4.0000
  in kB       0.33341     3.41864   -12.94313    -0.33617     0.04016    -0.30261
  largest force 29.0 meV/Å
point 8
DAV:  31    -0.195924694273E+03    0.17838E-06   -0.13834E-06  9075   0.351E-02
   1 F= -.19592469E+03 E0= -.19592469E+03  d E =-.142909E-20  mag=    -4.0000
  in kB      -0.71881     1.79018   -14.21601    -0.48213    -0.05759     0.32062
  largest force 56.9 meV/Å
point 9
DAV:  29    -0.195925955872E+03   -0.20530E-06   -0.11444E-05 14955   0.102E-01
   1 F= -.19592596E+03 E0= -.19592596E+03  d E =-.213748E-29  mag=    -4.0000
  in kB      -0.19351     3.26408   -13.79587    -0.23225     0.26173    -0.25858
  largest force 17.3 meV/Å
point 10
DAV:  30    -0.195926172883E+03   -0.10085E-05   -0.63896E-06 12885   0.841E-02
   1 F= -.19592617E+03 E0= -.19592617E+03  d E =-.292718E-20  mag=    -4.0000
  in kB      -0.38205     2.85723   -14.09244    -0.26476     0.10918     0.03606
  largest force 24.7 meV/Å
point 11
DAV:  11    -0.195926099069E+03   -0.19809E-06   -0.23783E-06  8640   0.290E-02
   1 F= -.19592610E+03 E0= -.19592610E+03  d E =-.527464E-21  mag=    -4.0000
  in kB      -0.66468     3.11514   -14.03738    -0.24907     0.01190    -0.17270
  largest force 14.7 meV/Å
```

The last point's cell, positions and forces are:

```
  volume of cell :      297.94
      direct lattice vectors                 reciprocal lattice vectors
     4.783897030  0.000525521 -0.009701974     0.209035002 -0.001975565  0.000091218
     0.049465600  5.234116648  0.003264617    -0.000085784  0.191074944 -0.031948987
     0.013612049  1.989751785 11.899924793     0.000170449 -0.000054030  0.084042984

 POSITION                                       TOTAL-FORCE (eV/Angst)
 -----------------------------------------------------------------------------------
      1.94541      5.24955      5.40476         0.001651      0.001855      0.002955
      1.06315      1.12664      3.03140         0.002029     -0.009314      0.000995
      4.09829      4.48252      4.01356        -0.006862     -0.000580     -0.000752
      1.23071      4.08895      7.70511        -0.000743      0.005972      0.000034
      4.36151      2.95937      1.82248         0.001939     -0.009470      0.006967
      4.14341      3.57991     11.21820         0.006074     -0.001493      0.001544
      1.85186      2.79469     10.15177         0.006712      0.004237      0.003826
      1.02079      4.88762      0.49993        -0.001275      0.005095     -0.000536
      4.14651      5.89305      6.50965         0.001653     -0.004849     -0.000891
      1.92998      6.42125      7.66403         0.005133      0.003070     -0.000872
      3.51353      4.74754      8.67851        -0.000892      0.001281      0.005820
      1.75727      3.81284      2.98744        -0.008064     -0.011759     -0.003618
      3.41116      1.81280      4.00407         0.001617     -0.000363     -0.000801
      4.28663      2.16409      8.90203         0.004793      0.006877     -0.003648
      1.72730      2.22858      0.51615        -0.006719      0.012404     -0.001076
      0.86538      5.23473     10.16355         0.002962     -0.000972     -0.006253
      3.48502      6.14890     11.36889         0.009278     -0.010768      0.001196
      3.26206      0.39510      1.63478        -0.007257     -0.003717     -0.011027
      0.89414      2.64411      5.27291        -0.006945      0.004234      0.000801
      3.30198      3.48255      6.55405        -0.006340      0.005136      0.003435
      2.76021      5.05841      7.01497        -0.000723      0.004792      0.001106
      2.55849      2.56349     11.84037         0.000055     -0.002665      0.001909
      2.62882      5.43033      3.46462         0.000677     -0.001066      0.004052
      0.19951      3.23563      0.09346         0.000933      0.000806     -0.000819
      0.24943      2.79546      3.66968        -0.001059     -0.002298     -0.002387
      0.28505      3.64303      9.31244         0.001374      0.003551     -0.001960
 -----------------------------------------------------------------------------------
    total drift:                                0.000649     -0.009805     -0.034727
```

The levels, in eV, are:

```
on the mesh  k = 0.0000 0.0000 0.5000  spin 1  highest filled -0.4284  lowest empty 1.7392
on the mesh  k = 0.0000 0.5000 0.5000  spin 1  highest filled -0.4953  lowest empty 1.7183
at an edge   k = 0.0000 0.0000 0.5000  spin 1  highest filled -0.4284  lowest empty 1.7392
at an edge   k = 0.0000 0.0000 0.0000  spin 1  highest filled -0.4329  lowest empty 1.7356
at an edge   k = 0.0000 0.0000 0.5000  spin 2  highest filled -0.5235  lowest empty 1.7884
at an edge   k = 0.0000 0.0000 0.0000  spin 2  highest filled -0.5230  lowest empty 1.7893
```

The gap is 1.7183 − (-0.4284) = 2.1467 eV.

At a misfit of +1.5% the points were:

```
point 1
DAV:  90    -0.195823813216E+03   -0.11401E-06   -0.90506E-07  9420   0.142E-02
   1 F= -.19582381E+03 E0= -.19582381E+03  d E =-.824757E-25  mag=    -4.0000
  in kB     -59.08198   -64.61562   -34.13801     0.36863    -1.98658    -0.24085
  largest force 791.7 meV/Å
point 2
DAV:  53    -0.195907438698E+03   -0.56927E-06   -0.21409E-06  8910   0.207E-02
   1 F= -.19590744E+03 E0= -.19590744E+03  d E =-.424019E-32  mag=    -4.0000
  in kB     -23.48297   -28.94856   -13.71057    -0.41638    -1.71500     2.73428
  largest force 343.3 meV/Å
point 3
DAV:  95    -0.195796570725E+03   -0.19637E-05   -0.63410E-06  8745   0.901E-02
   1 F= -.19579657E+03 E0= -.19579657E+03  d E =-.140744E-11  mag=    -4.0004
  in kB      -7.30700   -15.39653     6.70796     0.30236     0.40462    -3.95255
  largest force 612.5 meV/Å
point 4
DAV:  89    -0.195918347142E+03    0.29651E-05   -0.33052E-06  8400   0.443E-02
   1 F= -.19591835E+03 E0= -.19591835E+03  d E =-.666567E-15  mag=    -3.9998
  in kB     -28.08958   -28.05122   -13.70163     1.26497     0.79846     0.75650
  largest force 139.4 meV/Å
point 5
DAV:  40    -0.195916762532E+03    0.23966E-06   -0.24643E-06  9165   0.281E-02
   1 F= -.19591676E+03 E0= -.19591676E+03  d E =-.360827E-13  mag=    -4.0000
  in kB     -28.56324   -33.10384   -15.04867     0.03390    -1.06761    -1.71102
  largest force 160.2 meV/Å
point 6
DAV:  34    -0.195923264330E+03   -0.66326E-06   -0.56164E-06 13365   0.140E-02
   1 F= -.19592326E+03 E0= -.19592326E+03  d E =-.400017E-16  mag=    -4.0000
  in kB     -26.66854   -28.97215   -14.07012     0.47994    -0.13619     0.65169
  largest force 52.3 meV/Å
point 7
DAV:  23    -0.195923576123E+03   -0.90260E-06   -0.14427E-06  9330   0.248E-02
   1 F= -.19592358E+03 E0= -.19592358E+03  d E =-.127229E-14  mag=    -4.0000
  in kB     -26.65537   -29.82785   -13.66477     0.39530    -0.54597    -0.21654
  largest force 57.1 meV/Å
point 8
DAV:  21    -0.195924303406E+03   -0.65878E-06   -0.28407E-06  8610   0.391E-02
   1 F= -.19592430E+03 E0= -.19592430E+03  d E =-.660013E-16  mag=    -4.0000
  in kB     -26.68399   -29.12290   -13.30744     0.57321    -0.16396    -0.05007
  largest force 21.1 meV/Å
point 9
DAV:  18    -0.195924467450E+03    0.22963E-07   -0.10520E-06  9360   0.135E-02
   1 F= -.19592447E+03 E0= -.19592447E+03  d E =-.312659E-16  mag=    -4.0000
  in kB     -26.67793   -29.01652   -13.59107     0.57104    -0.20601     0.03971
  largest force 11.9 meV/Å
```

The last point's cell, positions and forces are:

```
  volume of cell :      312.53
      direct lattice vectors                 reciprocal lattice vectors
     4.929588677  0.000504597  0.009929925     0.202858372 -0.001912475 -0.000741831
     0.050957702  5.393481833  0.030054273     0.000048031  0.185593954 -0.033275444
     0.062918839  2.109661971 11.766740909    -0.000171314 -0.000472425  0.085070917

 POSITION                                       TOTAL-FORCE (eV/Angst)
 -----------------------------------------------------------------------------------
      2.04659      5.47465      5.40541         0.001055     -0.003994     -0.000850
      1.16282      1.26665      3.07199         0.001410      0.005308      0.000659
      4.12295      4.56541      3.94984        -0.001754     -0.006195     -0.001629
      1.31676      4.29770      7.67113         0.000387      0.000577     -0.000096
      4.53813      3.03798      1.78534        -0.002268      0.000949     -0.010300
      4.31390      3.77058     11.11707         0.000458     -0.001252      0.001087
      1.95143      2.97472     10.00072         0.000011     -0.000229     -0.000670
      1.14136      4.96662      0.44021        -0.000756     -0.005680     -0.002031
      4.28622      6.02143      6.46359         0.000578     -0.000118     -0.001367
      2.10219      6.60230      7.67381         0.000788     -0.002813     -0.003594
      3.67854      4.87773      8.62919        -0.001150      0.001773     -0.001063
      1.70637      4.03718      3.03759         0.004142     -0.002791      0.003444
      3.58348      1.82813      3.93669        -0.004449      0.000193     -0.001585
      4.50486      2.29872      8.80565         0.000917     -0.001009      0.000295
      1.78925      2.23213      0.45976         0.005276     -0.003856     -0.002320
      0.88817      5.42625     10.06032         0.001415     -0.000585      0.003212
      3.69393      6.48177     11.30832        -0.005570      0.004792      0.003679
      3.34108      0.41688      1.63791         0.000122     -0.001812      0.005112
      0.84355      2.80256      5.28697        -0.000202      0.000359     -0.001322
      3.35256      3.63513      6.50330        -0.000404      0.003441      0.000989
      2.88670      5.22448      7.00052        -0.001524      0.000663     -0.000118
      2.70629      2.70187     11.68258        -0.001034     -0.001238     -0.003682
      2.69363      5.62742      3.46545         0.005018      0.001709      0.001677
      0.23913      3.33879      0.09288        -0.000407      0.006237      0.010110
      0.23872      2.91184      3.66908        -0.000274      0.000831      0.001141
      0.33682      3.77722      9.23581        -0.001785      0.004739     -0.000780
 -----------------------------------------------------------------------------------
    total drift:                                0.008580      0.014947      0.017584
```

The levels, in eV, are:

```
on the mesh  k = 0.5000 0.5000 0.5000  spin 2  highest filled -1.0462  lowest empty 1.2960
on the mesh  k = 0.0000 0.5000 0.0000  spin 1  highest filled -1.1127  lowest empty 1.2258
at an edge   k = 0.0000 0.0000 0.5000  spin 1  highest filled -1.0535  lowest empty 1.2436
at an edge   k = 0.0000 0.0000 0.0000  spin 1  highest filled -1.0582  lowest empty 1.2410
at an edge   k = 0.0000 0.0000 0.5000  spin 2  highest filled -1.1262  lowest empty 1.2922
at an edge   k = 0.0000 0.0000 0.0000  spin 2  highest filled -1.1254  lowest empty 1.2929
```

The gap is 1.2258 − (-1.0462) = 2.2720 eV.

At a misfit of +3.0% the points were:

```
point 1
DAV:  88    -0.195417206327E+03    0.32288E-05   -0.40256E-05 14220   0.180E-01
   1 F= -.19541721E+03 E0= -.19541721E+03  d E =-.124575E-67  mag=    -3.9998
  in kB     -96.84840  -106.79383   -51.28290     0.78101    -3.47455    -0.54006
  largest force 1484.8 meV/Å
point 2
DAV:  30    -0.195644374454E+03   -0.17494E-06   -0.49894E-06 11955   0.101E-01
   1 F= -.19564437E+03 E0= -.19564437E+03  d E =-.225627E-59  mag=    -4.0000
  in kB     -29.52209   -40.91931   -12.23556    -2.76808    -3.54752     4.47884
  largest force 1247.8 meV/Å
point 3
DAV:  68    -0.195591606783E+03   -0.44235E-06   -0.39207E-06  9210   0.288E-02
   1 F= -.19559161E+03 E0= -.19559161E+03  d E =-.503752E-83  mag=    -4.0000
  in kB     -23.68200   -10.31481     7.15011     9.29685    10.55030     0.29539
  largest force 1151.7 meV/Å
point 4
DAV:  29    -0.195750128489E+03   -0.12772E-05   -0.56539E-06 11265   0.849E-02
   1 F= -.19575013E+03 E0= -.19575013E+03  d E =-.974143E-82  mag=    -4.0000
  in kB     -40.20742   -49.07740   -14.47258    -0.79091    -2.43173     1.96082
  largest force 468.2 meV/Å
point 5
DAV:  36    -0.195797980208E+03   -0.85258E-06   -0.20149E-06  9255   0.550E-02
   1 F= -.19579798E+03 E0= -.19579798E+03  d E =-.115666E-10  mag=    -4.0000
  in kB     -37.64987   -41.07111   -11.08474     1.66741     0.18898     0.51237
  largest force 192.0 meV/Å
point 6
DAV:  81    -0.195700588841E+03   -0.11750E-05   -0.25681E-06  9780   0.143E-02
   1 F= -.19570059E+03 E0= -.19570059E+03  d E =-.212711E-11  mag=    -4.0000
  in kB     -33.23003   -37.22563   -10.14990    -0.53355    -0.54502     6.78205
  largest force 756.7 meV/Å
point 7
DAV:  40    -0.195802604571E+03   -0.71433E-06   -0.63744E-06 12510   0.962E-02
   1 F= -.19580260E+03 E0= -.19580260E+03  d E =-.998034E-13  mag=    -4.0000
  in kB     -39.18889   -43.44263   -13.72830     0.96874    -0.12238    -0.39639
  largest force 74.0 meV/Å
point 8
DAV:  22    -0.195804587210E+03   -0.99531E-06   -0.35140E-06 10245   0.208E-02
   1 F= -.19580459E+03 E0= -.19580459E+03  d E =-.277224E-12  mag=    -4.0000
  in kB     -37.83422   -42.59105   -13.72304     1.24352    -0.34215    -0.12750
  largest force 38.8 meV/Å
point 9
DAV:  11    -0.195804824431E+03   -0.12400E-05   -0.20748E-06  8820   0.354E-02
   1 F= -.19580482E+03 E0= -.19580482E+03  d E =-.175577E-12  mag=    -4.0000
  in kB     -37.12860   -41.59919   -12.77900     1.21026    -0.22893     0.08454
  largest force 18.9 meV/Å
```

The last point's cell, positions and forces are:

```
  volume of cell :      320.76
      direct lattice vectors                 reciprocal lattice vectors
     5.002436165  0.000499763  0.016662905     0.199906116 -0.001878476 -0.000998947
     0.051698324  5.473145395  0.053693305     0.000095504  0.183044526 -0.034161466
     0.079234258  2.190440544 11.737075718    -0.000284240 -0.000834702  0.085357794

 POSITION                                       TOTAL-FORCE (eV/Angst)
 -----------------------------------------------------------------------------------
      2.09673      5.59804      5.43043        -0.002743      0.004537      0.001174
      1.22513      1.36681      3.10460        -0.006225      0.005923      0.003328
      4.12284      4.61581      3.93613        -0.003776     -0.004709     -0.004139
      1.35718      4.40691      7.67912         0.001659     -0.003685     -0.003062
      4.62891      3.09265      1.79275        -0.004339      0.003819     -0.010477
      4.38250      3.88564     11.10292         0.004949     -0.002460     -0.000790
      1.99963      3.06621      9.96594         0.004908      0.000834     -0.004163
      1.20739      4.99265      0.42015         0.005978      0.002238      0.000667
      4.35209      6.09070      6.46590         0.005232      0.003755      0.000144
      2.18688      6.69585      7.70840         0.000825      0.003329      0.005275
      3.75653      4.94836      8.62879         0.002210     -0.000981      0.001175
      1.67439      4.17947      3.08427        -0.005512     -0.003936      0.002476
      3.67774      1.83761      3.91995        -0.000530      0.007855     -0.001529
      4.61666      2.38128      8.79883        -0.007529     -0.015339     -0.005625
      1.78901      2.22859      0.43783        -0.003391      0.008370     -0.001288
      0.89904      5.52869     10.03295         0.005460     -0.003429     -0.005206
      3.80940      6.65931     11.32055        -0.006117      0.009938     -0.002722
      3.35754      0.44471      1.63424         0.002465      0.000436      0.010477
      0.80367      2.90085      5.30508        -0.002488     -0.002498     -0.001003
      3.37305      3.71873      6.50367         0.002288     -0.001582     -0.002182
      2.94551      5.31326      7.01570         0.003006     -0.000666     -0.005701
      2.76784      2.78727     11.63884         0.009137     -0.013268     -0.002267
      2.72468      5.74383      3.49014        -0.012334     -0.002452      0.000634
      0.25614      3.38555      0.09430         0.010300     -0.011104      0.011288
      0.22918      2.98870      3.67536        -0.009430      0.006246      0.010895
      0.36202      3.86468      9.22764         0.005999      0.008830      0.002622
 -----------------------------------------------------------------------------------
    total drift:                               -0.007958      0.016597      0.031314
```

The levels, in eV, are:

```
on the mesh  k = 0.5000 0.5000 0.5000  spin 2  highest filled -1.2787  lowest empty 1.0591
on the mesh  k = 0.0000 0.5000 0.0000  spin 1  highest filled -1.3500  lowest empty 0.9827
at an edge   k = 0.0000 0.0000 0.5000  spin 1  highest filled -1.3007  lowest empty 0.9986
at an edge   k = 0.0000 0.0000 0.0000  spin 1  highest filled -1.3055  lowest empty 0.9959
at an edge   k = 0.0000 0.0000 0.5000  spin 2  highest filled -1.3996  lowest empty 1.0482
at an edge   k = 0.0000 0.0000 0.0000  spin 2  highest filled -1.3987  lowest empty 1.0489
```

The gap is 0.9827 − (-1.2787) = 2.2614 eV.

The stress that the unstrained cell keeps does work on any strain, which would favour one sign. So the strain energy is the energy less V₀ σ₀:ε, where ε is the whole strain of the relaxed cell. Together, the points are:

| misfit (%) | energy (meV/atom) | strain energy (meV/atom) | from the elastic tensor (meV/atom) | mean tension in the plane (GPa) | strain along the normal (%) | space group | gap (eV) | cell's moment (μB) | largest atom's moment (μB) |
| --- | --- | --- | --- | --- | --- | --- | --- | --- | --- |
| -3.0 | 7.12 | 7.10 | 6.82 | -3.552 | 1.44 | P1 | 2.143 | 4.00 | 3.09 |
| -1.5 | 1.61 | 1.60 | 1.71 | -1.535 | 0.82 | P1 | 2.147 | 4.00 | 3.09 |
| 0.0 | 0.00 | 0.00 | 0.00 | 0.000 | 0.00 | P1 | 2.280 | 4.00 | 3.09 |
| 1.5 | 1.67 | 1.68 | 1.71 | 1.439 | -0.40 | P1 | 2.272 | 4.00 | 3.09 |
| 3.0 | 6.28 | 6.30 | 6.82 | 2.625 | -0.73 | P1 | 2.261 | 4.00 | 3.09 |

The elastic tensor gives this plane a biaxial modulus M of 103.6 GPa, an energy of M e² per volume, and a strain along the normal of -0.36 e. The strain energies depart from that as the response stops being linear.

A strain can split a band edge or change which band it is, so the gap's slope is given for each side, from the unstrained point and the nearest other. For each 1% by which the misfit rises it is +89 ± 43 meV when squeezed and -5 ± 1 meV when stretched. The error bar is the change when the further point is used instead.

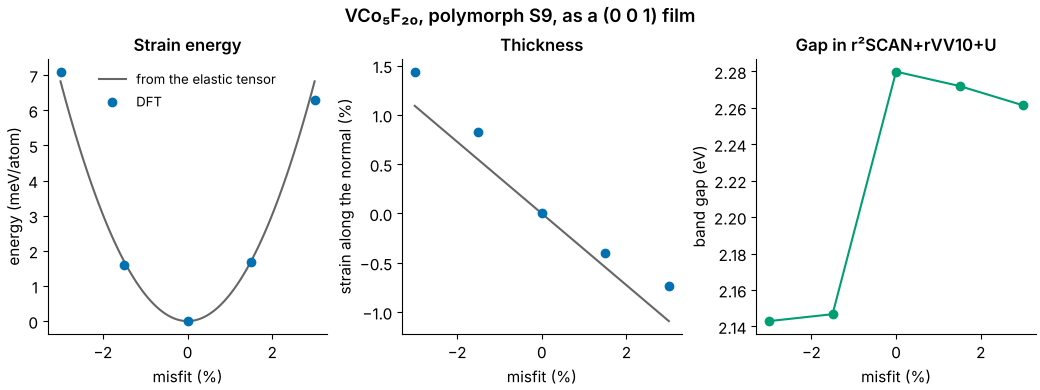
The strain energy of polymorph S9 when its (0 0 1) plane is stretched or squeezed equally in all directions (left), and its strain along the normal (middle) and its gap in DFT (right). The grey lines are what the elastic tensor predicts.

### How far to trust it

The error bars are those of the fits, and leave out the functional's error and the effect of temperature. These runs follow this polymorph alone, in its own cell and symmetry, so they would miss most transitions. These gaps are those of r²SCAN+rVV10+U, which are usually too small, so their changes mean more than their sizes.

## Ideal strength of VCo5F20, polymorph S9

The ideal strength is the highest stress that a perfect crystal bears before it gives way. A real one fails at its flaws far sooner, but the ideal strength sets the limit, and shows which bonds go first and whether shear or tension is the easier way to fail.

The settings and the unstrained structure are those of the elastic constants: VASP with plane waves up to 600 eV and r²SCAN+rVV10 with a Hubbard U of 3.3 eV on Co's d shell (fitted to HSE06's moment), in a cell of 26 atoms with a 4×4×2 k-mesh. There is no spin–orbit coupling. The spins are in the lowest collinear order that was found for this structure. A load is applied in steps, each to the last one's relaxed cell. One strain is imposed, and the other five and the atoms relax until those stresses match the unstrained cell's, to forces under 10 meV/Å, or 20 after eight points. A relaxation starts from a guess in the open learned potential PET-OMat, where that stays near the start. That guess could break a bond too soon, so where the stress falls by over 3% straight after its highest, the step is done again without it. A load ends once its stress has fallen by about 2% from its highest, or after twelve steps, or at a step that doesn't settle. So only the first peak is found, which may be a slip or a change of structure rather than a fracture. The first pull is across the most widely spaced planes. The shear slides the most widely spaced planes along their shortest repeat, in one sense only. The cell keeps whatever symmetry the load leaves it, so a weaker way of failing that breaks that symmetry, or needs a larger cell, would be missed. The numbers of k-points and of points in the Fourier grids stay as they were, so along a stretch the k-mesh gets finer and the grids coarser.

For each point the listings have VASP's last cycle, its energy in eV and its stress, and then the largest force. The stress is in kbar, in the order xx, yy, zz, xy, yz, zx, and is positive in compression. In the tables it is multiplied by −0.1 and resolved on the load. It is the true stress, and the strain is the engineering one. Normal stresses first have the finite basis's offset taken off, which is 1.390 GPa, with tension positive, times the unstrained volume over the cell's own. The unstrained cell keeps a stress of -0.004 -0.013 -0.016 0.007 -0.004 0.008 GPa, with tension positive and in the order xx, yy, zz, yz, xz, xy. Indices are the conventional cell's, and Cartesian directions refer to the frame that has x along a and y in the plane of a and b. The unstrained cell's last point was:

```
DAV:  14    -0.195967977703E+03    0.81709E-08   -0.62520E-08  6405   0.544E-03
   1 F= -.19596798E+03 E0= -.19596798E+03  d E =-.180165E-44  mag=    -4.0000
  in kB     -13.86047   -13.77153   -13.74208    -0.07618    -0.06992     0.03851
```

Gaps are followed on the k-mesh alone, whose points are in the calculated cell's reciprocal vectors, so the true one may be smaller.

The levels, in eV, are:

```
on the mesh  k = 0.5000 0.5000 0.5000  spin 2  highest filled -0.8007  lowest empty 1.5435
on the mesh  k = 0.0000 0.5000 0.0000  spin 1  highest filled -0.8751  lowest empty 1.4792
```

The gap is 1.4792 − (-0.8007) = 2.2799 eV.

### The pull across (0 0 1)

In Cartesian axes the pull is along (0.00, 0.00, 1.00). Each step adds a strain of 3% to the last cell. Step 4, where the stress falls, started without a guess.

Step 1:

```
point 1
DAV:  61    -0.195759270705E+03   -0.12427E-05   -0.50282E-07  7815   0.246E-02
   1 F= -.19575927E+03 E0= -.19575927E+03  d E =-.125916E-56  mag=    -3.9999
  in kB     -36.25214   -31.98497   -83.99156     0.75815     2.86443    -3.31968
  largest force 1070.2 meV/Å
point 2
DAV:  52    -0.195894635305E+03    0.93587E-06   -0.25537E-06 10095   0.552E-02
   1 F= -.19589464E+03 E0= -.19589464E+03  d E =-.279064E-40  mag=    -4.0000
  in kB     -13.88458   -14.37212   -29.20967     0.66643     0.45388     0.48752
  largest force 401.9 meV/Å
point 3
DAV:  40    -0.195902672274E+03   -0.22523E-06   -0.11594E-05 11985   0.831E-02
   1 F= -.19590267E+03 E0= -.19590267E+03  d E =-.389847E-92  mag=    -4.0000
  in kB     -13.18131    -9.94488   -27.42515     0.87907     1.73463     0.40050
  largest force 253.9 meV/Å
point 4
DAV:  84    -0.195887324581E+03   -0.23800E-05   -0.26552E-05 13560   0.383E-02
   1 F= -.19588732E+03 E0= -.19588732E+03  d E =-.331327E-16  mag=    -3.9999
  in kB     -11.02695   -12.43315   -40.56774    -1.98300    -1.17489    -2.05574
  largest force 268.8 meV/Å
point 5
DAV:  46    -0.195912455610E+03   -0.79034E-06   -0.10547E-05 12765   0.133E-01
   1 F= -.19591246E+03 E0= -.19591246E+03  d E =-.364658E-91  mag=    -4.0000
  in kB     -14.23337   -13.96704   -32.10124     0.57571     0.47460    -0.42957
  largest force 47.5 meV/Å
point 6
DAV:  28    -0.195915739722E+03   -0.70396E-06   -0.95955E-06 10230   0.720E-02
   1 F= -.19591574E+03 E0= -.19591574E+03  d E =-.342372E-76  mag=    -4.0000
  in kB     -14.12499   -13.53491   -33.42248     0.19728     0.49678    -0.69176
  largest force 46.4 meV/Å
point 7
DAV:  18    -0.195916771131E+03   -0.98199E-06   -0.69220E-06 12750   0.182E-02
   1 F= -.19591677E+03 E0= -.19591677E+03  d E =-.814997E-77  mag=    -4.0000
  in kB     -12.36839   -13.35741   -32.40551    -0.35263    -0.47816     0.63189
  largest force 42.8 meV/Å
point 8
DAV:  32    -0.195914970377E+03   -0.11985E-05   -0.79050E-06 12195   0.186E-02
   1 F= -.19591497E+03 E0= -.19591497E+03  d E =-.104358E-91  mag=    -4.0000
  in kB     -14.84133   -13.20825   -33.11128    -0.10301    -0.18935    -0.23216
  largest force 89.2 meV/Å
point 9
DAV:  27    -0.195917241262E+03    0.78203E-06   -0.11168E-05 13665   0.788E-02
   1 F= -.19591724E+03 E0= -.19591724E+03  d E =-.130935E-77  mag=    -4.0000
  in kB     -13.72049   -13.60238   -32.71296     0.03173    -0.23799     0.11398
  largest force 8.3 meV/Å
```

The last point's cell, positions and forces are:

```
  volume of cell :      311.13
      direct lattice vectors                 reciprocal lattice vectors
     4.820727898 -0.001381027 -0.008348297     0.207437119 -0.001865097  0.000057886
     0.047724019  5.309783872  0.060944557    -0.000003626  0.188713962 -0.033311921
     0.015931678  2.149941407 12.179540863     0.000142203 -0.000945574  0.082271629

 POSITION                                       TOTAL-FORCE (eV/Angst)
 -----------------------------------------------------------------------------------
      1.99942      5.37474      5.58784         0.001947     -0.004733      0.002515
      1.08161      1.19997      3.13777        -0.000312      0.001965     -0.001331
      4.08879      4.55605      4.10059         0.000049     -0.000961     -0.001367
      1.28071      4.24229      7.97067        -0.000868     -0.004166     -0.000677
      4.41090      3.02179      1.89293        -0.000697      0.001640      0.002737
      4.14990      3.77984     11.52933        -0.000682      0.002320      0.001158
      1.86676      2.97598     10.45615         0.001242      0.000008      0.000465
      1.04761      4.91410      0.54388         0.002947      0.000628      0.001015
      4.19495      6.00983      6.69428        -0.000679      0.002075      0.001433
      1.97340      6.56695      7.83950        -0.005310     -0.002699     -0.002034
      3.58439      4.91826      8.87434        -0.000214      0.001112      0.000563
      1.73593      3.93834      3.10897         0.003434     -0.000007      0.002505
      3.44753      1.84280      4.06256        -0.004066     -0.000271     -0.001736
      4.35475      2.34943      9.19122        -0.000236      0.000767      0.002599
      1.69238      2.23149      0.53107        -0.004668      0.005125     -0.003367
      0.85463      5.41928     10.45547         0.001237      0.002526      0.002579
      3.53318      6.38314     11.74062        -0.000415      0.000451      0.001732
      3.23844      0.42789      1.67369         0.000217     -0.000007     -0.002749
      0.85897      2.74801      5.35544         0.000964     -0.001910      0.004307
      3.31158      3.60312      6.76773         0.003288     -0.001090      0.002284
      2.79930      5.19324      7.20727        -0.000630      0.000038     -0.004466
      2.57586      2.72675     12.14176        -0.000384      0.002485      0.003940
      2.63317      5.54406      3.59263        -0.000697     -0.000603     -0.000166
      0.19561      3.26957      0.12777         0.007364     -0.001590     -0.003497
      0.22964      2.87600      3.74155        -0.002396      0.001350     -0.007653
      0.30738      3.84087      9.58399        -0.000435     -0.004454     -0.000789
 -----------------------------------------------------------------------------------
    total drift:                               -0.005428     -0.013191      0.003741
```

The levels, in eV, are:

```
on the mesh  k = 0.0000 0.0000 0.5000  spin 1  highest filled -0.8129  lowest empty 1.3462
on the mesh  k = 0.0000 0.5000 0.5000  spin 1  highest filled -0.8581  lowest empty 1.3315
```

The gap is 1.3315 − (-0.8129) = 2.1444 eV.

Step 2:

```
point 1
DAV:  73    -0.195599935384E+03    0.63523E-06   -0.54603E-06 13185   0.104E-01
   1 F= -.19559994E+03 E0= -.19559994E+03  d E =-.302888E-36  mag=    -4.0000
  in kB     -34.94107   -29.63265   -99.95429     0.35692     3.12598    -5.69365
  largest force 1044.1 meV/Å
point 2
DAV:  30    -0.195691198382E+03   -0.21098E-06   -0.20088E-06 10740   0.144E-02
   1 F= -.19569120E+03 E0= -.19569120E+03  d E =-.910867E-17  mag=    -4.0000
  in kB     -10.35914   -13.79196   -37.84126    -0.41836     0.03919     7.48313
  largest force 651.2 meV/Å
point 3
DAV:  76    -0.195511346787E+03   -0.30625E-05   -0.42931E-05 12405   0.119E-01
   1 F= -.19551135E+03 E0= -.19551135E+03  d E =-.158045E-23  mag=    -3.9999
  in kB      10.89810    -3.21663     3.26696     0.10275    -7.10759    -0.34979
  largest force 1374.8 meV/Å
point 4
DAV:  44    -0.195746747132E+03    0.17364E-05   -0.70200E-06  9930   0.364E-02
   1 F= -.19574675E+03 E0= -.19574675E+03  d E =-.704034E-57  mag=    -4.0002
  in kB     -17.34959   -15.66579   -51.27378     1.25094     1.19503     0.03678
  largest force 101.7 meV/Å
point 5
DAV:  32    -0.195752316014E+03   -0.77148E-06   -0.10093E-06  8565   0.224E-02
   1 F= -.19575232E+03 E0= -.19575232E+03  d E =-.134854E-40  mag=    -4.0000
  in kB     -10.65450   -12.83510   -50.72683    -0.55282    -0.92236    -0.13754
  largest force 107.4 meV/Å
point 6
DAV:  28    -0.195754173908E+03   -0.40016E-06   -0.94782E-06 10440   0.288E-02
   1 F= -.19575417E+03 E0= -.19575417E+03  d E =-.909460E-46  mag=    -4.0000
  in kB     -11.53850   -11.10271   -47.71388     0.09077     0.37446     0.06071
  largest force 74.9 meV/Å
point 7
DAV:  28    -0.195755318873E+03   -0.56373E-06   -0.93353E-06 11130   0.485E-02
   1 F= -.19575532E+03 E0= -.19575532E+03  d E =-.983433E-39  mag=    -4.0000
  in kB     -14.19481   -13.57311   -47.79662    -0.27118    -0.27860     0.24171
  largest force 33.2 meV/Å
point 8
DAV:  10    -0.195755471658E+03   -0.66174E-06   -0.27645E-06  9900   0.398E-02
   1 F= -.19575547E+03 E0= -.19575547E+03  d E =-.269028E-39  mag=    -4.0000
  in kB     -13.75617   -13.63593   -48.84485    -0.17920    -0.29018     0.03633
  largest force 30.8 meV/Å
point 9
DAV:  10    -0.195755641637E+03   -0.29758E-06   -0.17774E-06  8340   0.364E-02
   1 F= -.19575564E+03 E0= -.19575564E+03  d E =-.228295E-41  mag=    -4.0000
  in kB     -12.88276   -13.02093   -48.40248    -0.02310    -0.19358     0.08623
  largest force 10.9 meV/Å
```

The last point's cell, positions and forces are:

```
  volume of cell :      319.18
      direct lattice vectors                 reciprocal lattice vectors
     4.801656000 -0.001371116 -0.016365556     0.208262352 -0.001874265  0.000411947
     0.047552830  5.310787070  0.122241379    -0.000063460  0.189089787 -0.034461130
    -0.004246969  2.290758829 12.569505510     0.000271776 -0.001841383  0.079893303

 POSITION                                       TOTAL-FORCE (eV/Angst)
 -----------------------------------------------------------------------------------
      2.01952      5.37278      5.81079        -0.003300      0.000069      0.000372
      1.05317      1.20141      3.23045        -0.004064      0.006221     -0.002523
      4.06104      4.56769      4.22678         0.001270     -0.004052     -0.000705
      1.30927      4.33203      8.32211         0.002619     -0.004727     -0.006513
      4.38609      3.04654      1.96555        -0.001066      0.004017      0.008637
      4.09709      3.94484     11.96874         0.000079     -0.001007     -0.000314
      1.83732      3.15431     10.88475         0.006275     -0.002995      0.008356
      1.03204      4.92082      0.62406        -0.000110     -0.005937      0.001502
      4.19042      6.06244      6.90734        -0.000912      0.006033      0.005122
      1.95033      6.64386      8.02253        -0.004864     -0.002305      0.005838
      3.61069      5.07884      9.12576         0.001540      0.000020     -0.000161
      1.71876      3.95687      3.21938         0.005096      0.006317     -0.001740
      3.41308      1.85278      4.14627        -0.004421     -0.001518     -0.001701
      4.32544      2.52928      9.59754        -0.000167     -0.003295      0.004535
      1.66953      2.25225      0.58015        -0.001562     -0.002998     -0.002679
      0.80842      5.57791     10.87548         0.001263     -0.004331     -0.000161
      3.48189      6.54609     12.21441        -0.001720     -0.002217      0.005867
      3.19425      0.44512      1.73252        -0.001914      0.002722      0.004788
      0.83548      2.75192      5.43914        -0.000355     -0.001727     -0.009841
      3.30515      3.65086      7.07936         0.007794      0.003451      0.001824
      2.79584      5.25937      7.44365         0.000255     -0.002204     -0.002134
      2.54103      0.59893      0.00792         0.000221      0.002620     -0.005135
      2.61001      5.55589      3.72980         0.001413      0.000539     -0.009572
      0.17863      3.27934      0.18057         0.004854      0.005891     -0.004944
      0.20997      2.88871      3.82152        -0.004162     -0.000445     -0.001412
      0.31412      4.02327      9.94874        -0.004066      0.001858      0.002696
 -----------------------------------------------------------------------------------
    total drift:                                0.001379     -0.032071      0.008715
```

The levels, in eV, are:

```
on the mesh  k = 0.0000 0.0000 0.5000  spin 1  highest filled -1.0233  lowest empty 1.1541
on the mesh  k = 0.5000 0.0000 0.5000  spin 1  highest filled -1.1278  lowest empty 1.1351
```

The gap is 1.1351 − (-1.0233) = 2.1584 eV.

Step 3:

```
point 1
DAV:  45    -0.195350244264E+03    0.13433E-06   -0.18613E-06  9080   0.218E-02
   1 F= -.19535024E+03 E0= -.19535024E+03  d E =-.422595E-86  mag=    -3.9997
  in kB     -32.90967   -27.72614  -110.80059     0.01042     2.79573    -5.81849
  largest force 1045.2 meV/Å
point 2
DAV:  29    -0.195501556075E+03   -0.13017E-07   -0.11001E-05 12808   0.125E-01
   1 F= -.19550156E+03 E0= -.19550156E+03  d E =-.325643E-50  mag=    -4.0000
  in kB     -10.99553   -14.76789   -43.63323    -0.07292    -0.86604     0.77415
  largest force 421.0 meV/Å
point 3
DAV:  31    -0.195446717755E+03    0.10242E-05   -0.63334E-06 10088   0.451E-02
   1 F= -.19544672E+03 E0= -.19544672E+03  d E =-.435458E-16  mag=    -4.0000
  in kB      -9.56549    -8.88549   -48.38087    -0.10505     1.25112     6.04657
  largest force 1076.6 meV/Å
point 4
DAV:  38    -0.195516284980E+03   -0.65313E-06   -0.68420E-06 11160   0.329E-02
   1 F= -.19551628E+03 E0= -.19551628E+03  d E =-.906928E-23  mag=    -4.0000
  in kB     -12.31707   -12.09605   -57.82095     0.01145     0.60314    -1.80354
  largest force 201.2 meV/Å
point 5
DAV:  29    -0.195519353128E+03    0.79235E-07   -0.44385E-06  8840   0.413E-02
   1 F= -.19551935E+03 E0= -.19551935E+03  d E =-.430101E-15  mag=    -4.0000
  in kB     -13.27219   -12.67889   -55.71136    -0.06211     0.39737     0.79262
  largest force 96.6 meV/Å
point 6
DAV:  29    -0.195518616745E+03   -0.34578E-06   -0.26761E-06 10048   0.197E-02
   1 F= -.19551862E+03 E0= -.19551862E+03  d E =-.114775E-13  mag=    -4.0000
  in kB     -12.72824   -12.89499   -51.30730    -0.25051    -0.35838     0.17660
  largest force 204.7 meV/Å
point 7
DAV:  15    -0.195521435425E+03   -0.22108E-06   -0.42986E-06 10728   0.353E-02
   1 F= -.19552144E+03 E0= -.19552144E+03  d E =-.449525E-15  mag=    -4.0000
  in kB     -12.62960   -12.76322   -53.49959    -0.07720    -0.19219     0.07606
  largest force 36.0 meV/Å
point 8
DAV:  14    -0.195521234664E+03   -0.96582E-06   -0.18222E-06  7816   0.566E-02
   1 F= -.19552123E+03 E0= -.19552123E+03  d E =-.175867E-14  mag=    -4.0000
  in kB     -13.21463   -13.06036   -53.36754    -0.00067    -0.11167    -0.05265
  largest force 19.7 meV/Å
point 9
DAV:  15    -0.195520464711E+03   -0.12151E-05   -0.43324E-06  9024   0.591E-02
   1 F= -.19552046E+03 E0= -.19552046E+03  d E =-.672450E-15  mag=    -4.0000
  in kB     -13.10877   -13.04563   -52.87781    -0.05097    -0.10686     0.11406
  largest force 29.0 meV/Å
point 10
DAV:  11    -0.195521259800E+03   -0.10484E-05   -0.22480E-06  9808   0.541E-02
   1 F= -.19552126E+03 E0= -.19552126E+03  d E =-.109678E-14  mag=    -4.0000
  in kB     -12.84125   -12.76233   -53.00719    -0.10943    -0.10531     0.19698
  largest force 8.4 meV/Å
```

The last point's cell, positions and forces are:

```
  volume of cell :      328.41
      direct lattice vectors                 reciprocal lattice vectors
     4.798325734  0.001465852 -0.027062715     0.208411505 -0.002013900  0.000862260
     0.050576785  5.310530768  0.178709699    -0.000257234  0.189496957 -0.035344517
    -0.030284475  2.419066229 12.969860990     0.000438413 -0.002615251  0.077590634

 POSITION                                       TOTAL-FORCE (eV/Angst)
 -----------------------------------------------------------------------------------
      2.02963      5.36358      6.10654        -0.003484     -0.001803      0.000099
      1.01891      1.18275      3.31370        -0.003443      0.002418      0.001647
      4.01361      4.54883      4.33991         0.002657     -0.003738      0.003820
      1.36535      4.42638      8.68692         0.000143      0.002893     -0.004671
      4.37083      3.05968      2.02904        -0.001337      0.001557     -0.004022
      4.04283      4.09668     12.44278        -0.000966     -0.002187     -0.000634
      1.81033      3.32825     11.29712        -0.003254      0.002430     -0.004208
      1.02434      4.92028      0.68705         0.000339      0.000276     -0.002825
      4.19401      6.14959      7.13330        -0.001072     -0.005238     -0.000838
      1.95761      6.72907      8.26942         0.005792      0.002893      0.005321
      3.67213      5.26151      9.40498        -0.002249     -0.000857     -0.002055
      1.68993      3.95540      3.30498         0.000388     -0.000580      0.001334
      3.38185      1.83311      4.19592         0.000496      0.002128      0.003293
      4.30193      2.72291     10.02244         0.001497      0.002111      0.000230
      1.64611      2.25951      0.62852         0.003227     -0.001757     -0.002260
      0.75334      5.72337     11.31429         0.002765      0.003141      0.002055
      3.43496      6.69601     12.68138        -0.003788      0.000626      0.001186
      3.16164      0.44424      1.76154         0.001763      0.000136      0.004457
      0.81085      2.73579      5.50751         0.003729     -0.001745      0.006739
      3.36388      3.72779      7.44563        -0.002826     -0.000137      0.001104
      2.81450      5.34456      7.70533         0.004116      0.000096      0.002126
      2.51798      0.61983      0.01781         0.000059     -0.000751      0.001922
      2.59812      5.54849      3.78881         0.002271     -0.003705     -0.004968
      0.15689      3.28507      0.23154        -0.000455      0.001420     -0.000949
      0.17819      2.87955      3.89435        -0.001147      0.001977     -0.004784
      0.32807      4.21168     10.29460        -0.005221     -0.001606     -0.003118
 -----------------------------------------------------------------------------------
    total drift:                               -0.000813     -0.000671     -0.009714
```

The levels, in eV, are:

```
on the mesh  k = 0.0000 0.0000 0.5000  spin 1  highest filled -1.3196  lowest empty 1.0359
on the mesh  k = 0.5000 0.0000 0.5000  spin 1  highest filled -1.4325  lowest empty 1.0087
```

The gap is 1.0087 − (-1.3196) = 2.3283 eV.

Step 4:

```
point 1
DAV:  45    -0.195083303962E+03    0.24974E-06   -0.29095E-06  9080   0.349E-02
   1 F= -.19508330E+03 E0= -.19508330E+03  d E =-.127485E-16  mag=    -3.9999
  in kB     -32.29457   -26.81690  -111.52224    -0.18217     2.49013    -5.86749
  largest force 1040.6 meV/Å
point 2
DAV:  25    -0.195263000951E+03   -0.68788E-06   -0.17660E-06  7504   0.424E-02
   1 F= -.19526300E+03 E0= -.19526300E+03  d E =-.417789E-14  mag=    -4.0000
  in kB     -12.21346   -14.54254   -52.08495     0.22287    -1.05387    -1.27663
  largest force 506.7 meV/Å
point 3
DAV:  64    -0.195170236528E+03   -0.10496E-05   -0.49552E-06 10056   0.225E-02
   1 F= -.19517024E+03 E0= -.19517024E+03  d E =-.433191E-20  mag=    -4.0000
  in kB      -6.34439    -4.53013   -31.10853    -0.23619     1.45130    10.61926
  largest force 1389.2 meV/Å
point 4
DAV:  38    -0.195285509105E+03   -0.29831E-07   -0.50538E-06  7760   0.769E-02
   1 F= -.19528551E+03 E0= -.19528551E+03  d E =-.797102E-21  mag=    -4.0000
  in kB     -10.86468   -11.20791   -54.68991     0.07813     0.19627    -1.22686
  largest force 238.0 meV/Å
point 5
DAV:  29    -0.195305391912E+03   -0.96868E-06   -0.39121E-06  8656   0.544E-02
   1 F= -.19530539E+03 E0= -.19530539E+03  d E =-.387213E-16  mag=    -4.0000
  in kB     -12.97083   -13.03907   -47.61252     0.09305     0.16875     0.92407
  largest force 162.3 meV/Å
point 6
DAV:  35    -0.195324678690E+03   -0.10693E-05   -0.69683E-07  7432   0.361E-02
   1 F= -.19532468E+03 E0= -.19532468E+03  d E =-.137862E-27  mag=    -4.0000
  in kB     -13.03530   -12.74288   -37.36501     0.13226    -0.25294     1.32336
  largest force 111.6 meV/Å
point 7
DAV:  26    -0.195344621855E+03   -0.41061E-06   -0.32715E-06 10376   0.243E-02
   1 F= -.19534462E+03 E0= -.19534462E+03  d E =-.665924E-45  mag=    -4.0000
  in kB     -10.97285   -11.34937   -28.59706    -0.45665    -1.19475     1.89200
  largest force 181.2 meV/Å
point 8
DAV:  31    -0.195352218805E+03   -0.65785E-06   -0.22464E-06  8040   0.399E-02
   1 F= -.19535222E+03 E0= -.19535222E+03  d E =-.126192E-42  mag=    -4.0000
  in kB     -12.48871   -12.10638   -27.87746    -0.04334    -0.78786    -0.49575
  largest force 207.0 meV/Å
point 9
DAV:  26    -0.195352740878E+03   -0.74177E-06   -0.10123E-05 12704   0.304E-02
   1 F= -.19535274E+03 E0= -.19535274E+03  d E =-.207336E-43  mag=    -4.0000
  in kB     -15.95808   -15.15414   -37.11340    -0.73329     0.30207    -1.59158
  largest force 303.0 meV/Å
point 10
DAV:  34    -0.195365216429E+03   -0.10075E-05   -0.48485E-06  8032   0.464E-02
   1 F= -.19536522E+03 E0= -.19536522E+03  d E =-.203015E-49  mag=    -4.0000
  in kB     -12.63549   -12.59577   -30.46263    -0.14968     0.00494    -0.03678
  largest force 132.9 meV/Å
point 11
DAV:  24    -0.195364616047E+03    0.78518E-06   -0.17472E-06  8552   0.270E-02
   1 F= -.19536462E+03 E0= -.19536462E+03  d E =-.106442E-44  mag=    -4.0000
  in kB     -11.88325   -11.93180   -26.15429    -0.35882    -0.11807     0.90259
  largest force 134.9 meV/Å
point 12
DAV:  19    -0.195367724258E+03    0.46128E-06   -0.23234E-06  8112   0.616E-02
   1 F= -.19536772E+03 E0= -.19536772E+03  d E =-.143077E-42  mag=    -4.0000
  in kB     -12.40671   -12.24001   -29.83233     0.05558     0.06067    -0.06008
  largest force 34.7 meV/Å
point 13
DAV:  12    -0.195368727588E+03   -0.55278E-06   -0.93926E-06 13544   0.877E-02
   1 F= -.19536873E+03 E0= -.19536873E+03  d E =-.267975E-46  mag=    -4.0000
  in kB     -12.76810   -12.64565   -29.01224    -0.11825    -0.02073     0.16126
  largest force 38.2 meV/Å
point 14
DAV:  13    -0.195370307603E+03   -0.68149E-06   -0.72911E-06 11936   0.136E-01
   1 F= -.19537031E+03 E0= -.19537031E+03  d E =-.156047E-45  mag=    -4.0000
  in kB     -12.82532   -13.03117   -27.63136    -0.14496    -0.18596     0.01149
  largest force 44.4 meV/Å
point 15
DAV:  17    -0.195368854483E+03    0.35065E-06   -0.38229E-06  9032   0.680E-02
   1 F= -.19536885E+03 E0= -.19536885E+03  d E =-.105078E-51  mag=    -4.0000
  in kB     -12.51926   -12.17539   -25.39259    -0.07412     0.05222    -0.17393
  largest force 61.2 meV/Å
point 16
DAV:  18    -0.195370533343E+03   -0.10811E-05   -0.13484E-06  7256   0.388E-02
   1 F= -.19537053E+03 E0= -.19537053E+03  d E =-.699164E-54  mag=    -4.0000
  in kB     -12.02943   -11.51950   -26.89014     0.04526     0.17792    -0.18093
  largest force 51.4 meV/Å
point 17
DAV:  15    -0.195370819323E+03   -0.88092E-06   -0.40513E-06  8880   0.509E-02
   1 F= -.19537082E+03 E0= -.19537082E+03  d E =-.700532E-49  mag=    -4.0000
  in kB     -12.73566   -12.92667   -27.99430    -0.06143    -0.05512    -0.09172
  largest force 43.8 meV/Å
point 18
DAV:  11    -0.195371368174E+03   -0.87163E-06   -0.28118E-06 10784   0.417E-02
   1 F= -.19537137E+03 E0= -.19537137E+03  d E =-.223079E-48  mag=    -4.0000
  in kB     -12.67156   -12.47336   -27.61253    -0.09686     0.17002    -0.11737
  largest force 13.6 meV/Å
```

The last point's cell, positions and forces are:

```
  volume of cell :      338.69
      direct lattice vectors                 reciprocal lattice vectors
     4.813479027  0.001568328  0.042162438     0.207770126 -0.002037137 -0.002228310
     0.053058562  5.299754189  0.102167670     0.000213141  0.189290692 -0.031374350
     0.164504051  2.207616997 13.320320845    -0.000659284 -0.001445423  0.075320963

 POSITION                                       TOTAL-FORCE (eV/Angst)
 -----------------------------------------------------------------------------------
      2.12337      5.47314      6.79637         0.004291     -0.004294      0.004683
      1.02239      1.11894      3.19283         0.002319     -0.001788     -0.001077
      3.94922      4.49010      4.22204        -0.004897      0.002174      0.001675
      1.47281      4.30696      9.06465         0.003100      0.001099     -0.012738
      4.37891      3.01209      1.94316        -0.000558     -0.001387     -0.003246
      4.29384      3.82954     12.68628         0.000178     -0.000230      0.009384
      2.01612      3.03695     11.54277        -0.003044      0.004501     -0.007596
      1.07484      4.86635      0.55504        -0.000106     -0.000119     -0.000740
      4.35302      6.19188      7.81407        -0.010181     -0.004052     -0.001376
      2.18043      6.65108      9.07610        -0.001564      0.007963      0.002557
      3.77227      5.01192     10.02581         0.002722     -0.003620     -0.009594
      1.67823      3.89658      3.11300        -0.004340     -0.006467     -0.001173
      3.37684      1.76886      4.05745         0.007451      0.004197      0.000885
      4.51742      2.41439     10.38440         0.000127      0.001023     -0.001600
      1.66990      2.17990      0.53862         0.000968     -0.000262     -0.000258
      1.04395      5.46202     11.59770        -0.002763     -0.002503     -0.005074
      3.68763      6.40721     12.92012        -0.001883      0.005057      0.001233
      3.25293      0.41615      1.61541         0.005372     -0.000224     -0.004259
      0.77050      2.71828      5.34968         0.002608     -0.000949      0.005265
      3.58468      3.75232      7.91524         0.007953     -0.002898      0.000928
      2.96702      5.32982      8.28938         0.001141      0.002663     -0.002510
      2.71351      2.76637     13.19067         0.004772      0.000317      0.004831
      2.63065      5.49276      3.48262        -0.001357     -0.003489      0.013076
      0.20737      3.23588      0.09523        -0.002787      0.003941      0.007754
      0.15794      2.82974      3.73336         0.000711     -0.000768      0.002296
      0.44986      3.93952     10.62515        -0.010232      0.000114     -0.003327
 -----------------------------------------------------------------------------------
    total drift:                                0.007346      0.032656     -0.017011
```

The levels, in eV, are:

```
on the mesh  k = 0.0000 0.0000 0.5000  spin 1  highest filled -1.7598  lowest empty 0.8246
on the mesh  k = 0.5000 0.0000 0.5000  spin 1  highest filled -1.8782  lowest empty 0.7669
```

The gap is 0.7669 − (-1.7598) = 2.5267 eV.

The table follows the longest of each kind of bond that the unstrained crystal has, which are the contacts within 1.2 times an atom's nearest distance and under 1 Å longer than the sum of the covalent radii, or else under 1.1 times that sum, counting only a cation's distances to anions. Together, the steps are:

| strain (%) | stress (GPa) | energy (meV/atom) | volume (Å³/atom) | space group | gap on the mesh (eV) | cell's moment (μB) | largest atom's moment (μB) | longest Co–F (Å) | longest V–F (Å) |
| --- | --- | --- | --- | --- | --- | --- | --- | --- | --- |
| 0.00 | -0.016 | 0.00 | 11.715 | P1 | 2.280 | 4.00 | 3.09 | 2.058 | 1.940 |
| 3.00 | 1.910 | 1.95 | 11.966 | P1 | 2.144 | 4.00 | 3.10 | 2.100 | 1.948 |
| 6.10 | 3.514 | 8.17 | 12.276 | P1 | 2.158 | 4.00 | 3.10 | 2.171 | 1.960 |
| 9.31 | 4.011 | 17.18 | 12.631 | P1 | 2.328 | 4.00 | 3.10 | 2.394 | 1.977 |
| 12.53 | 1.511 | 22.95 | 13.026 | P1 | 2.527 | 4.00 | 3.10 | 3.352 | 1.970 |

In the relaxed steps the other five stresses stay within 0.034 GPa of the unstrained cell's. The first step's rise in stress over its strain is 64.2 GPa, where the elastic tensor, calculated separately, gives 81.2 for a very small one. The work of a step is the mean of stress times volume at its two ends, times its logarithmic strain, summed over the components. Up to step 3 that comes to 16.9 meV per atom, against a rise in energy of 17.2.

The highest stress is 4.01 GPa, at step 3, so the peak lies at a strain between 6.1 and 12.5%. If the curve bends downwards, no step rises by more than the one before it, so the peak is at most 2 × 3.514 − 1.910 = 5.12 GPa. The strength is then 4.01 to 5.12 GPa. At step 4 the bond that has stretched most in proportion, which need not be the longest, is Co–F, from 2.06 Å at rest to 3.35.

### The pull along [0 1 0]

In Cartesian axes the pull is along (0.01, 1.00, 0.00). Each step adds a strain of 3% to the last cell.

Step 1:

```
point 1
DAV:  58    -0.195765231972E+03   -0.82768E-06   -0.13583E-06  8070   0.222E-02
   1 F= -.19576523E+03 E0= -.19576523E+03  d E =-.137086E-31  mag=    -4.0000
  in kB     -45.39707   -82.19975   -31.80572     0.32179    -6.60648    -0.17211
  largest force 1182.7 meV/Å
point 2
DAV:  59    -0.195902018275E+03   -0.93817E-06   -0.15565E-06  9540   0.667E-02
   1 F= -.19590202E+03 E0= -.19590202E+03  d E =-.210765E-31  mag=    -4.0000
  in kB     -14.44476   -28.69819   -11.05927     0.79263     1.27972     2.72537
  largest force 260.8 meV/Å
point 3
DAV:  51    -0.195884530542E+03   -0.75817E-06   -0.35612E-06 10050   0.378E-02
   1 F= -.19588453E+03 E0= -.19588453E+03  d E =-.331428E-52  mag=    -4.0000
  in kB      -6.47080   -28.33836   -10.88028    -0.99475    -0.09387    -3.29476
  largest force 343.2 meV/Å
point 4
DAV:  69    -0.195911899646E+03    0.62065E-06   -0.59627E-06 13065   0.794E-02
   1 F= -.19591190E+03 E0= -.19591190E+03  d E =-.405408E-33  mag=    -4.0000
  in kB     -13.61844   -33.92697   -15.01336    -0.64678    -0.27187     0.09846
  largest force 98.5 meV/Å
point 5
DAV:  30    -0.195913317923E+03   -0.72224E-06   -0.38597E-06  9360   0.489E-02
   1 F= -.19591332E+03 E0= -.19591332E+03  d E =-.878977E-43  mag=    -4.0000
  in kB     -14.03974   -33.28720   -14.40670    -0.53587     0.03494    -0.18202
  largest force 46.9 meV/Å
point 6
DAV:   8    -0.195913821353E+03   -0.12345E-05   -0.22937E-06  9210   0.564E-02
   1 F= -.19591382E+03 E0= -.19591382E+03  d E =-.109582E-41  mag=    -4.0000
  in kB     -13.51228   -32.77852   -13.40939    -0.22436    -0.14548     0.02101
  largest force 20.4 meV/Å
point 7
DAV:   9    -0.195913631053E+03   -0.61630E-06   -0.17035E-06  7965   0.372E-02
   1 F= -.19591363E+03 E0= -.19591363E+03  d E =-.526368E-41  mag=    -4.0000
  in kB     -13.58786   -32.85585   -13.42232    -0.18510    -0.20098     0.12023
  largest force 15.7 meV/Å
point 8
DAV:  10    -0.195913792686E+03   -0.95851E-06   -0.11053E-06  7800   0.322E-02
   1 F= -.19591379E+03 E0= -.19591379E+03  d E =-.653434E-41  mag=    -4.0000
  in kB     -13.76429   -32.97470   -13.62902    -0.28126    -0.03388     0.03089
  largest force 16.7 meV/Å
point 9
DAV:   9    -0.195913553107E+03   -0.11596E-05   -0.13395E-06  7890   0.343E-02
   1 F= -.19591355E+03 E0= -.19591355E+03  d E =-.179336E-40  mag=    -4.0000
  in kB     -14.01610   -33.19419   -13.87753    -0.37738    -0.08008    -0.00321
  largest force 46.9 meV/Å
point 10
DAV:   8    -0.195913756856E+03    0.12510E-05   -0.16821E-06  8415   0.339E-02
   1 F= -.19591376E+03 E0= -.19591376E+03  d E =-.399762E-41  mag=    -4.0000
  in kB     -13.53439   -32.93659   -13.52287    -0.32459    -0.17141     0.06501
  largest force 9.2 meV/Å
```

The last point's cell, positions and forces are:

```
  volume of cell :      309.00
      direct lattice vectors                 reciprocal lattice vectors
     4.789036694  0.005624927  0.002230796     0.208812927 -0.002103289 -0.000421520
     0.055185115  5.473160629  0.027826798    -0.000199388  0.182880015 -0.033086620
     0.045323695  2.134884822 11.799897586    -0.000039006 -0.000430874  0.084824604

 POSITION                                       TOTAL-FORCE (eV/Angst)
 -----------------------------------------------------------------------------------
      1.95566      5.53025      5.39435         0.000529     -0.000362      0.001175
      1.11588      1.26091      3.04310        -0.002832      0.003548     -0.002132
      4.05892      4.62448      3.97387         0.000675     -0.005317      0.000983
      1.24481      4.35185      7.67223         0.000434     -0.000666      0.001030
      4.38946      3.09082      1.79369        -0.001784     -0.001170     -0.007168
      4.17433      3.83501     11.14844         0.001832      0.000745     -0.000079
      1.87627      3.00694     10.05135        -0.004192      0.003777     -0.002295
      1.08560      5.03635      0.46499         0.001582      0.000003     -0.001580
      4.16409      6.16004      6.48677        -0.000663      0.000257      0.001197
      1.95713      6.68764      7.65607        -0.000945      0.000155     -0.000262
      3.53965      5.00034      8.65485         0.000289      0.001184      0.000732
      1.70872      4.08014      3.02164        -0.000107      0.001872     -0.001025
      3.47312      1.83443      3.95052        -0.000614     -0.002835      0.000222
      4.31743      2.38077      8.83057         0.000204      0.002236     -0.001980
      1.74166      2.25820      0.49060         0.007494     -0.004333     -0.003196
      0.87941      5.48849     10.09393        -0.000915      0.000817      0.004422
      3.55649      6.56096     11.31399        -0.003746      0.005262      0.002769
      3.28527      0.41103      1.63487         0.002634     -0.001876      0.004184
      0.88706      2.80472      5.26698         0.000450     -0.001230     -0.001229
      3.31044      3.74774      6.52525         0.000475     -0.000071      0.000068
      2.78063      5.32369      7.00208        -0.000665     -0.000168     -0.001969
      2.60871      2.73078     11.73355         0.000667      0.004044      0.003184
      2.63999      5.69272      3.46664        -0.001375     -0.002290     -0.002554
      0.22789      3.38457      0.09594         0.000976      0.000935      0.002886
      0.25562      2.93358      3.66047        -0.000542     -0.003122      0.000344
      0.29503      3.85337      9.26527         0.000140     -0.001395      0.002270
 -----------------------------------------------------------------------------------
    total drift:                                0.000969      0.009962     -0.008046
```

The levels, in eV, are:

```
on the mesh  k = 0.0000 0.0000 0.5000  spin 1  highest filled -0.9393  lowest empty 1.3478
on the mesh  k = 0.0000 0.5000 0.0000  spin 1  highest filled -0.9936  lowest empty 1.3319
```

The gap is 1.3319 − (-0.9393) = 2.2712 eV.

Step 2:

```
point 1
DAV:  60    -0.195602468194E+03   -0.98095E-06   -0.83023E-06 14145   0.741E-02
   1 F= -.19560247E+03 E0= -.19560247E+03  d E =-.879668E-17  mag=    -4.0000
  in kB     -43.97927   -99.17619   -31.42022     0.50372    -6.05295     0.35432
  largest force 1175.3 meV/Å
point 2
DAV:  34    -0.195741474981E+03    0.92509E-06   -0.72996E-07  7800   0.361E-02
   1 F= -.19574147E+03 E0= -.19574147E+03  d E =-.237702E-21  mag=    -4.0000
  in kB     -12.47772   -48.73541   -13.34166     0.13172     1.06480     1.89416
  largest force 278.1 meV/Å
point 3
DAV:  48    -0.195688540149E+03   -0.18229E-06   -0.54923E-06 10635   0.474E-02
   1 F= -.19568854E+03 E0= -.19568854E+03  d E =-.865131E-32  mag=    -4.0000
  in kB      -8.41235   -50.81927    -5.98328    -0.42036    -0.96087    -4.64222
  largest force 644.1 meV/Å
point 4
DAV:  74    -0.195736774202E+03   -0.49575E-06   -0.37461E-06 11655   0.117E-02
   1 F= -.19573677E+03 E0= -.19573677E+03  d E =-.631175E-18  mag=    -4.0000
  in kB     -11.40434   -52.78145   -14.18236    -0.90452     0.08684    -0.25224
  largest force 191.2 meV/Å
point 5
DAV:  30    -0.195733941295E+03   -0.65234E-06   -0.29841E-06 10110   0.503E-02
   1 F= -.19573394E+03 E0= -.19573394E+03  d E =-.134255E-18  mag=    -4.0000
  in kB     -15.65104   -57.15831   -14.96408    -1.65557    -2.13917    -2.39797
  largest force 378.6 meV/Å
point 6
DAV:  38    -0.195746110326E+03   -0.23661E-06   -0.27238E-06 10860   0.116E-02
   1 F= -.19574611E+03 E0= -.19574611E+03  d E =-.176259E-21  mag=    -4.0000
  in kB     -13.44878   -52.71395   -14.63686    -0.61460    -0.44338    -0.23111
  largest force 38.2 meV/Å
point 7
DAV:  25    -0.195746566727E+03    0.19505E-06   -0.31365E-06 10305   0.768E-02
   1 F= -.19574657E+03 E0= -.19574657E+03  d E =-.411159E-24  mag=    -4.0000
  in kB     -13.88881   -52.31886   -13.16835    -0.40913    -0.08602    -0.08234
  largest force 27.3 meV/Å
point 8
DAV:  16    -0.195746504603E+03   -0.71230E-06   -0.43734E-06 10050   0.216E-02
   1 F= -.19574650E+03 E0= -.19574650E+03  d E =-.170039E-22  mag=    -4.0000
  in kB     -13.42703   -52.22523   -13.21604    -0.48772    -0.26129     0.09797
  largest force 10.3 meV/Å
point 9
DAV:   7    -0.195746580389E+03    0.90574E-06   -0.15019E-06  8670   0.343E-02
   1 F= -.19574658E+03 E0= -.19574658E+03  d E =-.139271E-22  mag=    -4.0000
  in kB     -13.48387   -52.17613   -13.32797    -0.40071    -0.17916     0.01762
  largest force 9.6 meV/Å
```

The last point's cell, positions and forces are:

```
  volume of cell :      313.85
      direct lattice vectors                 reciprocal lattice vectors
     4.736401299  0.012545468  0.000522311     0.211136984 -0.002336234 -0.000340444
     0.062445918  5.637325550  0.042681574    -0.000466834  0.177649068 -0.033655653
     0.043658657  2.230249794 11.771615618    -0.000007676 -0.000644017  0.085072150

 POSITION                                       TOTAL-FORCE (eV/Angst)
 -----------------------------------------------------------------------------------
      1.91905      5.72548      5.39637        -0.000711     -0.000506     -0.000451
      1.12098      1.34539      3.03775         0.004633     -0.007291      0.000833
      3.99066      4.74596      3.96966        -0.005624      0.007675     -0.001085
      1.21825      4.51398      7.66051        -0.000200      0.000857     -0.000314
      4.33416      3.19886      1.77992        -0.000096     -0.000853     -0.001117
      4.13427      3.99424     11.13273         0.001035     -0.000227     -0.001299
      1.85760      3.12785     10.02683         0.004150     -0.001522      0.003238
      1.11966      5.13715      0.45406        -0.003392     -0.003966     -0.000594
      4.11648      6.36868      6.50076        -0.000233     -0.000565     -0.000525
      1.90768      6.86229      7.67174        -0.000238      0.000089      0.000047
      3.49357      5.17704      8.65955        -0.000327      0.000008      0.000509
      1.65688      4.26725      3.03068        -0.004694     -0.005150     -0.000797
      3.46209      1.86037      3.93364         0.004327      0.004167      0.000371
      4.25727      2.53063      8.80436        -0.000472     -0.000733      0.000329
      1.72964      2.28167      0.48718        -0.000427      0.001407      0.000579
      0.88944      5.64038     10.07723        -0.000216     -0.000930      0.000934
      3.55335      6.82265     11.30042        -0.000532     -0.000233     -0.000795
      3.26915      0.42678      1.63430        -0.001212      0.000683     -0.005067
      0.88858      2.91346      5.24972         0.000045      0.000409     -0.000369
      3.29062      3.94543      6.51705        -0.000712      0.000224     -0.000033
      2.74127      5.51123      7.00424        -0.002977      0.001324      0.002325
      2.59600      2.83588     11.70371         0.005039      0.001343     -0.000447
      2.61281      5.87932      3.47267        -0.001858     -0.000282      0.000160
      0.25522      3.47945      0.09665         0.003309      0.002419      0.001578
      0.24824      3.03529      3.64758         0.003726     -0.000546     -0.001050
      0.28203      3.99383      9.25829        -0.002342      0.002198      0.003040
 -----------------------------------------------------------------------------------
    total drift:                                0.006370      0.002891     -0.001148
```

The levels, in eV, are:

```
on the mesh  k = 0.0000 0.0000 0.5000  spin 1  highest filled -1.1044  lowest empty 1.1983
on the mesh  k = 0.0000 0.5000 0.0000  spin 1  highest filled -1.1503  lowest empty 1.1846
```

The gap is 1.1846 − (-1.1044) = 2.2890 eV.

Step 3:

```
point 1
DAV:  49    -0.195323864403E+03   -0.21621E-06   -0.75447E-06 12915   0.129E-01
   1 F= -.19532386E+03 E0= -.19532386E+03  d E =-.229609E-98  mag=    -3.9999
  in kB     -42.45682  -115.92543   -30.72420     0.55456    -5.31573     0.11420
  largest force 1165.3 meV/Å
point 2
DAV:  99    -0.195437134522E+03    0.12488E-06   -0.12209E-05 14040   0.335E-02
   1 F= -.19543713E+03 E0= -.19543713E+03  d E =-.685452E-93  mag=    -4.0000
  in kB     -11.20305   -66.10077   -11.74075    -0.27301     0.58776     4.66301
  largest force 303.3 meV/Å
point 3
DAV:  50    -0.195279166623E+03   -0.50285E-05   -0.57500E-05 13170   0.256E-01
   1 F= -.19527917E+03 E0= -.19527917E+03  d E =-.179219E-34  mag=    -4.0002
  in kB       4.72176   -52.35537     7.49623    -1.01097     1.58046    -6.76437
  largest force 990.7 meV/Å
point 4
DAV:  80    -0.195455759633E+03    0.29167E-06   -0.51394E-06 11160   0.292E-02
   1 F= -.19545576E+03 E0= -.19545576E+03  d E =-.178548E-14  mag=    -4.0000
  in kB     -14.80173   -74.30443   -17.86694    -1.17907    -0.45852    -0.91784
  largest force 185.6 meV/Å
point 5
DAV:  35    -0.195460566604E+03   -0.95533E-06   -0.61566E-06 10185   0.486E-02
   1 F= -.19546057E+03 E0= -.19546057E+03  d E =-.434016E-17  mag=    -4.0000
  in kB     -14.16960   -72.94644   -13.82826    -0.68797    -0.18365    -0.45667
  largest force 57.5 meV/Å
point 6
DAV:  22    -0.195461236120E+03   -0.60659E-06   -0.14525E-06  8490   0.250E-02
   1 F= -.19546124E+03 E0= -.19546124E+03  d E =-.134352E-16  mag=    -4.0000
  in kB     -13.06454   -71.89596   -12.57820    -0.59343    -0.23725     0.24708
  largest force 33.4 meV/Å
point 7
DAV:   8    -0.195461587194E+03   -0.80855E-06   -0.20798E-06  8415   0.468E-02
   1 F= -.19546159E+03 E0= -.19546159E+03  d E =-.229345E-17  mag=    -4.0000
  in kB     -12.99435   -71.92212   -13.14481    -0.75795    -0.28362    -0.01461
  largest force 17.8 meV/Å
point 8
DAV:   8    -0.195461423281E+03    0.30980E-06   -0.32700E-06 11445   0.552E-02
   1 F= -.19546142E+03 E0= -.19546142E+03  d E =-.158261E-16  mag=    -4.0000
  in kB     -13.90663   -72.37368   -13.75776    -0.63165    -0.24178    -0.16646
  largest force 20.3 meV/Å
point 9
DAV:   8    -0.195461548230E+03   -0.67074E-06   -0.65421E-06 12210   0.502E-02
   1 F= -.19546155E+03 E0= -.19546155E+03  d E =-.648068E-17  mag=    -4.0000
  in kB     -13.02027   -72.04580   -12.76214    -0.63720    -0.24230     0.16285
  largest force 15.1 meV/Å
```

The last point's cell, positions and forces are:

```
  volume of cell :      319.31
      direct lattice vectors                 reciprocal lattice vectors
     4.686980673  0.020685518  0.002323367     0.213368714 -0.002614410 -0.000412895
     0.071261736  5.806454124  0.059520108    -0.000744711  0.172582051 -0.034218532
     0.051318738  2.331405885 11.757388828    -0.000038394 -0.000873155  0.085226207

 POSITION                                       TOTAL-FORCE (eV/Angst)
 -----------------------------------------------------------------------------------
      1.89416      5.92859      5.40857        -0.000318      0.000056     -0.000024
      1.13427      1.42862      3.04376         0.000011      0.000536      0.000817
      3.93047      4.88486      3.97052         0.001280     -0.002308      0.000537
      1.20877      4.68163      7.66104        -0.000320      0.000310     -0.000397
      4.29122      3.31135      1.78303        -0.000895      0.000725     -0.003011
      4.09202      4.16195     11.12777         0.001005      0.000812      0.001158
      1.84315      3.24536     10.02377        -0.005363      0.003960     -0.007834
      1.15388      5.23649      0.45259        -0.000525     -0.002343     -0.000329
      4.08108      6.58516      6.52462         0.000910      0.000545      0.000082
      1.86942      7.04295      7.69702        -0.000253      0.000141      0.000327
      3.46179      5.36254      8.67326        -0.000168      0.001084     -0.000958
      1.61194      4.45822      3.04995        -0.000715     -0.000162      0.000817
      3.46095      1.89330      3.92475         0.000135     -0.000353      0.000698
      4.21133      2.69810      8.78528         0.000371      0.000326     -0.000386
      1.70016      2.30505      0.48989         0.006135     -0.007396     -0.002495
      0.91023      5.79724     10.07395         0.000569      0.000009      0.001956
      3.56949      7.08815     11.29769        -0.008963      0.012091      0.001529
      3.24546      0.44581      1.63065         0.003509     -0.001785      0.011237
      0.89137      3.02980      5.24099        -0.000261     -0.000693     -0.000360
      3.28498      4.15263      6.51571         0.000431     -0.000223     -0.000716
      2.71490      5.70627      7.01596         0.000131     -0.004810      0.000153
      2.58614      2.94190     11.69037         0.000371     -0.002102      0.000090
      2.59192      6.07489      3.48869         0.001353      0.001636     -0.003721
      0.27778      3.57588      0.10018         0.000669      0.002247      0.000801
      0.24597      3.14396      3.64227        -0.000141     -0.000347     -0.002014
      0.27970      4.14814      9.26335         0.001042     -0.001955      0.002043
 -----------------------------------------------------------------------------------
    total drift:                                0.000617      0.013853      0.033101
```

The levels, in eV, are:

```
on the mesh  k = 0.0000 0.0000 0.5000  spin 1  highest filled -1.2556  lowest empty 1.0438
on the mesh  k = 0.5000 0.0000 0.5000  spin 1  highest filled -1.3470  lowest empty 1.0282
```

The gap is 1.0282 − (-1.2556) = 2.2838 eV.

Step 4:

```
point 1
DAV:  47    -0.194920970630E+03   -0.60022E-06   -0.53644E-06  9688   0.826E-02
   1 F= -.19492097E+03 E0= -.19492097E+03  d E =-.109849E-24  mag=    -4.0000
  in kB     -40.52481  -132.82052   -30.04163     0.37033    -4.86534     0.29124
  largest force 1152.0 meV/Å
point 2
DAV:  26    -0.195034496047E+03    0.88170E-07   -0.29083E-06  9152   0.748E-02
   1 F= -.19503450E+03 E0= -.19503450E+03  d E =-.324262E-24  mag=    -4.0000
  in kB     -11.21745   -87.01682   -12.74904    -0.72459     0.34320     3.62610
  largest force 282.8 meV/Å
point 3
DAV:  52    -0.194830199804E+03   -0.68639E-05   -0.19009E-05  8520   0.146E-01
   1 F= -.19483020E+03 E0= -.19483020E+03  d E =-.240512E-51  mag=    -4.0003
  in kB       3.63649   -72.86371     9.16929    -1.26643     2.52148    -7.13560
  largest force 1049.5 meV/Å
point 4
DAV:  82    -0.195044406569E+03   -0.38433E-06   -0.27648E-06 10696   0.748E-02
   1 F= -.19504441E+03 E0= -.19504441E+03  d E =-.126078E-15  mag=    -4.0000
  in kB     -13.83219   -93.65442   -15.63022    -0.97961    -0.05924    -1.53085
  largest force 193.5 meV/Å
point 5
DAV:  55    -0.195044396379E+03   -0.89490E-06   -0.22856E-06  8544   0.618E-02
   1 F= -.19504440E+03 E0= -.19504440E+03  d E =-.411368E-18  mag=    -4.0000
  in kB     -13.72394   -93.57030   -15.62253    -0.96326    -0.02467    -1.58815
  largest force 193.1 meV/Å
point 6
DAV:  51    -0.194936261257E+03   -0.79526E-08   -0.85891E-06 10832   0.840E-02
   1 F= -.19493626E+03 E0= -.19493626E+03  d E =-.203154E-80  mag=    -4.0000
  in kB      -9.12810   -86.94339    -9.48760    -5.00154    -2.47691     7.96885
  largest force 747.2 meV/Å
point 7
DAV:  34    -0.195044303214E+03   -0.80343E-06   -0.71206E-06 12448   0.136E-01
   1 F= -.19504430E+03 E0= -.19504430E+03  d E =-.312781E-16  mag=    -4.0000
  in kB     -12.14693   -90.34182   -12.38856    -0.42713    -0.56141    -0.48459
  largest force 153.3 meV/Å
point 8
DAV:  25    -0.195050049185E+03   -0.10979E-05   -0.17273E-06  8160   0.581E-02
   1 F= -.19505005E+03 E0= -.19505005E+03  d E =-.283487E-17  mag=    -4.0000
  in kB     -13.22397   -92.48380   -13.85182    -0.50689     0.11814    -0.53113
  largest force 62.0 meV/Å
point 9
DAV:  21    -0.195051471057E+03   -0.10080E-05   -0.21582E-06  8216   0.576E-02
   1 F= -.19505147E+03 E0= -.19505147E+03  d E =-.458804E-14  mag=    -4.0000
  in kB     -12.40343   -91.69961   -12.78046    -0.88630    -0.47391     0.13306
  largest force 41.6 meV/Å
point 10
DAV:  23    -0.195051640003E+03   -0.82997E-06   -0.42027E-06  9296   0.247E-02
   1 F= -.19505164E+03 E0= -.19505164E+03  d E =-.683541E-14  mag=    -4.0000
  in kB     -13.25811   -91.91751   -12.80938    -0.79740    -0.15650     0.07895
  largest force 20.2 meV/Å
point 11
DAV:  15    -0.195051925250E+03   -0.78060E-06   -0.51249E-06  9416   0.235E-02
   1 F= -.19505193E+03 E0= -.19505193E+03  d E =-.308501E-14  mag=    -4.0000
  in kB     -13.07153   -91.83390   -12.98467    -0.81254    -0.17836     0.04118
  largest force 6.0 meV/Å
```

The last point's cell, positions and forces are:

```
  volume of cell :      325.27
      direct lattice vectors                 reciprocal lattice vectors
     4.644414006  0.030287531  0.004587836     0.215332139 -0.002947500 -0.000507437
     0.082040341  5.980688126  0.074575709    -0.001059022  0.167652154 -0.034707884
     0.060946791  2.431133925 11.741432990    -0.000077412 -0.001063691  0.085389125

 POSITION                                       TOTAL-FORCE (eV/Angst)
 -----------------------------------------------------------------------------------
      1.87499      6.14037      5.42179         0.000009      0.000090     -0.000582
      1.14672      1.50817      3.05161         0.003862     -0.000778      0.000548
      3.87371      5.03745      3.97120        -0.000503      0.000849     -0.001058
      1.20642      4.85103      7.66192        -0.000622     -0.000210     -0.001680
      4.25840      3.43213      1.78243         0.000851      0.001562     -0.003674
      4.05532      4.32208     11.11552         0.000545     -0.002101      0.000223
      1.82440      3.35558     10.01945         0.003495      0.001375     -0.000897
      1.20947      5.33079      0.45318         0.000317      0.004142     -0.000386
      4.05009      6.80635      6.54969        -0.000075      0.002109      0.000237
      1.83524      7.22442      7.72678        -0.000680      0.000627      0.001121
      3.44027      5.55016      8.68466         0.000388     -0.001058     -0.000034
      1.56809      4.65239      3.07222        -0.000155     -0.000404      0.000637
      3.46000      1.93898      3.91318         0.000177      0.000284      0.000255
      4.16879      2.86955      8.75417        -0.000404      0.001562     -0.001658
      1.67400      2.32678      0.49005        -0.001198      0.003608     -0.001216
      0.93640      5.94918     10.07021        -0.000214      0.001373      0.003171
      3.61092      7.36651     11.29022        -0.003592     -0.002662      0.001490
      3.22689      0.46551      1.62907        -0.001134     -0.000129     -0.000877
      0.88922      3.15144      5.23049        -0.001419     -0.001715      0.002931
      3.28377      4.36542      6.51098         0.000330     -0.000535     -0.002600
      2.69352      5.90519      7.02771         0.001393      0.000017      0.000494
      2.58718      3.04469     11.67207         0.000674      0.001366     -0.000064
      2.57498      6.27919      3.50211        -0.001936     -0.001185      0.000084
      0.31174      3.67657      0.10285         0.001756     -0.005682      0.000386
      0.23905      3.25780      3.63588        -0.001331      0.000414      0.001154
      0.27883      4.29886      9.26357        -0.000534     -0.002919      0.001997
 -----------------------------------------------------------------------------------
    total drift:                                0.005995      0.007044      0.034203
```

The levels, in eV, are:

```
on the mesh  k = 0.0000 0.0000 0.5000  spin 1  highest filled -1.3792  lowest empty 0.8902
on the mesh  k = 0.5000 0.0000 0.5000  spin 1  highest filled -1.4927  lowest empty 0.8699
```

The gap is 0.8699 − (-1.3792) = 2.2491 eV.

Step 5:

```
point 1
DAV:  52    -0.194388738965E+03    0.66697E-06   -0.25865E-06  8256   0.327E-02
   1 F= -.19438874E+03 E0= -.19438874E+03  d E =-.270406E-61  mag=    -4.0000
  in kB     -38.39199  -149.15494   -29.36386     0.34516    -4.11828     0.25813
  largest force 1147.0 meV/Å
point 2
DAV:  38    -0.194483198859E+03   -0.74827E-06   -0.76634E-06 12928   0.247E-02
   1 F= -.19448320E+03 E0= -.19448320E+03  d E =-.194995E-79  mag=    -4.0000
  in kB      -8.73434   -99.32441   -12.80903    -1.51581    -0.09688     3.32086
  largest force 371.3 meV/Å
point 3
DAV:  36    -0.194220544805E+03   -0.67059E-05   -0.62302E-05 12880   0.110E-01
   1 F= -.19422054E+03 E0= -.19422054E+03  d E =-.678790E-27  mag=    -3.9997
  in kB       1.14176   -81.21275    -0.01589    -4.79075     4.08364    -7.63190
  largest force 1516.3 meV/Å
point 4
DAV:  48    -0.194506646415E+03   -0.11196E-05   -0.43183E-06  8544   0.484E-02
   1 F= -.19450665E+03 E0= -.19450665E+03  d E =-.647323E-76  mag=    -4.0000
  in kB     -13.99139  -109.37986   -13.35860    -0.91772    -1.26452     0.10860
  largest force 251.2 meV/Å
point 5
DAV:  29    -0.194512784008E+03   -0.23622E-06   -0.27246E-06  9880   0.203E-02
   1 F= -.19451278E+03 E0= -.19451278E+03  d E =-.496092E-81  mag=    -4.0000
  in kB     -14.48420  -110.95898   -13.20353    -0.02764    -0.47070    -0.70087
  largest force 160.1 meV/Å
point 6
DAV:  20    -0.194515052785E+03   -0.59102E-06   -0.18968E-06  8104   0.591E-02
   1 F= -.19451505E+03 E0= -.19451505E+03  d E =-.749204E-71  mag=    -4.0000
  in kB     -12.59075  -109.86626   -12.55490    -1.01065    -0.18872     0.70915
  largest force 104.8 meV/Å
point 7
DAV:  18    -0.194516760913E+03   -0.11724E-05   -0.80425E-06 11176   0.276E-02
   1 F= -.19451676E+03 E0= -.19451676E+03  d E =-.261750E-71  mag=    -4.0000
  in kB     -12.48843  -109.34151   -12.64260    -1.39840    -0.43366    -0.00500
  largest force 87.2 meV/Å
point 8
DAV:  13    -0.194517170760E+03    0.85679E-06   -0.26215E-06  8088   0.606E-02
   1 F= -.19451717E+03 E0= -.19451717E+03  d E =-.880947E-72  mag=    -4.0000
  in kB     -13.11982  -109.34658   -12.73478    -0.96405    -0.42648    -0.05931
  largest force 47.9 meV/Å
point 9
DAV:  10    -0.194517125065E+03    0.19443E-06   -0.38773E-06 11088   0.583E-02
   1 F= -.19451713E+03 E0= -.19451713E+03  d E =-.214558E-70  mag=    -4.0000
  in kB     -12.93669  -109.87692   -13.01745    -1.15672    -0.41508     0.12976
  largest force 16.9 meV/Å
```

The last point's cell, positions and forces are:

```
  volume of cell :      331.68
      direct lattice vectors                 reciprocal lattice vectors
     4.611015016  0.047555691  0.009035041     0.216910710 -0.003621021 -0.000701704
     0.103138127  6.160175727  0.093542976    -0.001610848  0.162896128 -0.035306033
     0.080317088  2.540502646 11.717789583    -0.000154390 -0.001297606  0.085622716

 POSITION                                       TOTAL-FORCE (eV/Angst)
 -----------------------------------------------------------------------------------
      1.86884      6.36628      5.44044         0.001443      0.000369      0.000224
      1.15415      1.57614      3.05859        -0.009757      0.013373     -0.003187
      3.83484      5.22110      3.97585         0.006942     -0.011073      0.002213
      1.21765      5.03310      7.66142        -0.002465      0.002114      0.000564
      4.25385      3.57375      1.78225         0.003522     -0.000161     -0.000981
      4.04968      4.45824     11.09203         0.002287     -0.000191     -0.001062
      1.82874      3.47885     10.00638        -0.000942      0.003113     -0.000287
      1.27908      5.45417      0.45814         0.005377      0.006868      0.001011
      4.03282      7.04153      6.57870        -0.001246     -0.007528      0.001271
      1.81912      7.41767      7.76301         0.004056     -0.004979     -0.002109
      3.43493      5.73976      8.69665        -0.001180     -0.001035      0.000462
      1.53890      4.84311      3.10238         0.002335      0.004360      0.001036
      3.45557      2.01651      3.89281        -0.008123     -0.012021      0.000666
      4.15802      3.04655      8.70358         0.004543      0.006579      0.003821
      1.67034      2.37811      0.48732        -0.003472      0.009632     -0.003104
      0.96237      6.10754     10.06153        -0.001854      0.004522     -0.000669
      3.68253      7.66193     11.28447        -0.002434      0.010257     -0.000826
      3.20707      0.49147      1.62958        -0.002270      0.001067      0.002098
      0.88335      3.27175      5.22207        -0.006091     -0.001239     -0.001647
      3.29716      4.59173      6.50302        -0.003479      0.000564      0.001436
      2.68798      6.11560      7.04385        -0.003926     -0.010983     -0.002885
      2.61446      3.16810     11.64406         0.002070     -0.001000     -0.001095
      2.56519      6.49424      3.52100         0.001707      0.001248      0.000321
      0.37826      3.80502      0.11232         0.010345     -0.013096      0.001072
      0.22953      3.37873      3.63243         0.004640      0.003078     -0.000461
      0.29113      4.44556      9.25789        -0.002027     -0.003840      0.002119
 -----------------------------------------------------------------------------------
    total drift:                                0.002835     -0.027263      0.030176
```

The levels, in eV, are:

```
on the mesh  k = 0.0000 0.5000 0.5000  spin 1  highest filled -1.4237  lowest empty 0.7282
on the mesh  k = 0.5000 0.5000 0.0000  spin 1  highest filled -1.5328  lowest empty 0.7094
```

The gap is 0.7094 − (-1.4237) = 2.1331 eV.

Step 6:

```
point 1
DAV:  51    -0.193740891581E+03   -0.37919E-06   -0.74414E-06 11496   0.312E-02
   1 F= -.19374089E+03 E0= -.19374089E+03  d E =-.700345E-15  mag=    -4.0000
  in kB     -36.31203  -162.97573   -28.79135     0.25139    -3.60819     0.30576
  largest force 1121.1 meV/Å
point 2
DAV:  36    -0.193828082172E+03   -0.12833E-05   -0.66573E-06 10712   0.588E-02
   1 F= -.19382808E+03 E0= -.19382808E+03  d E =-.309767E-24  mag=    -4.0000
  in kB      -6.45433  -101.15199   -11.90243    -1.59254     1.34093     2.73206
  largest force 512.3 meV/Å
point 3
DAV:  29    -0.193793517914E+03   -0.11397E-05   -0.80507E-06 10472   0.527E-02
   1 F= -.19379352E+03 E0= -.19379352E+03  d E =-.665025E-14  mag=    -4.0000
  in kB      -1.01517   -99.89971    -2.80803    -2.30936     1.95513    -0.92122
  largest force 687.2 meV/Å
point 4
DAV:  36    -0.193867907373E+03    0.18841E-06   -0.83762E-06 11088   0.914E-02
   1 F= -.19386791E+03 E0= -.19386791E+03  d E =-.264437E-78  mag=    -4.0000
  in kB     -15.59353  -120.81803   -13.05459    -1.74541    -0.67801    -0.00366
  largest force 335.9 meV/Å
point 5
DAV:  32    -0.193866674578E+03   -0.11964E-05   -0.89662E-06 10888   0.464E-02
   1 F= -.19386667E+03 E0= -.19386667E+03  d E =-.148404E-94  mag=    -4.0000
  in kB     -14.49448  -119.19586   -12.68081     2.06611    -0.38324    -1.39702
  largest force 424.0 meV/Å
point 6
DAV:  32    -0.193878688288E+03   -0.99886E-06   -0.90725E-06 11736   0.104E-01
   1 F= -.19387869E+03 E0= -.19387869E+03  d E =-.125822E-79  mag=    -4.0000
  in kB     -13.54194  -117.38240   -12.02831    -0.75055     0.14624     0.50540
  largest force 82.1 meV/Å
point 7
DAV:  27    -0.193883298686E+03   -0.10990E-05   -0.29342E-06  7992   0.350E-02
   1 F= -.19388330E+03 E0= -.19388330E+03  d E =-.113850E-82  mag=    -4.0000
  in kB     -12.42427  -117.01328   -12.27732    -0.71974    -0.11838    -0.37616
  largest force 65.8 meV/Å
point 8
DAV:  34    -0.193880793468E+03   -0.83032E-06   -0.35532E-06  8520   0.440E-02
   1 F= -.19388079E+03 E0= -.19388079E+03  d E =-.631584E-74  mag=    -4.0000
  in kB     -11.90226  -116.74377   -13.13845    -0.91874    -1.06986     0.07292
  largest force 134.1 meV/Å
point 9
DAV:  25    -0.193884738887E+03   -0.34427E-06   -0.33886E-06  9832   0.201E-02
   1 F= -.19388474E+03 E0= -.19388474E+03  d E =-.167281E-77  mag=    -4.0000
  in kB     -12.44948  -116.91663   -12.23344    -0.87254    -0.34418     0.11340
  largest force 23.4 meV/Å
point 10
DAV:  18    -0.193884974279E+03   -0.45741E-06   -0.31084E-06  8136   0.366E-02
   1 F= -.19388497E+03 E0= -.19388497E+03  d E =-.110620E-72  mag=    -4.0000
  in kB     -12.42819  -116.14191   -12.27518    -1.19824    -0.33851     0.02815
  largest force 36.0 meV/Å
point 11
DAV:  22    -0.193884686426E+03   -0.10465E-05   -0.24913E-06  8552   0.423E-02
   1 F= -.19388469E+03 E0= -.19388469E+03  d E =-.184160E-78  mag=    -4.0000
  in kB     -12.25267  -115.02354   -12.78025    -0.98511    -0.60817    -0.09172
  largest force 40.9 meV/Å
point 12
DAV:  15    -0.193884395335E+03    0.13182E-06   -0.84098E-06 11776   0.761E-02
   1 F= -.19388440E+03 E0= -.19388440E+03  d E =-.439688E-71  mag=    -4.0000
  in kB     -12.70043  -115.46949   -12.60980    -2.17617    -0.75889     0.04701
  largest force 47.1 meV/Å
point 13
DAV:  18    -0.193885057204E+03   -0.76253E-06   -0.51002E-06 11720   0.222E-02
   1 F= -.19388506E+03 E0= -.19388506E+03  d E =-.242482E-76  mag=    -4.0000
  in kB     -12.34632  -114.91846   -12.36717    -1.32710    -0.50542     0.00829
  largest force 12.2 meV/Å
```

The last point's cell, positions and forces are:

```
  volume of cell :      340.27
      direct lattice vectors                 reciprocal lattice vectors
     4.605596524  0.092842057  0.016429579     0.217243125 -0.005574337 -0.001013438
     0.163400595  6.345212086  0.125615564    -0.003063896  0.158394518 -0.036191140
     0.123267388  2.676344179 11.702879974    -0.000272099 -0.001692338  0.085838941

 POSITION                                       TOTAL-FORCE (eV/Angst)
 -----------------------------------------------------------------------------------
      1.91228      6.61693      5.47584        -0.001667     -0.001513      0.000723
      1.16624      1.64410      3.06975        -0.001839      0.000725      0.001444
      3.85605      5.44301      4.00462        -0.007541      0.002627     -0.003123
      1.25432      5.24924      7.67331         0.000844      0.000725      0.001996
      4.33890      3.78217      1.79313        -0.001905      0.001331      0.001820
      4.13308      4.55370     11.07624        -0.004660     -0.003836      0.001507
      1.89853      3.65848      9.99910         0.000564      0.002902      0.000222
      1.39023      5.64940      0.47879        -0.000887      0.001399      0.000897
      4.06632      7.27785      6.63505         0.000289     -0.002030     -0.000718
      1.85348      7.62730      7.81910        -0.000594      0.002622      0.000948
      3.46034      5.93229      8.73108         0.000235      0.000641      0.000520
      1.55914      5.06495      3.14888        -0.004650     -0.009533     -0.005958
      3.46590      2.17355      3.85928         0.000448     -0.002245      0.002736
      4.24364      3.26524      8.64698         0.001338     -0.003278      0.000486
      1.72933      2.50078      0.47646         0.000373      0.002481      0.001704
      0.97794      6.30265     10.07354        -0.002726     -0.000921      0.000248
      3.84107      8.01568     11.31147         0.001417      0.000723     -0.001600
      3.19276      0.53840      1.63876        -0.002001      0.000983      0.000365
      0.90679      3.40544      5.21666         0.000844      0.000536     -0.000397
      3.33880      4.82632      6.51370         0.000675     -0.001615      0.001357
      2.72250      6.33723      7.07885        -0.000624     -0.000909     -0.000618
      2.70939      3.33343     11.61798         0.005601      0.002441     -0.003625
      2.58889      6.71519      3.54969         0.007480      0.000698      0.002811
      0.53801      3.99406      0.14721        -0.000112     -0.006139     -0.000007
      0.21628      3.49962      3.64603         0.006830      0.008447     -0.003872
      0.34128      4.60873      9.26702         0.002269      0.002739      0.000133
 -----------------------------------------------------------------------------------
    total drift:                                0.000445      0.019668      0.003295
```

The levels, in eV, are:

```
on the mesh  k = 0.0000 0.5000 0.5000  spin 1  highest filled -1.4604  lowest empty 0.5440
on the mesh  k = 0.5000 0.5000 0.0000  spin 1  highest filled -1.6544  lowest empty 0.5012
```

The gap is 0.5012 − (-1.4604) = 1.9616 eV.

Step 7:

```
point 1
DAV:  37    -0.193060308792E+03    0.43117E-06   -0.11398E-05 11456   0.622E-02
   1 F= -.19306031E+03 E0= -.19306031E+03  d E =-.916775E-24  mag=    -4.0000
  in kB     -34.42620  -164.63033   -27.92101     0.45852    -3.34830     0.13727
  largest force 1113.6 meV/Å
point 2
DAV:  35    -0.193207094813E+03    0.10454E-05   -0.73547E-06 11360   0.690E-02
   1 F= -.19320709E+03 E0= -.19320709E+03  d E =-.232625E-17  mag=    -4.0000
  in kB      -1.92655   -95.53553   -12.09020    -0.73019     1.16101     1.62368
  largest force 396.4 meV/Å
point 3
DAV:  42    -0.193148690730E+03    0.99314E-06   -0.84847E-06 11256   0.735E-02
   1 F= -.19314869E+03 E0= -.19314869E+03  d E =-.684224E-53  mag=    -4.0000
  in kB       0.15220   -88.64230    -5.28644     2.22408     2.59303     1.07797
  largest force 650.2 meV/Å
point 4
DAV:  34    -0.193252973676E+03   -0.75340E-06   -0.68688E-06 10664   0.387E-02
   1 F= -.19325297E+03 E0= -.19325297E+03  d E =-.201121E-15  mag=    -4.0000
  in kB     -12.59001  -109.64483   -12.88241     3.18930     0.39048    -0.05850
  largest force 168.1 meV/Å
point 5
DAV:  30    -0.193292269124E+03   -0.13068E-07   -0.78381E-07  7408   0.338E-02
   1 F= -.19329227E+03 E0= -.19329227E+03  d E =-.103030E-19  mag=    -4.0000
  in kB     -10.51845   -97.98672   -13.23873     4.97978     0.43366    -0.16748
  largest force 228.5 meV/Å
point 6
DAV:  25    -0.193339071464E+03   -0.57826E-06   -0.10198E-06  7320   0.228E-02
   1 F= -.19333907E+03 E0= -.19333907E+03  d E =-.554606E-12  mag=    -4.0000
  in kB      -7.36604   -83.35216   -12.35571     2.53240    -0.24693    -0.17472
  largest force 587.0 meV/Å
point 7
DAV:  28    -0.193390556350E+03   -0.11068E-05   -0.76318E-06 11696   0.811E-02
   1 F= -.19339056E+03 E0= -.19339056E+03  d E =-.509847E-21  mag=    -4.0000
  in kB      -2.18075   -69.89801   -10.16847     5.08400    -1.43559     0.80397
  largest force 738.4 meV/Å
point 8
DAV:  28    -0.193384027903E+03   -0.12055E-05   -0.73786E-06 11952   0.700E-02
   1 F= -.19338403E+03 E0= -.19338403E+03  d E =-.147250E-90  mag=    -4.0000
  in kB      -8.04743   -66.52844    -9.68388    -6.47245    -0.55109     0.78661
  largest force 1160.7 meV/Å
point 9
DAV:  25    -0.193428207508E+03   -0.88956E-06   -0.63959E-06 10800   0.684E-02
   1 F= -.19342821E+03 E0= -.19342821E+03  d E =-.113094E-19  mag=    -4.0000
  in kB     -11.03866   -79.01655   -11.60412     2.10812    -1.76346     0.68512
  largest force 209.7 meV/Å
point 10
DAV:  23    -0.193454652770E+03   -0.85322E-06   -0.15312E-06  7968   0.515E-02
   1 F= -.19345465E+03 E0= -.19345465E+03  d E =-.556736E-20  mag=    -4.0000
  in kB     -11.00170   -75.80703   -11.92545     3.35990    -0.82799    -0.11255
  largest force 122.1 meV/Å
point 11
DAV:  23    -0.193493105886E+03    0.94774E-06   -0.85191E-06 10552   0.598E-02
   1 F= -.19349311E+03 E0= -.19349311E+03  d E =-.144422E-13  mag=    -4.0000
  in kB     -10.76737   -73.01509   -12.51536     1.35995    -0.86482     0.04870
  largest force 214.3 meV/Å
point 12
DAV:  21    -0.193522978763E+03   -0.74585E-06   -0.86597E-06 12488   0.140E-01
   1 F= -.19352298E+03 E0= -.19352298E+03  d E =-.675133E-18  mag=    -4.0000
  in kB      -9.91844   -63.67924   -12.77211     1.65882     0.62160     0.03525
  largest force 632.3 meV/Å
point 13
DAV:  42    -0.193497530955E+03   -0.74846E-06   -0.37346E-06  9320   0.137E-02
   1 F= -.19349753E+03 E0= -.19349753E+03  d E =-.977927E-79  mag=    -4.0000
  in kB     -14.18639   -63.80878   -12.17495    -4.97977    -0.08076    -0.53602
  largest force 616.6 meV/Å
point 14
DAV:  31    -0.193537566276E+03    0.91491E-06   -0.60628E-06  9560   0.665E-02
   1 F= -.19353757E+03 E0= -.19353757E+03  d E =-.338518-100  mag=    -4.0000
  in kB     -11.30699   -65.71524   -11.29553    -1.81562    -0.80817    -0.05484
  largest force 398.9 meV/Å
point 15
DAV:  30    -0.193550792613E+03   -0.46034E-06   -0.34634E-06  9280   0.268E-02
   1 F= -.19355079E+03 E0= -.19355079E+03  d E =-.191408E-89  mag=    -4.0000
  in kB     -11.95272   -65.22435   -12.18853    -0.17020     0.05848     0.30525
  largest force 199.9 meV/Å
point 16
DAV:  26    -0.193555809949E+03    0.11780E-05   -0.64754E-06  9256   0.688E-02
   1 F= -.19355581E+03 E0= -.19355581E+03  d E =-.137781E-86  mag=    -4.0000
  in kB     -11.60780   -59.46989   -11.29148    -0.38930     0.02730    -0.08542
  largest force 188.6 meV/Å
point 17
DAV:  27    -0.193559658643E+03    0.36154E-07   -0.81131E-06 11664   0.458E-02
   1 F= -.19355966E+03 E0= -.19355966E+03  d E =-.101265E-78  mag=    -4.0000
  in kB     -11.25175   -58.93883   -12.02021    -2.62341     0.25195     0.08739
  largest force 164.9 meV/Å
point 18
DAV:  29    -0.193560397430E+03   -0.63871E-06   -0.75244E-07  7512   0.162E-02
   1 F= -.19356040E+03 E0= -.19356040E+03  d E =-.551320E-68  mag=    -4.0000
  in kB     -12.97024   -58.02967   -12.43055    -1.22199    -0.55761    -0.22377
  largest force 230.3 meV/Å
```

The last point's cell, positions and forces are:

```
  volume of cell :      359.14
      direct lattice vectors                 reciprocal lattice vectors
     4.767526568  0.354800025  0.039764133     0.211055891 -0.017295670 -0.001963128
     0.537364681  6.538534044  0.165885961    -0.011209905  0.154806117 -0.037262091
     0.340604754  2.832356512 11.664615544    -0.000560060 -0.002142584  0.086265965

 POSITION                                       TOTAL-FORCE (eV/Angst)
 -----------------------------------------------------------------------------------
      2.17707      6.70371      5.48163         0.004349      0.012588      0.013668
      1.49975      1.88995      3.31193         0.012159      0.035219     -0.006570
      4.36164      5.97248      4.10987         0.025373     -0.037171     -0.008894
      1.59053      5.42282      7.71246        -0.009833     -0.013592      0.008466
      4.97573      4.43273      1.82010        -0.015687     -0.003500      0.045267
      4.57364      4.80707     11.07915         0.016806      0.019794      0.002449
      2.28829      3.94222      9.95639        -0.014005      0.000187     -0.018504
      1.93315      5.86679      0.38449         0.044241      0.079637      0.023863
      4.31567      7.50440      6.58294         0.008925      0.010108     -0.003153
      2.10383      7.80713      7.77435         0.008465      0.001944      0.005569
      3.82040      6.23765      8.74371         0.024634     -0.003066      0.024679
      1.96560      5.30906      3.09863         0.002860     -0.012369     -0.004983
      3.87576      3.20915      3.80263         0.127465      0.080117      0.010504
      4.77499      3.66117      8.64998         0.022772      0.045193      0.026777
      1.95051      2.64086      0.46630         0.013067     -0.026836     -0.047899
      1.22555      6.45453     10.07584        -0.005194      0.014150      0.072309
      4.67491      8.65451     11.27464        -0.021951      0.013750     -0.017190
      3.70938      7.17045      1.85707        -0.005047      0.017353     -0.038050
      1.44156      3.88430      5.27012        -0.019449     -0.011438     -0.038222
      3.71575      5.02893      6.56692        -0.013520     -0.007100     -0.003160
      3.02365      6.51537      7.09839        -0.015316     -0.009949     -0.023410
      3.11257      3.65980     11.56538        -0.044253      0.080003      0.081672
      2.84596      6.84409      3.57555         0.000682     -0.027712      0.000468
      0.98901      4.27581      0.15242         0.011368     -0.207452     -0.099368
      0.58651      3.83712      3.75820        -0.144606     -0.012714      0.031062
      0.63433      4.75780      9.29255        -0.014304     -0.037146     -0.037351
 -----------------------------------------------------------------------------------
    total drift:                                0.006298      0.006519      0.003678
```

The levels, in eV, are:

```
on the mesh  k = 0.0000 0.0000 0.0000  spin 2  highest filled -1.5772  lowest empty 0.1813
on the mesh  k = 0.5000 0.0000 0.0000  spin 1  highest filled -1.8252  lowest empty 0.1090
```

The gap is 0.1090 − (-1.5772) = 1.6862 eV.

The table follows the longest of each kind of bond that the unstrained crystal has, which are the contacts within 1.2 times an atom's nearest distance and under 1 Å longer than the sum of the covalent radii, or else under 1.1 times that sum, counting only a cation's distances to anions. Together, the steps are:

| strain (%) | stress (GPa) | energy (meV/atom) | volume (Å³/atom) | space group | gap on the mesh (eV) | cell's moment (μB) | largest atom's moment (μB) | longest Co–F (Å) | longest V–F (Å) |
| --- | --- | --- | --- | --- | --- | --- | --- | --- | --- |
| 0.00 | -0.013 | 0.00 | 11.715 | P1 | 2.280 | 4.00 | 3.09 | 2.058 | 1.940 |
| 3.00 | 1.924 | 2.09 | 11.885 | P1 | 2.271 | 4.00 | 3.09 | 2.052 | 1.937 |
| 6.09 | 3.869 | 8.52 | 12.071 | P1 | 2.289 | 4.00 | 3.09 | 2.083 | 1.935 |
| 9.28 | 5.879 | 19.48 | 12.281 | P1 | 2.284 | 4.00 | 3.09 | 2.123 | 1.932 |
| 12.56 | 7.883 | 35.23 | 12.510 | P1 | 2.249 | 4.00 | 3.09 | 2.182 | 1.930 |
| 15.94 | 9.713 | 55.80 | 12.757 | P1 | 2.133 | 4.00 | 3.09 | 2.311 | 1.927 |
| 19.43 | 10.249 | 80.11 | 13.087 | P1 | 1.962 | 4.00 | 3.08 | 2.606 | 1.922 |
| 23.14 | 4.626 | 92.60 | 13.813 | P1 | 1.686 | 4.00 | 3.08 | 3.323 | 1.904 |

At step 7 the atoms were still moving when the relaxation stopped, with a force of 230 meV/Å, so that row is no relaxed state. In the relaxed steps the other five stresses stay within 0.041 GPa of the unstrained cell's. The first step's rise in stress over its strain is 64.6 GPa, where the elastic tensor, calculated separately, gives 64.7 for a very small one. The work of a step is the mean of stress times volume at its two ends, times its logarithmic strain, summed over the components. Up to step 6 that comes to 79.7 meV per atom, against a rise in energy of 80.1.

The stress was at its highest in the last relaxed step, and the next step did not settle, so that stress, 10.25 GPa at a strain of 19.4%, is only a lower bound on this path's strength.

### The pull along [1 0 0]

In Cartesian axes the pull is along (1.00, 0.00, 0.00). Each step adds a strain of 3% to the last cell.

Step 1:

```
point 1
DAV:  50    -0.195793388156E+03    0.88230E-06   -0.36775E-06 10350   0.348E-02
   1 F= -.19579339E+03 E0= -.19579339E+03  d E =-.172598E-16  mag=    -4.0001
  in kB     -70.63602   -46.63417   -35.85346     0.19018     2.76087    -0.03615
  largest force 1088.0 meV/Å
point 2
DAV:  33    -0.195617850191E+03    0.17600E-06   -0.23965E-06  8640   0.422E-02
   1 F= -.19561785E+03 E0= -.19561785E+03  d E =-.206400E-95  mag=    -4.0000
  in kB      -7.30833   -15.24253   -11.32640    -8.18805    -9.08822     2.48058
  largest force 1882.3 meV/Å
point 3
DAV:  33    -0.195880372285E+03   -0.12568E-05   -0.14090E-06  8565   0.335E-02
   1 F= -.19588037E+03 E0= -.19588037E+03  d E =-.642300E-17  mag=    -4.0000
  in kB     -49.01020   -25.97645   -19.27240     2.29997     2.71397    -0.18254
  largest force 270.2 meV/Å
point 4
DAV:  25    -0.195917092772E+03   -0.12742E-05   -0.63790E-06 10605   0.716E-02
   1 F= -.19591709E+03 E0= -.19591709E+03  d E =-.984326E-23  mag=    -4.0000
  in kB     -33.15517   -16.34183   -13.26890     0.21020     0.41750    -0.48491
  largest force 95.4 meV/Å
point 5
DAV:  48    -0.195874676390E+03   -0.13421E-05   -0.11196E-05  8610   0.106E-01
   1 F= -.19587468E+03 E0= -.19587468E+03  d E =-.167929E-16  mag=    -4.0002
  in kB     -17.63306    -3.07237     1.88253     0.91364    -1.03017     2.36863
  largest force 415.6 meV/Å
point 6
DAV:  66    -0.195916423366E+03   -0.85274E-08   -0.82128E-06 15270   0.158E-02
   1 F= -.19591642E+03 E0= -.19591642E+03  d E =-.736592E-26  mag=    -4.0000
  in kB     -32.07460   -15.73302   -14.69034    -0.00592    -0.32754     0.42631
  largest force 84.2 meV/Å
point 7
DAV:  29    -0.195916817211E+03   -0.70691E-06   -0.14021E-06  9315   0.370E-02
   1 F= -.19591682E+03 E0= -.19591682E+03  d E =-.781564E-28  mag=    -4.0000
  in kB     -27.19193   -12.02198   -16.42749    -0.94798     0.34209     1.00610
  largest force 104.4 meV/Å
point 8
DAV:  35    -0.195920696096E+03   -0.10252E-05   -0.53296E-06  8100   0.465E-02
   1 F= -.19592070E+03 E0= -.19592070E+03  d E =-.554029E-26  mag=    -4.0000
  in kB     -29.01919   -13.46318   -14.61246    -0.42045     0.02398     0.70908
  largest force 56.6 meV/Å
point 9
DAV:  26    -0.195921575092E+03   -0.35226E-06   -0.87889E-06 12405   0.823E-02
   1 F= -.19592158E+03 E0= -.19592158E+03  d E =-.352348E-28  mag=    -4.0000
  in kB     -28.20163   -12.66155   -12.82284    -0.10636    -0.27458    -0.12713
  largest force 123.2 meV/Å
point 10
DAV:  22    -0.195922874278E+03   -0.65318E-06   -0.74941E-07  8160   0.324E-02
   1 F= -.19592287E+03 E0= -.19592287E+03  d E =-.108341E-24  mag=    -4.0000
  in kB     -28.50001   -13.96092   -14.21608    -0.15330    -0.14117     0.07739
  largest force 24.8 meV/Å
point 11
DAV:   9    -0.195923015373E+03   -0.88737E-06   -0.10095E-05 11865   0.586E-02
   1 F= -.19592302E+03 E0= -.19592302E+03  d E =-.252482E-24  mag=    -4.0000
  in kB     -28.31703   -13.17162   -14.06605    -0.19270     0.20078    -0.12841
  largest force 17.7 meV/Å
```

The last point's cell, positions and forces are:

```
  volume of cell :      309.25
      direct lattice vectors                 reciprocal lattice vectors
     5.002436416  0.000950145  0.016110372     0.199906138 -0.001987126 -0.000984278
     0.052220904  5.246543010  0.013955254     0.000068913  0.190687842 -0.032644434
     0.078103888  2.018093705 11.788573758    -0.000273275 -0.000223020  0.084867893

 POSITION                                       TOTAL-FORCE (eV/Angst)
 -----------------------------------------------------------------------------------
      2.11129      5.31300      5.40997        -0.002489      0.008306     -0.004110
      1.16911      1.19066      3.08274         0.002809     -0.002537      0.000781
      4.20412      4.46673      3.94978         0.004112     -0.002686      0.001058
      1.37151      4.14927      7.68564        -0.006801      0.004001     -0.001498
      4.61938      2.94606      1.79246         0.002497      0.001057     -0.002138
      4.38720      3.62170     11.12839        -0.002631     -0.000483     -0.002800
      1.98736      2.86181     10.01694         0.001818     -0.000611      0.003641
      1.13585      4.87288      0.44160        -0.004598     -0.000882     -0.001588
      4.35626      5.83611      6.45721         0.015359      0.000129     -0.001268
      2.17467      6.43725      7.67661         0.004904      0.014685      0.008595
      3.75950      4.70917      8.62365         0.001762     -0.003729      0.002349
      1.75097      3.87874      3.03411         0.000941     -0.000683      0.001703
      3.62637      1.80729      3.94863         0.000392     -0.009450     -0.000181
      4.60410      2.16411      8.81104        -0.001245      0.002424      0.001348
      1.81869      2.21222      0.45537        -0.002888     -0.001166      0.003458
      0.89677      5.27801     10.07716        -0.001232      0.002432      0.003624
      3.74246      6.25260     11.31998        -0.005846     -0.002041     -0.002997
      3.36623      0.40215      1.64349        -0.000699      0.001544     -0.007160
      0.84054      2.71846      5.30115         0.002263     -0.004622      0.002170
      3.39557      3.46227      6.50249        -0.009722     -0.012930     -0.001604
      2.95176      5.05553      7.00405         0.001634     -0.002563      0.000368
      2.74797      2.60401     11.70349        -0.002963      0.002652     -0.003362
      2.73732      5.46528      3.45927         0.002727      0.003676      0.003556
      0.22636      3.25492      0.09099        -0.003800      0.000763      0.001986
      0.24570      2.82250      3.67866         0.006103      0.004799     -0.005130
      0.36717      3.63853      9.23675        -0.002407     -0.002083     -0.000800
 -----------------------------------------------------------------------------------
    total drift:                               -0.015475      0.007304     -0.002895
```

The levels, in eV, are:

```
on the mesh  k = 0.5000 0.5000 0.5000  spin 2  highest filled -0.9166  lowest empty 1.4161
on the mesh  k = 0.0000 0.5000 0.5000  spin 1  highest filled -0.9994  lowest empty 1.3373
```

The gap is 1.3373 − (-0.9166) = 2.2539 eV.

Step 2:

```
point 1
DAV:  56    -0.195670488030E+03    0.56883E-06   -0.33438E-06  9180   0.389E-02
   1 F= -.19567049E+03 E0= -.19567049E+03  d E =-.364500E-14  mag=    -4.0000
  in kB     -83.09680   -45.80392   -34.90835    -0.92691     2.23009    -0.18222
  largest force 1094.3 meV/Å
point 2
DAV:  27    -0.195581721118E+03   -0.10055E-05   -0.50743E-06 10200   0.415E-02
   1 F= -.19558172E+03 E0= -.19558172E+03  d E =-.115747E-49  mag=    -4.0000
  in kB     -23.90304   -13.87962   -13.36800    -6.42941    -7.85988     1.66665
  largest force 1526.4 meV/Å
point 3
DAV:  64    -0.195752123141E+03    0.63035E-06   -0.99653E-07  9540   0.134E-02
   1 F= -.19575212E+03 E0= -.19575212E+03  d E =-.348790E-18  mag=    -4.0000
  in kB     -63.40978   -24.11525   -18.90552     1.48378     2.91278    -0.86373
  largest force 271.0 meV/Å
point 4
DAV:  34    -0.195794843533E+03   -0.12947E-05   -0.73303E-06 12930   0.220E-02
   1 F= -.19579484E+03 E0= -.19579484E+03  d E =-.686736E-18  mag=    -4.0000
  in kB     -44.42532   -15.78458   -13.77681     0.53492     0.17026     0.76593
  largest force 83.9 meV/Å
point 5
DAV:  59    -0.195717211585E+03    0.23862E-06   -0.17304E-06 10890   0.661E-02
   1 F= -.19571721E+03 E0= -.19571721E+03  d E =-.668321E-83  mag=    -4.0000
  in kB     -36.31767   -10.10509    -5.11069    -1.65457    -1.52868    -5.04829
  largest force 623.0 meV/Å
point 6
DAV:  74    -0.195797015163E+03   -0.55884E-06   -0.52132E-07  8460   0.351E-02
   1 F= -.19579702E+03 E0= -.19579702E+03  d E =-.369475E-15  mag=    -4.0000
  in kB     -42.17160   -12.42998   -13.39053    -0.10831    -0.31869     0.17318
  largest force 65.3 meV/Å
point 7
DAV:  33    -0.195796345197E+03   -0.38853E-06   -0.83354E-07  9390   0.946E-03
   1 F= -.19579635E+03 E0= -.19579635E+03  d E =-.563281E-17  mag=    -4.0000
  in kB     -42.88548   -13.84141   -14.92489    -0.43856    -0.47903     0.01631
  largest force 149.7 meV/Å
point 8
DAV:  25    -0.195797807416E+03    0.71513E-06   -0.10295E-06  8490   0.453E-02
   1 F= -.19579781E+03 E0= -.19579781E+03  d E =-.101951E-16  mag=    -4.0000
  in kB     -42.32907   -13.71558   -13.12613    -0.16362    -0.18677    -0.03769
  largest force 30.3 meV/Å
point 9
DAV:  18    -0.195798079292E+03    0.61314E-06   -0.36091E-07  7800   0.212E-02
   1 F= -.19579808E+03 E0= -.19579808E+03  d E =-.955657E-17  mag=    -4.0000
  in kB     -42.46099   -13.71922   -13.53103     0.03334    -0.06648    -0.00095
  largest force 21.9 meV/Å
point 10
DAV:   7    -0.195798289206E+03   -0.74157E-06   -0.58528E-06 12900   0.315E-02
   1 F= -.19579829E+03 E0= -.19579829E+03  d E =-.135919E-16  mag=    -4.0000
  in kB     -42.01956   -13.16682   -13.18128    -0.09176    -0.12517    -0.00687
  largest force 4.5 meV/Å
```

The last point's cell, positions and forces are:

```
  volume of cell :      314.25
      direct lattice vectors                 reciprocal lattice vectors
     5.152526881 -0.001418028  0.024453039     0.194085179 -0.001917199 -0.001301344
     0.051392066  5.189227066  0.019716470     0.000209388  0.192830002 -0.032938138
     0.098701273  2.008841196 11.761002441    -0.000403886 -0.000319279  0.085084690

 POSITION                                       TOTAL-FORCE (eV/Angst)
 -----------------------------------------------------------------------------------
      2.21298      5.29665      5.43283         0.001106      0.000296      0.001511
      1.21797      1.21934      3.11788        -0.003771      0.002445     -0.000660
      4.27999      4.42686      3.92441         0.004011     -0.001884      0.001028
      1.46302      4.11353      7.68995         0.000439      0.000014     -0.000059
      4.78283      2.91268      1.79523         0.000094      0.000463     -0.000698
      4.53069      3.58729     11.10223        -0.001078     -0.001004     -0.000180
      2.06897      2.83903      9.98078        -0.001401      0.000570     -0.000406
      1.19896      4.80926      0.41689         0.001243      0.001683      0.000493
      4.48520      5.73021      6.43616        -0.002988     -0.000694      0.000661
      2.33724      6.36817      7.72033         0.000706     -0.002868     -0.001984
      3.92044      4.60817      8.59779        -0.000547     -0.000544     -0.000342
      1.75223      3.87994      3.07200         0.001925      0.002247      0.000088
      3.75134      1.79511      3.93422        -0.000171     -0.000527     -0.000204
      4.81648      2.11069      8.78023         0.000267     -0.000507     -0.000258
      1.85210      2.18850      0.43042        -0.002165      0.001992     -0.000717
      0.91641      5.23154     10.04572        -0.000890     -0.000769     -0.000214
      3.90004      6.20331     11.32116         0.000800     -0.001418     -0.000148
      3.40721      0.41827      1.64237         0.000602     -0.001299      0.000570
      0.78972      2.73939      5.32057        -0.000849      0.000583      0.000897
      3.44787      3.38242      6.47777         0.001090      0.003670      0.001918
      3.07172      4.98258      7.00849         0.001110     -0.000468     -0.001547
      2.84948      2.58915     11.65867        -0.000493     -0.000114     -0.000454
      2.79712      5.43359      3.47077         0.000012      0.000233      0.000336
      0.23726      3.21788      0.08793         0.000681     -0.001828      0.000384
      0.22848      2.82073      3.68436        -0.001681     -0.000169     -0.000418
      0.41951      3.58821      9.20985         0.001947     -0.000103      0.000402
 -----------------------------------------------------------------------------------
    total drift:                               -0.002881      0.018651     -0.019349
```

The levels, in eV, are:

```
on the mesh  k = 0.5000 0.5000 0.5000  spin 2  highest filled -1.0621  lowest empty 1.2747
on the mesh  k = 0.0000 0.5000 0.5000  spin 1  highest filled -1.1510  lowest empty 1.1808
```

The gap is 1.1808 − (-1.0621) = 2.2429 eV.

Step 3:

```
point 1
DAV:  60    -0.195460579917E+03   -0.10349E-05   -0.66769E-06 10740   0.368E-02
   1 F= -.19546058E+03 E0= -.19546058E+03  d E =-.837584E-52  mag=    -4.0000
  in kB     -95.38372   -44.62933   -33.60690    -1.67638     1.69187    -0.28380
  largest force 1113.6 meV/Å
point 2
DAV:  50    -0.195564968152E+03   -0.18073E-07   -0.11556E-06  8310   0.434E-02
   1 F= -.19556497E+03 E0= -.19556497E+03  d E =-.651092E-72  mag=    -4.0000
  in kB     -52.84301   -14.42081   -14.04504    -1.82916    -1.79744     3.41142
  largest force 302.1 meV/Å
point 3
DAV:  54    -0.195266846810E+03   -0.70275E-06   -0.43023E-06 12510   0.789E-02
   1 F= -.19526685E+03 E0= -.19526685E+03  d E =-.111995E-25  mag=    -4.0000
  in kB     -23.04934    20.73884    13.71028    -5.32615    -0.21307    -7.71370
  largest force 1610.4 meV/Å
point 4
DAV: 101    -0.195580626834E+03    0.41538E-07   -0.98232E-06  8715   0.584E-02
   1 F= -.19558063E+03 E0= -.19558063E+03  d E =-.248218E-69  mag=    -4.0005
  in kB     -56.50759   -12.31882   -14.11574     1.95116     0.14976    -0.79321
  largest force 169.8 meV/Å
point 5
DAV:  29    -0.195584747825E+03   -0.25003E-06   -0.29806E-06  8880   0.443E-02
   1 F= -.19558475E+03 E0= -.19558475E+03  d E =-.304099E-61  mag=    -4.0000
  in kB     -55.95854   -13.27512   -13.13743     0.34272     0.24308    -0.04825
  largest force 83.7 meV/Å
point 6
DAV:  45    -0.195568775433E+03   -0.43881E-07   -0.45405E-06 12180   0.372E-02
   1 F= -.19556878E+03 E0= -.19556878E+03  d E =-.159844E-36  mag=    -4.0000
  in kB     -54.83337    -9.42903   -11.12976    -2.87375     1.08162     1.42768
  largest force 313.3 meV/Å
point 7
DAV:  72    -0.195587212224E+03    0.45936E-05   -0.25446E-05 10275   0.218E-01
   1 F= -.19558721E+03 E0= -.19558721E+03  d E =-.857332E-66  mag=    -4.0000
  in kB     -56.73563   -14.43796   -13.87074    -0.46432    -0.09549     0.16615
  largest force 37.6 meV/Å
point 8
DAV:  55    -0.195587268938E+03   -0.12289E-05   -0.76627E-06 10650   0.722E-02
   1 F= -.19558727E+03 E0= -.19558727E+03  d E =-.349716E-68  mag=    -4.0000
  in kB     -56.62967   -14.89267   -13.82287    -0.50681    -0.32227     0.34999
  largest force 48.2 meV/Å
point 9
DAV:  40    -0.195482293587E+03    0.54487E-06   -0.15278E-06  9405   0.418E-02
   1 F= -.19548229E+03 E0= -.19548229E+03  d E =-.129870E-14  mag=    -4.0000
  in kB     -54.83692     1.63153   -10.54778     2.78632     4.17854    -2.07833
  largest force 1044.1 meV/Å
point 10
DAV:  81    -0.195586320744E+03   -0.60691E-05   -0.40135E-05 13335   0.658E-02
   1 F= -.19558632E+03 E0= -.19558632E+03  d E =-.103089E-56  mag=    -3.9999
  in kB     -56.63414   -13.97857   -12.27958    -0.24640    -0.38871    -0.70746
  largest force 106.3 meV/Å
point 11
DAV:  25    -0.195588377176E+03    0.91596E-06   -0.12558E-05 13830   0.149E-01
   1 F= -.19558838E+03 E0= -.19558838E+03  d E =-.396765E-62  mag=    -4.0000
  in kB     -55.96840   -13.87852   -13.39907    -0.52782    -0.22334     0.09913
  largest force 47.3 meV/Å
point 12
DAV:  21    -0.195589781283E+03   -0.61900E-06   -0.31343E-06 11085   0.559E-02
   1 F= -.19558978E+03 E0= -.19558978E+03  d E =-.605878E-60  mag=    -4.0000
  in kB     -55.30399   -13.18963   -12.55607    -0.38549    -0.20336    -0.06543
  largest force 50.9 meV/Å
point 13
DAV:  40    -0.195592120540E+03   -0.71013E-06   -0.37145E-06 10050   0.218E-02
   1 F= -.19559212E+03 E0= -.19559212E+03  d E =-.111772E-54  mag=    -4.0000
  in kB     -54.85219   -12.51248   -12.48806    -0.60656    -0.23251    -0.24626
  largest force 62.4 meV/Å
point 14
DAV:  40    -0.195594871546E+03   -0.45126E-06   -0.88463E-07  8280   0.357E-02
   1 F= -.19559487E+03 E0= -.19559487E+03  d E =-.528087E-45  mag=    -4.0000
  in kB     -54.64405   -11.39211   -12.57598    -0.50683    -0.07479    -0.49701
  largest force 60.9 meV/Å
point 15
DAV:  28    -0.195595772422E+03   -0.97077E-06   -0.33550E-06 10200   0.520E-02
   1 F= -.19559577E+03 E0= -.19559577E+03  d E =-.134043E-43  mag=    -4.0000
  in kB     -55.57811   -12.05939   -13.98721    -0.62686    -0.14613    -0.35467
  largest force 64.8 meV/Å
point 16
DAV:  55    -0.195595756229E+03    0.98331E-06   -0.45521E-06 10050   0.523E-02
   1 F= -.19559576E+03 E0= -.19559576E+03  d E =-.235879E-45  mag=    -4.0000
  in kB     -55.66553   -12.12203   -13.98426    -0.50200    -0.14497    -0.29530
  largest force 65.5 meV/Å
point 17
DAV:  25    -0.195596491710E+03   -0.10194E-05   -0.96361E-06 11325   0.618E-02
   1 F= -.19559649E+03 E0= -.19559649E+03  d E =-.127361E-46  mag=    -4.0000
  in kB     -55.37566   -13.39457   -13.25209    -0.24435    -0.43024     0.23370
  largest force 37.1 meV/Å
point 18
DAV:  24    -0.195596623900E+03   -0.11958E-05   -0.20869E-06 11070   0.503E-02
   1 F= -.19559662E+03 E0= -.19559662E+03  d E =-.145423E-42  mag=    -4.0000
  in kB     -56.15619   -13.50607   -12.81303    -0.04770    -0.01782    -0.36997
  largest force 51.0 meV/Å
point 19
DAV:  21    -0.195595812333E+03   -0.73414E-06   -0.69680E-06 11025   0.705E-02
   1 F= -.19559581E+03 E0= -.19559581E+03  d E =-.119640E-44  mag=    -4.0000
  in kB     -56.16703   -13.05712   -13.20938     0.10603     0.31451     0.35101
  largest force 42.9 meV/Å
point 20
DAV:  21    -0.195597102157E+03   -0.87544E-06   -0.47144E-06 10470   0.339E-02
   1 F= -.19559710E+03 E0= -.19559710E+03  d E =-.663434E-43  mag=    -4.0000
  in kB     -55.86893   -12.93518   -13.41946    -0.25040     0.01049    -0.13722
  largest force 10.4 meV/Å
point 21
DAV:  20    -0.195596655879E+03   -0.80882E-06   -0.62087E-06 10815   0.249E-02
   1 F= -.19559666E+03 E0= -.19559666E+03  d E =-.539009E-45  mag=    -4.0000
  in kB     -55.73072   -13.32806   -12.95841     0.00037    -0.16939     0.22540
  largest force 16.4 meV/Å
point 22
DAV:  18    -0.195596947653E+03   -0.34569E-06   -0.12953E-06  8280   0.283E-02
   1 F= -.19559695E+03 E0= -.19559695E+03  d E =-.151408E-43  mag=    -4.0000
  in kB     -55.82816   -13.13976   -13.12508    -0.05133    -0.05779     0.02051
  largest force 1.9 meV/Å
```

The last point's cell, positions and forces are:

```
  volume of cell :      318.50
      direct lattice vectors                 reciprocal lattice vectors
     5.307120545 -0.013638076  0.027131629     0.188429419 -0.001505398 -0.001406909
     0.041071891  5.125775159  0.016219819     0.000669963  0.195191289 -0.032933532
     0.103254362  1.976167455 11.714499618    -0.000437344 -0.000266774  0.085413153

 POSITION                                       TOTAL-FORCE (eV/Angst)
 -----------------------------------------------------------------------------------
      2.28766      5.27940      5.43917        -0.000517      0.000446      0.000085
      1.22226      1.27567      3.10101         0.000236      0.000029      0.000335
      4.39081      4.34355      3.88402        -0.000409      0.000552     -0.000108
      1.54070      4.04422      7.66641        -0.000114     -0.000491      0.000014
      4.95536      2.88340      1.78893        -0.000050     -0.000408     -0.001132
      4.66435      3.52339     11.04759        -0.000243     -0.000299     -0.000703
      2.13911      2.78745      9.93123         0.000999     -0.001035      0.000337
      1.26083      4.74241      0.39840         0.000565      0.000167     -0.000426
      4.58700      5.60942      6.38751        -0.000221      0.001130      0.000101
      2.48166      6.26183      7.75411         0.000081     -0.000164      0.001096
      4.07025      4.46214      8.53252         0.000136     -0.000605     -0.000242
      1.79626      3.89393      3.16213        -0.000680     -0.000047      0.000311
      3.81639      1.74613      3.90346         0.000500      0.000848     -0.000066
      5.03614      2.01725      8.71529         0.000415     -0.000225      0.000122
      1.88613      2.16845      0.39854         0.000035      0.000856      0.000486
      0.92182      5.15853      9.98609         0.000053     -0.000018     -0.000112
      4.04365      6.12206     11.29032         0.001218     -0.001152     -0.000676
      3.45841      0.42821      1.63956        -0.000914      0.000471     -0.001621
      0.70211      2.70321      5.33848        -0.000160      0.000559      0.000251
      3.47391      3.28760      6.40386        -0.000835      0.000505     -0.001071
      3.17294      4.88441      6.98584        -0.000107     -0.000439     -0.000618
      2.94108      2.54986     11.59924         0.000011      0.000662      0.000807
      2.84193      5.38919      3.46981         0.000698     -0.000904      0.000823
      0.24698      3.18088      0.07603        -0.000795      0.000978      0.001245
      0.19528      2.80137      3.68611         0.000116     -0.000102      0.000711
      0.46369      3.51020      9.15933        -0.000018     -0.001315      0.000051
 -----------------------------------------------------------------------------------
    total drift:                                0.030095     -0.022536      0.028946
```

The levels, in eV, are:

```
on the mesh  k = 0.5000 0.5000 0.5000  spin 2  highest filled -1.1483  lowest empty 1.1605
on the mesh  k = 0.0000 0.5000 0.0000  spin 1  highest filled -1.2617  lowest empty 1.0568
```

The gap is 1.0568 − (-1.1483) = 2.2051 eV.

Step 4:

```
point 1
DAV:  55    -0.195174472770E+03    0.14181E-06   -0.86067E-07  7136   0.267E-02
   1 F= -.19517447E+03 E0= -.19517447E+03  d E =-.208896E-57  mag=    -4.0000
  in kB    -107.54655   -41.39686   -32.33352    -0.97473     2.19111    -0.67545
  largest force 1114.6 meV/Å
point 2
DAV:  40    -0.195244396282E+03   -0.62295E-06   -0.35887E-06 10032   0.289E-02
   1 F= -.19524440E+03 E0= -.19524440E+03  d E =-.974374E-64  mag=    -4.0000
  in kB     -66.65447   -14.15949   -11.98777    -0.37188    -1.91923     4.67056
  largest force 426.7 meV/Å
point 3
DAV:  70    -0.195046781498E+03   -0.11916E-05   -0.57722E-06 12136   0.935E-02
   1 F= -.19504678E+03 E0= -.19504678E+03  d E =-.193670E-26  mag=    -4.0000
  in kB     -33.15670    15.66496    12.08026    -2.24974    -3.50217    -2.77506
  largest force 1429.1 meV/Å
point 4
DAV:  72    -0.195284058925E+03    0.12174E-05   -0.68757E-06 12400   0.947E-02
   1 F= -.19528406E+03 E0= -.19528406E+03  d E =-.474684E-35  mag=    -4.0000
  in kB     -71.38647   -13.45089   -15.25800     1.16085    -0.17235     0.44159
  largest force 164.0 meV/Å
point 5
DAV:  28    -0.195295045030E+03   -0.11929E-05   -0.34677E-06  8760   0.453E-02
   1 F= -.19529505E+03 E0= -.19529505E+03  d E =-.710107E-38  mag=    -4.0000
  in kB     -68.98840   -13.74005   -12.99273    -0.46716    -0.48150    -0.43205
  largest force 52.3 meV/Å
point 6
DAV:  20    -0.195292077874E+03   -0.96900E-06   -0.56390E-07  7136   0.248E-02
   1 F= -.19529208E+03 E0= -.19529208E+03  d E =-.135372E-33  mag=    -4.0000
  in kB     -68.92011   -12.12581   -12.54260    -0.10401     0.33910    -0.01510
  largest force 63.0 meV/Å
point 7
DAV:  17    -0.195294827415E+03    0.57452E-06   -0.64576E-06  8480   0.539E-02
   1 F= -.19529483E+03 E0= -.19529483E+03  d E =-.373247E-36  mag=    -4.0000
  in kB     -68.83348   -13.23619   -13.25440     0.04128    -0.31003    -0.05163
  largest force 43.8 meV/Å
point 8
DAV:  13    -0.195294973974E+03    0.27556E-06   -0.62021E-06  8672   0.614E-02
   1 F= -.19529497E+03 E0= -.19529497E+03  d E =-.123423E-35  mag=    -4.0000
  in kB     -68.84843   -13.30584   -12.83606     0.08649    -0.16381     0.00886
  largest force 20.1 meV/Å
point 9
DAV:  19    -0.195294752582E+03   -0.54378E-06   -0.50231E-07  7160   0.216E-02
   1 F= -.19529475E+03 E0= -.19529475E+03  d E =-.745065E-35  mag=    -4.0000
  in kB     -68.71321   -12.86749   -12.85769    -0.05703    -0.01365    -0.12490
  largest force 18.9 meV/Å
```

The last point's cell, positions and forces are:

```
  volume of cell :      324.70
      direct lattice vectors                 reciprocal lattice vectors
     5.466421439 -0.025024171  0.041482869     0.182944214 -0.001129651 -0.001890942
     0.031551230  5.080287874  0.017537861     0.001152223  0.196946103 -0.033028663
     0.133036621  1.961246949 11.699330194    -0.000650401 -0.000291226  0.085531195

 POSITION                                       TOTAL-FORCE (eV/Angst)
 -----------------------------------------------------------------------------------
      2.42059      5.28523      5.48164        -0.001122      0.002194     -0.004327
      1.27361      1.31942      3.18970         0.000352     -0.003395      0.002062
      4.44794      4.31043      3.83732        -0.004379      0.004773      0.001708
      1.65449      4.01219      7.67480        -0.004365     -0.002997      0.000558
      5.14667      2.83594      1.80581        -0.004554     -0.001093      0.002763
      4.81065      3.47918     11.03656         0.002556      0.003504      0.000138
      2.24140      2.75155      9.90438         0.004431     -0.001084      0.001093
      1.30135      4.67854      0.36199        -0.011008     -0.008073      0.001697
      4.74633      5.49012      6.36279         0.000188      0.002010     -0.001718
      2.69979      6.17465      7.82507        -0.004575      0.011824      0.010497
      4.26608      4.32824      8.49259         0.001629      0.000119      0.003622
      1.79240      3.90708      3.21742        -0.002285     -0.000088      0.001151
      3.93962      1.74204      3.89219        -0.000953     -0.000470      0.001721
      5.29464      1.94365      8.69281        -0.000525      0.001630     -0.002645
      1.89076      2.13149      0.37084         0.001106     -0.003433      0.001131
      0.94494      5.10122      9.96051         0.005548     -0.001161     -0.002394
      4.19990      6.06215     11.31592        -0.004089      0.002936      0.000395
      3.46446      0.44940      1.63984        -0.004098      0.001730     -0.001595
      0.59543      2.77509      5.37342        -0.000789      0.000501     -0.004176
      3.52212      3.21099      6.36630         0.000071     -0.003261     -0.003332
      3.32538      4.80485      6.99282         0.008086     -0.009928     -0.013848
      3.04023      2.51789     11.56930         0.004874      0.003613     -0.003552
      2.89087      5.37405      3.49168         0.007435     -0.001800      0.005391
      0.23733      3.14084      0.06495         0.007599      0.001382      0.002995
      0.16413      2.81906      3.69703        -0.002410     -0.002091      0.002936
      0.54277      3.45442      9.12980         0.001277      0.002661     -0.002271
 -----------------------------------------------------------------------------------
    total drift:                                0.088989     -0.009398     -0.010733
```

The levels, in eV, are:

```
on the mesh  k = 0.5000 0.5000 0.5000  spin 2  highest filled -1.3168  lowest empty 0.9828
on the mesh  k = 0.0000 0.5000 0.0000  spin 1  highest filled -1.4234  lowest empty 0.8748
```

The gap is 0.8748 − (-1.3168) = 2.1916 eV.

Step 5:

```
point 1
DAV:  44    -0.194783250496E+03   -0.68366E-06   -0.87654E-06 11664   0.107E-01
   1 F= -.19478325E+03 E0= -.19478325E+03  d E =-.199632E-23  mag=    -4.0001
  in kB    -118.89868   -39.49599   -31.07221    -0.94752     2.13471    -0.87798
  largest force 1119.5 meV/Å
point 2
DAV:  49    -0.194829533053E+03    0.82106E-06   -0.40527E-06  9016   0.420E-02
   1 F= -.19482953E+03 E0= -.19482953E+03  d E =-.175334E-15  mag=    -4.0000
  in kB     -78.55988   -12.17091   -10.43942    -0.40085    -2.14171     4.63620
  largest force 538.6 meV/Å
point 3
DAV:  88    -0.194691092051E+03    0.11069E-05   -0.34572E-06  9672   0.285E-02
   1 F= -.19469109E+03 E0= -.19469109E+03  d E =-.140245E-23  mag=    -4.0000
  in kB     -48.13603    15.26238    11.51100    -0.31246    -3.95380    -0.59734
  largest force 1163.6 meV/Å
point 4
DAV:  79    -0.194880146308E+03   -0.12487E-05   -0.43836E-06  9976   0.195E-02
   1 F= -.19488015E+03 E0= -.19488015E+03  d E =-.237622E-15  mag=    -4.0000
  in kB     -83.51833   -13.14275   -14.52092     1.18202    -0.89371     1.08111
  largest force 154.8 meV/Å
point 5
DAV:  30    -0.194892355372E+03   -0.31344E-06   -0.95680E-06 12456   0.110E-01
   1 F= -.19489236E+03 E0= -.19489236E+03  d E =-.542319E-13  mag=    -4.0000
  in kB     -83.55833   -12.25108   -11.21335    -0.30383     0.59778    -0.03618
  largest force 134.4 meV/Å
point 6
DAV:  24    -0.194895195816E+03   -0.26467E-06   -0.61440E-06 11112   0.729E-02
   1 F= -.19489520E+03 E0= -.19489520E+03  d E =-.256262E-12  mag=    -4.0000
  in kB     -82.46367   -13.06458   -12.63947    -0.59701    -0.70978    -0.39847
  largest force 83.1 meV/Å
point 7
DAV:  26    -0.194895038639E+03   -0.11703E-05   -0.25746E-06  8880   0.323E-02
   1 F= -.19489504E+03 E0= -.19489504E+03  d E =-.545729E-15  mag=    -4.0000
  in kB     -82.55446   -12.44668   -12.71599     0.25839    -0.14667     0.17189
  largest force 56.2 meV/Å
point 8
DAV:  52    -0.194895062001E+03   -0.99397E-07   -0.64898E-06  9248   0.463E-02
   1 F= -.19489506E+03 E0= -.19489506E+03  d E =-.994632E-32  mag=    -4.0000
  in kB     -82.60404   -12.57482   -12.69167     0.24008    -0.18377     0.22053
  largest force 56.5 meV/Å
point 9
DAV:  26    -0.194895579120E+03    0.11159E-05   -0.10354E-05 11816   0.118E-01
   1 F= -.19489558E+03 E0= -.19489558E+03  d E =-.786499E-15  mag=    -4.0000
  in kB     -82.48692   -12.91831   -12.48723    -0.25854    -0.52870    -0.83869
  largest force 80.8 meV/Å
point 10
DAV:  25    -0.194896405007E+03   -0.97273E-06   -0.51721E-06 10424   0.709E-02
   1 F= -.19489641E+03 E0= -.19489641E+03  d E =-.186382E-17  mag=    -4.0000
  in kB     -81.90351   -12.61042   -12.46697    -0.14079    -0.13200    -0.09341
  largest force 30.7 meV/Å
point 11
DAV:  23    -0.194897023188E+03   -0.12058E-05   -0.74451E-06 11928   0.599E-02
   1 F= -.19489702E+03 E0= -.19489702E+03  d E =-.338914E-15  mag=    -4.0000
  in kB     -81.48626   -12.52594   -12.21134    -0.33921    -0.21100    -0.60046
  largest force 35.4 meV/Å
point 12
DAV:  30    -0.194898571664E+03   -0.10372E-05   -0.16985E-06  7632   0.460E-02
   1 F= -.19489857E+03 E0= -.19489857E+03  d E =-.452191E-13  mag=    -4.0000
  in kB     -80.55531   -12.78824   -12.27617    -0.17647    -0.31918    -0.67249
  largest force 55.6 meV/Å
point 13
DAV:  32    -0.194902899328E+03   -0.10682E-05   -0.65609E-06  9680   0.788E-02
   1 F= -.19490290E+03 E0= -.19490290E+03  d E =-.583366E-14  mag=    -4.0000
  in kB     -79.00165   -13.12009   -12.06388     0.11571    -0.44488    -0.89502
  largest force 61.8 meV/Å
point 14
DAV:  34    -0.194914945460E+03   -0.54372E-06   -0.81287E-06 11720   0.695E-02
   1 F= -.19491495E+03 E0= -.19491495E+03  d E =-.228464E-22  mag=    -4.0000
  in kB     -75.90923   -13.57093   -11.47099     0.32457    -0.67701    -0.99076
  largest force 126.2 meV/Å
point 15
DAV:  36    -0.194926883967E+03    0.26506E-06   -0.11045E-05 12432   0.671E-02
   1 F= -.19492688E+03 E0= -.19492688E+03  d E =-.111517E-41  mag=    -4.0000
  in kB     -69.15863   -13.78835    -9.85333     0.03938    -0.32756     0.47172
  largest force 285.5 meV/Å
point 16
DAV:  34    -0.194919480759E+03   -0.71296E-06   -0.20836E-06  8368   0.424E-02
   1 F= -.19491948E+03 E0= -.19491948E+03  d E =-.949055E-50  mag=    -4.0000
  in kB     -65.06046   -14.77167   -13.24703     2.63746    -1.33196     0.58193
  largest force 637.6 meV/Å
point 17
DAV:  33    -0.194939337687E+03    0.33355E-06   -0.86515E-06 11408   0.717E-02
   1 F= -.19493934E+03 E0= -.19493934E+03  d E =-.571318E-13  mag=    -4.0000
  in kB     -70.56479   -12.09360   -11.13326     0.07898     1.00414     0.36681
  largest force 187.6 meV/Å
point 18
DAV:  37    -0.194955660937E+03   -0.10190E-05   -0.72013E-06 11336   0.980E-02
   1 F= -.19495566E+03 E0= -.19495566E+03  d E =-.722685E-24  mag=    -4.0000
  in kB     -68.69145   -13.53709   -11.58845     0.52432    -0.02959    -0.02676
  largest force 191.8 meV/Å
point 19
DAV:  45    -0.194965437546E+03   -0.12878E-05   -0.10404E-05 10280   0.748E-02
   1 F= -.19496544E+03 E0= -.19496544E+03  d E =-.245975E-17  mag=    -4.0000
  in kB     -63.96892   -13.20025   -11.86969     1.89278    -0.29449     1.36183
  largest force 222.6 meV/Å
```

The last point's cell, positions and forces are:

```
  volume of cell :      340.13
      direct lattice vectors                 reciprocal lattice vectors
     5.629654873 -0.026958195 -0.101397955     0.177672100 -0.001059504  0.002575651
     0.029995442  5.037927607  0.003242096     0.000380951  0.198512402 -0.031626984
    -0.162509149  1.911585579 11.996450339     0.001501640 -0.000062604  0.083388309

 POSITION                                       TOTAL-FORCE (eV/Angst)
 -----------------------------------------------------------------------------------
      2.43853      5.34531      5.56987         0.023630      0.009550     -0.010278
      1.25752      1.38478      3.30341        -0.032249      0.014823      0.004932
      4.42124      4.31819      3.86738         0.049506     -0.012943      0.012842
      1.71602      3.97302      7.73859         0.087870      0.037393     -0.092933
      5.23697      2.95738      1.81039         0.048823      0.046955     -0.080680
      4.32855      3.52296     11.58306         0.081789     -0.048117     -0.042883
      2.14715      2.67898     10.11856        -0.010532      0.011326      0.003432
      1.21041      4.48967      0.16317         0.103212      0.083245      0.029975
      4.80652      5.46971      6.34307         0.016014      0.007203     -0.000697
      2.83123      6.07973      7.95595         0.080697     -0.086452     -0.090171
      4.38985      4.14397      8.39373        -0.016211      0.014258     -0.044780
      1.71305      3.93885      3.36078         0.022296      0.042531     -0.000501
      3.98032      1.76631      3.83134        -0.014774     -0.021814      0.001001
      5.47328      1.81645      8.71598         0.082241      0.030868     -0.023932
      1.65304      1.96504      0.38824         0.022417     -0.048632     -0.007001
      0.54127      4.81710     10.18715        -0.084683     -0.107112      0.028316
      3.96007      6.02793     11.51898         0.038415     -0.046078      0.001185
      3.31026      0.34015      1.65388        -0.066084     -0.015733      0.052905
      0.45019      2.80794      5.45591        -0.010469      0.003777      0.013311
      3.50230      3.19693      6.29101        -0.044244      0.002515     -0.017903
      3.41082      4.76710      6.98777        -0.077762      0.084824      0.102972
      2.69823      2.42663     11.88408        -0.157270      0.010577     -0.002620
      2.86637      5.37725      3.54543        -0.041077     -0.003025     -0.049824
      0.06450      3.02945      0.07226         0.026585      0.037243     -0.019236
      0.05703      2.86206      3.75947        -0.040159     -0.003314      0.032907
      0.60543      3.35543      9.09225        -0.087983     -0.043870      0.199663
 -----------------------------------------------------------------------------------
    total drift:                               -0.048496     -0.033354     -0.003618
```

The levels, in eV, are:

```
on the mesh  k = 0.5000 0.0000 0.5000  spin 1  highest filled -1.5477  lowest empty 0.4340
on the mesh  k = 0.0000 0.5000 0.5000  spin 1  highest filled -1.5991  lowest empty 0.3711
```

The gap is 0.3711 − (-1.5477) = 1.9188 eV.

The table follows the longest of each kind of bond that the unstrained crystal has, which are the contacts within 1.2 times an atom's nearest distance and under 1 Å longer than the sum of the covalent radii, or else under 1.1 times that sum, counting only a cation's distances to anions. Together, the steps are:

| strain (%) | stress (GPa) | energy (meV/atom) | volume (Å³/atom) | space group | gap on the mesh (eV) | cell's moment (μB) | largest atom's moment (μB) | longest Co–F (Å) | longest V–F (Å) |
| --- | --- | --- | --- | --- | --- | --- | --- | --- | --- |
| 0.00 | -0.004 | 0.00 | 11.715 | P1 | 2.280 | 4.00 | 3.09 | 2.058 | 1.940 |
| 3.00 | 1.463 | 1.73 | 11.894 | P1 | 2.254 | 4.00 | 3.09 | 2.054 | 1.945 |
| 6.09 | 2.855 | 6.53 | 12.086 | P1 | 2.243 | 4.00 | 3.09 | 2.052 | 1.951 |
| 9.27 | 4.253 | 14.27 | 12.250 | P1 | 2.205 | 4.00 | 3.09 | 2.062 | 1.958 |
| 12.55 | 5.567 | 25.89 | 12.488 | P1 | 2.192 | 4.00 | 3.09 | 2.084 | 1.971 |
| 15.91 | 5.152 | 38.56 | 13.082 | P1 | 1.919 | 4.00 | 3.09 | 2.104 | 2.017 |

At step 5 the atoms were still moving when the relaxation stopped, with a force of 223 meV/Å, so that row is no relaxed state. In the relaxed steps the other five stresses stay within 0.053 GPa of the unstrained cell's. The first step's rise in stress over its strain is 48.9 GPa, where the elastic tensor, calculated separately, gives 53.4 for a very small one. The work of a step is the mean of stress times volume at its two ends, times its logarithmic strain, summed over the components. Up to step 4 that comes to 25.7 meV per atom, against a rise in energy of 25.9.

The stress was at its highest in the last relaxed step, and the next step did not settle, so that stress, 5.57 GPa at a strain of 12.6%, is only a lower bound on this path's strength.

### The shear on (0 0 −1) along [1 0 0]

In Cartesian axes the plane's normal is (0.00, 0.00, -1.00), and the side that it faces slides along (1.00, 0.00, 0.00). Each step adds a strain of 4% to the last cell. Step 6, where the stress falls, started without a guess.

Step 1:

```
point 1
DAV:  63    -0.195865857848E+03   -0.73858E-06   -0.11228E-06  9630   0.192E-02
   1 F= -.19586586E+03 E0= -.19586586E+03  d E =-.504952E-35  mag=    -4.0001
  in kB     -14.31040   -12.96994    -5.65162    -5.88943    -1.22898    25.93430
  largest force 605.1 meV/Å
point 2
DAV:  46    -0.195912399947E+03   -0.10517E-05   -0.37761E-06 10530   0.300E-02
   1 F= -.19591240E+03 E0= -.19591240E+03  d E =-.152908E-70  mag=    -4.0000
  in kB     -14.61754   -15.95657   -13.57406    -0.50787    -1.27681     8.34698
  largest force 161.5 meV/Å
point 3
DAV:  81    -0.195896502755E+03   -0.40163E-07   -0.57613E-06 14490   0.976E-02
   1 F= -.19589650E+03 E0= -.19589650E+03  d E =-.917996E-23  mag=    -4.0000
  in kB     -12.89840   -14.08113   -17.78632     2.12654     1.77313     8.07653
  largest force 375.8 meV/Å
point 4
DAV:  60    -0.195923149502E+03   -0.30268E-07   -0.30843E-06 11205   0.181E-02
   1 F= -.19592315E+03 E0= -.19592315E+03  d E =-.295942E-63  mag=    -4.0000
  in kB     -13.12459   -12.46283   -13.83041    -0.56307     0.24226    10.18105
  largest force 50.8 meV/Å
point 5
DAV:  40    -0.195925018043E+03    0.17099E-07   -0.35124E-06  8565   0.388E-02
   1 F= -.19592502E+03 E0= -.19592502E+03  d E =-.958562E-55  mag=    -4.0000
  in kB     -13.10646   -13.91467   -13.49471    -0.08448    -0.40350    10.28331
  largest force 40.8 meV/Å
point 6
DAV:  28    -0.195925224468E+03   -0.10742E-05   -0.86586E-06 11910   0.678E-02
   1 F= -.19592522E+03 E0= -.19592522E+03  d E =-.433816E-54  mag=    -4.0000
  in kB     -14.41834   -14.15267   -14.19545    -0.20982    -0.27842    10.87469
  largest force 50.8 meV/Å
point 7
DAV:  28    -0.195926460877E+03   -0.83591E-06   -0.66510E-06 12285   0.109E-01
   1 F= -.19592646E+03 E0= -.19592646E+03  d E =-.253668E-59  mag=    -4.0000
  in kB     -14.04082   -13.70306   -13.88247    -0.14560     0.00371    10.33792
  largest force 10.1 meV/Å
point 8
DAV:  10    -0.195926486993E+03   -0.52256E-07   -0.26345E-06  9300   0.238E-02
   1 F= -.19592649E+03 E0= -.19592649E+03  d E =-.110284E-58  mag=    -4.0000
  in kB     -13.94610   -14.04205   -13.80006    -0.08011    -0.11154    10.45125
  largest force 12.1 meV/Å
point 9
DAV:   8    -0.195926482781E+03   -0.13189E-06   -0.16969E-06  9210   0.424E-02
   1 F= -.19592648E+03 E0= -.19592648E+03  d E =-.806781E-59  mag=    -4.0000
  in kB     -13.79391   -13.88086   -13.73407    -0.05212    -0.18558    10.45453
  largest force 7.8 meV/Å
```

The last point's cell, positions and forces are:

```
  volume of cell :      304.03
      direct lattice vectors                 reciprocal lattice vectors
     4.847864607 -0.001731974  0.002613243     0.206271519 -0.001862520  0.007798638
     0.047669767  5.319072092  0.009484047     0.000084689  0.188059849 -0.032468372
    -0.427510245  2.036391566 11.793855464    -0.000045773 -0.000150816  0.084814296

 POSITION                                       TOTAL-FORCE (eV/Angst)
 -----------------------------------------------------------------------------------
      1.73716      5.34430      5.33985        -0.000123      0.005993      0.000562
      0.99404      1.18262      3.00598        -0.004896      0.004703     -0.001658
      3.96262      4.48468      3.99043        -0.001036      0.000473      0.000728
      0.92212      4.20452      7.65847         0.000786     -0.001352     -0.002790
      4.37348      2.98526      1.75478         0.000076      0.001300     -0.003440
      3.81220      3.66257     11.13327         0.003054     -0.000071     -0.000249
      1.50448      2.89948     10.02946         0.001045      0.000178     -0.001020
      1.10659      4.94090      0.44850        -0.003246     -0.005450     -0.000063
      3.88746      5.97054      6.50095         0.000499      0.004507      0.000376
      1.64699      6.52232      7.60127        -0.000129     -0.001060      0.005361
      3.21701      4.83911      8.64895         0.002043     -0.003449     -0.001394
      1.60835      3.89849      2.99874         0.000267      0.004269      0.000876
      3.35239      1.80147      3.94082        -0.002291     -0.001408     -0.000840
      4.00168      2.23863      8.81056         0.001156     -0.002326     -0.001317
      1.80682      2.23504      0.50040         0.004957     -0.006080     -0.000002
      0.46988      5.33788     10.10320        -0.000616     -0.002735      0.002387
      3.13796      6.32619     11.29304        -0.003024      0.003568      0.000330
      3.28418      0.36880      1.66698         0.001337     -0.001993      0.001498
      0.70928      2.67487      5.26908        -0.000096     -0.000798     -0.000565
      3.01604      3.56515      6.53625         0.000289      0.002967     -0.004386
      2.48201      5.14903      6.98429        -0.003610     -0.000606      0.000101
      2.20764      2.63064     11.72781         0.005723     -0.001662     -0.002098
      2.53105      5.50722      3.43663        -0.003008      0.001902      0.005827
      0.24923      3.29804      0.10160         0.001890      0.000331      0.002223
      0.11722      2.82678      3.65069        -0.002045      0.002048      0.001477
     -0.07366      3.71574      9.23730         0.000999     -0.003248     -0.001924
 -----------------------------------------------------------------------------------
    total drift:                                0.006138     -0.015833     -0.023683
```

The levels, in eV, are:

```
on the mesh  k = 0.0000 0.0000 0.5000  spin 1  highest filled -0.8101  lowest empty 1.5118
on the mesh  k = 0.0000 0.5000 0.0000  spin 1  highest filled -0.8771  lowest empty 1.4923
```

The gap is 1.4923 − (-0.8101) = 2.3024 eV.

Step 2:

```
point 1
DAV:  94    -0.195742899724E+03   -0.53050E-06   -0.25983E-06 11265   0.181E-02
   1 F= -.19574290E+03 E0= -.19574290E+03  d E =-.909496E-37  mag=    -3.9999
  in kB     -14.98317   -12.54587    -5.12532    -5.33343    -1.28036    36.02102
  largest force 623.2 meV/Å
point 2
DAV:  66    -0.195800799652E+03   -0.83679E-06   -0.15621E-06  9765   0.274E-02
   1 F= -.19580080E+03 E0= -.19580080E+03  d E =-.100259E-15  mag=    -4.0000
  in kB     -14.99916   -14.78040   -11.25026     1.69935     1.08888    18.37138
  largest force 200.7 meV/Å
point 3
DAV:  48    -0.195793986742E+03   -0.81596E-06   -0.44520E-06 11970   0.788E-02
   1 F= -.19579399E+03 E0= -.19579399E+03  d E =-.153318E-38  mag=    -4.0000
  in kB     -13.00651   -14.79499   -16.12763     0.27046    -0.76874    17.99306
  largest force 156.6 meV/Å
point 4
DAV:  79    -0.195800022604E+03    0.69135E-06   -0.85717E-07  9045   0.131E-02
   1 F= -.19580002E+03 E0= -.19580002E+03  d E =-.345881E-28  mag=    -4.0000
  in kB     -13.01993   -12.21214   -12.92681    -0.60926    -0.65866    23.09628
  largest force 122.2 meV/Å
point 5
DAV:  65    -0.195798807134E+03    0.93576E-07   -0.11177E-06  8400   0.121E-02
   1 F= -.19579881E+03 E0= -.19579881E+03  d E =-.107975E-64  mag=    -4.0000
  in kB     -15.00949   -14.16589   -15.19543    -1.34655     0.26992    22.08959
  largest force 121.6 meV/Å
point 6
DAV:  33    -0.195803098668E+03   -0.77213E-06   -0.73953E-07  7935   0.222E-02
   1 F= -.19580310E+03 E0= -.19580310E+03  d E =-.164832E-52  mag=    -4.0000
  in kB     -13.61805   -14.00768   -14.42906    -0.15935     0.07187    20.87405
  largest force 23.4 meV/Å
point 7
DAV:  53    -0.195803432633E+03    0.83545E-06   -0.11896E-06  9000   0.182E-02
   1 F= -.19580343E+03 E0= -.19580343E+03  d E =-.147740E-54  mag=    -4.0000
  in kB     -13.77296   -13.79582   -13.75896    -0.06397    -0.23896    20.87189
  largest force 26.1 meV/Å
point 8
DAV:  46    -0.195803896865E+03   -0.54594E-06   -0.14826E-06  9090   0.115E-02
   1 F= -.19580390E+03 E0= -.19580390E+03  d E =-.229283E-55  mag=    -4.0000
  in kB     -13.75948   -13.60773   -13.71420    -0.28558    -0.05555    21.20950
  largest force 4.1 meV/Å
```

The last point's cell, positions and forces are:

```
  volume of cell :      303.92
      direct lattice vectors                 reciprocal lattice vectors
     4.832427897 -0.001575697  0.002601906     0.206926064 -0.001904784  0.016032475
     0.047705120  5.327359567  0.017217222     0.000078845  0.187815213 -0.032695826
    -0.896222678  2.056599883 11.811601946    -0.000045697 -0.000273350  0.084706649

 POSITION                                       TOTAL-FORCE (eV/Angst)
 -----------------------------------------------------------------------------------
      1.48853      5.34996      5.31570        -0.002409      0.001191     -0.003124
      0.88310      1.18121      2.98427         0.002303     -0.003233     -0.000448
      3.82291      4.47545      4.02668        -0.001979      0.001323     -0.000374
      0.57400      4.22420      7.66449        -0.000848     -0.000095      0.000993
      4.31019      2.99284      1.74776         0.001254     -0.000101     -0.003220
      3.36007      3.69267     11.15374        -0.000005     -0.000687     -0.000581
      1.10285      2.91952     10.05184         0.001395     -0.000770      0.000359
      1.11409      4.95073      0.44748         0.000271     -0.000373     -0.000816
      3.55119      6.01765      6.56359         0.000327     -0.001734      0.000213
      1.27308      6.54621      7.58422         0.000745      0.000700      0.000161
      2.82997      4.88762      8.68431         0.001317      0.000049     -0.000166
      1.50166      3.89801      3.01139        -0.001740     -0.002498     -0.000565
      3.21779      1.79388      3.93795         0.001289      0.002072      0.000234
      3.60845      2.27727      8.83264         0.000128     -0.000566     -0.000805
      1.79889      2.23469      0.53528         0.000927      0.001442      0.002326
      0.06675      5.36379     10.13091        -0.000653      0.001042      0.001793
      2.69207      6.35187     11.29618        -0.000590     -0.001042     -0.002679
      3.23380      0.35415      1.68838        -0.000732      0.000511     -0.000894
      0.56644      2.65227      5.26607         0.001124     -0.000693      0.002611
      2.71406      3.59914      6.58717        -0.000171     -0.001786      0.000163
      2.13723      5.17931      6.99677         0.000378      0.001287      0.003158
      1.75948      2.65408     11.75739         0.003394      0.000707     -0.000489
      2.40760      5.50717      3.44711        -0.001612      0.000028      0.002857
      0.26439      3.30004      0.10560        -0.001463      0.000424      0.003234
     -0.00221      2.82251      3.64178        -0.001674      0.002871     -0.002237
     -0.45475      3.75953      9.24471        -0.000973     -0.000068     -0.001702
 -----------------------------------------------------------------------------------
    total drift:                                0.007276     -0.003149     -0.032550
```

The levels, in eV, are:

```
on the mesh  k = 0.0000 0.0000 0.5000  spin 1  highest filled -0.8034  lowest empty 1.5143
on the mesh  k = 0.0000 0.5000 0.0000  spin 1  highest filled -0.8541  lowest empty 1.4944
```

The gap is 1.4944 − (-0.8034) = 2.2978 eV.

Step 3:

```
point 1
DAV:  51    -0.195549596992E+03    0.43965E-06   -0.16207E-06  9015   0.168E-02
   1 F= -.19554960E+03 E0= -.19554960E+03  d E =-.542878E-19  mag=    -4.0000
  in kB     -15.13113   -13.17344    -1.34315    -2.54210    -0.49380    40.13799
  largest force 737.6 meV/Å
point 2
DAV:  37    -0.195406653854E+03   -0.81640E-06   -0.34732E-06 10935   0.339E-02
   1 F= -.19540665E+03 E0= -.19540665E+03  d E =-.201952E-12  mag=    -4.0000
  in kB      -4.71898    -9.43401    -4.11206    -5.58449    -3.22609    39.54231
  largest force 1592.5 meV/Å
point 3
DAV:  43    -0.195634013574E+03    0.15787E-06   -0.34106E-06 10485   0.242E-02
   1 F= -.19563401E+03 E0= -.19563401E+03  d E =-.239589E-83  mag=    -4.0000
  in kB     -15.76882   -16.38394   -14.71460    -0.30431     1.12715    28.68839
  largest force 205.4 meV/Å
point 4
DAV:  30    -0.195653330535E+03    0.11421E-05   -0.12784E-05 12615   0.959E-02
   1 F= -.19565333E+03 E0= -.19565333E+03  d E =-.109462E-89  mag=    -4.0000
  in kB     -15.15172   -13.47489   -15.12073     0.42797     0.88997    28.03067
  largest force 71.0 meV/Å
point 5
DAV:  30    -0.195655041895E+03   -0.99595E-06   -0.29362E-06  8835   0.440E-02
   1 F= -.19565504E+03 E0= -.19565504E+03  d E =-.215795E-96  mag=    -4.0000
  in kB     -13.73074   -13.96429   -13.73530     0.00294     0.00932    27.67578
  largest force 26.6 meV/Å
point 6
DAV:  10    -0.195655149809E+03   -0.10377E-05   -0.92231E-07  8025   0.309E-02
   1 F= -.19565515E+03 E0= -.19565515E+03  d E =-.104704E-96  mag=    -4.0000
  in kB     -13.28202   -12.99046   -12.99098     0.08337    -0.04779    28.00896
  largest force 15.6 meV/Å
point 7
DAV:  11    -0.195655422817E+03   -0.92108E-06   -0.14444E-06  7890   0.225E-02
   1 F= -.19565542E+03 E0= -.19565542E+03  d E =-.311276E-96  mag=    -4.0000
  in kB     -14.08607   -14.08247   -13.88942    -0.14157    -0.03527    27.91879
  largest force 14.5 meV/Å
point 8
DAV:   8    -0.195655548711E+03   -0.77311E-06   -0.33811E-06 11595   0.389E-02
   1 F= -.19565555E+03 E0= -.19565555E+03  d E =-.752958E-95  mag=    -4.0000
  in kB     -13.98406   -14.10368   -13.93729    -0.11919    -0.08321    27.84054
  largest force 8.8 meV/Å
```

The last point's cell, positions and forces are:

```
  volume of cell :      304.99
      direct lattice vectors                 reciprocal lattice vectors
     4.818796370 -0.001563295  0.002584915     0.207507062 -0.002029356  0.024197653
     0.047282153  5.334337697  0.041900368     0.000078813  0.187726273 -0.033390231
    -1.364746705  2.113745667 11.880661588    -0.000045426 -0.000661626  0.084282892

 POSITION                                       TOTAL-FORCE (eV/Angst)
 -----------------------------------------------------------------------------------
      1.24648      5.37790      5.33582         0.000916     -0.000901     -0.000133
      0.77163      1.21658      2.96420        -0.002316      0.006161      0.001325
      3.67552      4.50383      4.09857         0.003734     -0.004559     -0.002204
      0.24258      4.24564      7.69908        -0.000799     -0.002641     -0.000656
      4.19250      3.05917      1.78328         0.002627     -0.001209      0.000095
      2.89090      3.74165     11.26867        -0.000755      0.000527      0.000433
      0.70245      2.93168     10.13659         0.000825     -0.000329      0.003058
      1.13374      4.93123      0.49009         0.000554      0.000102     -0.001748
      3.22565      6.08397      6.66233        -0.000646      0.003784      0.001913
      0.91359      6.57621      7.61703        -0.004028     -0.002465     -0.000313
      2.46171      4.94701      8.75358        -0.000593     -0.002570      0.001398
      1.39788      3.93485      3.04103         0.004102      0.007609      0.001367
      3.07714      1.81398      3.96722        -0.002875     -0.007002     -0.002535
      3.21729      2.33027      8.93149        -0.000697      0.002210      0.001843
      1.73436      2.22909      0.54732        -0.001608      0.002178     -0.000827
     -0.29547      5.37688     10.18861        -0.002881     -0.001557     -0.001294
      2.26042      6.38858     11.40136         0.001048     -0.002333      0.000540
      3.17941      0.38656      1.72317        -0.001936      0.000338     -0.005255
      0.43593      2.66255      5.25215         0.000855     -0.000180     -0.004522
      2.42476      3.64932      6.67728         0.005133      0.001639     -0.001395
      1.80727      5.22559      7.03834        -0.002682     -0.001429     -0.000025
      1.30036      2.69879     11.85623        -0.002070     -0.000852      0.003417
      2.27745      5.54219      3.49218         0.002044      0.000318      0.003916
      0.27174      3.28581      0.10078         0.000841      0.001663      0.002998
     -0.13669      2.85960      3.62727        -0.000053     -0.000130      0.002929
     -0.81069      3.81942      9.27652         0.001258      0.001627     -0.004323
 -----------------------------------------------------------------------------------
    total drift:                                0.003610      0.005687      0.003768
```

The levels, in eV, are:

```
on the mesh  k = 0.0000 0.0000 0.5000  spin 1  highest filled -0.6226  lowest empty 1.5031
on the mesh  k = 0.0000 0.5000 0.0000  spin 1  highest filled -0.6364  lowest empty 1.4837
```

The gap is 1.4837 − (-0.6226) = 2.1063 eV.

Step 4:

```
point 1
DAV:  52    -0.195340904286E+03   -0.44652E-06   -0.90469E-06 11904   0.842E-02
   1 F= -.19534090E+03 E0= -.19534090E+03  d E =-.738997E-28  mag=    -4.0001
  in kB     -10.25025   -11.15472    -4.81314    -4.16442    -2.31810    54.47348
  largest force 470.6 meV/Å
point 2
DAV:  35    -0.195395378455E+03   -0.36073E-06   -0.10423E-06  7816   0.189E-02
   1 F= -.19539538E+03 E0= -.19539538E+03  d E =-.535430E-13  mag=    -4.0000
  in kB     -15.70717   -16.11595   -13.34955     0.32266    -0.00036    31.98782
  largest force 188.0 meV/Å
point 3
DAV:  33    -0.195404158436E+03   -0.58213E-06   -0.83620E-06 11456   0.726E-02
   1 F= -.19540416E+03 E0= -.19540416E+03  d E =-.471845E-24  mag=    -4.0000
  in kB     -13.96938   -12.84467   -13.66679    -0.01325     0.10043    35.17010
  largest force 89.1 meV/Å
point 4
DAV:  25    -0.195407701233E+03   -0.80629E-06   -0.70198E-06 11160   0.275E-02
   1 F= -.19540770E+03 E0= -.19540770E+03  d E =-.300271E-28  mag=    -4.0000
  in kB     -13.44272   -13.40107   -13.72682    -0.15590     0.01548    37.18018
  largest force 60.8 meV/Å
point 5
DAV:  26    -0.195409438335E+03   -0.11520E-05   -0.23560E-06  9024   0.295E-02
   1 F= -.19540944E+03 E0= -.19540944E+03  d E =-.544624E-27  mag=    -4.0000
  in kB     -13.88401   -13.79994   -13.43523    -0.23042    -0.02976    36.03066
  largest force 35.2 meV/Å
point 6
DAV:  10    -0.195409678019E+03    0.10974E-05   -0.38162E-06 11264   0.399E-02
   1 F= -.19540968E+03 E0= -.19540968E+03  d E =-.337486E-27  mag=    -4.0000
  in kB     -13.58749   -13.35457   -13.29792     0.02541    -0.00651    35.73223
  largest force 17.0 meV/Å
point 7
DAV:  11    -0.195409653188E+03   -0.25952E-06   -0.96449E-07  8312   0.266E-02
   1 F= -.19540965E+03 E0= -.19540965E+03  d E =-.242068E-27  mag=    -4.0000
  in kB     -13.83492   -13.80866   -13.73244    -0.15047    -0.08171    35.98719
  largest force 15.4 meV/Å
point 8
DAV:   9    -0.195409663856E+03   -0.52847E-06   -0.75102E-06 14480   0.476E-02
   1 F= -.19540966E+03 E0= -.19540966E+03  d E =-.176345E-26  mag=    -4.0000
  in kB     -13.84280   -13.67278   -13.61119    -0.11388    -0.04604    35.97688
  largest force 9.2 meV/Å
point 9
DAV:   9    -0.195409687308E+03   -0.75607E-06   -0.18699E-06  9784   0.261E-02
   1 F= -.19540969E+03 E0= -.19540969E+03  d E =-.155967E-26  mag=    -4.0000
  in kB     -13.94200   -13.79072   -13.76172    -0.17518    -0.05098    36.07694
  largest force 14.3 meV/Å
```

The last point's cell, positions and forces are:

```
  volume of cell :      306.79
      direct lattice vectors                 reciprocal lattice vectors
     4.821186973  0.001094315  0.002586263     0.207400937 -0.002230646  0.032380515
     0.048964448  5.342997939  0.054448396    -0.000024485  0.187504432 -0.033694187
    -1.839605242  2.143658100 11.930557636    -0.000044848 -0.000855245  0.083965132

 POSITION                                       TOTAL-FORCE (eV/Angst)
 -----------------------------------------------------------------------------------
      1.02032      5.38654      5.33942         0.002476     -0.001695      0.003198
      0.68252      1.21757      2.95686        -0.006338      0.001288     -0.000358
      3.54413      4.47948      4.13525        -0.001263     -0.002984     -0.000153
     -0.09396      4.28254      7.72660         0.001624      0.003928      0.005585
      4.13490      3.06185      1.77701        -0.001741     -0.001818     -0.006281
      2.42098      3.77832     11.36165        -0.000870      0.002360      0.001107
      0.28883      2.96962     10.18556         0.000393      0.001856     -0.002168
      1.14491      4.92663      0.48874        -0.001473     -0.000743     -0.002674
      2.89628      6.15886      6.74299         0.000604     -0.013148     -0.004380
      0.55087      6.61445      7.61684         0.010772      0.002045     -0.003403
      2.09321      5.01713      8.80311         0.003865      0.002577     -0.000975
      1.28882      3.94098      3.05448        -0.004529     -0.005683     -0.000642
      2.98024      1.79463      3.97536        -0.002157      0.000744     -0.002235
      2.82353      2.39226      8.99476         0.003530      0.002260      0.000465
      1.72682      2.21907      0.57562         0.001701     -0.002450      0.002376
     -0.71999      5.40302     10.26494        -0.002679      0.003666      0.007121
      1.80544      6.43661     11.46065        -0.005079      0.003890     -0.002854
      3.13262      0.36539      1.75623        -0.000814     -0.002887      0.003616
      0.33050      2.65299      5.24498        -0.001047     -0.000279      0.004345
      2.13708      3.70319      6.76066        -0.008169     -0.005744      0.006286
      1.47867      5.27601      7.06693         0.009673      0.008818     -0.005889
      0.83855      2.73071     11.92232         0.000921      0.001682      0.002251
      2.17443      5.53908      3.50536        -0.002419      0.000924      0.000153
      0.27197      3.28085      0.11387         0.000373     -0.000799      0.003938
     -0.24682      2.85255      3.62291        -0.003994     -0.002775     -0.002852
     -1.18233      3.87525      9.29173         0.006641      0.004969     -0.005579
 -----------------------------------------------------------------------------------
    total drift:                                0.006984     -0.003272     -0.005273
```

The levels, in eV, are:

```
on the mesh  k = 0.0000 0.2500 0.5000  spin 1  highest filled -0.6855  lowest empty 1.4402
on the mesh  k = 0.0000 0.5000 0.0000  spin 1  highest filled -0.6899  lowest empty 1.4301
```

The gap is 1.4301 − (-0.6855) = 2.1156 eV.

Step 5:

```
point 1
DAV:  46    -0.195033521387E+03   -0.12020E-05   -0.84022E-06 12184   0.837E-02
   1 F= -.19503352E+03 E0= -.19503352E+03  d E =-.167346E-32  mag=    -4.0001
  in kB      -9.67151   -10.42088    -4.98217    -3.71084    -2.30526    61.86058
  largest force 499.2 meV/Å
point 2
DAV:  35    -0.195095692801E+03   -0.79602E-06   -0.14399E-06  8176   0.268E-02
   1 F= -.19509569E+03 E0= -.19509569E+03  d E =-.156875E-19  mag=    -4.0000
  in kB     -14.46340   -16.42125   -12.08977     0.17178    -0.41700    36.39164
  largest force 328.1 meV/Å
point 3
DAV:  29    -0.195109620742E+03   -0.12229E-05   -0.98371E-06  8736   0.954E-02
   1 F= -.19510962E+03 E0= -.19510962E+03  d E =-.221264E-30  mag=    -4.0000
  in kB     -13.76588   -12.83569   -13.60754     0.58556     0.61767    40.74301
  largest force 96.1 meV/Å
point 4
DAV:  25    -0.195112979033E+03   -0.10369E-05   -0.56721E-06  9760   0.399E-02
   1 F= -.19511298E+03 E0= -.19511298E+03  d E =-.573741E-19  mag=    -4.0000
  in kB     -13.54091   -13.59961   -13.63759    -0.15784    -0.09223    41.27590
  largest force 40.5 meV/Å
point 5
DAV:  18    -0.195113730838E+03    0.22921E-06   -0.15588E-06  7944   0.242E-02
   1 F= -.19511373E+03 E0= -.19511373E+03  d E =-.118773E-10  mag=    -4.0000
  in kB     -13.19178   -13.21405   -12.71650    -0.04130    -0.07230    40.17164
  largest force 41.2 meV/Å
point 6
DAV:  12    -0.195113790536E+03   -0.10012E-05   -0.23447E-06  8184   0.490E-02
   1 F= -.19511379E+03 E0= -.19511379E+03  d E =-.404317E-93  mag=    -4.0000
  in kB     -13.74884   -13.69742   -13.55414    -0.13740     0.02381    40.15443
  largest force 13.5 meV/Å
point 7
DAV:   9    -0.195113640367E+03    0.10432E-05   -0.38723E-06 11368   0.429E-02
   1 F= -.19511364E+03 E0= -.19511364E+03  d E =-.428328E-93  mag=    -4.0000
  in kB     -13.90622   -13.54907   -13.59511    -0.07966    -0.00118    40.28799
  largest force 11.3 meV/Å
point 8
DAV:   9    -0.195113709570E+03   -0.57367E-06   -0.32102E-06 10784   0.380E-02
   1 F= -.19511371E+03 E0= -.19511371E+03  d E =-.468514E-92  mag=    -4.0000
  in kB     -13.51890   -13.45892   -13.39187    -0.09571    -0.06019    40.33864
  largest force 9.4 meV/Å
```

The last point's cell, positions and forces are:

```
  volume of cell :      310.88
      direct lattice vectors                 reciprocal lattice vectors
     4.830246781  0.008713272  0.002606201     0.207011809 -0.002642309  0.040250055
     0.055710721  5.346855623  0.064478551    -0.000319950  0.187435114 -0.033664953
    -2.317698374  2.162521704 12.062219233    -0.000043017 -0.001001363  0.083074743

 POSITION                                       TOTAL-FORCE (eV/Angst)
 -----------------------------------------------------------------------------------
      0.77975      5.38652      5.39712        -0.002256      0.005533      0.001855
      0.60151      1.20925      2.98425        -0.001879      0.002857     -0.000767
      3.42362      4.45214      4.18985        -0.001678      0.000379     -0.000908
     -0.40092      4.32898      7.81175         0.003657     -0.001523     -0.004035
      4.08205      3.06325      1.79884         0.000640      0.000738     -0.002684
      1.90955      3.79441     11.58195        -0.002503     -0.003762      0.002517
     -0.13273      2.98831     10.30987         0.001749     -0.001276      0.001427
      1.14225      4.90071      0.49206        -0.001431     -0.003645     -0.000620
      2.59104      6.23754      6.82377         0.000966      0.006968      0.000231
      0.22200      6.66167      7.65436         0.000852     -0.001926      0.006527
      1.77245      5.10833      8.87654         0.002950     -0.005317     -0.000700
      1.18678      3.94404      3.08810        -0.001111     -0.000942      0.000742
      2.90464      1.77293      3.99951         0.000370      0.004134     -0.000272
      2.43379      2.47583      9.12231        -0.000264     -0.002427     -0.001474
      1.69228      2.18894      0.62042         0.002965     -0.003681      0.000547
     -1.16658      5.39478     10.43911        -0.001022     -0.003063      0.003150
      1.33183      6.45935     11.60855        -0.001044      0.001240     -0.000145
      3.07664      0.33443      1.79408        -0.001120     -0.000037      0.002898
      0.24750      2.64609      5.26123        -0.000076      0.000593      0.003203
      1.86389      3.76119      6.88450         0.004285      0.005093     -0.006593
      1.17974      5.33721      7.12407        -0.008117      0.001831     -0.001934
      2.66160      0.57734      0.01057         0.002357      0.002462      0.002724
      2.09644      5.53089      3.51859         0.001585      0.001786     -0.004192
      0.24582      3.25672      0.14018         0.001977     -0.001017      0.000818
     -0.34512      2.84182      3.64436        -0.004094      0.000308     -0.003629
     -1.52408      3.93207      9.34255         0.002241     -0.005306      0.001314
 -----------------------------------------------------------------------------------
    total drift:                               -0.012842      0.002320      0.015206
```

The levels, in eV, are:

```
on the mesh  k = 0.0000 0.5000 0.5000  spin 1  highest filled -0.8146  lowest empty 1.3408
on the mesh  k = 0.0000 0.5000 0.0000  spin 1  highest filled -0.8172  lowest empty 1.3402
```

The gap is 1.3402 − (-0.8146) = 2.1548 eV.

Step 6:

```
point 1
DAV:  46    -0.194703277513E+03   -0.38317E-06   -0.48410E-06  8456   0.537E-02
   1 F= -.19470328E+03 E0= -.19470328E+03  d E =-.591490E-22  mag=    -4.0001
  in kB      -8.39436    -9.62774    -4.76710    -3.40478    -2.26960    65.43484
  largest force 517.7 meV/Å
point 2
DAV:  37    -0.194783215644E+03   -0.92122E-06   -0.11686E-05 12400   0.142E-01
   1 F= -.19478322E+03 E0= -.19478322E+03  d E =-.638791E-96  mag=    -4.0000
  in kB     -13.01896   -15.67681    -9.26401     0.44204    -0.46009    36.54298
  largest force 438.9 meV/Å
point 3
DAV:  30    -0.194829237979E+03   -0.11833E-05   -0.47272E-06  8832   0.495E-02
   1 F= -.19482924E+03 E0= -.19482924E+03  d E =-.233139E-65  mag=    -4.0000
  in kB     -14.27504   -13.82670   -13.79279     1.61613     1.07088    36.25518
  largest force 320.7 meV/Å
point 4
DAV:  26    -0.194873962788E+03   -0.77614E-06   -0.10140E-05 11552   0.102E-01
   1 F= -.19487396E+03 E0= -.19487396E+03  d E =-.185674E-39  mag=    -4.0000
  in kB     -13.35891   -13.40944   -12.02119     0.58817     0.70956    35.78596
  largest force 265.1 meV/Å
point 5
DAV:  27    -0.194918355623E+03    0.90000E-06   -0.10186E-05 12760   0.151E-01
   1 F= -.19491836E+03 E0= -.19491836E+03  d E =-.225262E-40  mag=    -4.0000
  in kB     -12.72690   -12.93442    -7.97329    -1.28409     0.48037    34.57697
  largest force 208.1 meV/Å
point 6
DAV:  23    -0.194953928371E+03   -0.12498E-05   -0.88200E-06 11128   0.352E-02
   1 F= -.19495393E+03 E0= -.19495393E+03  d E =-.678180E-46  mag=    -4.0000
  in kB     -13.33050   -13.59875    -9.45030    -1.88934    -0.02389    31.68509
  largest force 272.2 meV/Å
point 7
DAV:  29    -0.194991866505E+03    0.12050E-05   -0.87653E-06 10192   0.571E-02
   1 F= -.19499187E+03 E0= -.19499187E+03  d E =-.143699E-64  mag=    -4.0000
  in kB      -8.58503   -11.58947    -7.39631    -3.11282    -0.22947    24.64611
  largest force 397.0 meV/Å
point 8
DAV:  27    -0.195064073171E+03    0.30079E-06   -0.12736E-05 12864   0.951E-02
   1 F= -.19506407E+03 E0= -.19506407E+03  d E =-.359418E-51  mag=    -4.0000
  in kB     -12.65197   -14.00348    -8.55293    -1.22325    -0.13752    22.12502
  largest force 255.3 meV/Å
point 9
DAV:  30    -0.195119244992E+03   -0.46641E-06   -0.36466E-06  9264   0.281E-02
   1 F= -.19511924E+03 E0= -.19511924E+03  d E =-.426576E-48  mag=    -4.0000
  in kB     -15.52036   -13.62332   -11.53280    -1.10212     0.85305    19.52388
  largest force 211.0 meV/Å
point 10
DAV:  31    -0.195187801367E+03   -0.87776E-06   -0.40915E-06  9256   0.310E-02
   1 F= -.19518780E+03 E0= -.19518780E+03  d E =-.225051E-73  mag=    -4.0000
  in kB     -12.27279   -12.93877    -9.76198     1.48407    -0.06774    17.72714
  largest force 556.5 meV/Å
point 11
DAV:  53    -0.195187799225E+03    0.24295E-06   -0.39536E-06  7576   0.411E-02
   1 F= -.19518780E+03 E0= -.19518780E+03  d E =-.413549E-21  mag=    -4.0000
  in kB     -12.42366   -12.94552    -9.84113     1.56356    -0.03448    17.71751
  largest force 555.9 meV/Å
point 12
DAV:  31    -0.195260221859E+03   -0.17466E-06   -0.29849E-06  9104   0.602E-02
   1 F= -.19526022E+03 E0= -.19526022E+03  d E =-.190947E-21  mag=    -4.0000
  in kB     -13.66511   -13.16327   -13.14888     0.09640     0.29448    11.91453
  largest force 85.4 meV/Å
point 13
DAV:  30    -0.195303838020E+03   -0.11065E-05   -0.19141E-06  8216   0.379E-02
   1 F= -.19530384E+03 E0= -.19530384E+03  d E =-.147852E-87  mag=    -4.0000
  in kB     -14.24908   -13.88932   -14.75234    -1.08409    -0.06717     8.68116
  largest force 241.3 meV/Å
point 14
DAV:  37    -0.195335422377E+03   -0.35046E-06   -0.98063E-07  7264   0.237E-02
   1 F= -.19533542E+03 E0= -.19533542E+03  d E =-.634917E-12  mag=    -4.0000
  in kB     -14.54730   -13.69644   -14.75853    -0.13429    -0.14981     3.64550
  largest force 274.8 meV/Å
point 15
DAV:  38    -0.195348555629E+03    0.46402E-06   -0.43852E-06 10016   0.199E-02
   1 F= -.19534856E+03 E0= -.19534856E+03  d E =-.131392E-98  mag=    -4.0000
  in kB     -13.54415   -12.79025   -16.06133    -0.35369    -0.44987     0.74160
  largest force 181.9 meV/Å
point 16
DAV:  44    -0.195351809442E+03   -0.32687E-06   -0.53270E-06 10208   0.214E-02
   1 F= -.19535181E+03 E0= -.19535181E+03  d E =-.320317E-78  mag=    -4.0000
  in kB     -10.14385   -12.66097   -11.77694     0.43280    -0.93067    -1.07133
  largest force 140.4 meV/Å
point 17
DAV:  25    -0.195355119212E+03   -0.12854E-06   -0.21632E-06  8336   0.421E-02
   1 F= -.19535512E+03 E0= -.19535512E+03  d E =-.571713E-83  mag=    -4.0000
  in kB     -13.98874   -13.65374   -13.26865     0.21075     0.17782    -1.25626
  largest force 118.0 meV/Å
point 18
DAV:  19    -0.195355024090E+03   -0.58458E-06   -0.74057E-06 10472   0.334E-02
   1 F= -.19535502E+03 E0= -.19535502E+03  d E =-.422872E-89  mag=    -4.0000
  in kB     -13.17599   -11.71060   -11.63227    -0.08790     0.05479    -0.00532
  largest force 111.2 meV/Å
point 19
DAV:  13    -0.195356700515E+03    0.16583E-06   -0.26741E-06  9272   0.434E-02
   1 F= -.19535670E+03 E0= -.19535670E+03  d E =-.163859E-79  mag=    -4.0000
  in kB     -12.55666   -13.02970   -13.24509    -0.26060    -0.19246    -0.44592
  largest force 28.9 meV/Å
```

The last point's cell, positions and forces are:

```
  volume of cell :      333.44
      direct lattice vectors                 reciprocal lattice vectors
     4.825529268  0.007771933  0.002742819     0.207211165 -0.003452603  0.044950159
     0.052402667  5.312468116  0.166482761    -0.000285410  0.189314185 -0.034301558
    -2.798007346  2.365720285 13.079959563    -0.000039819 -0.002408882  0.076880003

 POSITION                                       TOTAL-FORCE (eV/Angst)
 -----------------------------------------------------------------------------------
     -0.77258      5.80859      6.71684         0.013829     -0.007264      0.024305
      1.17961      1.05212      3.15939        -0.012377      0.009471     -0.003276
     -0.71223      4.41299      4.18591         0.004026     -0.010902     -0.001555
     -1.41710      4.54273      8.87788         0.004491      0.000862      0.001852
     -0.29923      2.97049      1.90482         0.001267      0.003450     -0.008933
      1.47616      3.98020     12.42466         0.008576      0.007259     -0.000687
     -0.82169      3.19302     11.28382         0.006081      0.001488      0.004278
      1.22970      4.84460      0.58919        -0.013921     -0.016711      0.002370
      1.49177      6.46094      7.74111        -0.003762      0.001248      0.000878
     -0.67249      6.89089      9.03284         0.001878     -0.007674     -0.014702
      0.88581      5.18975      9.90037        -0.003346      0.004901     -0.004583
      1.82559      3.84527      3.11401         0.001816      0.007633      0.007041
      3.54072      1.70286      3.98405        -0.015313     -0.009329      0.001049
      1.67283      2.58128     10.12100        -0.001305     -0.001270      0.001746
      1.80992      2.15131      0.53557         0.014287     -0.016290      0.001298
     -1.78214      5.62241     11.38426        -0.002365     -0.003677      0.005483
      0.87723      6.56648     12.68365        -0.013728      0.013333     -0.001322
      3.42451      0.37862      1.56263        -0.001796     -0.002470      0.003157
      0.93211      2.61896      5.32403        -0.004509     -0.004181      0.001914
      0.71451      4.03715      7.74419         0.007155      0.013015      0.002538
      0.09512      5.59997      8.17982        -0.003728      0.000057     -0.014039
     -0.10577      2.90448     12.91556         0.006167      0.006960      0.001406
      2.79061      5.43744      3.48042        -0.000938     -0.000120     -0.013164
      0.35038      3.22250      0.11069         0.005362      0.007086      0.012253
      0.30817      2.75908      3.71572         0.002573      0.006297     -0.003786
      2.40798      4.10820     10.42933        -0.000421     -0.003170     -0.005520
 -----------------------------------------------------------------------------------
    total drift:                               -0.018819     -0.002999      0.000937
```

The levels, in eV, are:

```
on the mesh  k = 0.0000 0.0000 0.5000  spin 1  highest filled -1.6221  lowest empty 0.9507
on the mesh  k = 0.0000 0.5000 0.0000  spin 2  highest filled -1.7747  lowest empty 0.9081
```

The gap is 0.9081 − (-1.6221) = 2.5302 eV.

The table follows the longest of each kind of bond that the unstrained crystal has, which are the contacts within 1.2 times an atom's nearest distance and under 1 Å longer than the sum of the covalent radii, or else under 1.1 times that sum, counting only a cation's distances to anions. Together, the steps are:

| strain (%) | stress (GPa) | energy (meV/atom) | volume (Å³/atom) | space group | gap on the mesh (eV) | cell's moment (μB) | largest atom's moment (μB) | longest Co–F (Å) | longest V–F (Å) |
| --- | --- | --- | --- | --- | --- | --- | --- | --- | --- |
| 0.00 | 0.004 | 0.00 | 11.715 | P1 | 2.280 | 4.00 | 3.09 | 2.058 | 1.940 |
| 3.99 | 1.045 | 1.60 | 11.694 | P1 | 2.302 | 4.00 | 3.09 | 2.069 | 1.944 |
| 7.96 | 2.121 | 6.31 | 11.689 | P1 | 2.298 | 4.00 | 3.09 | 2.088 | 1.950 |
| 11.93 | 2.784 | 12.02 | 11.730 | P1 | 2.106 | 4.00 | 3.10 | 2.119 | 1.961 |
| 15.96 | 3.608 | 21.47 | 11.800 | P1 | 2.116 | 4.00 | 3.10 | 2.172 | 1.974 |
| 20.03 | 4.034 | 32.86 | 11.957 | P1 | 2.155 | 4.00 | 3.10 | 2.299 | 1.997 |
| 24.09 | -0.045 | 23.51 | 12.825 | P1 | 2.530 | 4.00 | 3.10 | 4.828 | 1.973 |

In the relaxed steps the other five stresses stay within 0.071 GPa of the unstrained cell's. The first step's rise in stress over its strain is 26.1 GPa, where the elastic tensor, calculated separately, gives 26.8 for a very small one. The work of a step is the mean of stress times volume at its two ends, times its logarithmic strain, summed over the components. Up to step 5 that comes to 34.0 meV per atom, against a rise in energy of 32.9.

The highest stress is 4.03 GPa, at step 5, so the peak lies at a strain between 16.0 and 24.1%. The curve doesn't bend steadily downwards before it, so the steps set no upper limit, and the strength is at least that. At step 6 the bond that has stretched most in proportion, which need not be the longest, is Co–F, from 2.06 Å at rest to 4.83.

### All the loads

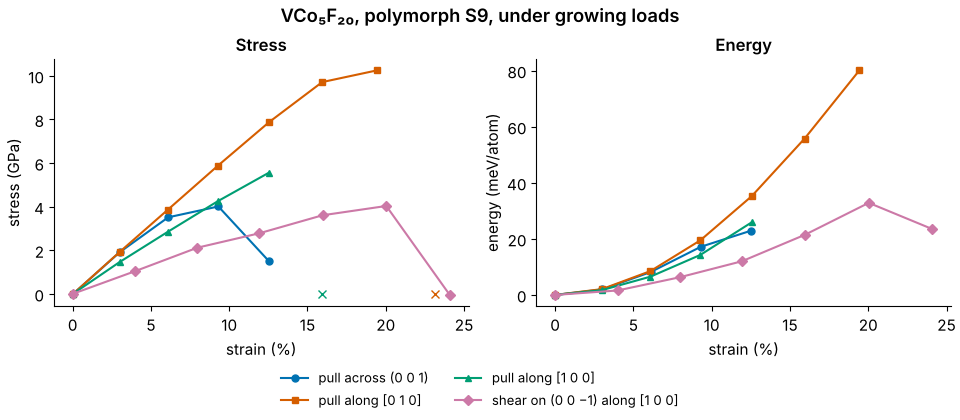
The stress (left) and the energy (right) of polymorph S9 along each load, with the other strains and the atoms relaxed at every step. A curve's peak, which lies near its highest point, is its ideal strength. A curve that ends without a peak gives only a lower bound on its strength. A cross at zero stress marks the strain of a further step, which isn't drawn since its atoms didn't settle.

In the pull along [0 1 0], the atoms were still moving when the last step stopped, with a force of 230 meV/Å. By then the volume had changed by +5.5% in that step, so the structure may have been changing into another. In the pull along [1 0 0], the atoms were still moving when the last step stopped, with a force of 223 meV/Å. By then the volume had changed by +4.8% in that step, so the structure may have been changing into another. In the shear on (0 0 −1) along [1 0 0], step 6 stopped short of the limits, with a force of 29 meV/Å. These strengths are for a perfect crystal at 0 K, with its symmetry kept, and along these loads alone. The weakest direction may be another, and vibrations and flaws would lower them all. Their ranges come from the steps' size alone, and leave out the k-mesh and the functional's error.

## Vibrations at the zone centre, in DFT: polymorph S9 of VCo5F20

### The relaxed cell

A calculation with spin can converge on a state that isn't the lowest. With a U, here 4.9 eV on Co, several fillings of a partly filled shell can each be self-consistent too. So a single point in r²SCAN+rVV10+U came before the relaxation, on a coarse k-mesh and with scf.lower_state_search set to standard. At that setting our DFT code can try other magnetic orders of the same cell and keep a lower one. It doesn't always try any, and no setting proves that a state is the lowest.

That run ended at an energy of -44751.6818 eV, with a net moment of -4.00 μB in its cell. The magnetic atoms kept the relative signs that they started with. The relaxed cell has a net moment of -4.00 μB, with opposed moments (2 Co up, 3 Co down). The table has each atom that was given a starting moment or ended either run with at least 0.3 μB. These moments needn't add up to the cell's.

| Atom | Start (μB) | After the single point (μB) | Relaxed (μB) |
|---|---:|---:|---:|
| Co1 | 3.11 | 3.19 | 3.18 |
| Co2 | -3.11 | -3.16 | -3.16 |
| Co3 | -3.11 | -3.16 | -3.16 |
| Co4 | 3.11 | 3.03 | 3.03 |
| Co5 | -3.11 | -3.02 | -3.02 |

Frequencies are curvatures of the energy at its minimum, and a low one moves a lot with a small error in the structure. So the cell and the atoms were relaxed again with the settings that give the forces: r²SCAN+rVV10 with a Hubbard U of 4.9 eV on Co in our DFT code, with projector-augmented waves up to 500 eV and a mesh of 5×5×2 k-points through Γ. All the runs here are without spin–orbit coupling. Our DFT code's steps follow, between which the energy can also shift slightly as the basis follows the cell. The aim was forces under 0.004 eV/Å and stresses under 0.01 GPa.

| Step | Energy above the lowest (meV/atom) | Largest force component (eV/Å) | Pressure (GPa) |
| --- | --- | --- | --- |
| 1 | 0.745 | 0.0346 | -0.543 |
| 2 | 0.290 | 0.0217 | -0.209 |
| 3 | 0.009 | 0.0183 | 0.053 |
| 4 | 0.003 | 0.0085 | 0.019 |
| 5 | 0.002 | 0.0053 | -0.009 |
| 6 | 0.000 | 0.0031 | 0.002 |
| 7 | 0.281 | 0.0033 | 0.015 |
| 8 | 0.286 | 0.0020 | -0.007 |
| 9 | 0.281 | 0.0020 | -0.007 |

The volume went from 11.975 to 11.765 Å³ per atom. The total energy at rest is -1721.2190 eV per atom, which compares only with runs of the same build and settings and the same U. The space group is P1 and the point group 1. The gap on this mesh is 2.53 eV. The primitive cell that it returned, averaged over that symmetry, has these vectors, as rows in Å. They fix the Cartesian axes x, y and z of every tensor below:

```
 4.8597  -0.0006  -0.0046
 0.0492   5.3210  -0.0184
 0.0703   2.0785  11.8225
```

| Atom | Fractional coordinates in the primitive cell | Moment (μB) |
| --- | --- | --- |
| F1 | 0.39891 0.83260 0.45557 | -0.03 |
| F2 | 0.22480 0.12335 0.25720 | -0.08 |
| F3 | 0.83778 0.72102 0.33541 | -0.08 |
| F4 | 0.25169 0.54072 0.64895 | -0.07 |
| F5 | 0.90872 0.50437 0.15037 | -0.09 |
| F6 | 0.86160 0.32784 0.94288 | -0.03 |
| F7 | 0.38135 0.21785 0.85030 | 0.05 |
| F8 | 0.21213 0.91462 0.03848 | -0.01 |
| F9 | 0.85418 0.91132 0.54641 | 0.00 |
| F10 | 0.39918 0.97722 0.64644 | 0.00 |
| F11 | 0.72840 0.62655 0.72997 | -0.04 |
| F12 | 0.34895 0.63799 0.25300 | -0.02 |
| F13 | 0.71417 0.21380 0.33477 | -0.02 |
| F14 | 0.89489 0.13211 0.74704 | -0.29 |
| F15 | 0.36338 0.40495 0.04039 | 0.01 |
| F16 | 0.16490 0.67539 0.85496 | -0.18 |
| F17 | 0.71944 0.82083 0.95705 | 0.01 |
| F18 | 0.68248 0.02036 0.13853 | 0.04 |
| F19 | 0.17419 0.33942 0.44594 | 0.28 |
| F20 | 0.67602 0.45846 0.55078 | 0.00 |
| V1 | 0.56928 0.74089 0.59102 | -0.01 |
| Co1 | 0.53365 0.11297 0.99349 | 3.18 |
| Co2 | 0.53689 0.92675 0.29069 | -3.16 |
| Co3 | 0.03905 0.61688 0.00751 | -3.16 |
| Co4 | 0.04452 0.41570 0.30987 | 3.03 |
| Co5 | 0.05306 0.39573 0.78276 | -3.02 |

The spins are collinear and not all parallel, with 4.0 μB in the cell: opposed moments (2 Co up, 3 Co down); started from the lowest order of the magnetic calculations.

The U is the same as in the magnetic calculations, where it is calculated by linear response. A U belongs to its program's projectors, so this one is our DFT code's alone.

The tensors are averaged over the crystal's symmetry without its spins, which this order may break slightly.

### Displaced cells and force constants

Each atom that symmetry doesn't relate to an earlier one was moved by 0.015 Å, in as many directions as its site's symmetry needs, and in both senses unless symmetry turns one into the other. That takes 156 cells, where there would be 156 without symmetry. Our DFT code returned these energies in eV (at zero smearing) and forces along x, y and z in eV/Å, with the shifts in Å:

```
at rest; energy -44751.694052
F1 0.00006 -0.00028 -0.00192
F2 0.00037 -0.00042 -0.00040
F3 -0.00028 0.00004 -0.00021
F4 -0.00071 -0.00019 0.00004
F5 0.00090 -0.00015 -0.00018
F6 -0.00012 -0.00021 0.00002
F7 0.00070 -0.00039 0.00128
F8 0.00052 0.00018 -0.00037
F9 -0.00136 -0.00087 0.00033
F10 0.00087 -0.00093 -0.00059
F11 -0.00047 -0.00010 -0.00093
F12 -0.00004 0.00060 0.00024
F13 0.00041 -0.00055 -0.00001
F14 0.00021 0.00080 0.00011
F15 -0.00140 0.00085 -0.00034
F16 0.00026 -0.00077 0.00004
F17 0.00107 -0.00089 -0.00024
F18 -0.00100 0.00032 -0.00148
F19 -0.00055 0.00028 -0.00100
F20 -0.00009 0.00053 -0.00019
V1 0.00170 0.00111 0.00207
Co1 -0.00047 0.00021 0.00099
Co2 -0.00026 0.00003 0.00107
Co3 -0.00029 -0.00004 0.00028
Co4 -0.00029 0.00054 0.00059
Co5 0.00025 0.00030 0.00079

F1 moved by 0.01500 0.00000 -0.00001; energy -44751.693136
F1 -0.12243 0.01516 -0.07717
F2 0.00093 -0.00346 0.00452
F3 0.00952 -0.00424 -0.00576
F4 -0.00104 0.00224 -0.00743
F5 0.00109 -0.00049 0.00251
F6 -0.00033 -0.00021 0.00154
F7 0.00155 -0.00069 0.00290
F8 0.00047 0.00021 0.00052
F9 0.02622 0.00575 0.01494
F10 -0.00519 0.00026 -0.00250
F11 0.00865 -0.00335 0.00634
F12 -0.00121 0.00137 0.00289
F13 0.00312 0.00257 -0.00261
F14 0.00092 0.00102 0.00094
F15 -0.00146 0.00091 0.00060
F16 0.00055 -0.00014 0.00235
F17 0.00111 -0.00077 0.00056
F18 -0.00213 -0.00089 0.00023
F19 0.00209 0.00075 -0.00015
F20 0.00601 -0.01425 0.00996
V1 0.06244 -0.01027 0.08470
Co1 -0.00047 0.00034 -0.00337
Co2 0.01978 0.00546 -0.02683
Co3 -0.00005 -0.00016 -0.00459
Co4 -0.00559 0.00165 -0.00341
Co5 -0.00458 0.00127 -0.00168

F1 moved by -0.01500 0.00000 0.00001; energy -44751.693138
F1 0.12171 -0.01531 0.07014
F2 -0.00019 0.00273 -0.00534
F3 -0.00989 0.00406 0.00508
F4 -0.00034 -0.00264 0.00751
F5 0.00075 0.00017 -0.00285
F6 0.00006 -0.00015 -0.00144
F7 -0.00027 -0.00001 -0.00042
F8 0.00057 0.00012 -0.00127
F9 -0.02821 -0.00716 -0.01346
F10 0.00689 -0.00213 0.00115
F11 -0.00955 0.00318 -0.00828
F12 0.00124 -0.00012 -0.00236
F13 -0.00238 -0.00367 0.00251
F14 -0.00045 0.00057 -0.00074
F15 -0.00132 0.00066 -0.00133
F16 -0.00007 -0.00137 -0.00228
F17 0.00100 -0.00085 -0.00101
F18 0.00022 0.00147 -0.00300
F19 -0.00319 -0.00018 -0.00189
F20 -0.00621 0.01497 -0.01016
V1 -0.05895 0.01212 -0.07736
Co1 -0.00048 0.00004 0.00534
Co2 -0.02057 -0.00530 0.02839
Co3 -0.00052 0.00006 0.00515
Co4 0.00503 -0.00056 0.00471
Co5 0.00512 -0.00069 0.00323

F1 moved by 0.00014 0.01500 -0.00005; energy -44751.693569
F1 0.01470 -0.06417 0.01931
F2 -0.00199 0.00189 -0.00530
F3 -0.00354 -0.00009 0.00293
F4 0.00248 0.00158 -0.00848
F5 0.00101 0.00025 -0.00146
F6 0.00013 -0.00022 -0.00094
F7 0.00003 0.00003 -0.00006
F8 0.00051 0.00009 -0.00077
F9 0.00528 -0.00543 0.00765
F10 0.00367 -0.00196 0.01468
F11 -0.00097 0.00279 -0.00263
F12 0.00031 0.00149 0.00393
F13 0.00649 0.00463 -0.00425
F14 0.00009 0.00131 -0.00055
F15 -0.00146 0.00094 -0.00082
F16 0.00029 -0.00146 -0.00133
F17 0.00115 -0.00105 -0.00071
F18 -0.00187 -0.00080 -0.00455
F19 -0.00033 0.00894 0.00008
F20 -0.01657 0.01404 -0.01769
V1 -0.00897 0.03096 -0.01409
Co1 -0.00013 0.00000 0.00387
Co2 0.00129 0.00984 0.00405
Co3 -0.00054 0.00005 0.00261
Co4 -0.00144 -0.00380 -0.00002
Co5 0.00040 0.00016 0.00455

F1 moved by -0.00014 -0.01500 0.00005; energy -44751.693577
F1 -0.01405 0.06362 -0.02264
F2 0.00271 -0.00273 0.00443
F3 0.00298 0.00021 -0.00338
F4 -0.00392 -0.00195 0.00865
F5 0.00079 -0.00052 0.00105
F6 -0.00036 -0.00018 0.00097
F7 0.00138 -0.00082 0.00263
F8 0.00055 0.00027 0.00001
F9 -0.00802 0.00358 -0.00700
F10 -0.00195 0.00005 -0.01565
F11 -0.00011 -0.00293 0.00057
F12 -0.00038 -0.00028 -0.00352
F13 -0.00552 -0.00565 0.00408
F14 0.00035 0.00029 0.00076
F15 -0.00136 0.00077 0.00012
F16 0.00022 -0.00010 0.00138
F17 0.00100 -0.00073 0.00022
F18 -0.00013 0.00145 0.00152
F19 -0.00097 -0.00835 -0.00213
F20 0.01694 -0.01339 0.01787
V1 0.01171 -0.02828 0.01683
Co1 -0.00083 0.00042 -0.00180
Co2 -0.00202 -0.00980 -0.00137
Co3 -0.00003 -0.00014 -0.00195
Co4 0.00088 0.00483 0.00129
Co5 0.00015 0.00041 -0.00293

F1 moved by 0.00009 0.00260 0.01477; energy -44751.692193
F1 -0.07562 0.00991 -0.25246
F2 0.01009 -0.01320 0.01213
F3 -0.01683 0.01178 0.00400
F4 -0.01179 -0.01155 0.01726
F5 0.00074 -0.00114 0.01240
F6 -0.00219 -0.00035 0.00857
F7 0.00565 -0.00256 0.01234
F8 0.00058 0.00052 0.00425
F9 0.02106 0.00661 -0.00294
F10 0.00285 0.01271 0.02842
F11 0.01509 -0.01035 0.02653
F12 0.00433 0.01102 0.01109
F13 -0.00817 -0.01083 0.00093
F14 0.00134 0.00111 0.00377
F15 -0.00078 0.00034 0.00419
F16 0.00003 0.00334 0.01295
F17 0.00044 0.00106 0.00471
F18 -0.00202 -0.00207 0.02039
F19 -0.00075 0.00239 -0.01152
F20 0.00932 -0.01817 -0.00505
V1 0.05555 0.00376 0.15277
Co1 -0.00333 0.00158 -0.02645
Co2 0.00316 0.00342 0.00353
Co3 0.00178 -0.00108 -0.02487
Co4 -0.00381 -0.00152 0.00503
Co5 -0.00673 0.00330 -0.02198

F1 moved by -0.00009 -0.00260 -0.01477; energy -44751.692293
F1 0.06619 -0.00914 0.24009
F2 -0.00978 0.01312 -0.01320
F3 0.01672 -0.01228 -0.00437
F4 0.01023 0.01094 -0.01704
F5 0.00115 0.00076 -0.01256
F6 0.00189 0.00005 -0.00843
F7 -0.00450 0.00194 -0.00999
F8 0.00041 -0.00022 -0.00498
F9 -0.02338 -0.00818 0.00317
F10 -0.00104 -0.01389 -0.02845
F11 -0.01586 0.01008 -0.02785
F12 -0.00421 -0.01001 -0.01078
F13 0.00867 0.00967 -0.00088
F14 -0.00085 0.00043 -0.00361
F15 -0.00199 0.00115 -0.00493
F16 0.00042 -0.00482 -0.01295
F17 0.00166 -0.00258 -0.00513
F18 0.00025 0.00266 -0.02305
F19 -0.00024 -0.00182 0.00979
F20 -0.00958 0.01911 0.00423
V1 -0.04465 -0.00370 -0.13574
Co1 0.00241 -0.00122 0.02841
Co2 -0.00203 -0.00295 -0.00645
Co3 -0.00233 0.00098 0.02532
Co4 0.00320 0.00259 -0.00424
Co5 0.00725 -0.00265 0.02361

F2 moved by 0.01500 0.00000 -0.00001; energy -44751.692696
F1 0.00063 -0.00258 0.00858
F2 -0.18270 0.10237 -0.02465
F3 0.01497 -0.00699 0.00207
F4 -0.00116 -0.00060 0.00041
F5 0.00672 -0.00976 0.01094
F6 0.00028 0.00056 0.00019
F7 0.00093 -0.00064 0.00163
F8 -0.00063 0.00006 0.00020
F9 -0.00084 -0.00064 0.00045
F10 0.00073 -0.00055 -0.00013
F11 -0.00010 -0.00038 -0.00017
F12 -0.01215 -0.01424 -0.00089
F13 0.04724 0.01383 0.00508
F14 0.00033 0.00081 0.00018
F15 -0.00375 0.00269 -0.00030
F16 0.00010 -0.00047 0.00050
F17 0.00280 -0.00322 -0.00073
F18 0.01136 -0.00257 -0.01773
F19 -0.00248 -0.00426 -0.00740
F20 0.00017 -0.00002 -0.00002
V1 -0.00021 0.00182 -0.00230
Co1 0.00230 -0.00028 0.00556
Co2 0.10552 -0.07518 0.02813
Co3 0.00094 0.00139 -0.00573
Co4 0.00901 -0.00153 -0.00401
Co5 -0.00002 0.00041 0.00016

F2 moved by -0.01500 0.00000 0.00001; energy -44751.692732
F1 -0.00067 0.00207 -0.01251
F2 0.17423 -0.09604 0.02037
F3 -0.01471 0.00536 -0.00251
F4 -0.00023 0.00023 -0.00037
F5 -0.00478 0.00959 -0.01143
F6 -0.00062 -0.00078 0.00002
F7 -0.00013 0.00025 0.00040
F8 0.00162 0.00022 -0.00088
F9 -0.00190 -0.00109 0.00024
F10 0.00100 -0.00131 -0.00107
F11 -0.00080 0.00020 -0.00163
F12 0.01298 0.01569 0.00162
F13 -0.04751 -0.01508 -0.00490
F14 0.00015 0.00073 0.00000
F15 0.00116 -0.00156 -0.00052
F16 0.00030 -0.00097 -0.00042
F17 -0.00092 0.00210 0.00039
F18 -0.01273 0.00286 0.01515
F19 0.00146 0.00475 0.00537
F20 -0.00038 0.00108 -0.00034
V1 0.00366 0.00037 0.00634
Co1 -0.00315 0.00048 -0.00357
Co2 -0.09674 0.06827 -0.02310
Co3 -0.00158 -0.00149 0.00619
Co4 -0.01038 0.00399 0.00584
Co5 0.00068 0.00009 0.00133

F2 moved by 0.00014 0.01500 -0.00005; energy -44751.692973
F1 -0.00345 0.00217 -0.01599
F2 0.09644 -0.14489 -0.01247
F3 -0.00577 -0.00068 -0.00369
F4 -0.00029 0.00026 -0.00007
F5 -0.00633 0.00940 -0.01372
F6 -0.00062 -0.00085 0.00025
F7 -0.00011 0.00010 0.00053
F8 0.00135 0.00146 0.00153
F9 -0.00219 -0.00113 0.00045
F10 0.00102 -0.00138 -0.00120
F11 -0.00073 0.00020 -0.00147
F12 0.01999 0.04981 0.00383
F13 -0.02020 -0.01700 -0.00141
F14 0.00015 0.00077 0.00016
F15 0.00111 -0.00084 -0.00395
F16 0.00025 -0.00075 -0.00018
F17 -0.00091 0.00209 0.00050
F18 -0.00568 -0.00057 0.01173
F19 -0.00153 0.00739 0.01372
F20 -0.00077 0.00169 -0.00012
V1 0.00487 -0.00035 0.00660
Co1 -0.00258 0.00200 -0.00402
Co2 -0.05223 0.04696 -0.01032
Co3 -0.00166 -0.00300 0.00539
Co4 -0.02082 0.04709 0.02338
Co5 0.00068 0.00007 0.00054

F2 moved by -0.00014 -0.01500 0.00005; energy -44751.692987
F1 0.00347 -0.00253 0.01198
F2 -0.09824 0.14298 0.00794
F3 0.00767 -0.00284 0.00355
F4 -0.00109 -0.00062 0.00011
F5 0.00810 -0.00961 0.01319
F6 0.00026 0.00063 -0.00004
F7 0.00092 -0.00050 0.00152
F8 -0.00036 -0.00121 -0.00222
F9 -0.00057 -0.00057 0.00024
F10 0.00071 -0.00046 0.00000
F11 -0.00015 -0.00040 -0.00030
F12 -0.01707 -0.04697 -0.00258
F13 0.01799 0.01300 0.00058
F14 0.00032 0.00076 0.00002
F15 -0.00368 0.00200 0.00303
F16 0.00013 -0.00070 0.00026
F17 0.00279 -0.00320 -0.00080
F18 0.00419 0.00100 -0.01370
F19 0.00043 -0.00674 -0.01534
F20 0.00053 -0.00064 -0.00021
V1 -0.00136 0.00242 -0.00265
Co1 0.00158 -0.00170 0.00591
Co2 0.05527 -0.04729 0.01334
Co3 0.00105 0.00285 -0.00498
Co4 0.01714 -0.04011 -0.01974
Co5 -0.00002 0.00044 0.00091

F2 moved by 0.00009 0.00260 0.01477; energy -44751.693511
F1 0.00440 -0.00476 0.00926
F2 -0.00497 -0.03610 -0.06638
F3 -0.00270 0.00073 -0.00345
F4 -0.00233 -0.00116 0.00277
F5 0.00343 -0.00398 -0.00362
F6 -0.00068 -0.00032 0.00202
F7 0.00183 -0.00084 0.00412
F8 0.00093 0.00277 0.00293
F9 -0.00180 -0.00122 0.00115
F10 0.00046 -0.00028 0.00063
F11 0.00156 -0.00131 0.00276
F12 0.00298 0.00979 -0.00507
F13 0.00118 0.00058 -0.00221
F14 0.00056 0.00110 0.00136
F15 -0.00185 -0.00191 0.00556
F16 0.00037 0.00017 0.00323
F17 0.00055 -0.00005 0.00088
F18 -0.00684 0.00337 0.00275
F19 -0.00217 0.01114 0.01068
F20 -0.00013 0.00083 0.00079
V1 0.00071 0.00212 -0.00912
Co1 0.00096 -0.00074 -0.00757
Co2 0.02695 -0.01436 0.02367
Co3 -0.00260 -0.00009 -0.00348
Co4 -0.01972 0.03421 0.03257
Co5 -0.00108 0.00033 -0.00623

F2 moved by -0.00009 -0.00260 -0.01477; energy -44751.693522
F1 -0.00418 0.00407 -0.01294
F2 0.00714 0.03347 0.06636
F3 0.00233 -0.00098 0.00300
F4 0.00097 0.00080 -0.00276
F5 -0.00145 0.00364 0.00349
F6 0.00033 0.00011 -0.00183
F7 -0.00095 0.00037 -0.00199
F8 0.00009 -0.00258 -0.00377
F9 -0.00092 -0.00051 -0.00049
F10 0.00127 -0.00157 -0.00181
F11 -0.00247 0.00113 -0.00459
F12 -0.00286 -0.00848 0.00564
F13 -0.00059 -0.00185 0.00203
F14 -0.00006 0.00042 -0.00121
F15 -0.00075 0.00321 -0.00664
F16 0.00001 -0.00164 -0.00321
F17 0.00142 -0.00115 -0.00124
F18 0.00535 -0.00299 -0.00502
F19 0.00100 -0.01011 -0.01223
F20 -0.00006 0.00022 -0.00117
V1 0.00264 0.00007 0.01323
Co1 -0.00194 0.00103 0.00957
Co2 -0.02839 0.01503 -0.02257
Co3 0.00206 -0.00003 0.00390
Co4 0.01831 -0.03188 -0.03154
Co5 0.00171 0.00021 0.00779

F3 moved by 0.01500 0.00000 -0.00001; energy -44751.692783
F1 0.00953 -0.00363 -0.01829
F2 0.01479 -0.00670 -0.00179
F3 -0.16787 0.10077 -0.03392
F4 -0.00058 0.00013 0.00035
F5 0.00082 -0.00235 -0.00884
F6 -0.00061 -0.00067 0.00051
F7 0.00040 -0.00005 0.00133
F8 0.00127 0.00059 -0.00025
F9 -0.00312 -0.00122 0.00133
F10 0.00071 -0.00128 -0.00114
F11 -0.00039 -0.00007 -0.00087
F12 0.04546 0.01457 0.00305
F13 -0.01304 -0.01571 -0.00162
F14 0.00023 0.00084 0.00037
F15 0.00021 -0.00084 -0.00057
F16 0.00030 -0.00070 0.00043
F17 -0.00045 0.00128 0.00046
F18 -0.00058 -0.00289 0.01092
F19 0.00619 -0.01054 0.00611
F20 -0.00082 0.00195 -0.00084
V1 0.00693 -0.00045 0.00604
Co1 -0.00211 0.00009 -0.00309
Co2 0.08610 -0.06303 0.03387
Co3 -0.00144 -0.00056 0.00256
Co4 0.01772 -0.00963 0.00455
Co5 0.00032 0.00011 -0.00065

F3 moved by -0.01500 0.00000 0.00001; energy -44751.692753
F1 -0.00971 0.00320 0.01486
F2 -0.01486 0.00752 0.00091
F3 0.17467 -0.10644 0.03726
F4 -0.00079 -0.00050 -0.00032
F5 0.00106 0.00208 0.00869
F6 0.00027 0.00044 -0.00032
F7 0.00042 -0.00038 0.00074
F8 -0.00029 -0.00033 -0.00047
F9 0.00043 -0.00051 -0.00070
F10 0.00104 -0.00058 -0.00005
F11 -0.00050 -0.00012 -0.00094
F12 -0.04463 -0.01335 -0.00278
F13 0.01292 0.01428 0.00137
F14 0.00026 0.00069 -0.00020
F15 -0.00279 0.00201 -0.00034
F16 0.00008 -0.00077 -0.00035
F17 0.00235 -0.00244 -0.00079
F18 -0.00094 0.00328 -0.01307
F19 -0.00719 0.01098 -0.00784
F20 0.00067 -0.00095 0.00040
V1 -0.00374 0.00276 -0.00202
Co1 0.00112 0.00017 0.00507
Co2 -0.09398 0.06955 -0.03541
Co3 0.00091 0.00044 -0.00215
Co4 -0.01710 0.00857 -0.00370
Co5 0.00032 0.00040 0.00217

F3 moved by 0.00014 0.01500 -0.00005; energy -44751.692964
F1 -0.00374 -0.00044 0.01034
F2 -0.00661 0.00237 -0.00018
F3 0.10248 -0.14556 0.01484
F4 -0.00097 -0.00071 0.00000
F5 -0.00031 0.00428 0.01704
F6 0.00039 0.00072 -0.00012
F7 0.00060 -0.00049 0.00100
F8 -0.00054 -0.00052 -0.00030
F9 -0.00196 -0.00072 0.00266
F10 0.00090 -0.00069 -0.00016
F11 -0.00047 -0.00049 -0.00078
F12 -0.01640 -0.01258 0.00061
F13 0.01878 0.04717 0.00405
F14 0.00026 0.00075 -0.00007
F15 -0.00360 0.00270 0.00002
F16 0.00002 -0.00057 0.00000
F17 0.00296 -0.00322 -0.00098
F18 -0.00393 0.00333 -0.01778
F19 -0.01066 0.00964 -0.00892
F20 0.00161 -0.00200 -0.00298
V1 -0.00065 0.00672 -0.00246
Co1 0.00210 0.00007 0.00616
Co2 -0.05634 0.04683 -0.02066
Co3 0.00135 0.00111 -0.00453
Co4 -0.02550 0.04192 0.00170
Co5 0.00023 0.00038 0.00151

F3 moved by -0.00014 -0.01500 0.00005; energy -44751.692959
F1 0.00368 -0.00012 -0.01441
F2 0.00497 0.00028 -0.00109
F3 -0.10129 0.14702 -0.01279
F4 -0.00041 0.00034 0.00003
F5 0.00232 -0.00463 -0.01751
F6 -0.00074 -0.00096 0.00033
F7 0.00020 0.00011 0.00100
F8 0.00151 0.00074 -0.00038
F9 -0.00078 -0.00099 -0.00196
F10 0.00085 -0.00116 -0.00106
F11 -0.00043 0.00030 -0.00103
F12 0.01902 0.01634 0.00069
F13 -0.02093 -0.04998 -0.00471
F14 0.00018 0.00079 0.00026
F15 0.00100 -0.00150 -0.00095
F16 0.00037 -0.00086 0.00002
F17 -0.00106 0.00210 0.00067
F18 0.00235 -0.00313 0.01568
F19 0.00986 -0.00921 0.00725
F20 -0.00182 0.00305 0.00262
V1 0.00407 -0.00454 0.00659
Co1 -0.00311 0.00027 -0.00417
Co2 0.05287 -0.04605 0.02148
Co3 -0.00190 -0.00130 0.00493
Co4 0.02876 -0.04703 -0.00144
Co5 0.00047 0.00013 -0.00002

F3 moved by 0.00009 0.00260 0.01477; energy -44751.693574
F1 -0.00597 0.00292 0.00382
F2 0.00149 -0.00338 -0.00297
F3 -0.01853 -0.01139 -0.06262
F4 -0.00290 -0.00146 0.00293
F5 -0.00201 0.00758 0.01401
F6 -0.00072 0.00010 0.00253
F7 0.00183 -0.00082 0.00408
F8 0.00033 0.00009 0.00063
F9 -0.00370 -0.00003 0.00534
F10 -0.00015 0.00057 0.00100
F11 0.00150 -0.00115 0.00299
F12 0.00314 0.00266 -0.00157
F13 0.00367 0.00615 -0.00484
F14 0.00058 0.00111 0.00146
F15 -0.00141 0.00045 0.00046
F16 -0.00003 0.00051 0.00366
F17 0.00104 -0.00037 0.00105
F18 0.00305 -0.00513 0.01018
F19 0.00135 -0.00262 -0.00448
F20 -0.00229 0.00096 0.00548
V1 0.00580 -0.00023 -0.01085
Co1 -0.00152 0.00051 -0.00629
Co2 0.03173 -0.01986 0.02803
Co3 0.00152 0.00014 -0.00824
Co4 -0.01671 0.02244 0.02094
Co5 -0.00108 0.00027 -0.00671

F3 moved by -0.00009 -0.00260 -0.01477; energy -44751.693587
F1 0.00589 -0.00338 -0.00770
F2 -0.00104 0.00308 0.00216
F3 0.01776 0.01138 0.06091
F4 0.00150 0.00108 -0.00288
F5 0.00413 -0.00828 -0.01467
F6 0.00036 -0.00033 -0.00233
F7 -0.00095 0.00036 -0.00195
F8 0.00070 0.00021 -0.00132
F9 0.00092 -0.00162 -0.00446
F10 0.00187 -0.00241 -0.00218
F11 -0.00240 0.00096 -0.00480
F12 -0.00290 -0.00127 0.00222
F13 -0.00321 -0.00752 0.00469
F14 -0.00012 0.00043 -0.00127
F15 -0.00123 0.00072 -0.00134
F16 0.00042 -0.00197 -0.00360
F17 0.00092 -0.00081 -0.00141
F18 -0.00483 0.00576 -0.01263
F19 -0.00245 0.00320 0.00244
F20 0.00201 0.00004 -0.00566
V1 -0.00235 0.00242 0.01494
Co1 0.00058 -0.00023 0.00822
Co2 -0.03142 0.01969 -0.02507
Co3 -0.00213 -0.00030 0.00869
Co4 0.01624 -0.02145 -0.01919
Co5 0.00173 0.00025 0.00820

F4 moved by 0.01500 0.00000 -0.00001; energy -44751.692939
F1 -0.00037 0.00289 -0.01370
F2 -0.00010 0.00000 -0.00216
F3 -0.00017 -0.00026 -0.00242
F4 -0.14840 -0.05487 0.07738
F5 0.00111 0.00026 -0.00601
F6 0.00158 -0.00016 -0.00634
F7 -0.00382 0.00113 -0.00043
F8 0.00048 0.00004 -0.00191
F9 0.02568 0.00842 -0.00187
F10 -0.00080 0.01766 0.00236
F11 0.04809 -0.00402 0.02320
F12 -0.00032 0.00016 -0.00154
F13 0.00091 -0.00013 -0.00213
F14 0.00926 0.01376 -0.00305
F15 -0.00158 0.00086 -0.00183
F16 0.00006 -0.00758 -0.00896
F17 0.00148 -0.00089 -0.00138
F18 -0.00108 0.00087 -0.00740
F19 -0.00080 0.00129 -0.00173
F20 0.03301 -0.00778 -0.01875
V1 0.02095 0.01257 -0.03191
Co1 -0.00038 -0.00093 0.00880
Co2 -0.00074 -0.00018 0.01214
Co3 -0.00180 0.00104 0.00986
Co4 -0.00014 0.00025 0.00801
Co5 0.01789 0.01562 -0.02823

F4 moved by -0.01500 0.00000 0.00001; energy -44751.692985
F1 0.00032 -0.00345 0.00978
F2 0.00085 -0.00084 0.00134
F3 -0.00040 0.00035 0.00196
F4 0.14205 0.05212 -0.07685
F5 0.00069 -0.00053 0.00561
F6 -0.00181 -0.00025 0.00646
F7 0.00517 -0.00188 0.00289
F8 0.00059 0.00032 0.00114
F9 -0.02781 -0.00995 0.00248
F10 0.00212 -0.01941 -0.00341
F11 -0.04848 0.00410 -0.02438
F12 0.00022 0.00104 0.00201
F13 -0.00006 -0.00097 0.00209
F14 -0.00885 -0.01238 0.00329
F15 -0.00124 0.00084 0.00112
F16 0.00055 0.00600 0.00892
F17 0.00068 -0.00089 0.00090
F18 -0.00092 -0.00020 0.00435
F19 -0.00027 -0.00068 -0.00022
F20 -0.03209 0.00840 0.01747
V1 -0.01292 -0.00714 0.03305
Co1 -0.00052 0.00134 -0.00668
Co2 0.00021 0.00023 -0.00987
Co3 0.00119 -0.00114 -0.00921
Co4 -0.00046 0.00081 -0.00678
Co5 -0.01879 -0.01583 0.03257

F4 moved by 0.00014 0.01500 -0.00005; energy -44751.693298
F1 0.00252 0.00147 -0.01391
F2 -0.00005 0.00004 -0.00151
F3 0.00003 -0.00051 -0.00145
F4 -0.05686 -0.10012 0.03579
F5 0.00089 0.00006 -0.00316
F6 0.00183 -0.00140 -0.00362
F7 -0.00315 0.00229 -0.00743
F8 0.00094 0.00067 -0.00133
F9 0.00786 0.00778 -0.00309
F10 0.02037 0.04284 -0.00282
F11 0.01148 -0.00718 0.01090
F12 -0.00032 0.00015 -0.00084
F13 0.00092 0.00000 -0.00136
F14 0.00882 0.00899 -0.00241
F15 -0.00071 -0.00017 -0.00149
F16 -0.00130 -0.00270 0.00368
F17 0.00042 0.00018 -0.00079
F18 -0.00096 0.00057 -0.00513
F19 -0.00029 0.00166 0.00064
F20 -0.00736 -0.00760 0.00566
V1 0.01109 0.03709 -0.01365
Co1 0.00035 -0.00092 0.00777
Co2 -0.00085 -0.00007 0.00883
Co3 -0.00024 0.00072 0.00381
Co4 -0.00038 0.00036 0.00424
Co5 0.00493 0.01580 -0.01734

F4 moved by -0.00014 -0.01500 0.00005; energy -44751.693317
F1 -0.00238 -0.00205 0.00991
F2 0.00079 -0.00087 0.00069
F3 -0.00060 0.00058 0.00101
F4 0.05322 0.09714 -0.03494
F5 0.00092 -0.00035 0.00277
F6 -0.00208 0.00101 0.00370
F7 0.00454 -0.00303 0.01007
F8 0.00010 -0.00032 0.00058
F9 -0.01054 -0.00928 0.00370
F10 -0.01772 -0.04291 0.00152
F11 -0.01241 0.00683 -0.01270
F12 0.00024 0.00105 0.00132
F13 -0.00010 -0.00111 0.00133
F14 -0.00852 -0.00745 0.00268
F15 -0.00210 0.00185 0.00079
F16 0.00182 0.00110 -0.00366
F17 0.00172 -0.00193 0.00031
F18 -0.00101 0.00007 0.00219
F19 -0.00081 -0.00109 -0.00270
F20 0.00698 0.00867 -0.00591
V1 -0.00595 -0.03420 0.01682
Co1 -0.00130 0.00133 -0.00577
Co2 0.00032 0.00012 -0.00665
Co3 -0.00035 -0.00081 -0.00316
Co4 -0.00020 0.00071 -0.00302
Co5 -0.00458 -0.01504 0.01913

F4 moved by 0.00009 0.00260 0.01477; energy -44751.693022
F1 -0.00676 -0.00812 0.01443
F2 0.00069 -0.00045 0.00219
F3 0.00010 -0.00003 0.00249
F4 0.06674 0.01749 -0.14363
F5 0.00056 -0.00086 0.00936
F6 -0.00295 0.00016 0.00475
F7 0.00651 -0.00644 0.01197
F8 0.00052 0.00045 0.00206
F9 -0.01053 -0.00792 0.00647
F10 0.00477 -0.00213 -0.01216
F11 -0.00382 0.00857 -0.01685
F12 -0.00011 0.00075 0.00291
F13 0.00026 -0.00074 0.00254
F14 -0.00759 -0.00918 -0.00086
F15 -0.00116 0.00087 0.00199
F16 -0.00239 0.01098 0.02127
F17 0.00058 -0.00065 0.00144
F18 -0.00079 -0.00036 0.00698
F19 0.00108 0.00225 0.00705
F20 -0.02328 0.00273 0.00570
V1 0.01707 0.01740 0.03805
Co1 -0.00213 0.00134 -0.01100
Co2 0.00057 0.00037 -0.01336
Co3 0.00279 -0.00063 -0.01518
Co4 -0.00232 0.00090 -0.01294
Co5 -0.03839 -0.02672 0.08434

F4 moved by -0.00009 -0.00260 -0.01477; energy -44751.693046
F1 0.00709 0.00786 -0.01868
F2 0.00004 -0.00040 -0.00297
F3 -0.00065 0.00013 -0.00289
F4 -0.06470 -0.01525 0.13845
F5 0.00124 0.00058 -0.00962
F6 0.00269 -0.00057 -0.00472
F7 -0.00500 0.00546 -0.00919
F8 0.00051 -0.00004 -0.00278
F9 0.00767 0.00612 -0.00601
F10 -0.00325 -0.00001 0.01103
F11 0.00275 -0.00871 0.01471
F12 0.00003 0.00044 -0.00241
F13 0.00058 -0.00036 -0.00254
F14 0.00788 0.01055 0.00101
F15 -0.00162 0.00084 -0.00266
F16 0.00281 -0.01212 -0.02051
F17 0.00154 -0.00114 -0.00192
F18 -0.00118 0.00102 -0.00991
F19 -0.00220 -0.00175 -0.00914
F20 0.02359 -0.00178 -0.00602
V1 -0.01322 -0.01509 -0.03378
Co1 0.00114 -0.00093 0.01296
Co2 -0.00111 -0.00030 0.01544
Co3 -0.00330 0.00054 0.01556
Co4 0.00174 0.00015 0.01398
Co5 0.03492 0.02479 -0.07739

F5 moved by 0.01500 0.00000 -0.00001; energy -44751.693441
F1 0.00025 -0.00017 -0.00212
F2 0.00607 -0.00752 0.00335
F3 -0.00033 -0.00152 -0.00313
F4 -0.00046 -0.00024 -0.00035
F5 -0.08236 -0.01228 0.04933
F6 -0.00202 0.00127 0.00232
F7 0.00098 -0.00050 0.00145
F8 0.00372 0.00830 -0.00175
F9 -0.00119 -0.00078 0.00018
F10 0.00101 -0.00104 -0.00071
F11 -0.00060 -0.00010 -0.00089
F12 0.01663 0.00908 0.00686
F13 0.00185 0.00335 -0.00660
F14 -0.00002 0.00057 0.00030
F15 0.01429 -0.00711 -0.00751
F16 -0.00044 -0.00309 -0.00438
F17 0.00526 -0.00656 0.00367
F18 0.00233 0.00084 -0.00041
F19 -0.00072 0.00013 -0.00073
F20 0.00001 0.00049 -0.00026
V1 0.00097 0.00100 0.00274
Co1 -0.00708 0.00295 -0.00240
Co2 -0.00701 -0.00147 0.00378
Co3 0.03046 0.01260 -0.07059
Co4 0.01628 -0.00106 0.02746
Co5 0.00209 0.00289 0.00038

F5 moved by -0.01500 0.00000 0.00001; energy -44751.693410
F1 -0.00014 -0.00037 -0.00172
F2 -0.00543 0.00692 -0.00408
F3 -0.00008 0.00124 0.00265
F4 -0.00091 -0.00013 0.00035
F5 0.08462 0.01187 -0.04928
F6 0.00173 -0.00155 -0.00201
F7 -0.00010 0.00002 0.00067
F8 -0.00264 -0.00813 0.00088
F9 -0.00153 -0.00095 0.00049
F10 0.00072 -0.00081 -0.00048
F11 -0.00032 -0.00008 -0.00096
F12 -0.01625 -0.00757 -0.00598
F13 -0.00114 -0.00455 0.00656
F14 0.00051 0.00097 -0.00014
F15 -0.01653 0.00805 0.00612
F16 0.00103 0.00155 0.00447
F17 -0.00344 0.00544 -0.00389
F18 -0.00397 -0.00039 -0.00190
F19 -0.00041 0.00053 -0.00125
F20 -0.00019 0.00056 -0.00012
V1 0.00240 0.00120 0.00137
Co1 0.00617 -0.00260 0.00438
Co2 0.00659 0.00149 -0.00183
Co3 -0.03207 -0.01236 0.07013
Co4 -0.01715 0.00203 -0.02564
Co5 -0.00147 -0.00234 0.00120

F5 moved by 0.00014 0.01500 -0.00005; energy -44751.693679
F1 -0.00030 0.00013 -0.00302
F2 -0.00919 0.00912 -0.00576
F3 -0.00247 0.00446 0.00706
F4 -0.00028 0.00004 -0.00079
F5 -0.01167 -0.04921 0.03351
F6 0.00098 0.00129 0.00481
F7 -0.00048 0.00091 -0.00042
F8 0.00953 0.00886 -0.00438
F9 -0.00111 -0.00065 0.00005
F10 0.00097 -0.00108 -0.00097
F11 -0.00095 0.00018 -0.00194
F12 0.00568 0.00208 0.00525
F13 0.00438 0.00337 -0.00721
F14 0.00023 0.00096 -0.00026
F15 -0.00312 -0.00130 0.00271
F16 0.00021 -0.00341 0.00062
F17 -0.00583 0.00548 -0.00506
F18 0.00067 0.01071 0.00229
F19 -0.00111 0.00019 -0.00211
F20 -0.00005 0.00025 -0.00050
V1 0.00166 0.00083 0.00499
Co1 -0.00308 -0.00802 -0.00117
Co2 0.00322 -0.00808 -0.00048
Co3 0.00973 0.01505 -0.03000
Co4 0.00111 0.00807 0.00125
Co5 0.00131 -0.00021 0.00153

F5 moved by -0.00014 -0.01500 0.00005; energy -44751.693679
F1 0.00041 -0.00067 -0.00080
F2 0.01008 -0.00988 0.00515
F3 0.00194 -0.00456 -0.00733
F4 -0.00109 -0.00042 0.00080
F5 0.01420 0.04974 -0.03430
F6 -0.00125 -0.00148 -0.00476
F7 0.00157 -0.00154 0.00278
F8 -0.00829 -0.00838 0.00359
F9 -0.00160 -0.00108 0.00062
F10 0.00077 -0.00077 -0.00021
F11 0.00003 -0.00037 0.00010
F12 -0.00564 -0.00094 -0.00472
F13 -0.00370 -0.00451 0.00724
F14 0.00027 0.00058 0.00041
F15 0.00025 0.00287 -0.00357
F16 0.00021 0.00188 -0.00064
F17 0.00792 -0.00700 0.00458
F18 -0.00269 -0.01023 -0.00499
F19 -0.00001 0.00045 0.00015
F20 -0.00013 0.00079 0.00013
V1 0.00171 0.00138 -0.00091
Co1 0.00211 0.00826 0.00328
Co2 -0.00367 0.00820 0.00249
Co3 -0.01071 -0.01606 0.03146
Co4 -0.00193 -0.00700 -0.00058
Co5 -0.00076 0.00079 0.00004

F5 moved by 0.00009 0.00260 0.01477; energy -44751.692324
F1 0.00267 -0.00143 0.01055
F2 0.00975 -0.01205 -0.00277
F3 -0.00942 0.01814 0.01262
F4 -0.00629 -0.00313 0.00988
F5 0.04313 0.02154 -0.23645
F6 0.00221 0.01333 0.01340
F7 0.00789 -0.00425 0.01164
F8 -0.01072 -0.00747 0.00023
F9 -0.00411 -0.00264 0.00399
F10 -0.00048 0.00106 0.00363
F11 0.00568 -0.00363 0.01101
F12 0.01793 0.01305 0.00004
F13 -0.01335 -0.01615 0.01209
F14 0.00114 0.00194 0.00469
F15 -0.03104 0.02115 0.00543
F16 -0.00308 0.00549 0.00805
F17 0.02611 -0.02887 0.00361
F18 -0.00465 0.00569 -0.03387
F19 0.00353 -0.00034 0.01095
F20 -0.00106 0.00380 0.00402
V1 0.00285 0.00204 -0.03287
Co1 -0.00043 0.00072 0.01693
Co2 0.00158 -0.00354 0.01785
Co3 -0.04290 -0.02507 0.13601
Co4 0.00634 0.00104 0.03246
Co5 -0.00328 -0.00039 -0.02314

F5 moved by -0.00009 -0.00260 -0.01477; energy -44751.692281
F1 -0.00256 0.00088 -0.01445
F2 -0.00904 0.01139 0.00167
F3 0.00860 -0.01763 -0.01264
F4 0.00493 0.00269 -0.00987
F5 -0.04888 -0.02513 0.24615
F6 -0.00299 -0.01364 -0.01322
F7 -0.00641 0.00345 -0.00878
F8 0.01132 0.00814 -0.00029
F9 0.00138 0.00090 -0.00331
F10 0.00222 -0.00290 -0.00480
F11 -0.00659 0.00340 -0.01273
F12 -0.01742 -0.01163 0.00019
F13 0.01347 0.01442 -0.01187
F14 -0.00067 -0.00050 -0.00443
F15 0.02635 -0.01860 -0.00574
F16 0.00351 -0.00757 -0.01022
F17 -0.02230 0.02612 -0.00430
F18 0.00281 -0.00506 0.03066
F19 -0.00452 0.00095 -0.01255
F20 0.00088 -0.00273 -0.00438
V1 0.00047 0.00016 0.03681
Co1 -0.00053 -0.00039 -0.01533
Co2 -0.00185 0.00355 -0.01490
Co3 0.04885 0.02816 -0.15039
Co4 -0.00512 -0.00056 -0.02571
Co5 0.00411 0.00211 0.02444

F6 moved by 0.01500 0.00000 -0.00001; energy -44751.693088
F1 -0.00015 -0.00003 -0.00404
F2 0.00081 -0.00083 -0.00084
F3 -0.00073 0.00060 -0.00087
F4 0.00099 0.00175 -0.00320
F5 -0.00082 0.00097 0.00260
F6 -0.12788 -0.06228 0.02821
F7 0.02864 -0.00105 0.01313
F8 0.00999 0.00758 0.00104
F9 -0.00113 -0.00073 -0.00002
F10 0.00116 -0.00096 -0.00101
F11 -0.00166 -0.00034 0.00034
F12 0.00046 0.00107 -0.00016
F13 0.00010 -0.00107 -0.00054
F14 -0.00256 -0.00192 -0.00141
F15 0.02639 -0.00594 -0.00171
F16 0.01639 0.02122 -0.01004
F17 -0.00525 0.00613 -0.00023
F18 0.00022 0.00332 -0.01171
F19 -0.00074 0.00031 -0.00176
F20 0.00010 0.00034 -0.00057
V1 0.00013 0.00053 0.00530
Co1 0.02642 0.01913 -0.01448
Co2 -0.00163 -0.00031 0.00601
Co3 0.02093 0.00770 -0.00174
Co4 -0.00035 0.00060 0.00141
Co5 0.01017 0.00424 -0.00370

F6 moved by -0.01500 0.00000 0.00001; energy -44751.693078
F1 0.00027 -0.00052 0.00024
F2 -0.00013 0.00014 0.00003
F3 0.00020 -0.00064 0.00044
F4 -0.00239 -0.00211 0.00320
F5 0.00272 -0.00131 -0.00285
F6 0.13056 0.06350 -0.02933
F7 -0.02779 0.00022 -0.01128
F8 -0.00910 -0.00736 -0.00169
F9 -0.00159 -0.00101 0.00069
F10 0.00058 -0.00090 -0.00017
F11 0.00076 0.00012 -0.00209
F12 -0.00045 0.00014 0.00065
F13 0.00063 -0.00007 0.00050
F14 0.00296 0.00357 0.00164
F15 -0.02928 0.00771 0.00131
F16 -0.01581 -0.02227 0.00971
F17 0.00754 -0.00782 -0.00025
F18 -0.00199 -0.00278 0.00914
F19 -0.00037 0.00030 -0.00021
F20 -0.00029 0.00072 0.00021
V1 0.00319 0.00169 -0.00127
Co1 -0.03127 -0.02172 0.01834
Co2 0.00119 0.00038 -0.00397
Co3 -0.02089 -0.00671 0.00277
Co4 -0.00023 0.00043 -0.00020
Co5 -0.00901 -0.00369 0.00444

F6 moved by 0.00014 0.01500 -0.00005; energy -44751.693088
F1 0.00004 -0.00030 -0.00211
F2 0.00100 -0.00105 -0.00051
F3 -0.00080 0.00078 -0.00014
F4 -0.00066 -0.00138 0.00058
F5 0.00231 0.00124 0.01320
F6 -0.06482 -0.12844 -0.00397
F7 0.00563 -0.00113 0.00592
F8 0.00762 0.01372 -0.00437
F9 -0.00130 -0.00081 0.00034
F10 0.00080 -0.00068 -0.00059
F11 -0.00121 0.00007 -0.00401
F12 0.00081 0.00141 0.00014
F13 -0.00022 -0.00137 0.00011
F14 -0.00117 0.00275 0.00910
F15 0.00396 -0.00724 0.00078
F16 0.02097 0.01485 -0.01969
F17 -0.00495 0.03280 -0.00055
F18 0.00198 0.00217 -0.01062
F19 -0.00033 0.00026 -0.00030
F20 -0.00004 0.00038 -0.00018
V1 0.00226 0.00113 0.00269
Co1 0.01408 0.02030 0.00282
Co2 -0.00100 -0.00026 0.00376
Co3 0.01353 0.02929 0.01144
Co4 -0.00177 0.00099 -0.00311
Co5 0.00329 0.02054 -0.00072

F6 moved by -0.00014 -0.01500 0.00005; energy -44751.693107
F1 0.00009 -0.00026 -0.00166
F2 -0.00032 0.00037 -0.00030
F3 0.00028 -0.00084 -0.00026
F4 -0.00080 0.00097 -0.00049
F5 -0.00022 -0.00168 -0.01298
F6 0.06358 0.12503 0.00177
F7 -0.00470 0.00076 -0.00382
F8 -0.00654 -0.01329 0.00381
F9 -0.00143 -0.00093 0.00035
F10 0.00094 -0.00119 -0.00058
F11 0.00033 -0.00030 0.00224
F12 -0.00078 -0.00020 0.00035
F13 0.00091 0.00021 -0.00014
F14 0.00165 -0.00114 -0.00903
F15 -0.00675 0.00845 -0.00163
F16 -0.01995 -0.01612 0.01895
F17 0.00677 -0.03420 0.00019
F18 -0.00376 -0.00166 0.00828
F19 -0.00077 0.00034 -0.00164
F20 -0.00015 0.00068 -0.00017
V1 0.00109 0.00112 0.00124
Co1 -0.01673 -0.02105 -0.00014
Co2 0.00061 0.00033 -0.00178
Co3 -0.01197 -0.02561 -0.00903
Co4 0.00112 0.00007 0.00424
Co5 -0.00250 -0.01984 0.00224

F6 moved by 0.00009 0.00260 0.01477; energy -44751.693266
F1 0.00154 -0.00120 0.00667
F2 0.00057 -0.00037 0.00147
F3 0.00002 -0.00006 0.00224
F4 -0.00691 -0.00390 0.00547
F5 0.00331 0.00487 0.01495
F6 0.01526 -0.02649 -0.10137
F7 -0.00494 0.00609 -0.00970
F8 0.00429 -0.00089 -0.00470
F9 -0.00258 -0.00168 0.00212
F10 0.00069 -0.00070 0.00077
F11 0.00444 -0.00493 0.00941
F12 0.00002 0.00065 0.00212
F13 0.00027 -0.00057 0.00217
F14 0.00014 0.01201 0.01348
F15 -0.00048 0.00007 -0.00133
F16 -0.00862 -0.01821 -0.01309
F17 -0.00165 0.00727 -0.00574
F18 -0.00436 -0.00549 0.01126
F19 0.00050 0.00016 0.00323
F20 -0.00045 0.00149 0.00172
V1 0.00119 0.00370 -0.01489
Co1 -0.00956 0.00241 0.03532
Co2 0.00111 0.00045 -0.01087
Co3 0.00495 0.01504 0.03438
Co4 -0.00248 0.00107 -0.01132
Co5 0.00374 0.00921 0.02625

F6 moved by -0.00009 -0.00260 -0.01477; energy -44751.693250
F1 -0.00143 0.00066 -0.01057
F2 0.00012 -0.00039 -0.00230
F3 -0.00057 0.00008 -0.00268
F4 0.00562 0.00357 -0.00548
F5 -0.00144 -0.00502 -0.01499
F6 -0.01795 0.02483 0.10492
F7 0.00607 -0.00678 0.01221
F8 -0.00322 0.00118 0.00378
F9 -0.00013 -0.00005 -0.00147
F10 0.00104 -0.00115 -0.00195
F11 -0.00544 0.00487 -0.01145
F12 -0.00006 0.00053 -0.00166
F13 0.00052 -0.00055 -0.00221
F14 0.00035 -0.01092 -0.01374
F15 -0.00212 0.00128 0.00048
F16 0.00911 0.01690 0.01342
F17 0.00362 -0.00862 0.00531
F18 0.00248 0.00592 -0.01374
F19 -0.00162 0.00045 -0.00524
F20 0.00026 -0.00044 -0.00210
V1 0.00218 -0.00152 0.01907
Co1 0.00852 -0.00208 -0.03340
Co2 -0.00156 -0.00040 0.01301
Co3 -0.00475 -0.01375 -0.03352
Co4 0.00189 -0.00002 0.01259
Co5 -0.00151 -0.00856 -0.02829

F7 moved by 0.01500 0.00000 -0.00001; energy -44751.693110
F1 0.00091 -0.00092 0.00325
F2 0.00076 -0.00070 0.00107
F3 -0.00019 0.00004 0.00117
F4 -0.00516 -0.00402 0.00655
F5 0.00159 -0.00123 0.00703
F6 0.02816 0.00499 -0.00655
F7 -0.12540 0.03757 -0.07096
F8 -0.00308 0.00227 -0.00505
F9 -0.00207 -0.00123 0.00117
F10 0.00050 -0.00066 0.00032
F11 0.00507 -0.00249 0.00178
F12 0.00040 0.00137 0.00178
F13 0.00011 -0.00081 0.00139
F14 0.02261 0.00826 0.00543
F15 -0.01537 0.01656 0.00526
F16 0.00348 -0.01630 -0.01620
F17 0.01977 -0.02611 -0.00127
F18 -0.00566 0.00237 -0.00388
F19 0.00014 0.00022 0.00190
F20 -0.00044 0.00100 0.00097
V1 0.00375 0.00275 -0.00664
Co1 0.02378 -0.00570 0.04107
Co2 -0.00037 0.00032 -0.00416
Co3 -0.00521 0.00032 0.00853
Co4 -0.00141 0.00083 -0.00776
Co5 0.05332 -0.01868 0.03380

F7 moved by -0.01500 0.00000 0.00001; energy -44751.693067
F1 -0.00081 0.00038 -0.00710
F2 -0.00012 0.00013 -0.00190
F3 -0.00031 -0.00019 -0.00161
F4 0.00385 0.00363 -0.00651
F5 0.00046 0.00090 -0.00710
F6 -0.02815 -0.00486 0.00713
F7 0.13187 -0.04142 0.07520
F8 0.00425 -0.00182 0.00437
F9 -0.00066 -0.00050 -0.00050
F10 0.00122 -0.00116 -0.00147
F11 -0.00608 0.00240 -0.00372
F12 -0.00031 -0.00013 -0.00128
F13 0.00054 -0.00038 -0.00148
F14 -0.02246 -0.00700 -0.00567
F15 0.01279 -0.01546 -0.00609
F16 -0.00295 0.01494 0.01630
F17 -0.01767 0.02440 0.00063
F18 0.00393 -0.00167 0.00155
F19 -0.00127 0.00044 -0.00388
F20 0.00025 0.00006 -0.00135
V1 -0.00031 -0.00056 0.01072
Co1 -0.02504 0.00598 -0.03761
Co2 0.00001 -0.00026 0.00622
Co3 0.00440 -0.00050 -0.00826
Co4 0.00080 0.00018 0.00901
Co5 -0.05820 0.02250 -0.03561

F7 moved by 0.00014 0.01500 -0.00005; energy -44751.693574
F1 -0.00024 0.00013 -0.00423
F2 -0.00004 -0.00008 -0.00107
F3 -0.00016 -0.00030 -0.00077
F4 0.00079 0.00243 -0.00650
F5 0.00074 0.00104 -0.00383
F6 -0.00057 -0.00110 0.00689
F7 0.04003 -0.06392 0.02548
F8 0.00604 0.00563 -0.00917
F9 -0.00090 -0.00039 -0.00041
F10 0.00037 0.00127 0.00107
F11 -0.00081 0.00313 -0.00483
F12 -0.00031 0.00025 -0.00063
F13 0.00051 -0.00035 -0.00064
F14 -0.00074 -0.00340 0.00160
F15 0.00375 -0.00306 0.00771
F16 -0.00875 0.02349 0.01099
F17 -0.01447 0.01700 -0.00180
F18 0.00108 -0.00192 0.00329
F19 -0.00086 0.00037 -0.00228
F20 0.00019 0.00047 -0.00066
V1 0.00109 -0.00314 0.00767
Co1 -0.00375 0.01276 -0.01348
Co2 0.00040 0.00017 0.00272
Co3 0.00386 -0.00906 -0.00557
Co4 0.00015 0.00020 0.00467
Co5 -0.02739 0.01840 -0.01622

F7 moved by -0.00014 -0.01500 0.00005; energy -44751.693587
F1 0.00036 -0.00068 0.00037
F2 0.00072 -0.00053 0.00025
F3 -0.00038 0.00019 0.00033
F4 -0.00215 -0.00283 0.00644
F5 0.00123 -0.00141 0.00374
F6 0.00021 0.00072 -0.00676
F7 -0.03717 0.06244 -0.02180
F8 -0.00506 -0.00526 0.00861
F9 -0.00182 -0.00135 0.00108
F10 0.00137 -0.00314 -0.00229
F11 -0.00005 -0.00329 0.00295
F12 0.00039 0.00100 0.00115
F13 0.00016 -0.00085 0.00055
F14 0.00123 0.00500 -0.00143
F15 -0.00651 0.00449 -0.00819
F16 0.00874 -0.02444 -0.01090
F17 0.01682 -0.01877 0.00135
F18 -0.00297 0.00257 -0.00603
F19 -0.00027 0.00029 0.00030
F20 -0.00037 0.00058 0.00029
V1 0.00227 0.00535 -0.00354
Co1 0.00237 -0.01199 0.01448
Co2 -0.00085 -0.00012 -0.00057
Co3 -0.00447 0.00906 0.00585
Co4 -0.00074 0.00082 -0.00348
Co5 0.02696 -0.01783 0.01727

F7 moved by 0.00009 0.00260 0.01477; energy -44751.692723
F1 0.00160 -0.00149 0.00907
F2 0.00075 -0.00059 0.00262
F3 0.00015 -0.00023 0.00274
F4 -0.00211 -0.00830 0.01095
F5 0.00139 -0.00155 0.00931
F6 0.01197 0.00453 -0.01096
F7 -0.06785 0.01307 -0.18474
F8 -0.01042 -0.01252 0.00932
F9 -0.00310 -0.00201 0.00252
F10 -0.00058 0.00315 0.00411
F11 0.00206 -0.00454 0.00124
F12 0.00018 0.00125 0.00350
F13 0.00032 -0.00050 0.00289
F14 0.00937 0.00507 0.00205
F15 -0.01640 0.03157 0.02281
F16 0.00102 -0.00892 -0.02251
F17 0.01752 -0.02252 -0.00632
F18 -0.00429 0.00293 0.00091
F19 0.00077 0.00014 0.00457
F20 -0.00051 0.00192 0.00215
V1 0.00565 0.00254 -0.01868
Co1 0.04767 -0.01727 0.12967
Co2 -0.00001 0.00079 -0.01262
Co3 0.00282 0.00101 0.01482
Co4 -0.00179 0.00095 -0.01416
Co5 0.00381 0.01153 0.03475

F7 moved by -0.00009 -0.00260 -0.01477; energy -44751.692741
F1 -0.00148 0.00094 -0.01281
F2 -0.00016 0.00007 -0.00342
F3 -0.00062 0.00003 -0.00314
F4 0.00062 0.00810 -0.01107
F5 0.00066 0.00123 -0.00961
F6 -0.01198 -0.00466 0.01098
F7 0.06428 -0.01202 0.17648
F8 0.01105 0.01241 -0.00970
F9 0.00038 0.00027 -0.00183
F10 0.00231 -0.00508 -0.00537
F11 -0.00296 0.00436 -0.00288
F12 -0.00013 -0.00007 -0.00298
F13 0.00035 -0.00065 -0.00295
F14 -0.00908 -0.00363 -0.00175
F15 0.01397 -0.03016 -0.02310
F16 -0.00046 0.00727 0.02255
F17 -0.01582 0.02151 0.00568
F18 0.00275 -0.00243 -0.00251
F19 -0.00189 0.00052 -0.00651
F20 0.00031 -0.00086 -0.00250
V1 -0.00235 -0.00033 0.02250
Co1 -0.04348 0.01547 -0.11793
Co2 -0.00027 -0.00071 0.01436
Co3 -0.00338 -0.00101 -0.01405
Co4 0.00119 0.00005 0.01545
Co5 -0.00380 -0.01060 -0.03388

F8 moved by 0.01500 0.00000 -0.00001; energy -44751.692816
F1 0.00000 -0.00029 -0.00183
F2 -0.00080 0.00055 -0.00016
F3 0.00053 -0.00109 -0.00021
F4 -0.00075 0.00025 -0.00005
F5 0.00428 0.00865 -0.01245
F6 0.00947 0.00693 0.00253
F7 -0.00316 0.00529 -0.01075
F8 -0.16633 -0.11059 0.02051
F9 -0.00126 -0.00080 0.00025
F10 0.00087 -0.00107 -0.00068
F11 -0.00041 0.00019 -0.00107
F12 -0.00167 -0.00098 0.00177
F13 0.00117 0.00055 -0.00018
F14 0.00005 0.00066 0.00010
F15 -0.00725 0.00985 -0.00012
F16 -0.00091 0.00393 0.00884
F17 0.03671 -0.00846 0.00121
F18 0.01767 0.00400 0.01203
F19 -0.00081 0.00035 -0.00168
F20 -0.00009 0.00044 -0.00028
V1 0.00157 0.00109 0.00260
Co1 0.07393 0.04794 -0.02709
Co2 0.00067 0.00049 -0.00395
Co3 0.03230 0.03673 0.00446
Co4 0.00174 -0.00026 0.00599
Co5 0.00247 -0.00432 0.00023

F8 moved by -0.01500 0.00000 0.00001; energy -44751.692831
F1 0.00011 -0.00026 -0.00200
F2 0.00144 -0.00120 -0.00069
F3 -0.00104 0.00099 -0.00020
F4 -0.00063 -0.00062 0.00007
F5 -0.00228 -0.00908 0.01250
F6 -0.00965 -0.00708 -0.00250
F7 0.00403 -0.00580 0.01290
F8 0.16133 0.10828 -0.01781
F9 -0.00146 -0.00094 0.00043
F10 0.00086 -0.00078 -0.00050
F11 -0.00050 -0.00038 -0.00075
F12 0.00169 0.00219 -0.00136
F13 -0.00048 -0.00170 0.00014
F14 0.00045 0.00088 0.00007
F15 0.00431 -0.00841 -0.00070
F16 0.00139 -0.00536 -0.00876
F17 -0.03481 0.00668 -0.00208
F18 -0.01919 -0.00331 -0.01392
F19 -0.00030 0.00027 -0.00031
F20 -0.00010 0.00061 -0.00009
V1 0.00179 0.00112 0.00146
Co1 -0.06807 -0.04265 0.02623
Co2 -0.00097 -0.00038 0.00594
Co3 -0.03362 -0.03923 -0.00456
Co4 -0.00241 0.00127 -0.00477
Co5 -0.00189 0.00487 0.00129

F8 moved by 0.00014 0.01500 -0.00005; energy -44751.692655
F1 0.00009 -0.00036 -0.00157
F2 0.00023 0.00110 0.00207
F3 0.00022 -0.00076 -0.00017
F4 -0.00081 0.00029 0.00017
F5 0.00906 0.00836 -0.00973
F6 0.00726 0.01339 -0.00348
F7 0.00247 0.00514 -0.01275
F8 -0.10892 -0.18410 -0.00507
F9 -0.00130 -0.00083 0.00031
F10 0.00085 -0.00106 -0.00060
F11 -0.00023 0.00023 -0.00086
F12 -0.00160 -0.00031 -0.00294
F13 0.00134 0.00064 -0.00017
F14 0.00014 0.00087 -0.00004
F15 -0.01117 0.03859 0.00197
F16 0.00025 0.00920 0.01379
F17 0.01363 -0.01522 0.00126
F18 0.00461 0.00101 0.00517
F19 -0.00068 0.00051 -0.00150
F20 -0.00011 0.00050 -0.00020
V1 0.00157 0.00111 0.00192
Co1 0.03209 0.03119 -0.00587
Co2 -0.00071 0.00226 -0.00361
Co3 0.04867 0.09708 0.01450
Co4 0.00117 -0.00144 0.00546
Co5 0.00187 -0.00737 0.00194

F8 moved by -0.00014 -0.01500 0.00005; energy -44751.692609
F1 0.00001 -0.00018 -0.00230
F2 0.00041 -0.00168 -0.00287
F3 -0.00072 0.00061 -0.00027
F4 -0.00054 -0.00066 -0.00017
F5 -0.00739 -0.00891 0.00982
F6 -0.00774 -0.01373 0.00352
F7 -0.00158 -0.00573 0.01474
F8 0.11328 0.19269 0.00751
F9 -0.00141 -0.00090 0.00036
F10 0.00089 -0.00080 -0.00059
F11 -0.00069 -0.00040 -0.00098
F12 0.00170 0.00158 0.00338
F13 -0.00072 -0.00183 0.00010
F14 0.00035 0.00064 0.00021
F15 0.00893 -0.03717 -0.00282
F16 0.00023 -0.01073 -0.01413
F17 -0.01185 0.01429 -0.00152
F18 -0.00621 -0.00066 -0.00747
F19 -0.00043 0.00013 -0.00049
F20 -0.00008 0.00055 -0.00017
V1 0.00178 0.00108 0.00221
Co1 -0.03027 -0.02948 0.00702
Co2 0.00037 -0.00214 0.00572
Co3 -0.05524 -0.10702 -0.01619
Co4 -0.00183 0.00242 -0.00426
Co5 -0.00123 0.00805 -0.00034

F8 moved by 0.00009 0.00260 0.01477; energy -44751.693532
F1 0.00095 -0.00067 0.00282
F2 0.00085 0.00185 0.00311
F3 -0.00007 -0.00014 0.00075
F4 -0.00220 -0.00104 0.00262
F5 0.00095 -0.00257 -0.00126
F6 0.00252 -0.00180 -0.00400
F7 -0.00370 -0.00793 0.00967
F8 -0.00044 -0.03935 -0.06338
F9 -0.00198 -0.00128 0.00130
F10 0.00043 -0.00024 0.00062
F11 0.00123 -0.00104 0.00213
F12 0.00134 -0.00250 0.00786
F13 0.00063 -0.00025 0.00068
F14 0.00072 0.00112 0.00100
F15 -0.00308 0.00597 -0.00550
F16 0.00165 0.00904 0.01048
F17 0.00454 -0.00208 -0.00323
F18 0.00394 0.00429 -0.00282
F19 -0.00026 0.00020 0.00125
F20 -0.00030 0.00121 0.00092
V1 0.00174 0.00147 -0.00796
Co1 -0.02821 -0.00900 0.03407
Co2 -0.00363 -0.00140 -0.00619
Co3 0.02307 0.04553 0.02227
Co4 0.00192 0.00130 -0.00279
Co5 -0.00259 -0.00068 -0.00441

F8 moved by -0.00009 -0.00260 -0.01477; energy -44751.693548
F1 -0.00084 0.00012 -0.00665
F2 -0.00020 -0.00235 -0.00380
F3 -0.00044 0.00002 -0.00119
F4 0.00084 0.00066 -0.00262
F5 0.00085 0.00220 0.00091
F6 -0.00276 0.00154 0.00425
F7 0.00494 0.00753 -0.00754
F8 0.00191 0.04006 0.06130
F9 -0.00074 -0.00045 -0.00062
F10 0.00130 -0.00160 -0.00180
F11 -0.00213 0.00085 -0.00395
F12 -0.00118 0.00360 -0.00712
F13 0.00004 -0.00093 -0.00076
F14 -0.00017 0.00039 -0.00085
F15 0.00045 -0.00459 0.00466
F16 -0.00129 -0.01099 -0.01083
F17 -0.00265 0.00070 0.00296
F18 -0.00557 -0.00368 0.00015
F19 -0.00088 0.00049 -0.00322
F20 0.00011 -0.00015 -0.00129
V1 0.00162 0.00072 0.01202
Co1 0.02688 0.00919 -0.03141
Co2 0.00314 0.00145 0.00827
Co3 -0.02394 -0.04581 -0.02085
Co4 -0.00244 -0.00032 0.00404
Co5 0.00316 0.00138 0.00596

F9 moved by 0.01500 0.00000 -0.00001; energy -44751.691559
F1 0.02702 0.00605 0.01897
F2 0.00088 -0.00116 -0.00071
F3 -0.00204 -0.00060 -0.00242
F4 0.02578 0.00857 -0.01080
F5 0.00106 0.00009 -0.00296
F6 0.00011 -0.00015 -0.00124
F7 0.00004 0.00004 -0.00051
F8 0.00063 0.00024 -0.00100
F9 -0.32777 -0.16449 0.10334
F10 0.02282 -0.00831 -0.01224
F11 -0.00703 0.00220 -0.00603
F12 0.00011 0.00102 -0.00015
F13 -0.00071 -0.00044 -0.00198
F14 0.00156 0.00449 0.00184
F15 -0.00132 0.00073 -0.00101
F16 0.00041 -0.00144 -0.00210
F17 0.00098 -0.00093 -0.00085
F18 -0.00118 0.00048 -0.00347
F19 0.00144 0.00349 -0.00301
F20 -0.00643 0.01183 0.00278
V1 0.26450 0.14073 -0.09757
Co1 -0.00007 -0.00004 0.00461
Co2 0.00453 0.00135 -0.00005
Co3 -0.00083 0.00006 0.00420
Co4 -0.00184 -0.00091 0.00588
Co5 -0.00265 -0.00289 0.00649

F9 moved by -0.01500 0.00000 0.00001; energy -44751.691505
F1 -0.02741 -0.00688 -0.02357
F2 -0.00015 0.00034 -0.00009
F3 0.00148 0.00070 0.00205
F4 -0.02768 -0.00926 0.01114
F5 0.00074 -0.00039 0.00266
F6 -0.00035 -0.00026 0.00130
F7 0.00137 -0.00082 0.00311
F8 0.00040 0.00013 0.00028
F9 0.34412 0.17686 -0.11174
F10 -0.02149 0.00679 0.01156
F11 0.00633 -0.00226 0.00401
F12 -0.00018 0.00018 0.00063
F13 0.00152 -0.00069 0.00205
F14 -0.00117 -0.00295 -0.00166
F15 -0.00148 0.00097 0.00034
F16 0.00010 -0.00010 0.00221
F17 0.00116 -0.00085 0.00038
F18 -0.00080 0.00017 0.00056
F19 -0.00252 -0.00289 0.00097
F20 0.00663 -0.01085 -0.00331
V1 -0.27940 -0.15246 0.11113
Co1 -0.00089 0.00046 -0.00267
Co2 -0.00519 -0.00134 0.00214
Co3 0.00027 -0.00015 -0.00370
Co4 0.00133 0.00201 -0.00473
Co5 0.00326 0.00356 -0.00503

F9 moved by 0.00014 0.01500 -0.00005; energy -44751.692902
F1 0.00678 -0.00471 0.00656
F2 0.00061 -0.00074 -0.00072
F3 -0.00067 0.00020 0.00054
F4 0.00878 0.00830 -0.00880
F5 0.00100 0.00007 -0.00203
F6 0.00003 -0.00015 -0.00084
F7 0.00034 0.00010 0.00002
F8 0.00059 0.00022 -0.00080
F9 -0.17188 -0.15044 0.06614
F10 -0.00778 -0.00975 0.00424
F11 0.00207 0.00300 -0.01499
F12 0.00017 0.00087 -0.00010
F13 -0.00058 0.00034 -0.00358
F14 0.00147 0.00471 0.00283
F15 -0.00133 0.00077 -0.00081
F16 0.00024 -0.00133 -0.00132
F17 0.00101 -0.00097 -0.00068
F18 -0.00109 0.00038 -0.00287
F19 0.00140 0.00324 -0.00302
F20 0.01287 0.02684 -0.00117
V1 0.14679 0.12190 -0.05625
Co1 -0.00027 0.00000 0.00344
Co2 0.00171 0.00184 0.00171
Co3 -0.00057 0.00006 0.00296
Co4 -0.00097 -0.00118 0.00390
Co5 -0.00070 -0.00355 0.00564

F9 moved by -0.00014 -0.01500 0.00005; energy -44751.692922
F1 -0.00654 0.00429 -0.01039
F2 0.00014 -0.00011 -0.00009
F3 0.00010 -0.00010 -0.00096
F4 -0.01008 -0.00872 0.00878
F5 0.00080 -0.00035 0.00167
F6 -0.00026 -0.00027 0.00088
F7 0.00107 -0.00087 0.00254
F8 0.00045 0.00015 0.00006
F9 0.17604 0.14986 -0.06815
F10 0.00953 0.00787 -0.00541
F11 -0.00300 -0.00309 0.01329
F12 -0.00025 0.00034 0.00057
F13 0.00139 -0.00145 0.00350
F14 -0.00102 -0.00304 -0.00253
F15 -0.00146 0.00094 0.00013
F16 0.00029 -0.00021 0.00139
F17 0.00113 -0.00082 0.00020
F18 -0.00090 0.00027 -0.00008
F19 -0.00242 -0.00257 0.00093
F20 -0.01368 -0.02677 0.00087
V1 -0.14997 -0.12015 0.06288
Co1 -0.00068 0.00042 -0.00145
Co2 -0.00226 -0.00174 0.00038
Co3 0.00000 -0.00015 -0.00239
Co4 0.00039 0.00222 -0.00266
Co5 0.00118 0.00407 -0.00397

F9 moved by 0.00009 0.00260 0.01477; energy -44751.693518
F1 0.01516 0.00601 -0.00469
F2 0.00053 -0.00043 0.00034
F3 0.00063 0.00233 0.00430
F4 -0.00089 -0.00188 0.00519
F5 0.00076 -0.00038 0.00315
F6 -0.00044 -0.00020 0.00166
F7 0.00144 -0.00102 0.00332
F8 0.00044 0.00016 0.00051
F9 0.07262 0.03719 -0.07914
F10 -0.01309 -0.00016 0.00117
F11 -0.00823 -0.01708 0.02024
F12 0.00015 0.00077 0.00107
F13 0.00130 -0.00238 0.00404
F14 0.00069 0.00213 0.00258
F15 -0.00143 0.00090 0.00056
F16 0.00031 0.00010 0.00249
F17 0.00109 -0.00067 0.00069
F18 -0.00085 0.00006 0.00178
F19 -0.00146 -0.00098 -0.00039
F20 0.00521 0.00333 -0.00778
V1 -0.06841 -0.03109 0.05830
Co1 -0.00086 0.00050 -0.00398
Co2 -0.00239 0.00014 -0.00479
Co3 0.00025 -0.00019 -0.00501
Co4 0.00050 0.00060 -0.00334
Co5 -0.00301 0.00227 -0.00224

F9 moved by -0.00009 -0.00260 -0.01477; energy -44751.693506
F1 -0.01535 -0.00663 0.00095
F2 0.00022 -0.00043 -0.00115
F3 -0.00122 -0.00238 -0.00494
F4 -0.00012 0.00169 -0.00535
F5 0.00104 0.00010 -0.00354
F6 0.00022 -0.00023 -0.00164
F7 -0.00003 0.00024 -0.00078
F8 0.00061 0.00021 -0.00126
F9 -0.07584 -0.03907 0.08136
F10 0.01457 -0.00167 -0.00239
F11 0.00706 0.01627 -0.02137
F12 -0.00024 0.00043 -0.00060
F13 -0.00053 0.00138 -0.00424
F14 -0.00024 -0.00041 -0.00225
F15 -0.00138 0.00082 -0.00124
F16 0.00022 -0.00166 -0.00246
F17 0.00106 -0.00113 -0.00118
F18 -0.00116 0.00060 -0.00480
F19 0.00039 0.00155 -0.00157
F20 -0.00532 -0.00217 0.00749
V1 0.07276 0.03374 -0.05627
Co1 -0.00009 -0.00009 0.00604
Co2 0.00192 -0.00008 0.00699
Co3 -0.00083 0.00011 0.00564
Co4 -0.00112 0.00048 0.00454
Co5 0.00342 -0.00165 0.00400

F10 moved by 0.01500 0.00000 -0.00001; energy -44751.693035
F1 -0.00598 0.00264 -0.00035
F2 0.00023 -0.00026 -0.00084
F3 -0.00045 0.00005 -0.00125
F4 -0.00208 0.01887 0.00078
F5 0.00104 -0.00005 -0.00158
F6 0.00018 -0.00028 -0.00015
F7 0.00035 -0.00090 -0.00010
F8 0.00053 0.00016 -0.00081
F9 0.02110 -0.00998 -0.01261
F10 -0.13651 0.14402 0.07669
F11 0.01302 -0.01661 0.01303
F12 -0.00022 0.00045 -0.00021
F13 0.00050 -0.00056 -0.00069
F14 0.00555 -0.00200 -0.00059
F15 -0.00147 0.00081 -0.00080
F16 0.00160 0.00015 -0.00196
F17 0.00105 -0.00081 -0.00053
F18 -0.00108 0.00043 -0.00293
F19 0.00021 -0.00042 -0.00035
F20 0.01214 -0.02193 -0.00213
V1 0.09867 -0.11864 -0.07637
Co1 0.00029 0.00026 0.00356
Co2 0.00023 -0.00023 0.00361
Co3 -0.00099 -0.00017 0.00272
Co4 -0.00086 0.00076 0.00256
Co5 -0.00706 0.00423 0.00129

F10 moved by -0.01500 0.00000 0.00001; energy -44751.693014
F1 0.00609 -0.00307 -0.00330
F2 0.00051 -0.00060 0.00004
F3 -0.00013 0.00003 0.00082
F4 0.00083 -0.01923 -0.00070
F5 0.00076 -0.00024 0.00123
F6 -0.00041 -0.00013 0.00019
F7 0.00107 0.00011 0.00266
F8 0.00051 0.00021 0.00008
F9 -0.02322 0.00784 0.01262
F10 0.13730 -0.13987 -0.07495
F11 -0.01383 0.01606 -0.01465
F12 0.00013 0.00075 0.00069
F13 0.00032 -0.00054 0.00068
F14 -0.00519 0.00371 0.00092
F15 -0.00133 0.00089 0.00011
F16 -0.00108 -0.00170 0.00206
F17 0.00108 -0.00097 0.00005
F18 -0.00092 0.00022 -0.00001
F19 -0.00130 0.00099 -0.00167
F20 -0.01192 0.02291 0.00181
V1 -0.09556 0.11543 0.07763
Co1 -0.00124 0.00016 -0.00156
Co2 -0.00074 0.00029 -0.00149
Co3 0.00043 0.00008 -0.00216
Co4 0.00028 0.00033 -0.00137
Co5 0.00754 -0.00362 0.00030

F10 moved by 0.00014 0.01500 -0.00005; energy -44751.691937
F1 0.00117 -0.00117 0.01164
F2 0.00076 -0.00091 0.00032
F3 -0.00064 0.00031 0.00123
F4 0.01749 0.04205 -0.00855
F5 0.00078 -0.00029 0.00178
F6 -0.00013 0.00005 0.00021
F7 0.00095 0.00184 0.00506
F8 0.00038 0.00005 0.00033
F9 -0.00863 -0.00952 0.00260
F10 0.13561 -0.28014 -0.11173
F11 -0.01668 0.01074 -0.01552
F12 0.00037 0.00109 0.00105
F13 0.00009 -0.00089 0.00071
F14 0.00106 0.00746 0.00228
F15 -0.00152 0.00119 0.00046
F16 -0.00064 -0.00154 0.00010
F17 0.00141 -0.00120 0.00035
F18 -0.00095 0.00014 0.00105
F19 -0.00138 0.00151 -0.00226
F20 0.00122 0.03415 -0.00029
V1 -0.13193 0.20459 0.11423
Co1 -0.00181 0.00006 -0.00398
Co2 0.00002 0.00132 -0.00455
Co3 0.00033 0.00032 -0.00273
Co4 0.00020 -0.00009 -0.00142
Co5 0.00249 -0.01111 0.00764

F10 moved by -0.00014 -0.01500 0.00005; energy -44751.691888
F1 -0.00114 0.00082 -0.01552
F2 -0.00001 0.00005 -0.00113
F3 0.00007 -0.00022 -0.00168
F4 -0.01954 -0.04366 0.00874
F5 0.00102 0.00000 -0.00218
F6 -0.00009 -0.00046 -0.00017
F7 0.00048 -0.00260 -0.00241
F8 0.00065 0.00031 -0.00107
F9 0.00597 0.00815 -0.00186
F10 -0.14515 0.29378 0.11965
F11 0.01602 -0.01098 0.01398
F12 -0.00046 0.00011 -0.00058
F13 0.00074 -0.00022 -0.00073
F14 -0.00065 -0.00590 -0.00202
F15 -0.00129 0.00053 -0.00115
F16 0.00121 0.00004 -0.00008
F17 0.00074 -0.00060 -0.00084
F18 -0.00105 0.00052 -0.00404
F19 0.00027 -0.00094 0.00022
F20 -0.00147 -0.03365 -0.00003
V1 0.14705 -0.21651 -0.11969
Co1 0.00086 0.00037 0.00599
Co2 -0.00053 -0.00127 0.00673
Co3 -0.00092 -0.00041 0.00339
Co4 -0.00079 0.00118 0.00266
Co5 -0.00200 0.01157 -0.00616

F10 moved by 0.00009 0.00260 0.01477; energy -44751.692965
F1 -0.00154 0.01428 0.02566
F2 0.00088 -0.00101 0.00105
F3 -0.00085 0.00045 0.00154
F4 0.00539 0.00530 -0.01271
F5 0.00076 -0.00053 0.00445
F6 -0.00053 -0.00016 0.00141
F7 0.00163 0.00172 0.00643
F8 0.00041 0.00016 0.00096
F9 -0.01414 0.00245 0.00170
F10 0.09706 -0.16179 -0.11830
F11 0.00688 -0.01065 -0.00700
F12 0.00020 0.00112 0.00190
F13 0.00012 -0.00071 0.00133
F14 0.00076 0.00492 0.00167
F15 -0.00139 0.00103 0.00106
F16 -0.00180 -0.00188 0.00436
F17 0.00121 -0.00081 0.00099
F18 -0.00095 -0.00008 0.00336
F19 0.00001 0.00027 0.00031
F20 -0.00009 0.02193 0.01183
V1 -0.09411 0.12606 0.09374
Co1 -0.00185 0.00018 -0.00701
Co2 0.00110 0.00157 -0.00905
Co3 0.00085 0.00013 -0.00713
Co4 -0.00075 0.00035 -0.00498
Co5 0.00073 -0.00430 0.00245

F10 moved by -0.00009 -0.00260 -0.01477; energy -44751.692979
F1 0.00165 -0.01551 -0.03068
F2 -0.00014 0.00018 -0.00185
F3 0.00031 -0.00039 -0.00196
F4 -0.00667 -0.00530 0.01274
F5 0.00104 0.00023 -0.00477
F6 0.00030 -0.00026 -0.00138
F7 -0.00023 -0.00238 -0.00375
F8 0.00063 0.00021 -0.00169
F9 0.01165 -0.00415 -0.00096
F10 -0.09959 0.16629 0.11754
F11 -0.00783 0.01044 0.00502
F12 -0.00030 0.00007 -0.00142
F13 0.00071 -0.00038 -0.00133
F14 -0.00033 -0.00328 -0.00148
F15 -0.00141 0.00067 -0.00173
F16 0.00226 0.00028 -0.00421
F17 0.00093 -0.00097 -0.00147
F18 -0.00104 0.00073 -0.00629
F19 -0.00110 0.00029 -0.00228
F20 -0.00016 -0.02093 -0.01262
V1 0.10155 -0.12990 -0.08869
Co1 0.00088 0.00023 0.00896
Co2 -0.00166 -0.00156 0.01124
Co3 -0.00141 -0.00021 0.00766
Co4 0.00015 0.00076 0.00608
Co5 -0.00019 0.00485 -0.00069

F11 moved by 0.01500 0.00000 -0.00001; energy -44751.693131
F1 0.00910 -0.00076 0.01392
F2 0.00073 -0.00074 0.00170
F3 -0.00023 0.00006 0.00177
F4 0.04733 0.01111 -0.00591
F5 0.00078 -0.00062 0.00619
F6 -0.00138 -0.00093 0.00517
F7 0.00630 -0.00085 0.00395
F8 0.00056 0.00043 0.00131
F9 -0.00806 0.00170 -0.00779
F10 0.01420 -0.01712 0.00952
F11 -0.12280 0.03915 -0.07583
F12 0.00009 0.00100 0.00231
F13 0.00007 -0.00075 0.00172
F14 -0.00022 -0.01042 -0.00210
F15 -0.00106 0.00045 0.00138
F16 0.01415 0.00605 0.01568
F17 0.00050 -0.00027 0.00122
F18 -0.00093 -0.00031 0.00483
F19 0.00035 0.00013 0.00178
F20 -0.00550 0.00563 0.00368
V1 0.02594 -0.01553 0.03454
Co1 -0.00020 0.00104 -0.00652
Co2 0.00177 0.00080 -0.01054
Co3 0.00143 -0.00085 -0.01160
Co4 -0.00159 0.00075 -0.00799
Co5 0.01865 -0.01913 0.01762

F11 moved by -0.01500 0.00000 0.00001; energy -44751.693157
F1 -0.00911 0.00017 -0.01751
F2 0.00001 -0.00011 -0.00248
F3 -0.00033 0.00003 -0.00218
F4 -0.04919 -0.01184 0.00533
F5 0.00102 0.00033 -0.00648
F6 0.00108 0.00053 -0.00511
F7 -0.00486 0.00000 -0.00125
F8 0.00048 -0.00004 -0.00202
F9 0.00530 -0.00345 0.00860
F10 -0.01264 0.01573 -0.01105
F11 0.11949 -0.03748 0.07478
F12 -0.00017 0.00021 -0.00180
F13 0.00074 -0.00036 -0.00172
F14 0.00053 0.01184 0.00229
F15 -0.00171 0.00123 -0.00206
F16 -0.01329 -0.00735 -0.01504
F17 0.00160 -0.00151 -0.00171
F18 -0.00104 0.00095 -0.00770
F19 -0.00144 0.00045 -0.00376
F20 0.00546 -0.00450 -0.00379
V1 -0.02284 0.01827 -0.03265
Co1 -0.00079 -0.00062 0.00844
Co2 -0.00227 -0.00074 0.01255
Co3 -0.00192 0.00075 0.01201
Co4 0.00100 0.00033 0.00910
Co5 -0.01511 0.01721 -0.01481

F11 moved by 0.00014 0.01500 -0.00005; energy -44751.693377
F1 -0.00312 0.00262 -0.01262
F2 0.00008 -0.00010 -0.00168
F3 -0.00026 -0.00038 -0.00121
F4 -0.00429 -0.00699 0.01006
F5 0.00092 0.00009 -0.00364
F6 -0.00039 -0.00002 -0.00493
F7 -0.00167 0.00277 -0.00367
F8 0.00079 0.00051 -0.00136
F9 0.00085 0.00213 -0.01742
F10 -0.01567 0.01007 -0.01323
F11 0.03613 -0.08996 0.02582
F12 -0.00015 0.00030 -0.00085
F13 0.00069 -0.00006 -0.00121
F14 -0.00259 0.02377 0.00082
F15 -0.00090 0.00004 -0.00144
F16 0.00090 -0.00413 -0.00021
F17 0.00070 0.00028 0.00004
F18 -0.00087 0.00061 -0.00484
F19 -0.00084 0.00073 -0.00219
F20 0.00542 0.00061 0.02140
V1 0.00202 0.03616 -0.00343
Co1 -0.00009 -0.00154 0.00748
Co2 -0.00142 0.00012 0.00804
Co3 -0.00052 0.00106 0.00451
Co4 0.00023 0.00008 0.00490
Co5 -0.01595 0.02125 -0.00913

F11 moved by -0.00014 -0.01500 0.00005; energy -44751.693375
F1 0.00330 -0.00309 0.00898
F2 0.00067 -0.00075 0.00089
F3 -0.00031 0.00047 0.00079
F4 0.00308 0.00675 -0.01002
F5 0.00088 -0.00039 0.00333
F6 0.00015 -0.00038 0.00505
F7 0.00305 -0.00361 0.00633
F8 0.00024 -0.00015 0.00064
F9 -0.00349 -0.00394 0.01781
F10 0.01687 -0.01167 0.01163
F11 -0.03876 0.09084 -0.02835
F12 0.00006 0.00091 0.00135
F13 0.00013 -0.00104 0.00121
F14 0.00333 -0.02268 -0.00054
F15 -0.00189 0.00166 0.00076
F16 -0.00039 0.00258 0.00029
F17 0.00143 -0.00204 -0.00048
F18 -0.00112 0.00003 0.00197
F19 -0.00024 -0.00016 0.00021
F20 -0.00564 0.00043 -0.02214
V1 0.00158 -0.03429 0.00830
Co1 -0.00087 0.00196 -0.00559
Co2 0.00093 -0.00005 -0.00602
Co3 -0.00005 -0.00115 -0.00402
Co4 -0.00083 0.00100 -0.00378
Co5 0.01787 -0.02121 0.01138

F11 moved by 0.00009 0.00260 0.01477; energy -44751.692517
F1 0.00672 -0.00135 0.02342
F2 0.00103 -0.00093 0.00314
F3 -0.00023 0.00011 0.00348
F4 0.02211 0.00996 -0.01600
F5 0.00093 -0.00107 0.01118
F6 0.00107 -0.00327 0.01026
F7 0.00294 -0.00361 0.00304
F8 0.00042 0.00028 0.00246
F9 -0.00580 -0.01387 0.02023
F10 0.01170 -0.01372 -0.00606
F11 -0.06604 0.00978 -0.20645
F12 0.00026 0.00128 0.00384
F13 -0.00014 -0.00098 0.00352
F14 0.00104 -0.00423 -0.00630
F15 -0.00125 0.00030 0.00246
F16 0.01039 0.00311 0.01194
F17 0.00084 0.00212 0.00476
F18 -0.00083 -0.00074 0.01006
F19 0.00085 0.00007 0.00349
F20 0.00777 0.01821 0.02976
V1 0.02686 -0.01492 0.13026
Co1 0.00065 0.00132 -0.01393
Co2 0.00233 0.00126 -0.01892
Co3 -0.00004 -0.00134 -0.01856
Co4 -0.00194 0.00097 -0.01456
Co5 -0.02163 0.01130 0.02349

F11 moved by -0.00009 -0.00260 -0.01477; energy -44751.692490
F1 -0.00672 0.00076 -0.02784
F2 -0.00031 0.00011 -0.00397
F3 -0.00032 -0.00003 -0.00394
F4 -0.02387 -0.01047 0.01647
F5 0.00092 0.00083 -0.01156
F6 -0.00124 0.00279 -0.01007
F7 -0.00164 0.00285 -0.00061
F8 0.00064 0.00010 -0.00319
F9 0.00336 0.01269 -0.02014
F10 -0.01005 0.01201 0.00520
F11 0.07094 -0.01260 0.21609
F12 -0.00035 -0.00009 -0.00339
F13 0.00098 -0.00013 -0.00359
F14 -0.00068 0.00598 0.00640
F15 -0.00156 0.00134 -0.00322
F16 -0.00966 -0.00467 -0.01185
F17 0.00130 -0.00379 -0.00518
F18 -0.00110 0.00140 -0.01308
F19 -0.00198 0.00054 -0.00548
F20 -0.00825 -0.01814 -0.03141
V1 -0.02922 0.02024 -0.13677
Co1 -0.00157 -0.00094 0.01615
Co2 -0.00288 -0.00122 0.02126
Co3 -0.00057 0.00123 0.01922
Co4 0.00137 0.00008 0.01584
Co5 0.02246 -0.01086 -0.02133

F12 moved by 0.01500 0.00000 -0.00001; energy -44751.693113
F1 -0.00152 0.00016 0.00197
F2 -0.01314 0.01960 -0.00062
F3 0.04610 -0.01927 0.00595
F4 -0.00095 -0.00049 -0.00001
F5 0.01732 0.00522 0.01660
F6 0.00024 0.00070 -0.00005
F7 0.00084 -0.00062 0.00133
F8 -0.00120 -0.00152 0.00129
F9 -0.00129 -0.00064 0.00055
F10 0.00069 -0.00048 -0.00048
F11 -0.00029 -0.00023 -0.00055
F12 -0.12433 -0.08567 0.01539
F13 0.00273 0.00426 0.00118
F14 0.00028 0.00074 -0.00001
F15 -0.00374 0.00296 0.00001
F16 -0.00001 -0.00060 -0.00014
F17 0.00328 -0.00340 -0.00065
F18 0.00219 0.00695 -0.01074
F19 0.00032 0.00579 -0.01207
F20 -0.00017 0.00008 -0.00010
V1 0.00180 0.00141 -0.00092
Co1 0.00084 -0.00014 0.00607
Co2 0.02591 0.03418 0.00544
Co3 0.00140 0.00067 -0.00652
Co4 0.04257 0.02977 -0.02408
Co5 0.00015 0.00056 0.00116

F12 moved by -0.01500 0.00000 0.00001; energy -44751.693081
F1 0.00144 -0.00065 -0.00610
F2 0.01235 -0.01770 -0.00047
F3 -0.04434 0.01687 -0.00574
F4 -0.00043 0.00011 0.00004
F5 -0.01562 -0.00585 -0.01729
F6 -0.00062 -0.00091 0.00026
F7 -0.00002 0.00021 0.00073
F8 0.00221 0.00175 -0.00189
F9 -0.00148 -0.00108 0.00015
F10 0.00105 -0.00136 -0.00072
F11 -0.00060 0.00004 -0.00123
F12 0.13031 0.09033 -0.01731
F13 -0.00411 -0.00717 -0.00162
F14 0.00020 0.00079 0.00020
F15 0.00110 -0.00173 -0.00087
F16 0.00038 -0.00084 0.00014
F17 -0.00133 0.00224 0.00031
F18 -0.00376 -0.00645 0.00850
F19 -0.00140 -0.00536 0.01022
F20 -0.00006 0.00098 -0.00024
V1 0.00173 0.00073 0.00492
Co1 -0.00177 0.00045 -0.00411
Co2 -0.02595 -0.03211 -0.00303
Co3 -0.00210 -0.00089 0.00688
Co4 -0.04770 -0.03236 0.02795
Co5 0.00053 -0.00002 0.00031

F12 moved by 0.00014 0.01500 -0.00005; energy -44751.692790
F1 0.00064 0.00063 0.00851
F2 -0.01519 0.04899 0.00054
F3 0.01447 -0.01530 0.00422
F4 -0.00112 -0.00065 0.00025
F5 0.00947 0.00134 0.01231
F6 0.00027 0.00072 -0.00003
F7 0.00127 -0.00066 0.00188
F8 -0.00115 -0.00081 -0.00325
F9 -0.00098 -0.00060 0.00048
F10 0.00072 -0.00042 -0.00018
F11 -0.00005 -0.00042 -0.00015
F12 -0.09022 -0.16925 -0.00651
F13 0.00676 0.01485 -0.00152
F14 0.00032 0.00078 0.00007
F15 -0.00350 0.00500 0.00260
F16 0.00008 -0.00066 0.00022
F17 0.00322 -0.00384 -0.00068
F18 0.00308 0.00577 -0.01315
F19 0.00425 0.00397 -0.01408
F20 0.00017 -0.00052 -0.00022
V1 -0.00002 0.00267 -0.00277
Co1 0.00095 -0.00165 0.00609
Co2 0.04840 0.08019 0.02313
Co3 0.00065 0.00256 -0.00687
Co4 0.01765 0.02675 -0.01156
Co5 -0.00012 0.00059 0.00068

F12 moved by -0.00014 -0.01500 0.00005; energy -44751.692802
F1 -0.00065 -0.00121 -0.01236
F2 0.01494 -0.04786 -0.00133
F3 -0.01424 0.01364 -0.00472
F4 -0.00025 0.00026 -0.00022
F5 -0.00750 -0.00162 -0.01248
F6 -0.00065 -0.00092 0.00023
F7 -0.00031 0.00016 0.00033
F8 0.00212 0.00106 0.00259
F9 -0.00177 -0.00114 0.00021
F10 0.00102 -0.00143 -0.00102
F11 -0.00084 0.00023 -0.00164
F12 0.08876 0.16424 0.00371
F13 -0.00705 -0.01644 0.00131
F14 0.00019 0.00075 0.00010
F15 0.00073 -0.00367 -0.00343
F16 0.00028 -0.00080 -0.00028
F17 -0.00111 0.00247 0.00028
F18 -0.00468 -0.00528 0.01062
F19 -0.00538 -0.00325 0.01232
F20 -0.00038 0.00158 -0.00015
V1 0.00345 -0.00045 0.00678
Co1 -0.00188 0.00201 -0.00411
Co2 -0.04349 -0.07211 -0.01868
Co3 -0.00127 -0.00275 0.00716
Co4 -0.02079 -0.02748 0.01395
Co5 0.00074 0.00002 0.00082

F12 moved by 0.00009 0.00260 0.01477; energy -44751.693485
F1 0.00272 0.00370 0.01026
F2 -0.00373 0.01144 -0.00612
F3 0.00547 -0.00288 -0.00140
F4 -0.00250 -0.00131 0.00289
F5 0.00877 0.00489 0.00118
F6 -0.00049 -0.00006 0.00197
F7 0.00208 -0.00117 0.00457
F8 0.00173 -0.00307 0.00705
F9 -0.00169 -0.00113 0.00127
F10 0.00040 -0.00002 0.00099
F11 0.00165 -0.00124 0.00302
F12 0.00001 -0.03429 -0.07094
F13 0.00007 -0.00139 -0.00628
F14 0.00061 0.00111 0.00140
F15 -0.00181 0.00435 0.00324
F16 0.00026 0.00040 0.00334
F17 0.00132 -0.00145 0.00065
F18 -0.00340 -0.00316 -0.00487
F19 -0.00494 -0.00701 0.00760
F20 -0.00018 0.00092 0.00092
V1 0.00017 0.00188 -0.01107
Co1 0.00207 0.00130 -0.00332
Co2 0.02335 0.04313 0.03638
Co3 -0.00290 -0.00201 -0.00864
Co4 -0.02775 -0.01337 0.03232
Co5 -0.00130 0.00046 -0.00640

F12 moved by -0.00009 -0.00260 -0.01477; energy -44751.693468
F1 -0.00259 -0.00403 -0.01385
F2 0.00405 -0.01137 0.00526
F3 -0.00558 0.00198 0.00088
F4 0.00114 0.00094 -0.00289
F5 -0.00696 -0.00537 -0.00134
F6 0.00012 -0.00015 -0.00177
F7 -0.00122 0.00073 -0.00248
F8 -0.00079 0.00348 -0.00802
F9 -0.00103 -0.00059 -0.00060
F10 0.00133 -0.00183 -0.00217
F11 -0.00255 0.00107 -0.00483
F12 0.00032 0.03504 0.07279
F13 0.00008 -0.00001 0.00601
F14 -0.00009 0.00041 -0.00126
F15 -0.00083 -0.00328 -0.00423
F16 0.00011 -0.00187 -0.00334
F17 0.00064 0.00026 -0.00100
F18 0.00180 0.00362 0.00276
F19 0.00371 0.00750 -0.00940
F20 -0.00001 0.00011 -0.00130
V1 0.00317 0.00033 0.01511
Co1 -0.00309 -0.00102 0.00526
Co2 -0.02309 -0.04218 -0.03500
Co3 0.00239 0.00191 0.00912
Co4 0.02705 0.01422 -0.03169
Co5 0.00194 0.00010 0.00798

F13 moved by 0.01500 0.00000 -0.00001; energy -44751.692949
F1 0.00303 0.00559 -0.01125
F2 0.04666 -0.01870 0.00305
F3 -0.01262 0.01866 0.00009
F4 -0.00019 0.00034 -0.00026
F5 0.00241 0.00379 -0.01449
F6 -0.00044 -0.00066 0.00013
F7 0.00012 0.00004 0.00090
F8 0.00134 0.00115 -0.00026
F9 -0.00241 -0.00181 0.00138
F10 0.00097 -0.00128 -0.00078
F11 -0.00080 0.00022 -0.00153
F12 0.00442 0.00816 -0.00086
F13 -0.14865 -0.09450 0.00151
F14 0.00024 0.00080 0.00013
F15 0.00029 -0.00121 -0.00054
F16 0.00040 -0.00094 -0.00026
F17 -0.00064 0.00144 0.00002
F18 -0.00222 0.00110 0.00411
F19 0.01805 0.00654 0.00965
F20 -0.00044 0.00150 -0.00010
V1 0.00450 -0.00063 0.00745
Co1 -0.00058 -0.00011 -0.00187
Co2 0.01931 0.02956 0.00562
Co3 -0.00241 -0.00058 0.00412
Co4 0.06920 0.04148 -0.00657
Co5 0.00047 0.00008 0.00063

F13 moved by -0.01500 0.00000 0.00001; energy -44751.692985
F1 -0.00302 -0.00623 0.00745
F2 -0.04859 0.02060 -0.00471
F3 0.01380 -0.02141 -0.00037
F4 -0.00117 -0.00071 0.00028
F5 -0.00051 -0.00418 0.01426
F6 0.00005 0.00047 0.00011
F7 0.00064 -0.00040 0.00110
F8 -0.00036 -0.00093 -0.00044
F9 -0.00030 0.00016 -0.00074
F10 0.00077 -0.00057 -0.00043
F11 -0.00009 -0.00041 -0.00027
F12 -0.00227 -0.00507 0.00197
F13 0.14059 0.08818 -0.00033
F14 0.00025 0.00072 0.00003
F15 -0.00289 0.00235 -0.00041
F16 -0.00006 -0.00049 0.00025
F17 0.00255 -0.00251 -0.00034
F18 0.00078 -0.00076 -0.00593
F19 -0.01872 -0.00560 -0.01119
F20 0.00024 -0.00048 -0.00026
V1 -0.00119 0.00273 -0.00346
Co1 -0.00046 0.00042 0.00382
Co2 -0.01935 -0.03109 -0.00386
Co3 0.00187 0.00042 -0.00372
Co4 -0.06280 -0.03564 0.00634
Co5 0.00022 0.00045 0.00087

F13 moved by 0.00014 0.01500 -0.00005; energy -44751.692810
F1 0.00322 0.00483 -0.01319
F2 0.01475 -0.01449 0.00338
F3 -0.01491 0.04775 -0.00168
F4 -0.00026 0.00038 -0.00030
F5 0.00495 0.00370 -0.01652
F6 -0.00067 -0.00091 0.00025
F7 0.00021 0.00004 0.00107
F8 0.00164 0.00138 -0.00024
F9 -0.00120 0.00004 -0.00175
F10 0.00087 -0.00127 -0.00069
F11 -0.00066 0.00042 -0.00145
F12 0.00645 0.01643 -0.00313
F13 -0.09219 -0.16328 -0.02272
F14 0.00024 0.00082 0.00020
F15 0.00074 -0.00181 -0.00089
F16 0.00044 -0.00101 -0.00039
F17 -0.00108 0.00214 0.00036
F18 0.00023 0.00189 0.01205
F19 0.00972 0.00187 0.00519
F20 -0.00096 0.00373 0.00140
V1 0.00362 -0.00367 0.00750
Co1 -0.00196 0.00050 -0.00367
Co2 0.04018 0.07321 0.02485
Co3 -0.00221 -0.00100 0.00504
Co4 0.02840 0.02821 0.00494
Co5 0.00045 0.00012 0.00040

F13 moved by -0.00014 -0.01500 0.00005; energy -44751.692796
F1 -0.00327 -0.00543 0.00947
F2 -0.01502 0.01568 -0.00417
F3 0.01533 -0.04960 0.00121
F4 -0.00111 -0.00076 0.00032
F5 -0.00293 -0.00416 0.01630
F6 0.00030 0.00070 -0.00007
F7 0.00071 -0.00052 0.00109
F8 -0.00067 -0.00107 -0.00044
F9 -0.00148 -0.00172 0.00242
F10 0.00087 -0.00057 -0.00051
F11 -0.00025 -0.00061 -0.00036
F12 -0.00536 -0.01478 0.00387
F13 0.09378 0.16837 0.02560
F14 0.00024 0.00072 -0.00003
F15 -0.00347 0.00310 0.00005
F16 -0.00007 -0.00047 0.00033
F17 0.00315 -0.00347 -0.00075
F18 -0.00184 -0.00140 -0.01440
F19 -0.01056 -0.00133 -0.00704
F20 0.00076 -0.00267 -0.00174
V1 -0.00029 0.00579 -0.00346
Co1 0.00095 -0.00021 0.00564
Co2 -0.04528 -0.08126 -0.02562
Co3 0.00164 0.00087 -0.00465
Co4 -0.02634 -0.02565 -0.00418
Co5 0.00020 0.00046 0.00114

F13 moved by 0.00009 0.00260 0.01477; energy -44751.693516
F1 -0.00188 -0.00346 -0.00231
F2 0.00780 -0.00348 -0.00174
F3 -0.00424 0.01230 -0.00594
F4 -0.00269 -0.00138 0.00274
F5 -0.00469 -0.00640 0.01016
F6 -0.00078 -0.00011 0.00230
F7 0.00182 -0.00077 0.00408
F8 0.00054 0.00023 0.00042
F9 -0.00332 -0.00422 0.00479
F10 0.00019 -0.00027 0.00061
F11 0.00121 -0.00119 0.00277
F12 0.00277 0.00201 -0.00618
F13 -0.01528 -0.05295 -0.06306
F14 0.00058 0.00113 0.00143
F15 -0.00101 0.00017 0.00038
F16 0.00002 0.00043 0.00352
F17 0.00068 0.00019 0.00127
F18 0.00161 0.00662 0.01114
F19 0.00469 0.00310 -0.00146
F20 -0.00067 0.00299 0.00194
V1 0.00654 0.00252 -0.00675
Co1 -0.00198 0.00069 -0.00704
Co2 0.02155 0.04354 0.03757
Co3 0.00083 -0.00028 -0.00618
Co4 -0.01320 -0.00158 0.02192
Co5 -0.00106 0.00017 -0.00637

F13 moved by -0.00009 -0.00260 -0.01477; energy -44751.693522
F1 0.00194 0.00289 -0.00166
F2 -0.00751 0.00349 0.00097
F3 0.00397 -0.01288 0.00551
F4 0.00131 0.00100 -0.00272
F5 0.00687 0.00622 -0.01054
F6 0.00042 -0.00010 -0.00209
F7 -0.00095 0.00032 -0.00197
F8 0.00045 0.00005 -0.00112
F9 0.00059 0.00239 -0.00399
F10 0.00154 -0.00158 -0.00179
F11 -0.00210 0.00100 -0.00456
F12 -0.00238 -0.00067 0.00684
F13 0.01689 0.05331 0.06244
F14 -0.00008 0.00039 -0.00126
F15 -0.00163 0.00102 -0.00124
F16 0.00036 -0.00188 -0.00349
F17 0.00129 -0.00139 -0.00163
F18 -0.00332 -0.00651 -0.01377
F19 -0.00574 -0.00245 -0.00052
F20 0.00047 -0.00188 -0.00225
V1 -0.00308 -0.00033 0.01084
Co1 0.00107 -0.00043 0.00902
Co2 -0.02254 -0.04477 -0.03516
Co3 -0.00141 0.00016 0.00658
Co4 0.01189 0.00224 -0.02031
Co5 0.00169 0.00038 0.00788

F14 moved by 0.01500 0.00000 -0.00001; energy -44751.693255
F1 0.00075 -0.00040 -0.00079
F2 0.00045 -0.00054 -0.00007
F3 -0.00029 0.00013 0.00013
F4 0.00835 0.00840 -0.00946
F5 0.00064 -0.00010 0.00071
F6 -0.00285 -0.00162 0.00005
F7 0.02324 -0.00149 0.01097
F8 0.00034 0.00009 0.00011
F9 0.00003 0.00037 0.00058
F10 0.00624 -0.00019 -0.00028
F11 -0.00078 -0.00308 0.00049
F12 -0.00007 0.00064 0.00057
F13 0.00046 -0.00054 0.00034
F14 -0.10643 -0.14959 -0.04519
F15 -0.00173 0.00158 0.00030
F16 0.00021 0.00109 0.00484
F17 0.00142 -0.00065 -0.00296
F18 -0.00104 0.00032 -0.00090
F19 -0.00046 0.00022 -0.00050
F20 0.00150 -0.00195 0.00113
V1 -0.00828 -0.00136 0.00049
Co1 -0.00366 0.00235 0.00022
Co2 -0.00030 0.00010 -0.00047
Co3 0.00251 -0.00039 -0.00227
Co4 -0.00036 0.00058 -0.00096
Co5 0.08012 0.14604 0.04289

F14 moved by -0.01500 0.00000 0.00001; energy -44751.693248
F1 -0.00063 -0.00015 -0.00305
F2 0.00029 -0.00033 -0.00073
F3 -0.00029 -0.00001 -0.00056
F4 -0.00972 -0.00871 0.00940
F5 0.00117 -0.00016 -0.00108
F6 0.00265 0.00117 -0.00013
F7 -0.02180 0.00087 -0.00797
F8 0.00070 0.00026 -0.00085
F9 -0.00272 -0.00209 0.00009
F10 -0.00450 -0.00180 -0.00104
F11 -0.00002 0.00283 -0.00230
F12 -0.00004 0.00054 -0.00009
F13 0.00040 -0.00056 -0.00036
F14 0.10697 0.14586 0.04373
F15 -0.00105 0.00009 -0.00101
F16 0.00032 -0.00262 -0.00470
F17 0.00073 -0.00109 0.00251
F18 -0.00090 0.00035 -0.00203
F19 -0.00065 0.00039 -0.00149
F20 -0.00167 0.00300 -0.00152
V1 0.01158 0.00358 0.00361
Co1 0.00263 -0.00195 0.00170
Co2 -0.00022 -0.00005 0.00261
Co3 -0.00306 0.00030 0.00286
Co4 -0.00021 0.00047 0.00215
Co5 -0.07997 -0.14016 -0.03973

F14 moved by 0.00014 0.01500 -0.00005; energy -44751.691655
F1 0.00029 0.00023 -0.00169
F2 0.00042 -0.00047 -0.00006
F3 -0.00023 0.00008 0.00013
F4 0.01254 0.00797 -0.01169
F5 0.00070 0.00009 0.00101
F6 -0.00289 0.00169 0.01131
F7 0.00857 -0.00475 0.00644
F8 0.00042 0.00032 -0.00001
F9 0.00237 0.00297 0.00089
F10 -0.00194 0.00582 0.00240
F11 -0.01180 0.02332 -0.01021
F12 -0.00010 0.00060 0.00058
F13 0.00050 -0.00049 0.00036
F14 -0.15540 -0.32278 -0.08628
F15 -0.00164 0.00140 0.00008
F16 -0.00032 0.01090 0.00515
F17 0.00182 0.00006 -0.00441
F18 -0.00116 0.00010 -0.00085
F19 -0.00043 0.00015 -0.00019
F20 -0.00011 0.00132 -0.00159
V1 -0.00329 -0.01421 0.00915
Co1 -0.00112 0.00458 0.00129
Co2 -0.00036 0.00007 -0.00040
Co3 0.00192 -0.00369 -0.00235
Co4 -0.00052 0.00064 -0.00144
Co5 0.15175 0.28410 0.08237

F14 moved by -0.00014 -0.01500 0.00005; energy -44751.691735
F1 -0.00017 -0.00079 -0.00218
F2 0.00032 -0.00039 -0.00074
F3 -0.00034 0.00003 -0.00056
F4 -0.01372 -0.00830 0.01146
F5 0.00111 -0.00035 -0.00135
F6 0.00257 -0.00222 -0.01117
F7 -0.00716 0.00380 -0.00393
F8 0.00064 0.00007 -0.00073
F9 -0.00508 -0.00472 -0.00029
F10 0.00366 -0.00761 -0.00360
F11 0.01044 -0.02323 0.00813
F12 0.00000 0.00059 -0.00010
F13 0.00035 -0.00061 -0.00038
F14 0.14225 0.30382 0.07909
F15 -0.00114 0.00025 -0.00079
F16 0.00097 -0.01227 -0.00468
F17 0.00028 -0.00177 0.00398
F18 -0.00079 0.00057 -0.00212
F19 -0.00068 0.00046 -0.00178
F20 -0.00002 -0.00039 0.00119
V1 0.00660 0.01647 -0.00485
Co1 0.00013 -0.00420 0.00089
Co2 -0.00017 -0.00001 0.00255
Co3 -0.00243 0.00361 0.00276
Co4 -0.00006 0.00041 0.00260
Co5 -0.13755 -0.26319 -0.07338

F14 moved by 0.00009 0.00260 0.01477; energy -44751.693405
F1 0.00093 -0.00083 0.00192
F2 0.00047 -0.00035 0.00093
F3 0.00000 -0.00011 0.00124
F4 -0.00149 -0.00124 -0.00246
F5 0.00106 -0.00043 0.00461
F6 -0.00213 0.00931 0.01423
F7 0.00757 0.00030 0.00385
F8 0.00051 0.00006 0.00062
F9 0.00097 0.00236 0.00231
F10 -0.00033 0.00236 0.00114
F11 -0.00453 0.00449 -0.00892
F12 -0.00013 0.00059 0.00164
F13 0.00048 -0.00042 0.00137
F14 -0.07056 -0.13657 -0.06316
F15 -0.00164 0.00112 0.00067
F16 0.00130 0.00106 0.00075
F17 0.00001 -0.00264 0.00293
F18 -0.00099 -0.00016 0.00298
F19 0.00011 0.00011 0.00188
F20 0.00216 -0.00283 0.00194
V1 -0.00172 -0.00153 0.00404
Co1 0.00149 0.00185 -0.00530
Co2 0.00009 0.00028 -0.00599
Co3 -0.00110 -0.00198 -0.00515
Co4 -0.00129 0.00083 -0.00680
Co5 0.06879 0.12439 0.04872

F14 moved by -0.00009 -0.00260 -0.01477; energy -44751.693394
F1 -0.00081 0.00028 -0.00578
F2 0.00027 -0.00051 -0.00174
F3 -0.00057 0.00022 -0.00168
F4 0.00001 0.00079 0.00261
F5 0.00075 0.00016 -0.00496
F6 0.00189 -0.00936 -0.01378
F7 -0.00613 -0.00111 -0.00126
F8 0.00054 0.00032 -0.00138
F9 -0.00377 -0.00425 -0.00176
F10 0.00207 -0.00425 -0.00232
F11 0.00369 -0.00485 0.00715
F12 0.00005 0.00060 -0.00117
F13 0.00036 -0.00068 -0.00140
F14 0.06953 0.13544 0.06470
F15 -0.00118 0.00060 -0.00137
F16 -0.00079 -0.00258 -0.00070
F17 0.00211 0.00077 -0.00333
F18 -0.00099 0.00084 -0.00602
F19 -0.00123 0.00050 -0.00389
F20 -0.00242 0.00398 -0.00238
V1 0.00518 0.00379 -0.00010
Co1 -0.00243 -0.00141 0.00740
Co2 -0.00063 -0.00024 0.00818
Co3 0.00049 0.00184 0.00577
Co4 0.00073 0.00022 0.00802
Co5 -0.06672 -0.12111 -0.04882

F15 moved by 0.01500 0.00000 -0.00001; energy -44751.693053
F1 0.00000 -0.00033 -0.00125
F2 -0.00206 0.00206 -0.00143
F3 0.00118 -0.00226 0.00009
F4 -0.00088 0.00060 0.00012
F5 0.01633 -0.00201 -0.02744
F6 0.02784 0.00477 -0.00003
F7 -0.01399 0.00529 -0.01550
F8 -0.00513 -0.00973 -0.00035
F9 -0.00126 -0.00079 0.00028
F10 0.00079 -0.00106 -0.00056
F11 -0.00010 0.00049 -0.00085
F12 -0.00225 -0.00145 0.00009
F13 0.00182 0.00143 -0.00009
F14 -0.00016 0.00048 -0.00011
F15 -0.13113 0.07995 -0.01669
F16 0.00279 0.00036 0.02318
F17 0.00136 0.00165 0.00396
F18 0.01087 -0.01455 0.02410
F19 -0.00092 0.00043 -0.00211
F20 -0.00013 0.00048 -0.00021
V1 0.00156 0.00100 0.00188
Co1 0.02620 -0.02256 -0.00586
Co2 0.00347 0.00150 -0.00871
Co3 0.05933 -0.03444 0.01871
Co4 0.00219 -0.00030 0.00956
Co5 0.00227 -0.01098 -0.00079

F15 moved by -0.01500 0.00000 0.00001; energy -44751.693075
F1 0.00011 -0.00022 -0.00257
F2 0.00277 -0.00261 0.00048
F3 -0.00175 0.00218 -0.00049
F4 -0.00050 -0.00101 -0.00010
F5 -0.01421 0.00138 0.03030
F6 -0.02826 -0.00500 -0.00014
F7 0.01504 -0.00581 0.01794
F8 0.00605 0.01058 -0.00003
F9 -0.00148 -0.00095 0.00041
F10 0.00095 -0.00079 -0.00061
F11 -0.00082 -0.00070 -0.00090
F12 0.00251 0.00274 0.00034
F13 -0.00131 -0.00276 0.00002
F14 0.00059 0.00101 0.00035
F15 0.13229 -0.08140 0.01826
F16 -0.00227 -0.00196 -0.02459
F17 0.00198 -0.00386 -0.00472
F18 -0.01265 0.01497 -0.02658
F19 -0.00017 0.00024 0.00024
F20 -0.00006 0.00059 -0.00014
V1 0.00176 0.00121 0.00203
Co1 -0.02678 0.02138 0.00768
Co2 -0.00371 -0.00150 0.01103
Co3 -0.06544 0.03879 -0.02150
Co4 -0.00317 0.00141 -0.00886
Co5 -0.00148 0.01214 0.00216

F15 moved by 0.00014 0.01500 -0.00005; energy -44751.692928
F1 0.00011 -0.00017 -0.00243
F2 0.00230 -0.00154 -0.00283
F3 -0.00159 0.00190 -0.00070
F4 -0.00068 -0.00126 0.00021
F5 -0.00616 -0.00238 0.02021
F6 -0.00679 -0.00755 0.00068
F7 0.01613 -0.00399 0.03219
F8 0.00924 0.03779 -0.00146
F9 -0.00153 -0.00096 0.00043
F10 0.00083 -0.00058 -0.00047
F11 -0.00086 -0.00095 -0.00123
F12 0.00228 0.00484 0.00335
F13 -0.00139 -0.00298 -0.00006
F14 0.00091 0.00131 0.00033
F15 0.07789 -0.15054 -0.00799
F16 -0.00554 -0.00429 -0.02489
F17 0.00192 0.00018 -0.00758
F18 -0.01645 0.01538 -0.03138
F19 -0.00027 0.00008 0.00032
F20 -0.00009 0.00058 -0.00012
V1 0.00230 0.00118 0.00196
Co1 -0.03505 0.07189 0.02265
Co2 -0.00419 -0.00310 0.01141
Co3 -0.02735 0.02786 -0.00497
Co4 -0.00155 0.00260 -0.00906
Co5 -0.00443 0.01473 0.00144

F15 moved by -0.00014 -0.01500 0.00005; energy -44751.692884
F1 -0.00001 -0.00038 -0.00139
F2 -0.00173 0.00113 0.00193
F3 0.00113 -0.00215 0.00028
F4 -0.00072 0.00090 -0.00017
F5 0.00841 0.00176 -0.01986
F6 0.00658 0.00765 -0.00023
F7 -0.01598 0.00386 -0.03150
F8 -0.00877 -0.03775 0.00097
F9 -0.00120 -0.00078 0.00025
F10 0.00091 -0.00129 -0.00072
F11 -0.00006 0.00078 -0.00056
F12 -0.00219 -0.00367 -0.00283
F13 0.00200 0.00181 -0.00003
F14 -0.00057 0.00021 -0.00008
F15 -0.08170 0.15666 0.01030
F16 0.00588 0.00277 0.02480
F17 -0.00004 -0.00107 0.00690
F18 0.01531 -0.01507 0.03049
F19 -0.00083 0.00055 -0.00231
F20 -0.00010 0.00048 -0.00025
V1 0.00103 0.00104 0.00207
Co1 0.03830 -0.07853 -0.02275
Co2 0.00408 0.00312 -0.00962
Co3 0.02391 -0.02605 0.00406
Co4 0.00083 -0.00153 0.01047
Co5 0.00552 -0.01446 -0.00022

F15 moved by 0.00009 0.00260 0.01477; energy -44751.693463
F1 0.00101 -0.00070 0.00261
F2 0.00072 -0.00393 0.00598
F3 -0.00058 0.00070 0.00052
F4 -0.00213 -0.00151 0.00257
F5 -0.00702 0.00268 0.00821
F6 -0.00264 -0.00016 -0.00110
F7 0.00897 0.00650 0.02784
F8 0.00229 0.00906 -0.00599
F9 -0.00207 -0.00134 0.00135
F10 0.00041 -0.00006 0.00069
F11 0.00116 -0.00137 0.00207
F12 0.00082 0.00436 0.00406
F13 0.00001 -0.00146 0.00083
F14 0.00104 0.00131 0.00106
F15 -0.00562 -0.03384 -0.07343
F16 0.00831 -0.00836 0.00509
F17 0.00490 -0.00906 -0.00499
F18 -0.00215 -0.00145 -0.01676
F19 -0.00008 0.00029 0.00170
F20 -0.00030 0.00123 0.00094
V1 0.00197 0.00156 -0.00803
Co1 -0.02178 0.04012 0.03336
Co2 -0.00513 0.00072 0.00044
Co3 0.02290 -0.01087 0.02500
Co4 0.00084 0.00004 -0.00932
Co5 -0.00586 0.00557 -0.00469

F15 moved by -0.00009 -0.00260 -0.01477; energy -44751.693472
F1 -0.00090 0.00016 -0.00644
F2 -0.00011 0.00324 -0.00659
F3 0.00006 -0.00084 -0.00097
F4 0.00075 0.00113 -0.00254
F5 0.00880 -0.00286 -0.00823
F6 0.00246 -0.00007 0.00126
F7 -0.00784 -0.00776 -0.02630
F8 -0.00127 -0.00868 0.00538
F9 -0.00065 -0.00039 -0.00067
F10 0.00132 -0.00180 -0.00187
F11 -0.00207 0.00118 -0.00389
F12 -0.00071 -0.00301 -0.00343
F13 0.00064 0.00024 -0.00093
F14 -0.00055 0.00024 -0.00089
F15 0.00202 0.03684 0.07244
F16 -0.00814 0.00702 -0.00535
F17 -0.00272 0.00731 0.00444
F18 0.00033 0.00213 0.01399
F19 -0.00105 0.00039 -0.00366
F20 0.00011 -0.00017 -0.00131
V1 0.00139 0.00065 0.01207
Co1 0.02128 -0.04060 -0.03081
Co2 0.00463 -0.00066 0.00173
Co3 -0.02285 0.01040 -0.02411
Co4 -0.00140 0.00095 0.01049
Co5 0.00648 -0.00505 0.00619

F16 moved by 0.01500 0.00000 -0.00001; energy -44751.693423
F1 0.00035 -0.00024 -0.00215
F2 0.00025 -0.00029 -0.00025
F3 -0.00017 -0.00019 -0.00041
F4 -0.00095 -0.00176 -0.00233
F5 0.00039 -0.00024 -0.00308
F6 0.01586 0.01993 -0.01244
F7 0.00378 -0.00911 0.00351
F8 -0.00068 0.00020 0.00112
F9 -0.00120 -0.00089 0.00038
F10 0.00221 -0.00187 -0.00250
F11 0.01314 0.00041 0.00887
F12 -0.00016 0.00053 0.00033
F13 0.00058 -0.00035 -0.00025
F14 0.00019 0.00013 0.00124
F15 0.00088 -0.00486 0.00903
F16 -0.08419 -0.03906 0.03169
F17 0.01636 -0.00900 -0.00590
F18 -0.00053 0.00029 -0.00194
F19 -0.00072 0.00032 -0.00144
F20 0.00011 0.00022 -0.00022
V1 -0.00252 0.00317 0.00248
Co1 -0.00959 0.00259 -0.00236
Co2 -0.00066 0.00007 0.00129
Co3 0.02462 0.00341 -0.04296
Co4 0.00054 0.00037 0.00204
Co5 0.02213 0.03623 0.01627

F16 moved by -0.01500 0.00000 0.00001; energy -44751.693418
F1 -0.00024 -0.00031 -0.00169
F2 0.00043 -0.00036 -0.00057
F3 -0.00035 0.00011 -0.00002
F4 -0.00051 0.00136 0.00245
F5 0.00160 -0.00010 0.00297
F6 -0.01634 -0.02063 0.01286
F7 -0.00283 0.00852 -0.00129
F8 0.00164 0.00006 -0.00183
F9 -0.00151 -0.00084 0.00030
F10 -0.00047 0.00002 0.00130
F11 -0.01432 -0.00071 -0.01108
F12 0.00018 0.00069 0.00016
F13 0.00013 -0.00080 0.00020
F14 0.00027 0.00143 -0.00107
F15 -0.00374 0.00618 -0.00979
F16 0.08429 0.03826 -0.03239
F17 -0.01455 0.00792 0.00580
F18 -0.00124 0.00022 -0.00053
F19 -0.00039 0.00029 -0.00054
F20 -0.00029 0.00082 -0.00015
V1 0.00592 -0.00093 0.00164
Co1 0.00870 -0.00236 0.00433
Co2 0.00024 -0.00001 0.00076
Co3 -0.02455 -0.00347 0.04398
Co4 -0.00114 0.00067 -0.00081
Co5 -0.02092 -0.03598 -0.01496

F16 moved by 0.00014 0.01500 -0.00005; energy -44751.692957
F1 0.00068 -0.00094 0.00227
F2 0.00063 -0.00040 0.00050
F3 -0.00027 0.00016 0.00099
F4 -0.00736 -0.00196 0.01188
F5 -0.00125 -0.00279 0.00729
F6 0.02151 0.01524 -0.02038
F7 -0.01452 0.02323 -0.01073
F8 0.00513 0.01016 0.00816
F9 -0.00201 -0.00140 0.00130
F10 0.00182 -0.00174 -0.00160
F11 0.00629 -0.00346 0.00365
F12 0.00016 0.00070 0.00137
F13 0.00014 -0.00086 0.00117
F14 0.00202 0.01230 -0.00021
F15 -0.00069 -0.00240 -0.00740
F16 -0.03801 -0.14383 -0.01468
F17 -0.01122 0.00929 0.00518
F18 -0.00007 0.00051 0.00088
F19 0.00003 0.00025 0.00135
F20 -0.00047 0.00058 0.00066
V1 0.00306 0.00601 -0.00531
Co1 -0.00489 -0.01292 0.01062
Co2 0.00007 -0.00007 -0.00412
Co3 0.01421 0.01681 -0.02700
Co4 -0.00158 0.00095 -0.00594
Co5 0.02658 0.07661 0.04012

F16 moved by -0.00014 -0.01500 0.00005; energy -44751.692944
F1 -0.00058 0.00040 -0.00618
F2 0.00007 -0.00028 -0.00133
F3 -0.00028 -0.00020 -0.00144
F4 0.00610 0.00165 -0.01203
F5 0.00318 0.00251 -0.00760
F6 -0.02234 -0.01571 0.02102
F7 0.01625 -0.02447 0.01339
F8 -0.00412 -0.00985 -0.00860
F9 -0.00070 -0.00033 -0.00064
F10 -0.00007 -0.00012 0.00039
F11 -0.00722 0.00335 -0.00543
F12 -0.00016 0.00051 -0.00090
F13 0.00061 -0.00029 -0.00125
F14 -0.00174 -0.01085 0.00026
F15 -0.00222 0.00411 0.00660
F16 0.04128 0.14933 0.01929
F17 0.01339 -0.01104 -0.00557
F18 -0.00177 0.00008 -0.00360
F19 -0.00116 0.00039 -0.00337
F20 0.00029 0.00046 -0.00104
V1 0.00026 -0.00382 0.00950
Co1 0.00391 0.01320 -0.00887
Co2 -0.00053 0.00013 0.00630
Co3 -0.01461 -0.01643 0.02685
Co4 0.00102 0.00007 0.00728
Co5 -0.02885 -0.08277 -0.04302

F16 moved by 0.00009 0.00260 0.01477; energy -44751.692619
F1 0.00245 -0.00170 0.01202
F2 0.00088 -0.00055 0.00301
F3 0.00010 0.00003 0.00363
F4 -0.01057 0.00320 0.02211
F5 -0.00383 0.00014 0.01096
F6 -0.00590 -0.01646 -0.01337
F7 -0.01849 0.01496 -0.02563
F8 0.01019 0.01581 0.00947
F9 -0.00358 -0.00226 0.00323
F10 -0.00094 -0.00092 0.00350
F11 0.01585 -0.00097 0.01181
F12 0.00003 0.00094 0.00375
F13 -0.00002 -0.00104 0.00375
F14 0.00515 0.00746 -0.00008
F15 0.02222 -0.02490 0.00782
F16 0.02729 -0.04204 -0.18837
F17 -0.02537 0.02129 0.00226
F18 0.00189 -0.00177 0.00980
F19 0.00121 0.00014 0.00614
F20 -0.00149 0.00267 0.00310
V1 0.00562 0.00517 -0.02719
Co1 -0.00230 -0.00547 0.02180
Co2 0.00085 0.00076 -0.01735
Co3 -0.02734 0.00530 0.11182
Co4 -0.00318 0.00107 -0.01839
Co5 0.00929 0.01915 0.04041

F16 moved by -0.00009 -0.00260 -0.01477; energy -44751.692668
F1 -0.00233 0.00115 -0.01577
F2 -0.00019 -0.00002 -0.00383
F3 -0.00065 -0.00014 -0.00403
F4 0.00933 -0.00387 -0.02259
F5 0.00593 -0.00073 -0.00956
F6 0.00555 0.01634 0.01322
F7 0.01952 -0.01546 0.02794
F8 -0.00905 -0.01471 -0.00957
F9 0.00086 0.00052 -0.00253
F10 0.00269 -0.00085 -0.00468
F11 -0.01697 0.00073 -0.01357
F12 0.00018 0.00037 -0.00323
F13 0.00058 -0.00026 -0.00381
F14 -0.00485 -0.00610 0.00037
F15 -0.02528 0.02620 -0.00830
F16 -0.02162 0.04380 0.17833
F17 0.02804 -0.02331 -0.00287
F18 -0.00367 0.00235 -0.01262
F19 -0.00232 0.00055 -0.00799
F20 0.00132 -0.00160 -0.00344
V1 -0.00235 -0.00305 0.03091
Co1 0.00111 0.00584 -0.01925
Co2 -0.00125 -0.00071 0.01951
Co3 0.02264 -0.00541 -0.10148
Co4 0.00240 -0.00004 0.01915
Co5 -0.00965 -0.02157 -0.04030

F17 moved by 0.01500 0.00000 -0.00001; energy -44751.693053
F1 0.00010 -0.00020 -0.00258
F2 0.00218 -0.00207 -0.00058
F3 -0.00166 0.00189 -0.00048
F4 -0.00026 -0.00099 -0.00037
F5 0.00573 -0.00751 0.02702
F6 -0.00709 -0.00568 -0.00176
F7 0.01980 -0.01648 0.02118
F8 0.03591 0.01316 0.00162
F9 -0.00150 -0.00095 0.00041
F10 0.00087 -0.00056 -0.00050
F11 -0.00104 -0.00058 -0.00095
F12 0.00238 0.00281 0.00020
F13 -0.00131 -0.00277 0.00002
F14 0.00055 0.00148 -0.00102
F15 -0.00238 0.00228 0.00366
F16 0.01557 -0.01401 -0.02599
F17 -0.13463 0.07644 -0.02458
F18 -0.00931 0.00203 -0.02617
F19 -0.00012 0.00024 0.00026
F20 -0.00006 0.00064 -0.00012
V1 0.00188 0.00079 0.00188
Co1 0.02499 -0.02462 -0.00126
Co2 -0.00303 -0.00084 0.00954
Co3 0.05937 -0.03995 0.02431
Co4 -0.00331 0.00126 -0.00760
Co5 -0.00365 0.01420 0.00387

F17 moved by -0.01500 0.00000 0.00001; energy -44751.693039
F1 0.00002 -0.00035 -0.00123
F2 -0.00145 0.00147 -0.00029
F3 0.00106 -0.00196 0.00007
F4 -0.00111 0.00056 0.00038
F5 -0.00332 0.00663 -0.02445
F6 0.00621 0.00544 0.00214
F7 -0.01856 0.01573 -0.01892
F8 -0.03523 -0.01202 -0.00136
F9 -0.00124 -0.00080 0.00029
F10 0.00088 -0.00129 -0.00067
F11 0.00012 0.00037 -0.00075
F12 -0.00211 -0.00146 0.00028
F13 0.00182 0.00143 -0.00010
F14 -0.00022 -0.00006 0.00130
F15 -0.00179 -0.00031 -0.00412
F16 -0.01476 0.01187 0.02382
F17 0.13365 -0.07701 0.02066
F18 0.00758 -0.00145 0.02304
F19 -0.00097 0.00043 -0.00212
F20 -0.00013 0.00043 -0.00022
V1 0.00141 0.00142 0.00199
Co1 -0.02699 0.02719 0.00383
Co2 0.00262 0.00085 -0.00711
Co3 -0.05462 0.03576 -0.02226
Co4 0.00240 -0.00017 0.00827
Co5 0.00471 -0.01270 -0.00246

F17 moved by 0.00014 0.01500 -0.00005; energy -44751.692936
F1 0.00016 -0.00045 0.00008
F2 -0.00225 0.00226 -0.00032
F3 0.00154 -0.00265 0.00045
F4 -0.00071 0.00098 0.00009
F5 -0.00506 0.00613 -0.02804
F6 0.00713 0.03312 0.00267
F7 -0.02526 0.01794 -0.02504
F8 -0.00684 -0.01464 0.00080
F9 -0.00135 -0.00093 0.00055
F10 0.00095 -0.00126 -0.00045
F11 0.00017 0.00117 0.00180
F12 -0.00265 -0.00247 -0.00008
F13 0.00220 0.00216 0.00029
F14 0.00035 0.00166 -0.00184
F15 0.00107 0.00104 -0.00873
F16 -0.00775 0.00990 0.02006
F17 0.07810 -0.14986 -0.01058
F18 0.00662 0.00118 0.04446
F19 -0.00089 0.00043 -0.00209
F20 -0.00011 0.00076 0.00013
V1 0.00016 0.00125 -0.00136
Co1 -0.04208 0.08005 0.01485
Co2 0.00491 0.00205 -0.01181
Co3 -0.01701 0.02854 -0.00369
Co4 0.00229 -0.00054 0.01020
Co5 0.00631 -0.01782 -0.00241

F17 moved by -0.00014 -0.01500 0.00005; energy -44751.692983
F1 -0.00004 -0.00011 -0.00381
F2 0.00284 -0.00275 -0.00054
F3 -0.00202 0.00243 -0.00085
F4 -0.00070 -0.00136 -0.00002
F5 0.00740 -0.00659 0.02915
F6 -0.00720 -0.03315 -0.00248
F7 0.02541 -0.01821 0.02578
F8 0.00731 0.01473 -0.00125
F9 -0.00139 -0.00082 0.00015
F10 0.00079 -0.00059 -0.00071
F11 -0.00107 -0.00134 -0.00352
F12 0.00278 0.00367 0.00053
F13 -0.00161 -0.00334 -0.00034
F14 -0.00009 -0.00027 0.00213
F15 -0.00387 -0.00015 0.00811
F16 0.00823 -0.01123 -0.02069
F17 -0.07352 0.14321 0.00691
F18 -0.00807 -0.00071 -0.04514
F19 -0.00018 0.00020 0.00017
F20 -0.00008 0.00031 -0.00047
V1 0.00314 0.00096 0.00515
Co1 0.03641 -0.07280 -0.01110
Co2 -0.00505 -0.00194 0.01363
Co3 0.01873 -0.03016 0.00451
Co4 -0.00307 0.00159 -0.00905
Co5 -0.00508 0.01844 0.00378

F17 moved by 0.00009 0.00260 0.01477; energy -44751.693479
F1 0.00085 -0.00076 0.00343
F2 -0.00064 0.00075 0.00057
F3 0.00064 -0.00127 0.00125
F4 -0.00182 -0.00048 0.00180
F5 0.00371 -0.00384 0.00017
F6 0.00111 0.00510 -0.00485
F7 -0.00467 0.00119 -0.00884
F8 0.00109 -0.00098 -0.00353
F9 -0.00195 -0.00130 0.00138
F10 0.00059 -0.00039 0.00056
F11 0.00111 0.00039 0.00439
F12 -0.00085 -0.00034 0.00111
F13 0.00081 0.00040 0.00136
F14 -0.00237 -0.00310 0.00353
F15 0.00312 -0.00627 -0.00531
F16 -0.00673 0.00636 0.00496
F17 -0.00837 -0.03502 -0.07104
F18 -0.00108 0.01270 0.03031
F19 -0.00011 0.00029 0.00087
F20 -0.00022 0.00140 0.00113
V1 0.00022 0.00115 -0.00965
Co1 -0.02305 0.03786 0.02698
Co2 0.00287 0.00128 -0.01043
Co3 0.03239 -0.01253 0.03275
Co4 -0.00056 0.00025 -0.00246
Co5 0.00389 -0.00281 -0.00043

F17 moved by -0.00009 -0.00260 -0.01477; energy -44751.693487
F1 -0.00075 0.00021 -0.00729
F2 0.00129 -0.00133 -0.00138
F3 -0.00116 0.00114 -0.00170
F4 0.00044 0.00009 -0.00177
F5 -0.00175 0.00341 -0.00010
F6 -0.00142 -0.00548 0.00500
F7 0.00610 -0.00203 0.01148
F8 -0.00012 0.00128 0.00278
F9 -0.00077 -0.00043 -0.00071
F10 0.00113 -0.00145 -0.00174
F11 -0.00202 -0.00063 -0.00633
F12 0.00097 0.00160 -0.00060
F13 -0.00017 -0.00160 -0.00145
F14 0.00297 0.00475 -0.00348
F15 -0.00607 0.00800 0.00464
F16 0.00736 -0.00806 -0.00499
F17 0.01096 0.03230 0.07114
F18 -0.00102 -0.01139 -0.03242
F19 -0.00103 0.00038 -0.00285
F20 0.00003 -0.00036 -0.00152
V1 0.00318 0.00105 0.01379
Co1 0.02170 -0.03699 -0.02554
Co2 -0.00332 -0.00120 0.01261
Co3 -0.03305 0.01249 -0.03317
Co4 -0.00003 0.00075 0.00364
Co5 -0.00347 0.00354 0.00197

F18 moved by 0.01500 0.00000 -0.00001; energy -44751.693376
F1 -0.00109 -0.00115 -0.00290
F2 0.01239 -0.00548 -0.00564
F3 -0.00019 -0.00299 0.00434
F4 -0.00075 -0.00012 0.00019
F5 0.00416 0.00147 -0.00378
F6 0.00092 0.00270 -0.00382
F7 -0.00419 0.00168 -0.00262
F8 0.01887 0.00532 0.00325
F9 -0.00153 -0.00095 0.00049
F10 0.00079 -0.00089 -0.00055
F11 -0.00040 0.00006 -0.00083
F12 0.00301 0.00445 -0.00306
F13 -0.00114 0.00043 0.00228
F14 0.00018 0.00058 0.00008
F15 0.00999 -0.01491 0.00120
F16 0.00057 0.00016 0.00237
F17 -0.00701 0.00631 -0.00166
F18 -0.08941 0.00288 -0.01309
F19 -0.00031 0.00020 -0.00120
F20 -0.00020 0.00074 -0.00002
V1 0.00227 0.00082 0.00149
Co1 0.03639 -0.00918 0.06114
Co2 0.02839 0.00824 -0.04356
Co3 -0.00688 -0.00064 0.00586
Co4 -0.00480 0.00187 -0.00046
Co5 -0.00002 -0.00157 0.00052

F18 moved by -0.01500 0.00000 0.00001; energy -44751.693405
F1 0.00122 0.00063 -0.00095
F2 -0.01188 0.00491 0.00510
F3 -0.00041 0.00301 -0.00474
F4 -0.00060 -0.00025 -0.00019
F5 -0.00220 -0.00182 0.00369
F6 -0.00134 -0.00298 0.00388
F7 0.00535 -0.00243 0.00503
F8 -0.01807 -0.00527 -0.00433
F9 -0.00119 -0.00078 0.00018
F10 0.00095 -0.00097 -0.00063
F11 -0.00052 -0.00025 -0.00102
F12 -0.00300 -0.00329 0.00361
F13 0.00186 -0.00164 -0.00239
F14 0.00036 0.00094 0.00005
F15 -0.01286 0.01661 -0.00194
F16 -0.00018 -0.00172 -0.00245
F17 0.00909 -0.00790 0.00120
F18 0.08707 -0.00237 0.01079
F19 -0.00083 0.00048 -0.00076
F20 0.00002 0.00031 -0.00036
V1 0.00108 0.00138 0.00264
Co1 -0.03666 0.00979 -0.06045
Co2 -0.02840 -0.00832 0.04667
Co3 0.00633 0.00061 -0.00536
Co4 0.00424 -0.00091 0.00160
Co5 0.00055 0.00226 0.00112

F18 moved by 0.00014 0.01500 -0.00005; energy -44751.693691
F1 -0.00119 -0.00138 -0.00423
F2 -0.00226 -0.00106 0.00290
F3 -0.00333 0.00312 -0.00626
F4 -0.00012 0.00006 -0.00077
F5 0.00172 0.01035 0.00333
F6 0.00292 0.00181 -0.00626
F7 0.00240 -0.00252 0.00414
F8 0.00434 0.00102 0.00352
F9 -0.00121 -0.00082 0.00005
F10 0.00098 -0.00112 -0.00098
F11 -0.00110 0.00021 -0.00206
F12 0.00672 0.00609 -0.00412
F13 0.00121 0.00103 0.00635
F14 0.00024 0.00050 -0.00039
F15 -0.01593 0.01594 -0.00496
F16 0.00022 -0.00059 -0.00194
F17 0.00251 0.00037 0.01169
F18 0.00064 -0.04839 0.01430
F19 -0.00056 0.00092 -0.00140
F20 -0.00001 0.00039 -0.00056
V1 0.00185 0.00098 0.00531
Co1 -0.00609 0.01273 -0.01367
Co2 0.00512 0.01283 -0.00555
Co3 0.00408 -0.00877 -0.00140
Co4 -0.00231 -0.00516 -0.00126
Co5 -0.00080 0.00147 0.00421

F18 moved by -0.00014 -0.01500 0.00005; energy -44751.693683
F1 0.00130 0.00083 0.00038
F2 0.00294 0.00036 -0.00371
F3 0.00284 -0.00320 0.00589
F4 -0.00124 -0.00043 0.00078
F5 0.00047 -0.01063 -0.00359
F6 -0.00321 -0.00208 0.00632
F7 -0.00130 0.00189 -0.00181
F8 -0.00324 -0.00059 -0.00429
F9 -0.00151 -0.00092 0.00062
F10 0.00076 -0.00074 -0.00020
F11 0.00019 -0.00040 0.00024
F12 -0.00680 -0.00494 0.00476
F13 -0.00053 -0.00222 -0.00630
F14 0.00032 0.00103 0.00053
F15 0.01298 -0.01439 0.00399
F16 0.00018 -0.00094 0.00195
F17 -0.00045 -0.00179 -0.01240
F18 -0.00317 0.04887 -0.01699
F19 -0.00057 -0.00026 -0.00058
F20 -0.00017 0.00066 0.00019
V1 0.00152 0.00122 -0.00122
Co1 0.00556 -0.01276 0.01680
Co2 -0.00522 -0.01255 0.00679
Co3 -0.00469 0.00860 0.00201
Co4 0.00174 0.00621 0.00244
Co5 0.00132 -0.00084 -0.00259

F18 moved by 0.00009 0.00260 0.01477; energy -44751.692184
F1 0.00145 -0.00345 0.02001
F2 -0.01630 0.01211 0.00186
F3 0.01112 -0.01609 0.01310
F4 -0.00640 -0.00358 0.00900
F5 0.00171 0.00524 -0.03196
F6 -0.00959 -0.00891 0.01343
F7 -0.00221 0.00410 0.00194
F8 0.01392 0.00630 -0.00226
F9 -0.00325 -0.00219 0.00378
F10 -0.00055 0.00155 0.00372
F11 0.00561 -0.00334 0.01094
F12 -0.00822 -0.01002 -0.00237
F13 0.00550 0.01289 0.01137
F14 0.00075 0.00139 0.00436
F15 0.02095 -0.02768 -0.01107
F16 -0.00031 0.00185 0.01025
F17 -0.02261 0.04365 0.02502
F18 -0.00857 0.00660 -0.25260
F19 0.00094 0.00039 0.00279
F20 -0.00069 0.00251 0.00373
V1 0.00028 0.00322 -0.03540
Co1 0.03954 -0.01490 0.10845
Co2 -0.02193 -0.00216 0.07691
Co3 0.00138 -0.00589 0.02296
Co4 -0.00138 -0.00228 0.01416
Co5 -0.00112 -0.00131 -0.02214

F18 moved by -0.00009 -0.00260 -0.01477; energy -44751.692209
F1 -0.00142 0.00286 -0.02380
F2 0.01662 -0.01246 -0.00282
F3 -0.01129 0.01548 -0.01328
F4 0.00500 0.00322 -0.00896
F5 0.00026 -0.00559 0.03197
F6 0.00955 0.00901 -0.01340
F7 0.00262 -0.00449 -0.00084
F8 -0.01331 -0.00619 0.00182
F9 0.00056 0.00047 -0.00312
F10 0.00228 -0.00341 -0.00491
F11 -0.00653 0.00317 -0.01275
F12 0.00837 0.01123 0.00264
F13 -0.00480 -0.01371 -0.01115
F14 -0.00039 0.00012 -0.00413
F15 -0.02314 0.02835 0.01060
F16 0.00070 -0.00323 -0.01005
F17 0.02447 -0.04526 -0.02633
F18 0.01532 -0.00574 0.25230
F19 -0.00203 0.00025 -0.00484
F20 0.00051 -0.00148 -0.00412
V1 0.00305 -0.00100 0.03948
Co1 -0.04511 0.01675 -0.11635
Co2 0.01791 0.00108 -0.06566
Co3 -0.00198 0.00574 -0.02333
Co4 0.00067 0.00330 -0.01249
Co5 0.00211 0.00157 0.02352

F19 moved by 0.01500 0.00000 -0.00001; energy -44751.693497
F1 0.00270 0.00001 -0.00224
F2 -0.00159 -0.00143 -0.00175
F3 0.00636 -0.01012 0.00345
F4 -0.00097 0.00007 0.00162
F5 0.00067 -0.00064 0.00387
F6 -0.00029 0.00003 0.00106
F7 0.00139 -0.00071 0.00271
F8 0.00028 0.00004 -0.00004
F9 0.00061 0.00100 -0.00094
F10 0.00162 -0.00175 0.00012
F11 0.00044 -0.00041 0.00056
F12 0.00065 0.00530 -0.00499
F13 0.01877 0.00938 0.00331
F14 0.00036 0.00092 0.00073
F15 -0.00172 0.00111 0.00007
F16 0.00009 -0.00020 0.00177
F17 0.00144 -0.00120 0.00031
F18 -0.00072 0.00035 0.00004
F19 -0.07359 0.00828 -0.12091
F20 0.00605 0.00062 0.00005
V1 -0.00300 0.00083 -0.00114
Co1 -0.00100 0.00040 -0.00162
Co2 -0.00816 -0.00211 0.00388
Co3 0.00088 0.00008 -0.00344
Co4 0.04888 -0.01002 0.11620
Co5 -0.00013 0.00018 -0.00268

F19 moved by -0.01500 0.00000 0.00001; energy -44751.693518
F1 -0.00259 -0.00056 -0.00163
F2 0.00225 0.00066 0.00107
F3 -0.00699 0.01036 -0.00393
F4 -0.00044 -0.00046 -0.00160
F5 0.00108 0.00041 -0.00431
F6 0.00008 -0.00043 -0.00104
F7 0.00008 -0.00017 0.00002
F8 0.00078 0.00035 -0.00068
F9 -0.00333 -0.00276 0.00162
F10 0.00011 -0.00010 -0.00129
F11 -0.00135 0.00021 -0.00241
F12 -0.00090 -0.00422 0.00553
F13 -0.01798 -0.01064 -0.00367
F14 0.00017 0.00066 -0.00057
F15 -0.00112 0.00067 -0.00074
F16 0.00040 -0.00141 -0.00167
F17 0.00076 -0.00067 -0.00080
F18 -0.00128 0.00036 -0.00311
F19 0.07165 -0.00784 0.12157
F20 -0.00626 0.00059 -0.00024
V1 0.00640 0.00132 0.00526
Co1 0.00000 0.00003 0.00360
Co2 0.00771 0.00220 -0.00162
Co3 -0.00148 -0.00019 0.00402
Co4 -0.04826 0.01116 -0.11767
Co5 0.00052 0.00048 0.00432

F19 moved by 0.00014 0.01500 -0.00005; energy -44751.693842
F1 0.00067 0.00837 -0.00125
F2 -0.00417 0.00678 0.00898
F3 -0.01109 0.00947 -0.00477
F4 0.00029 0.00118 0.00183
F5 0.00071 -0.00031 -0.00073
F6 -0.00009 -0.00025 -0.00013
F7 0.00066 -0.00041 0.00119
F8 0.00058 0.00040 -0.00055
F9 0.00182 0.00198 -0.00146
F10 0.00017 0.00030 -0.00080
F11 -0.00061 0.00035 -0.00123
F12 0.00563 0.00412 -0.00790
F13 0.00662 0.00106 0.00249
F14 0.00017 0.00063 -0.00009
F15 -0.00135 0.00068 -0.00034
F16 0.00026 -0.00087 -0.00013
F17 0.00103 -0.00085 -0.00032
F18 -0.00114 0.00096 -0.00158
F19 0.00673 -0.02811 0.02042
F20 -0.00120 0.00269 0.00134
V1 0.00030 -0.00524 0.00194
Co1 -0.00051 0.00002 0.00114
Co2 0.00417 -0.01218 0.00077
Co3 -0.00040 0.00015 0.00113
Co4 -0.00984 0.00846 -0.02095
Co5 0.00060 0.00066 0.00100

F19 moved by -0.00014 -0.01500 0.00005; energy -44751.693830
F1 -0.00030 -0.00891 -0.00256
F2 0.00488 -0.00760 -0.00997
F3 0.01040 -0.00932 0.00420
F4 -0.00169 -0.00156 -0.00172
F5 0.00109 0.00006 0.00041
F6 -0.00012 -0.00015 0.00017
F7 0.00082 -0.00047 0.00155
F8 0.00048 -0.00003 -0.00018
F9 -0.00461 -0.00380 0.00219
F10 0.00157 -0.00215 -0.00037
F11 -0.00029 -0.00055 -0.00060
F12 -0.00578 -0.00304 0.00833
F13 -0.00567 -0.00205 -0.00253
F14 0.00035 0.00095 0.00026
F15 -0.00149 0.00110 -0.00033
F16 0.00023 -0.00072 0.00026
F17 0.00116 -0.00102 -0.00015
F18 -0.00085 -0.00025 -0.00148
F19 -0.00891 0.02938 -0.02473
F20 0.00103 -0.00170 -0.00172
V1 0.00305 0.00753 0.00209
Co1 -0.00049 0.00041 0.00081
Co2 -0.00473 0.01221 0.00150
Co3 -0.00017 -0.00024 -0.00063
Co4 0.01027 -0.00806 0.02461
Co5 -0.00021 -0.00001 0.00058

F19 moved by 0.00009 0.00260 0.01477; energy -44751.691647
F1 0.00096 0.00228 -0.01267
F2 -0.00658 0.01487 0.01005
F3 0.00473 -0.00626 -0.00293
F4 -0.00122 0.00179 0.00820
F5 0.00121 -0.00120 0.01147
F6 -0.00089 0.00055 0.00414
F7 0.00327 -0.00151 0.00675
F8 -0.00014 -0.00026 0.00198
F9 -0.00273 -0.00227 0.00093
F10 0.00142 -0.00195 0.00088
F11 0.00223 -0.00121 0.00369
F12 -0.00999 -0.01154 0.00956
F13 0.01186 0.00568 -0.00100
F14 0.00069 0.00155 0.00278
F15 -0.00238 0.00181 0.00196
F16 -0.00025 0.00153 0.00674
F17 0.00205 -0.00163 0.00185
F18 -0.00106 -0.00002 0.00272
F19 -0.11371 0.01602 -0.32283
F20 -0.00203 0.00593 0.00280
V1 0.00235 -0.00360 -0.00052
Co1 -0.00104 0.00079 -0.00973
Co2 0.00410 -0.00203 0.01465
Co3 0.00203 0.00005 -0.01476
Co4 0.10651 -0.01856 0.28731
Co5 -0.00137 -0.00081 -0.01401

F19 moved by -0.00009 -0.00260 -0.01477; energy -44751.691556
F1 -0.00093 -0.00281 0.00877
F2 0.00754 -0.01625 -0.01111
F3 -0.00530 0.00647 0.00272
F4 -0.00009 -0.00204 -0.00805
F5 0.00070 0.00097 -0.01201
F6 0.00064 -0.00086 -0.00410
F7 -0.00209 0.00084 -0.00436
F8 0.00117 0.00070 -0.00264
F9 0.00006 0.00056 -0.00031
F10 0.00034 0.00007 -0.00207
F11 -0.00319 0.00103 -0.00560
F12 0.01016 0.01301 -0.00919
F13 -0.01119 -0.00685 0.00122
F14 -0.00022 0.00001 -0.00265
F15 -0.00041 -0.00032 -0.00276
F16 0.00066 -0.00315 -0.00677
F17 0.00009 0.00004 -0.00234
F18 -0.00078 0.00063 -0.00547
F19 0.12416 -0.01858 0.34543
F20 0.00186 -0.00490 -0.00321
V1 0.00099 0.00580 0.00496
Co1 0.00007 -0.00046 0.01181
Co2 -0.00464 0.00204 -0.01287
Co3 -0.00267 -0.00020 0.01533
Co4 -0.11886 0.02288 -0.31046
Co5 0.00193 0.00140 0.01571

F20 moved by 0.01500 0.00000 -0.00001; energy -44751.693458
F1 0.00618 -0.01688 0.01050
F2 0.00063 -0.00099 -0.00033
F3 -0.00102 0.00168 -0.00272
F4 0.03142 -0.00755 -0.02223
F5 0.00099 -0.00010 -0.00119
F6 0.00009 -0.00015 -0.00035
F7 0.00037 -0.00011 0.00081
F8 0.00053 0.00017 -0.00058
F9 -0.00792 0.01256 0.00336
F10 0.01301 0.00012 -0.00097
F11 -0.00601 0.00544 0.00613
F12 -0.00003 0.00090 0.00012
F13 -0.00001 -0.00144 -0.00045
F14 0.00180 0.00074 0.00244
F15 -0.00143 0.00087 -0.00055
F16 0.00046 -0.00117 -0.00133
F17 0.00110 -0.00092 -0.00037
F18 -0.00111 0.00041 -0.00212
F19 0.00565 -0.00096 -0.00291
F20 -0.07909 0.09352 0.02909
V1 0.03865 -0.08411 -0.02517
Co1 -0.00027 0.00012 0.00200
Co2 0.00245 -0.00039 -0.00119
Co3 -0.00069 0.00000 0.00184
Co4 -0.00122 0.00123 0.00416
Co5 -0.00451 -0.00297 0.00199

F20 moved by -0.01500 0.00000 0.00001; energy -44751.693464
F1 -0.00605 0.01662 -0.01451
F2 0.00011 0.00016 -0.00048
F3 0.00044 -0.00159 0.00226
F4 -0.03365 0.00757 0.02311
F5 0.00082 -0.00019 0.00082
F6 -0.00032 -0.00026 0.00040
F7 0.00102 -0.00066 0.00173
F8 0.00050 0.00020 -0.00016
F9 0.00514 -0.01412 -0.00273
F10 -0.01105 -0.00233 -0.00044
F11 0.00494 -0.00573 -0.00817
F12 -0.00004 0.00030 0.00035
F13 0.00081 0.00033 0.00044
F14 -0.00136 0.00082 -0.00219
F15 -0.00135 0.00082 -0.00015
F16 0.00005 -0.00037 0.00140
F17 0.00102 -0.00085 -0.00011
F18 -0.00087 0.00024 -0.00083
F19 -0.00667 0.00141 0.00071
F20 0.07832 -0.09301 -0.02972
V1 -0.03395 0.08656 0.02957
Co1 -0.00068 0.00029 0.00002
Co2 -0.00295 0.00046 0.00331
Co3 0.00012 -0.00009 -0.00124
Co4 0.00064 -0.00015 -0.00291
Co5 0.00501 0.00358 -0.00046

F20 moved by 0.00014 0.01500 -0.00005; energy -44751.691269
F1 -0.01474 0.01346 -0.02335
F2 -0.00018 0.00074 -0.00029
F3 0.00117 -0.00251 0.00072
F4 -0.00831 -0.00849 0.00343
F5 0.00086 -0.00040 0.00316
F6 -0.00030 -0.00035 0.00103
F7 0.00117 -0.00043 0.00270
F8 0.00043 0.00016 0.00032
F9 0.01018 0.02634 -0.00162
F10 -0.02180 0.03380 0.01551
F11 0.00461 -0.00018 0.01751
F12 -0.00049 -0.00044 0.00084
F13 0.00141 0.00263 0.00186
F14 -0.00224 0.00170 -0.00344
F15 -0.00144 0.00090 0.00036
F16 -0.00004 -0.00070 0.00219
F17 0.00116 -0.00065 0.00062
F18 -0.00078 0.00020 0.00058
F19 -0.00044 0.00251 0.00408
F20 0.09698 -0.37732 -0.09613
V1 -0.06402 0.30365 0.07896
Co1 -0.00076 0.00020 -0.00254
Co2 -0.00445 0.00026 0.00490
Co3 0.00032 0.00002 -0.00443
Co4 0.00082 -0.00024 -0.00900
Co5 0.00088 0.00517 0.00203

F20 moved by -0.00014 -0.01500 0.00005; energy -44751.691383
F1 0.01447 -0.01391 0.01894
F2 0.00092 -0.00159 -0.00051
F3 -0.00172 0.00253 -0.00101
F4 0.00713 0.00778 -0.00362
F5 0.00094 0.00011 -0.00346
F6 0.00007 -0.00006 -0.00097
F7 0.00026 -0.00034 -0.00010
F8 0.00060 0.00021 -0.00104
F9 -0.01237 -0.02729 0.00221
F10 0.02278 -0.03457 -0.01618
F11 -0.00542 -0.00034 -0.01921
F12 0.00041 0.00164 -0.00035
F13 -0.00057 -0.00374 -0.00192
F14 0.00269 -0.00003 0.00371
F15 -0.00136 0.00081 -0.00103
F16 0.00055 -0.00085 -0.00209
F17 0.00099 -0.00114 -0.00108
F18 -0.00121 0.00045 -0.00350
F19 -0.00064 -0.00187 -0.00608
F20 -0.08793 0.35224 0.08690
V1 0.05844 -0.27665 -0.06600
Co1 -0.00020 0.00022 0.00446
Co2 0.00380 -0.00009 -0.00278
Co3 -0.00088 -0.00010 0.00492
Co4 -0.00138 0.00122 0.01009
Co5 -0.00036 -0.00467 -0.00029

F20 moved by 0.00009 0.00260 0.01477; energy -44751.693132
F1 0.00742 -0.01554 -0.00705
F2 0.00043 -0.00018 0.00059
F3 -0.00061 -0.00306 0.00587
F4 -0.01988 0.00428 0.00544
F5 0.00082 -0.00048 0.00460
F6 -0.00053 -0.00023 0.00210
F7 0.00192 -0.00086 0.00390
F8 0.00041 0.00017 0.00085
F9 0.00356 0.00268 -0.00748
F10 -0.00474 0.00483 0.01446
F11 0.00420 0.02193 0.02973
F12 -0.00005 0.00039 0.00146
F13 0.00066 0.00151 0.00210
F14 0.00113 -0.00046 0.00193
F15 -0.00143 0.00092 0.00089
F16 0.00019 0.00009 0.00352
F17 0.00111 -0.00053 0.00118
F18 -0.00079 -0.00005 0.00286
F19 -0.00035 0.00215 0.00261
F20 0.04515 -0.15497 -0.09755
V1 -0.03231 0.13212 0.05649
Co1 -0.00097 0.00044 -0.00570
Co2 -0.00273 0.00175 -0.00347
Co3 0.00046 -0.00014 -0.00721
Co4 0.00038 -0.00058 -0.00785
Co5 -0.00346 0.00386 -0.00426

F20 moved by -0.00009 -0.00260 -0.01477; energy -44751.693136
F1 -0.00739 0.01510 0.00337
F2 0.00032 -0.00069 -0.00139
F3 0.00010 0.00329 -0.00652
F4 0.01818 -0.00461 -0.00547
F5 0.00098 0.00020 -0.00499
F6 0.00031 -0.00019 -0.00208
F7 -0.00051 0.00008 -0.00136
F8 0.00063 0.00021 -0.00159
F9 -0.00627 -0.00459 0.00810
F10 0.00673 -0.00689 -0.01553
F11 -0.00491 -0.02119 -0.03029
F12 -0.00004 0.00081 -0.00099
F13 0.00018 -0.00269 -0.00219
F14 -0.00065 0.00200 -0.00166
F15 -0.00138 0.00080 -0.00157
F16 0.00034 -0.00165 -0.00347
F17 0.00103 -0.00128 -0.00167
F18 -0.00122 0.00072 -0.00587
F19 -0.00073 -0.00163 -0.00461
F20 -0.04393 0.15171 0.09756
V1 0.03408 -0.12632 -0.05405
Co1 0.00003 -0.00002 0.00776
Co2 0.00227 -0.00171 0.00561
Co3 -0.00104 0.00006 0.00782
Co4 -0.00101 0.00168 0.00908
Co5 0.00392 -0.00317 0.00601

V1 moved by 0.01500 0.00000 -0.00001; energy -44751.689896
F1 0.06056 -0.01071 0.04896
F2 -0.00154 0.00252 -0.00190
F3 0.00504 -0.00216 0.00436
F4 0.01363 0.00675 0.01493
F5 0.00025 -0.00019 0.00110
F6 -0.00168 0.00043 -0.00052
F7 0.00258 -0.00091 0.00531
F8 0.00038 0.00007 -0.00027
F9 0.28018 0.15180 -0.10339
F10 0.09852 -0.13887 -0.07475
F11 0.02399 -0.00011 0.02815
F12 -0.00016 -0.00121 -0.00100
F13 0.00345 0.00146 0.00455
F14 -0.00969 -0.00420 -0.00253
F15 -0.00145 0.00134 -0.00021
F16 -0.00396 0.00074 0.00382
F17 0.00125 -0.00223 -0.00145
F18 -0.00031 0.00042 -0.00274
F19 -0.00524 -0.00104 0.00000
F20 0.03609 -0.06073 -0.02342
V1 -0.55814 0.06009 0.11204
Co1 -0.00282 0.00041 0.00040
Co2 -0.01912 -0.00280 0.01923
Co3 0.00218 0.00020 -0.00008
Co4 0.00785 0.00150 -0.00720
Co5 0.06818 -0.00256 -0.02336

V1 moved by -0.01500 0.00000 0.00001; energy -44751.689916
F1 -0.06077 0.01072 -0.05537
F2 0.00218 -0.00319 0.00110
F3 -0.00549 0.00210 -0.00475
F4 -0.02037 -0.01019 -0.01250
F5 0.00161 -0.00014 -0.00144
F6 0.00141 -0.00079 0.00063
F7 -0.00135 0.00023 -0.00292
F8 0.00062 0.00028 -0.00047
F9 -0.26374 -0.13964 0.09473
F10 -0.09572 0.14244 0.07578
F11 -0.02481 -0.00029 -0.02809
F12 0.00016 0.00241 0.00150
F13 -0.00269 -0.00258 -0.00461
F14 0.01017 0.00556 0.00263
F15 -0.00131 0.00022 -0.00054
F16 0.00449 -0.00221 -0.00388
F17 0.00084 0.00062 0.00099
F18 -0.00158 0.00016 -0.00005
F19 0.00414 0.00161 -0.00193
F20 -0.03654 0.06252 0.02288
V1 0.54736 -0.07486 -0.10296
Co1 0.00191 -0.00003 0.00163
Co2 0.01869 0.00288 -0.01699
Co3 -0.00276 -0.00031 0.00071
Co4 -0.00847 -0.00044 0.00838
Co5 -0.06799 0.00294 0.02553

V1 moved by 0.00014 0.01500 -0.00005; energy -44751.688686
F1 -0.01040 0.02912 -0.00249
F2 0.00108 -0.00177 0.00091
F3 -0.00182 0.00562 -0.00246
F4 0.00888 0.03532 0.01039
F5 0.00078 -0.00041 0.00096
F6 -0.00072 -0.00020 0.00272
F7 0.00241 -0.00468 0.00358
F8 0.00050 0.00020 0.00004
F9 0.15116 0.12053 -0.05687
F10 -0.12069 0.21718 0.09659
F11 -0.01755 0.03550 -0.02564
F12 0.00031 0.00213 0.00078
F13 -0.00125 -0.00522 0.00237
F14 -0.00238 -0.01469 0.00004
F15 -0.00148 0.00093 0.00014
F16 0.00228 0.00418 0.00349
F17 0.00073 -0.00074 -0.00018
F18 -0.00126 0.00021 0.00079
F19 -0.00082 -0.00613 -0.00451
F20 -0.08027 0.27827 0.07565
V1 0.06213 -0.71597 -0.05949
Co1 -0.00014 0.00181 -0.00122
Co2 0.00503 -0.00571 -0.01289
Co3 -0.00041 -0.00118 -0.00208
Co4 -0.00094 0.00611 0.00604
Co5 0.00488 0.01961 -0.03666

V1 moved by -0.00014 -0.01500 0.00005; energy -44751.688606
F1 0.01142 -0.03024 0.00023
F2 -0.00037 0.00095 -0.00172
F3 0.00130 -0.00561 0.00203
F4 -0.01133 -0.03612 -0.00997
F5 0.00101 0.00013 -0.00128
F6 0.00049 -0.00023 -0.00268
F7 -0.00098 0.00387 -0.00101
F8 0.00054 0.00018 -0.00078
F9 -0.14741 -0.12155 0.05506
F10 0.11105 -0.20334 -0.08847
F11 0.01606 -0.03514 0.02258
F12 -0.00043 -0.00098 -0.00031
F13 0.00213 0.00422 -0.00235
F14 0.00276 0.01609 0.00001
F15 -0.00132 0.00080 -0.00082
F16 -0.00177 -0.00575 -0.00342
F17 0.00141 -0.00107 -0.00030
F18 -0.00074 0.00046 -0.00381
F19 -0.00021 0.00670 0.00273
F20 0.08963 -0.30253 -0.08500
V1 -0.06248 0.72753 0.06461
Co1 -0.00080 -0.00140 0.00325
Co2 -0.00561 0.00568 0.01536
Co3 -0.00016 0.00109 0.00262
Co4 0.00033 -0.00500 -0.00510
Co5 -0.00453 -0.01872 0.03856

V1 moved by 0.00009 0.00260 0.01477; energy -44751.689606
F1 0.07417 -0.00941 0.13773
F2 -0.00381 0.00400 -0.01215
F3 0.00344 -0.00361 -0.01268
F4 -0.03069 -0.00846 0.04009
F5 0.00169 0.00264 -0.03501
F6 0.00300 0.00050 -0.01666
F7 -0.00761 0.00445 -0.01989
F8 0.00108 0.00009 -0.01014
F9 -0.07762 -0.03702 0.05929
F10 -0.09638 0.15377 0.08593
F11 0.03319 -0.00116 0.13533
F12 -0.00279 -0.00382 -0.01191
F13 0.00541 0.00392 -0.00940
F14 -0.00183 0.00500 0.00096
F15 -0.00155 0.00072 -0.01034
F16 0.00093 -0.00734 -0.02714
F17 0.00102 -0.00414 -0.01142
F18 -0.00157 0.00337 -0.03902
F19 -0.00377 -0.00086 -0.00435
F20 -0.04097 0.12079 0.05713
V1 0.11803 -0.18825 -0.57175
Co1 0.00377 -0.00192 0.05600
Co2 -0.00956 -0.00912 0.09009
Co3 -0.00565 0.00107 0.05869
Co4 0.00360 0.00318 0.03938
Co5 0.03448 -0.02834 0.03124

V1 moved by -0.00009 -0.00260 -0.01477; energy -44751.689536
F1 -0.08277 0.01145 -0.15545
F2 0.00451 -0.00479 0.01133
F3 -0.00399 0.00365 0.01231
F4 0.02954 0.00827 -0.04096
F5 0.00024 -0.00286 0.03492
F6 -0.00324 -0.00082 0.01671
F7 0.00894 -0.00514 0.02231
F8 -0.00004 0.00033 0.00954
F9 0.07368 0.03483 -0.05659
F10 0.09449 -0.15007 -0.08807
F11 -0.02783 -0.00202 -0.12536
F12 0.00277 0.00504 0.01240
F13 -0.00466 -0.00505 0.00929
F14 0.00227 -0.00350 -0.00075
F15 -0.00121 0.00081 0.00958
F16 -0.00045 0.00582 0.02725
F17 0.00105 0.00250 0.01089
F18 -0.00030 -0.00281 0.03630
F19 0.00265 0.00148 0.00229
F20 0.04196 -0.12258 -0.05619
V1 -0.10885 0.18851 0.57684
Co1 -0.00476 0.00228 -0.05399
Co2 0.00901 0.00939 -0.08840
Co3 0.00510 -0.00118 -0.05829
Co4 -0.00420 -0.00220 -0.03811
Co5 -0.03390 0.02868 -0.02979

Co1 moved by 0.01500 0.00000 -0.00001; energy -44751.691839
F1 0.00008 0.00006 -0.00486
F2 0.00300 -0.00225 0.00140
F3 -0.00183 0.00238 -0.00173
F4 -0.00063 0.00063 -0.00178
F5 -0.00561 -0.00275 0.00069
F6 0.03080 0.01645 -0.01295
F7 0.02520 -0.00335 0.04694
F8 0.06793 0.02816 -0.03269
F9 -0.00094 -0.00067 -0.00009
F10 0.00163 -0.00228 -0.00174
F11 -0.00015 0.00029 0.00014
F12 0.00150 0.00209 0.00263
F13 0.00010 -0.00211 -0.00134
F14 -0.00287 0.00018 0.00223
F15 0.02468 -0.03507 -0.01550
F16 -0.00893 -0.00506 -0.00115
F17 0.02767 -0.04188 -0.01653
F18 0.03533 -0.00581 0.04293
F19 -0.00107 0.00032 -0.00155
F20 0.00011 0.00024 -0.00064
V1 -0.00069 0.00147 0.00628
Co1 -0.29420 0.03292 -0.03642
Co2 -0.01135 -0.00198 0.01269
Co3 0.07352 0.02216 0.01779
Co4 0.00331 0.00084 -0.00065
Co5 0.03341 -0.00495 -0.00411

Co1 moved by -0.01500 0.00000 0.00001; energy -44751.691840
F1 0.00003 -0.00061 0.00103
F2 -0.00239 0.00163 -0.00225
F3 0.00134 -0.00252 0.00130
F4 -0.00075 -0.00100 0.00180
F5 0.00755 0.00236 -0.00080
F6 -0.02689 -0.01378 0.01115
F7 -0.02395 0.00299 -0.04621
F8 -0.07406 -0.03284 0.03489
F9 -0.00178 -0.00107 0.00077
F10 0.00011 0.00042 0.00055
F11 -0.00075 -0.00049 -0.00195
F12 -0.00143 -0.00085 -0.00216
F13 0.00055 0.00094 0.00128
F14 0.00337 0.00135 -0.00200
F15 -0.02780 0.03857 0.01542
F16 0.00934 0.00355 0.00107
F17 -0.02480 0.03759 0.01553
F18 -0.03751 0.00618 -0.04409
F19 -0.00004 0.00032 -0.00043
F20 -0.00030 0.00081 0.00027
V1 0.00404 0.00074 -0.00222
Co1 0.29584 -0.02992 0.03773
Co2 0.01100 0.00206 -0.01067
Co3 -0.07416 -0.02236 -0.01724
Co4 -0.00393 0.00019 0.00187
Co5 -0.03264 0.00576 0.00537

Co1 moved by 0.00014 0.01500 -0.00005; energy -44751.691735
F1 0.00021 -0.00049 -0.00036
F2 -0.00014 0.00159 -0.00161
F3 -0.00023 -0.00020 0.00023
F4 -0.00184 -0.00129 0.00138
F5 0.00363 -0.00832 0.00123
F6 0.02150 0.02104 -0.00185
F7 -0.00586 0.01235 -0.01792
F8 0.04500 0.02974 -0.01516
F9 -0.00163 -0.00109 0.00070
F10 0.00092 -0.00108 -0.00057
F11 0.00041 -0.00185 0.00067
F12 -0.00042 -0.00136 0.00173
F13 0.00019 -0.00012 0.00051
F14 0.00234 0.00509 0.00101
F15 -0.02469 0.07918 0.02833
F16 0.00262 -0.01378 -0.00306
F17 -0.02287 0.07264 0.02343
F18 -0.01007 0.01299 -0.01891
F19 -0.00036 0.00012 -0.00026
F20 -0.00018 0.00053 0.00008
V1 0.00184 0.00271 -0.00061
Co1 0.02879 -0.30944 0.02947
Co2 0.00164 -0.00338 -0.00466
Co3 -0.04026 0.09769 -0.00776
Co4 -0.00081 0.00261 0.00081
Co5 0.00024 0.00413 -0.01684

Co1 moved by -0.00014 -0.01500 0.00005; energy -44751.691734
F1 -0.00009 -0.00008 -0.00337
F2 0.00069 -0.00214 0.00076
F3 -0.00020 0.00002 -0.00061
F4 0.00045 0.00097 -0.00135
F5 -0.00169 0.00805 -0.00201
F6 -0.01992 -0.02020 0.00161
F7 0.00593 -0.01257 0.01983
F8 -0.04700 -0.03042 0.01532
F9 -0.00110 -0.00065 -0.00001
F10 0.00082 -0.00079 -0.00060
F11 -0.00131 0.00171 -0.00237
F12 0.00031 0.00238 -0.00133
F13 0.00059 -0.00090 -0.00052
F14 -0.00198 -0.00362 -0.00080
F15 0.01820 -0.07059 -0.02672
F16 -0.00215 0.01260 0.00359
F17 0.02915 -0.08068 -0.02574
F18 0.00857 -0.01251 0.01716
F19 -0.00075 0.00047 -0.00175
F20 -0.00001 0.00054 -0.00043
V1 0.00143 -0.00050 0.00449
Co1 -0.02916 0.30911 -0.02857
Co2 -0.00171 0.00355 0.00596
Co3 0.03979 -0.09784 0.00849
Co4 0.00022 -0.00159 0.00083
Co5 0.00090 -0.00430 0.01815

Co1 moved by 0.00009 0.00260 0.01477; energy -44751.691353
F1 -0.00425 0.00244 -0.02964
F2 0.00480 -0.00500 -0.00836
F3 -0.00429 0.00506 -0.00830
F4 0.00672 0.00617 -0.01296
F5 -0.00205 -0.00372 0.01687
F6 -0.01244 0.00518 0.03381
F7 0.03599 -0.01086 0.11908
F8 -0.01732 -0.00035 0.03053
F9 0.00218 0.00147 -0.00506
F10 0.00338 -0.00589 -0.00770
F11 -0.00774 0.00605 -0.01679
F12 0.00501 0.00530 -0.00465
F13 -0.00253 -0.00512 -0.00716
F14 -0.00020 0.00166 -0.00613
F15 -0.01213 0.03707 0.03247
F16 -0.00261 0.00654 0.01817
F17 -0.00547 0.02450 0.02814
F18 0.06037 -0.01354 0.11561
F19 -0.00309 0.00040 -0.01163
F20 0.00087 -0.00297 -0.00628
V1 0.00119 -0.00065 0.05705
Co1 -0.03373 -0.02622 -0.36178
Co2 -0.00926 -0.00756 0.06604
Co3 -0.02571 0.00907 -0.07030
Co4 -0.00048 0.00318 0.01612
Co5 0.02276 -0.03218 0.02289

Co1 moved by -0.00009 -0.00260 -0.01477; energy -44751.691325
F1 0.00434 -0.00298 0.02569
F2 -0.00401 0.00417 0.00749
F3 0.00372 -0.00499 0.00785
F4 -0.00808 -0.00656 0.01294
F5 0.00385 0.00326 -0.01634
F6 0.01237 -0.00555 -0.03382
F7 -0.03980 0.01222 -0.12662
F8 0.01856 0.00100 -0.03181
F9 -0.00488 -0.00318 0.00570
F10 -0.00167 0.00410 0.00656
F11 0.00673 -0.00625 0.01490
F12 -0.00492 -0.00398 0.00516
F13 0.00322 0.00392 0.00711
F14 0.00060 -0.00019 0.00626
F15 0.00791 -0.03328 -0.03310
F16 0.00319 -0.00826 -0.01871
F17 0.00877 -0.02788 -0.02840
F18 -0.05708 0.01253 -0.10829
F19 0.00199 0.00020 0.00971
F20 -0.00104 0.00399 0.00588
V1 0.00223 0.00281 -0.05282
Co1 0.03291 0.02521 0.36344
Co2 0.00869 0.00746 -0.06309
Co3 0.02509 -0.00911 0.07050
Co4 -0.00016 -0.00204 -0.01523
Co5 -0.02252 0.03343 -0.02095

Co2 moved by 0.01500 0.00000 -0.00001; energy -44751.691494
F1 0.02031 0.00116 0.00060
F2 0.09683 -0.05145 0.03523
F3 0.09374 -0.05863 0.04278
F4 -0.00117 -0.00077 0.00098
F5 -0.00583 0.00335 0.00112
F6 -0.00156 -0.00091 0.00163
F7 0.00033 0.00035 0.00117
F8 0.00132 -0.00039 -0.00367
F9 0.00355 0.00108 -0.00224
F10 0.00136 -0.00064 0.00077
F11 0.00158 -0.00129 0.00194
F12 0.02562 0.04503 0.01531
F13 0.01994 0.04294 0.01497
F14 0.00024 0.00069 0.00045
F15 0.00214 -0.00349 -0.00460
F16 -0.00024 -0.00041 0.00099
F17 -0.00171 0.00429 0.00205
F18 0.02743 0.00515 -0.02300
F19 -0.00847 0.00480 0.00268
F20 0.00262 -0.00365 -0.00202
V1 -0.01736 0.00658 -0.00838
Co1 -0.01159 0.00189 -0.00838
Co2 -0.34066 0.04378 -0.04810
Co3 0.00584 -0.00039 0.00248
Co4 0.08543 -0.03940 -0.02335
Co5 0.00034 0.00034 -0.00138

Co2 moved by -0.01500 0.00000 0.00001; energy -44751.691491
F1 -0.02008 -0.00179 -0.00399
F2 -0.10567 0.05843 -0.03894
F3 -0.08614 0.05129 -0.03979
F4 -0.00021 0.00039 -0.00095
F5 0.00772 -0.00365 -0.00142
F6 0.00127 0.00067 -0.00147
F7 0.00060 -0.00086 0.00099
F8 -0.00033 0.00067 0.00300
F9 -0.00618 -0.00278 0.00286
F10 0.00038 -0.00120 -0.00194
F11 -0.00248 0.00110 -0.00375
F12 -0.02585 -0.04622 -0.01529
F13 -0.01936 -0.04227 -0.01464
F14 0.00028 0.00085 -0.00030
F15 -0.00477 0.00475 0.00379
F16 0.00065 -0.00107 -0.00087
F17 0.00366 -0.00558 -0.00242
F18 -0.02935 -0.00453 0.01965
F19 0.00743 -0.00423 -0.00463
F20 -0.00278 0.00467 0.00162
V1 0.02051 -0.00435 0.01233
Co1 0.01077 -0.00160 0.01047
Co2 0.34215 -0.04366 0.05017
Co3 -0.00644 0.00026 -0.00209
Co4 -0.08603 0.04053 0.02467
Co5 0.00025 0.00019 0.00294

Co2 moved by 0.00014 0.01500 -0.00005; energy -44751.691415
F1 0.00583 0.00951 -0.00045
F2 -0.07233 0.04714 -0.02350
F3 -0.06385 0.04605 -0.02717
F4 -0.00095 -0.00032 0.00045
F5 -0.00068 -0.00824 -0.00224
F6 -0.00048 -0.00049 0.00057
F7 0.00108 -0.00032 0.00220
F8 0.00096 0.00239 -0.00219
F9 0.00006 0.00095 0.00010
F10 0.00061 0.00041 0.00082
F11 0.00038 -0.00006 0.00043
F12 0.03055 0.07273 0.02873
F13 0.03388 0.08102 0.03278
F14 0.00035 0.00083 0.00036
F15 0.00004 -0.00221 0.00094
F16 0.00027 -0.00087 0.00081
F17 0.00032 0.00104 0.00068
F18 0.00752 0.01291 -0.00562
F19 -0.00275 -0.01183 -0.00089
F20 -0.00047 0.00061 0.00152
V1 -0.00150 -0.00444 -0.00683
Co1 -0.00261 -0.00322 -0.00626
Co2 0.04030 -0.35199 0.01011
Co3 -0.00037 0.00297 0.00428
Co4 0.02401 0.10490 -0.00869
Co5 -0.00017 0.00055 -0.00094

Co2 moved by -0.00014 -0.01500 0.00005; energy -44751.691413
F1 -0.00551 -0.01003 -0.00345
F2 0.06919 -0.04712 0.02174
F3 0.06719 -0.04705 0.02819
F4 -0.00047 -0.00009 -0.00037
F5 0.00235 0.00800 0.00194
F6 0.00029 0.00010 -0.00054
F7 0.00036 -0.00054 0.00049
F8 0.00009 -0.00206 0.00148
F9 -0.00273 -0.00265 0.00053
F10 0.00113 -0.00224 -0.00199
F11 -0.00128 -0.00016 -0.00225
F12 -0.03643 -0.07985 -0.03093
F13 -0.02747 -0.07372 -0.02967
F14 0.00015 0.00076 -0.00018
F15 -0.00287 0.00403 -0.00157
F16 0.00024 -0.00072 -0.00065
F17 0.00185 -0.00292 -0.00117
F18 -0.00983 -0.01244 0.00322
F19 0.00176 0.01247 -0.00103
F20 0.00032 0.00035 -0.00193
V1 0.00469 0.00677 0.01076
Co1 0.00173 0.00361 0.00839
Co2 -0.04046 0.35231 -0.00954
Co3 -0.00022 -0.00303 -0.00391
Co4 -0.02463 -0.10385 0.00990
Co5 0.00058 0.00008 0.00254

Co2 moved by 0.00009 0.00260 0.01477; energy -44751.692132
F1 -0.02699 0.00414 0.00537
F2 0.01415 -0.00427 0.02118
F3 0.02265 -0.01321 0.02479
F4 0.01011 0.00723 -0.01570
F5 0.00342 -0.00306 0.01594
F6 0.00462 0.00249 -0.01240
F7 -0.00445 0.00124 -0.01241
F8 -0.00430 -0.00403 -0.00707
F9 -0.00218 0.00012 -0.00575
F10 0.00332 -0.00629 -0.00953
F11 -0.01171 0.00685 -0.02191
F12 0.00985 0.03414 0.03778
F13 0.01078 0.03863 0.03723
F14 -0.00126 -0.00071 -0.00666
F15 -0.01070 0.01063 -0.00256
F16 0.00043 -0.00602 -0.01733
F17 0.00898 -0.01304 -0.00939
F18 -0.04180 -0.00217 0.06562
F19 0.00182 -0.00214 0.01306
F20 -0.00240 0.00434 -0.00510
V1 0.01907 -0.01371 0.09243
Co1 0.01068 -0.00539 0.06506
Co2 -0.04468 -0.05194 -0.25084
Co3 0.00042 0.00678 0.01597
Co4 0.02377 0.00935 -0.05540
Co5 0.00640 0.00004 0.03764

Co2 moved by -0.00009 -0.00260 -0.01477; energy -44751.692081
F1 0.02539 -0.00514 -0.00438
F2 -0.01262 0.00352 -0.02140
F3 -0.02367 0.01291 -0.02610
F4 -0.01147 -0.00760 0.01571
F5 -0.00146 0.00266 -0.01604
F6 -0.00497 -0.00272 0.01250
F7 0.00559 -0.00190 0.01470
F8 0.00532 0.00440 0.00645
F9 -0.00051 -0.00180 0.00633
F10 -0.00160 0.00447 0.00834
F11 0.01078 -0.00703 0.02011
F12 -0.01011 -0.03383 -0.03675
F13 -0.00963 -0.03835 -0.03767
F14 0.00174 0.00222 0.00683
F15 0.00778 -0.00909 0.00191
F16 -0.00002 0.00452 0.01712
F17 -0.00667 0.01134 0.00886
F18 0.04398 0.00414 -0.07766
F19 -0.00276 0.00275 -0.01478
F20 0.00218 -0.00325 0.00470
V1 -0.01564 0.01572 -0.08769
Co1 -0.01149 0.00586 -0.06329
Co2 0.04115 0.05092 0.25741
Co3 -0.00103 -0.00701 -0.01555
Co4 -0.02445 -0.00835 0.05639
Co5 -0.00580 0.00066 -0.03603

Co3 moved by 0.01500 0.00000 -0.00001; energy -44751.692004
F1 0.00031 -0.00053 0.00023
F2 0.00169 -0.00195 -0.00256
F3 -0.00151 0.00184 0.00137
F4 -0.00218 -0.00012 0.00310
F5 0.03280 0.00939 -0.04758
F6 0.02041 0.01180 0.00235
F7 -0.00401 0.00381 0.00385
F8 0.03357 0.05321 0.01456
F9 -0.00191 -0.00115 0.00094
F10 0.00016 -0.00029 0.00045
F11 0.00122 -0.00035 -0.00058
F12 0.00171 0.00153 -0.00269
F13 -0.00170 -0.00246 0.00151
F14 0.00301 0.00289 -0.00110
F15 0.06374 -0.02756 0.02822
F16 0.02458 0.01333 -0.02864
F17 0.05543 -0.01733 0.03424
F18 -0.00764 0.00474 -0.00072
F19 0.00065 0.00017 0.00145
F20 -0.00050 0.00114 0.00048
V1 0.00413 0.00093 -0.00345
Co1 0.07333 -0.04054 -0.01808
Co2 0.00590 -0.00010 0.00191
Co3 -0.27276 0.00234 0.02560
Co4 -0.01074 0.00200 -0.01401
Co5 -0.01967 -0.01673 -0.00087

Co3 moved by -0.01500 0.00000 0.00001; energy -44751.692013
F1 -0.00018 -0.00003 -0.00408
F2 -0.00093 0.00111 0.00169
F3 0.00092 -0.00174 -0.00178
F4 0.00081 -0.00027 -0.00311
F5 -0.02988 -0.01017 0.04911
F6 -0.02141 -0.01325 -0.00273
F7 0.00539 -0.00452 -0.00121
F8 -0.03236 -0.05008 -0.01464
F9 -0.00081 -0.00059 -0.00027
F10 0.00159 -0.00156 -0.00164
F11 -0.00216 0.00016 -0.00121
F12 -0.00166 -0.00032 0.00307
F13 0.00242 0.00129 -0.00152
F14 -0.00258 -0.00141 0.00130
F15 -0.06074 0.02452 -0.02681
F16 -0.02461 -0.01487 0.02765
F17 -0.05904 0.01974 -0.03787
F18 0.00570 -0.00420 -0.00228
F19 -0.00172 0.00041 -0.00339
F20 0.00031 -0.00008 -0.00085
V1 -0.00081 0.00128 0.00751
Co1 -0.07427 0.04096 0.01994
Co2 -0.00634 0.00016 0.00041
Co3 0.27211 -0.00345 -0.02474
Co4 0.00996 -0.00089 0.01491
Co5 0.02031 0.01783 0.00255

Co3 moved by 0.00014 0.01500 -0.00005; energy -44751.691778
F1 -0.00003 -0.00019 -0.00288
F2 0.00187 -0.00346 0.00004
F3 -0.00083 0.00136 -0.00015
F4 0.00033 0.00055 -0.00063
F5 0.01436 0.01572 -0.03069
F6 0.00617 0.02529 0.00873
F7 0.00104 -0.00941 0.00394
F8 0.04195 0.10766 0.02937
F9 -0.00128 -0.00078 0.00019
F10 0.00073 -0.00055 -0.00045
F11 -0.00121 0.00098 -0.00233
F12 0.00081 0.00332 -0.00226
F13 -0.00014 -0.00156 -0.00001
F14 -0.00010 -0.00285 -0.00117
F15 -0.03628 0.02724 -0.01510
F16 0.00377 0.01599 0.00212
F17 -0.03725 0.02882 -0.01828
F18 -0.00165 -0.00835 -0.00606
F19 -0.00039 0.00048 -0.00079
F20 -0.00006 0.00061 -0.00027
V1 0.00197 -0.00001 0.00314
Co1 0.02240 0.09744 -0.00698
Co2 -0.00050 0.00303 0.00761
Co3 -0.00251 -0.30431 0.01253
Co4 -0.00324 -0.00170 -0.00724
Co5 -0.00993 0.00470 0.02762

Co3 moved by -0.00014 -0.01500 0.00005; energy -44751.691814
F1 0.00015 -0.00036 -0.00096
F2 -0.00114 0.00263 -0.00091
F3 0.00025 -0.00128 -0.00025
F4 -0.00173 -0.00094 0.00066
F5 -0.01186 -0.01529 0.03007
F6 -0.00874 -0.02972 -0.01062
F7 0.00010 0.00874 -0.00150
F8 -0.03480 -0.09693 -0.02747
F9 -0.00144 -0.00096 0.00048
F10 0.00101 -0.00131 -0.00074
F11 0.00028 -0.00119 0.00052
F12 -0.00079 -0.00205 0.00269
F13 0.00087 0.00040 0.00000
F14 0.00053 0.00438 0.00140
F15 0.03640 -0.02717 0.01515
F16 -0.00384 -0.01760 -0.00122
F17 0.03697 -0.02955 0.01684
F18 -0.00010 0.00887 0.00328
F19 -0.00068 0.00010 -0.00116
F20 -0.00012 0.00045 -0.00010
V1 0.00139 0.00224 0.00094
Co1 -0.02332 -0.09696 0.00894
Co2 0.00009 -0.00301 -0.00534
Co3 -0.00262 0.29738 -0.01244
Co4 0.00249 0.00284 0.00815
Co5 0.01069 -0.00366 -0.02640

Co3 moved by 0.00009 0.00260 0.01477; energy -44751.691095
F1 -0.00480 0.00195 -0.02756
F2 -0.00534 0.00440 -0.00490
F3 0.00200 -0.00460 -0.00787
F4 0.00883 0.00327 -0.01607
F5 -0.06915 -0.02828 0.15037
F6 -0.00110 0.01406 0.03385
F7 0.00864 -0.00731 0.01674
F8 0.01209 0.03319 0.02302
F9 0.00256 0.00175 -0.00552
F10 0.00322 -0.00393 -0.00743
F11 -0.01221 0.00440 -0.02080
F12 -0.00640 -0.00580 -0.00787
F13 0.00400 0.00389 -0.00725
F14 -0.00238 -0.00241 -0.00515
F15 0.01198 0.00105 0.02206
F16 -0.03956 -0.02341 0.10556
F17 0.01785 0.00027 0.03096
F18 0.00472 -0.00296 0.02159
F19 -0.00427 0.00122 -0.01607
F20 0.00142 -0.00413 -0.00693
V1 0.00143 -0.00119 0.06123
Co1 0.02110 0.00816 -0.06963
Co2 0.00209 0.00471 0.01706
Co3 0.02490 -0.03885 -0.39400
Co4 0.01101 -0.00680 0.06609
Co5 0.00736 0.04737 0.04855

Co3 moved by -0.00009 -0.00260 -0.01477; energy -44751.691088
F1 0.00488 -0.00249 0.02367
F2 0.00594 -0.00488 0.00408
F3 -0.00249 0.00437 0.00742
F4 -0.01024 -0.00366 0.01614
F5 0.06465 0.02443 -0.13678
F6 0.00026 -0.01572 -0.03396
F7 -0.00791 0.00693 -0.01484
F8 -0.01067 -0.03287 -0.02454
F9 -0.00526 -0.00346 0.00617
F10 -0.00151 0.00209 0.00627
F11 0.01132 -0.00455 0.01903
F12 0.00643 0.00701 0.00830
F13 -0.00338 -0.00512 0.00717
F14 0.00273 0.00386 0.00537
F15 -0.01531 0.00084 -0.02333
F16 0.04432 0.02199 -0.11753
F17 -0.01601 -0.00115 -0.03061
F18 -0.00624 0.00339 -0.02367
F19 0.00320 -0.00054 0.01421
F20 -0.00160 0.00515 0.00654
V1 0.00194 0.00341 -0.05716
Co1 -0.02196 -0.00806 0.07154
Co2 -0.00245 -0.00454 -0.01508
Co3 -0.02235 0.04333 0.39384
Co4 -0.01173 0.00766 -0.06463
Co5 -0.00656 -0.04738 -0.04760

Co4 moved by 0.01500 0.00000 -0.00001; energy -44751.691969
F1 -0.00527 -0.00140 -0.00529
F2 0.01035 -0.02038 -0.01670
F3 0.01661 -0.02604 -0.01198
F4 -0.00052 -0.00028 -0.00203
F5 0.01784 0.00124 0.00534
F6 -0.00021 -0.00160 -0.00192
F7 -0.00040 0.00005 -0.00022
F8 0.00259 0.00174 0.00164
F9 -0.00294 -0.00151 0.00127
F10 0.00030 -0.00043 -0.00114
F11 -0.00175 0.00044 -0.00269
F12 0.04747 0.02125 -0.03252
F13 0.06296 0.02376 -0.01719
F14 0.00018 0.00054 -0.00090
F15 0.00101 -0.00026 0.00107
F16 0.00104 -0.00211 -0.00281
F17 -0.00148 0.00161 -0.00103
F18 -0.00548 -0.00164 -0.00223
F19 0.04746 -0.00991 0.11570
F20 -0.00102 0.00163 0.00032
V1 0.00984 0.00038 0.00615
Co1 0.00313 -0.00036 0.00086
Co2 0.08546 0.02358 0.02089
Co3 -0.01069 -0.00281 0.01219
Co4 -0.27692 -0.00853 -0.07267
Co5 0.00044 0.00106 0.00590

Co4 moved by -0.01500 0.00000 0.00001; energy -44751.691958
F1 0.00537 0.00083 0.00139
F2 -0.00903 0.01803 0.01541
F3 -0.01812 0.02842 0.01213
F4 -0.00083 -0.00009 0.00205
F5 -0.01584 -0.00149 -0.00612
F6 -0.00010 0.00129 0.00201
F7 0.00162 -0.00075 0.00271
F8 -0.00152 -0.00137 -0.00232
F9 0.00023 -0.00020 -0.00063
F10 0.00144 -0.00143 -0.00007
F11 0.00082 -0.00063 0.00082
F12 -0.04281 -0.01630 0.03036
F13 -0.06919 -0.02974 0.01855
F14 0.00033 0.00101 0.00106
F15 -0.00382 0.00181 -0.00177
F16 -0.00060 0.00054 0.00275
F17 0.00363 -0.00322 0.00056
F18 0.00365 0.00228 -0.00051
F19 -0.04972 0.01038 -0.11516
F20 0.00084 -0.00063 -0.00074
V1 -0.00651 0.00184 -0.00189
Co1 -0.00408 0.00071 0.00106
Co2 -0.08604 -0.02361 -0.01886
Co3 0.00996 0.00264 -0.01152
Co4 0.28023 0.01011 0.07300
Co5 0.00008 -0.00040 -0.00428

Co4 moved by 0.00014 0.01500 -0.00005; energy -44751.692155
F1 0.00110 -0.00461 -0.00338
F2 -0.00064 0.03995 0.02408
F3 -0.01119 0.04749 0.01469
F4 -0.00099 -0.00037 0.00045
F5 -0.00052 0.00748 -0.00075
F6 -0.00003 0.00025 0.00051
F7 0.00098 -0.00070 0.00182
F8 -0.00022 -0.00176 0.00083
F9 -0.00283 -0.00256 0.00070
F10 0.00108 -0.00156 -0.00068
F11 -0.00024 -0.00057 -0.00038
F12 0.03283 0.02835 -0.01965
F13 0.03809 0.02559 -0.00683
F14 0.00032 0.00091 0.00038
F15 -0.00212 0.00283 -0.00116
F16 0.00012 -0.00034 0.00064
F17 0.00163 -0.00182 -0.00025
F18 0.00044 -0.00538 -0.00328
F19 -0.01161 0.00886 -0.02470
F20 0.00057 -0.00015 -0.00119
V1 0.00274 0.00659 0.00382
Co1 -0.00011 0.00232 0.00315
Co2 -0.03939 0.10499 -0.00780
Co3 0.00104 -0.00240 -0.00661
Co4 -0.01097 -0.25345 0.02594
Co5 -0.00007 0.00008 -0.00034

Co4 moved by -0.00014 -0.01500 0.00005; energy -44751.692143
F1 -0.00103 0.00406 -0.00059
F2 0.00469 -0.04685 -0.02735
F3 0.00671 -0.04118 -0.01395
F4 -0.00038 0.00000 -0.00043
F5 0.00255 -0.00777 0.00070
F6 -0.00020 -0.00067 -0.00049
F7 0.00044 -0.00014 0.00086
F8 0.00131 0.00217 -0.00153
F9 0.00015 0.00084 -0.00008
F10 0.00067 -0.00031 -0.00052
F11 -0.00069 0.00039 -0.00152
F12 -0.03013 -0.02566 0.01896
F13 -0.04025 -0.02807 0.00728
F14 0.00019 0.00066 -0.00022
F15 -0.00066 -0.00115 0.00048
F16 0.00038 -0.00127 -0.00057
F17 0.00050 0.00005 -0.00023
F18 -0.00234 0.00609 0.00032
F19 0.00954 -0.00769 0.02003
F20 -0.00076 0.00123 0.00079
V1 0.00058 -0.00444 0.00051
Co1 -0.00086 -0.00189 -0.00125
Co2 0.03881 -0.10490 0.00991
Co3 -0.00175 0.00222 0.00742
Co4 0.01202 0.25373 -0.02052
Co5 0.00049 0.00057 0.00199

Co4 moved by 0.00009 0.00260 0.01477; energy -44751.690768
F1 -0.00380 -0.00166 0.00276
F2 -0.00451 0.02779 0.03241
F3 0.00228 0.00912 0.02188
F4 0.00650 0.00324 -0.01405
F5 0.02584 0.00222 0.02564
F6 0.00065 -0.00373 -0.01108
F7 -0.00774 0.00377 -0.01433
F8 0.00568 0.00457 -0.00442
F9 0.00365 0.00202 -0.00413
F10 0.00282 -0.00307 -0.00578
F11 -0.00886 0.00414 -0.01675
F12 -0.01979 -0.00678 0.03135
F13 0.00137 0.00900 0.01899
F14 -0.00130 -0.00122 -0.00693
F15 0.00729 -0.00864 -0.00873
F16 0.00161 -0.00718 -0.01784
F17 -0.00642 0.00853 -0.00496
F18 -0.00160 -0.00255 0.01197
F19 0.11935 -0.02237 0.31014
F20 0.00354 -0.00915 -0.00723
V1 -0.00579 0.00786 0.04011
Co1 -0.00155 0.00049 0.01707
Co2 -0.03024 0.00918 -0.05456
Co3 -0.01426 -0.00757 0.06551
Co4 -0.08125 -0.01976 -0.44442
Co5 0.00652 0.00177 0.03738

Co4 moved by -0.00009 -0.00260 -0.01477; energy -44751.690832
F1 0.00386 0.00105 -0.00631
F2 0.00592 -0.02970 -0.03310
F3 -0.00291 -0.00914 -0.02249
F4 -0.00791 -0.00366 0.01403
F5 -0.02634 -0.00194 -0.03235
F6 -0.00101 0.00351 0.01124
F7 0.00878 -0.00432 0.01655
F8 -0.00470 -0.00426 0.00372
F9 -0.00630 -0.00373 0.00480
F10 -0.00111 0.00126 0.00462
F11 0.00795 -0.00435 0.01496
F12 0.01996 0.00806 -0.03037
F13 -0.00004 -0.00979 -0.01908
F14 0.00179 0.00274 0.00706
F15 -0.01019 0.01006 0.00803
F16 -0.00120 0.00568 0.01760
F17 0.00861 -0.01002 0.00448
F18 -0.00012 0.00311 -0.01473
F19 -0.10889 0.01983 -0.28766
F20 -0.00364 0.01002 0.00678
V1 0.00908 -0.00545 -0.03615
Co1 0.00065 -0.00021 -0.01495
Co2 0.02996 -0.00915 0.05671
Co3 0.01363 0.00758 -0.06552
Co4 0.07010 0.02393 0.42789
Co5 -0.00591 -0.00108 -0.03573

Co5 moved by 0.01500 0.00000 -0.00001; energy -44751.692067
F1 -0.00477 -0.00013 -0.00896
F2 0.00003 -0.00001 -0.00188
F3 -0.00030 -0.00015 -0.00161
F4 0.01812 0.00476 -0.03949
F5 0.00268 0.00080 -0.00401
F6 0.00916 0.00265 0.00265
F7 0.05921 -0.02974 0.01125
F8 0.00272 0.00169 -0.00359
F9 -0.00429 -0.00178 -0.00274
F10 -0.00644 0.00143 -0.00046
F11 0.01471 -0.01595 -0.02103
F12 -0.00015 0.00018 -0.00130
F13 0.00047 -0.00046 -0.00144
F14 0.08045 0.14196 0.04232
F15 0.00043 -0.00427 -0.00574
F16 0.02162 0.02690 0.00470
F17 -0.00310 0.00497 0.00246
F18 -0.00124 -0.00081 -0.00273
F19 -0.00088 0.00072 -0.00276
F20 -0.00483 0.00114 -0.00398
V1 0.06964 0.00539 0.03530
Co1 0.03270 -0.00040 0.02406
Co2 -0.00016 -0.00031 0.00728
Co3 -0.02021 -0.01018 0.00905
Co4 -0.00011 0.00025 0.00686
Co5 -0.26545 -0.12864 -0.04421

Co5 moved by -0.01500 0.00000 0.00001; energy -44751.692072
F1 0.00489 -0.00041 0.00515
F2 0.00065 -0.00068 0.00107
F3 -0.00022 0.00009 0.00120
F4 -0.01856 -0.00420 0.03682
F5 -0.00076 -0.00112 0.00373
F6 -0.01000 -0.00295 -0.00170
F7 -0.05257 0.02581 -0.00581
F8 -0.00168 -0.00132 0.00286
F9 0.00162 0.00006 0.00344
F10 0.00815 -0.00319 -0.00067
F11 -0.01898 0.01836 0.01795
F12 0.00013 0.00100 0.00179
F13 0.00027 -0.00066 0.00141
F14 -0.07970 -0.14567 -0.04363
F15 -0.00296 0.00544 0.00483
F16 -0.02148 -0.02807 -0.00431
F17 0.00492 -0.00620 -0.00289
F18 -0.00047 0.00130 0.00041
F19 -0.00021 -0.00013 0.00079
F20 0.00470 -0.00016 0.00369
V1 -0.06662 -0.00305 -0.03178
Co1 -0.03344 0.00059 -0.02162
Co2 -0.00024 0.00038 -0.00532
Co3 0.01971 0.01001 -0.00885
Co4 -0.00049 0.00081 -0.00564
Co5 0.26333 0.13398 0.04710

Co5 moved by 0.00014 0.01500 -0.00005; energy -44751.690819
F1 0.00100 -0.00038 0.00110
F2 0.00044 -0.00040 -0.00031
F3 -0.00036 -0.00002 -0.00021
F4 0.01547 0.01486 -0.02981
F5 0.00369 -0.00080 -0.00121
F6 0.00392 0.02016 0.00522
F7 -0.01889 0.01766 0.00971
F8 -0.00414 -0.00741 0.00003
F9 -0.00458 -0.00462 0.00300
F10 0.00465 -0.01215 -0.00317
F11 -0.01934 0.02148 0.00617
F12 0.00030 0.00090 0.00040
F13 0.00015 -0.00077 -0.00012
F14 0.13743 0.26429 0.07266
F15 -0.01288 0.01549 0.00249
F16 0.03790 0.08221 0.00858
F17 0.01446 -0.01907 -0.00037
F18 -0.00290 0.00153 -0.00299
F19 -0.00068 0.00066 -0.00203
F20 -0.00338 0.00549 0.00254
V1 -0.00057 0.02001 -0.03014
Co1 -0.00567 0.00462 -0.03278
Co2 -0.00018 0.00021 0.00068
Co3 -0.01786 0.00409 0.04781
Co4 0.00031 0.00032 0.00197
Co5 -0.12826 -0.42833 -0.05921

Co5 moved by -0.00014 -0.01500 0.00005; energy -44751.690744
F1 -0.00088 -0.00013 -0.00498
F2 0.00023 -0.00017 -0.00052
F3 -0.00016 -0.00012 -0.00023
F4 -0.01639 -0.01564 0.02929
F5 -0.00156 0.00040 0.00155
F6 -0.00416 -0.02035 -0.00527
F7 0.02121 -0.01841 -0.00660
F8 0.00507 0.00782 -0.00064
F9 0.00199 0.00299 -0.00232
F10 -0.00306 0.01061 0.00217
F11 0.01680 -0.02102 -0.00855
F12 -0.00017 0.00037 0.00010
F13 0.00048 -0.00046 0.00002
F14 -0.15051 -0.28304 -0.07990
F15 0.00979 -0.01384 -0.00326
F16 -0.03456 -0.07654 -0.00470
F17 -0.01192 0.01717 -0.00032
F18 0.00109 -0.00095 0.00030
F19 -0.00044 -0.00001 0.00006
F20 0.00326 -0.00443 -0.00286
V1 0.00352 -0.01850 0.03402
Co1 0.00465 -0.00395 0.03478
Co2 -0.00024 -0.00015 0.00149
Co3 0.01710 -0.00437 -0.04698
Co4 -0.00095 0.00071 -0.00082
Co5 0.13984 0.44202 0.06417

Co5 moved by 0.00009 0.00260 0.01477; energy -44751.691689
F1 -0.00228 0.00333 -0.02495
F2 -0.00028 -0.00052 -0.00739
F3 -0.00163 0.00069 -0.00779
F4 -0.02566 -0.01366 0.07609
F5 0.00100 0.00041 -0.02446
F6 -0.00432 0.00202 0.03040
F7 0.03173 -0.01411 0.03941
F8 -0.00081 -0.00009 -0.00571
F9 0.00380 0.00317 -0.00324
F10 0.00195 0.00391 -0.00069
F11 0.01231 -0.00656 0.02428
F12 0.00039 0.00050 -0.00694
F13 0.00024 -0.00094 -0.00710
F14 0.06537 0.12387 0.04947
F15 -0.00452 0.00373 -0.00566
F16 0.02260 0.05580 0.03486
F17 0.00612 -0.00657 -0.00072
F18 -0.00140 0.00369 -0.02462
F19 -0.00403 0.00056 -0.01599
F20 0.00055 0.00241 -0.00511
V1 -0.02236 -0.03211 0.03407
Co1 -0.00588 -0.01639 0.02008
Co2 -0.00227 -0.00152 0.03805
Co3 -0.00502 0.02773 0.05217
Co4 0.00486 -0.00058 0.03771
Co5 -0.07047 -0.13873 -0.29623

Co5 moved by -0.00009 -0.00260 -0.01477; energy -44751.691675
F1 0.00233 -0.00389 0.02093
F2 0.00094 -0.00017 0.00656
F3 0.00112 -0.00074 0.00737
F4 0.02860 0.01594 -0.08169
F5 0.00091 -0.00071 0.02414
F6 0.00220 -0.00238 -0.02652
F7 -0.02982 0.01296 -0.03716
F8 0.00178 0.00038 0.00504
F9 -0.00639 -0.00484 0.00380
F10 -0.00029 -0.00574 -0.00051
F11 -0.01357 0.00651 -0.02629
F12 -0.00043 0.00066 0.00741
F13 0.00052 -0.00016 0.00706
F14 -0.06653 -0.12483 -0.04755
F15 0.00190 -0.00251 0.00478
F16 -0.02098 -0.05374 -0.03382
F17 -0.00421 0.00529 0.00040
F18 -0.00032 -0.00319 0.02230
F19 0.00293 0.00005 0.01411
F20 -0.00066 -0.00155 0.00467
V1 0.02587 0.03455 -0.02939
Co1 0.00488 0.01651 -0.01838
Co2 0.00185 0.00158 -0.03598
Co3 0.00447 -0.02724 -0.05125
Co4 -0.00546 0.00164 -0.03649
Co5 0.06836 0.13563 0.29646
```

The force constants are Φ(iα, jβ) = −ΔF(jβ)/Δu(iα), with the forces at rest taken off. In the first cell the force on F1 changes by -0.12242 eV/Å along its shift, so its spring that way is 0.12242/0.015 = 8.161 eV/Å² from this one sense. The two senses are averaged, and symmetry supplies the other atoms.

An exact Φ is symmetric, and each row sums to zero over the atoms, since moving the whole crystal costs nothing. The raw one is asymmetric by 0.0056 eV/Å² in root mean square and 0.031 at most, and its sums miss zero by up to 0.00047. Both faults were taken out. That repair, weighted by the masses and applied to a mode's eigenvector, measures the mode's noise, which is taken as no less than the root-mean-square asymmetry divided by the mode's mean mass, weighted by the squared displacements. For the lowest mode its size is 0.000253 eV/Å²/amu, which is worth 521.47 × √0.000253 = 8.3 cm⁻¹. A mode whose frequency is under its own noise can't be told from zero.

Each site's own block of Φ gives the springs that hold it when all other atoms stand still, and the frequencies at which it would rattle alone:

| Site | Atoms | Principal springs (eV/Å²) | Lone frequencies (cm⁻¹) |
| --- | --- | --- | --- |
| F1 | 1 | 4.01 5.99 19.29 | 240 293 525 |
| F2 | 1 | 2.71 5.70 17.51 | 197 286 501 |
| F3 | 1 | 2.91 4.68 17.98 | 204 259 507 |
| F4 | 1 | 3.87 5.67 16.65 | 235 285 488 |
| F5 | 1 | 2.90 4.70 17.98 | 204 259 507 |
| F6 | 1 | 3.61 7.41 12.96 | 227 326 431 |
| F7 | 1 | 2.92 5.94 16.43 | 204 292 485 |
| F8 | 1 | 3.00 5.50 19.07 | 207 280 522 |
| F9 | 1 | 3.12 3.54 31.87 | 211 225 675 |
| F10 | 1 | 2.65 3.57 28.79 | 195 226 642 |
| F11 | 1 | 4.01 6.70 18.00 | 240 310 508 |
| F12 | 1 | 3.09 5.47 15.81 | 210 280 476 |
| F13 | 1 | 2.89 5.15 16.57 | 203 271 487 |
| F14 | 1 | 1.71 1.99 27.58 | 156 169 628 |
| F15 | 1 | 3.12 5.78 14.98 | 211 288 463 |
| F16 | 1 | 3.68 10.98 12.92 | 229 396 430 |
| F17 | 1 | 2.94 5.97 14.56 | 205 292 457 |
| F18 | 1 | 3.17 5.83 17.39 | 213 289 499 |
| F19 | 1 | 1.72 1.83 26.06 | 157 162 611 |
| F20 | 1 | 3.36 3.75 28.08 | 219 232 634 |
| V1 | 1 | 30.34 39.94 52.89 | 402 462 531 |
| Co1 | 1 | 17.87 20.38 26.91 | 287 307 352 |
| Co2 | 1 | 15.69 21.03 26.84 | 269 311 352 |
| Co3 | 1 | 17.81 20.04 27.18 | 287 304 354 |
| Co4 | 1 | 15.67 17.87 31.69 | 269 287 382 |
| Co5 | 1 | 12.76 17.78 35.35 | 243 286 404 |

### The modes

Dividing Φ by the square roots of the two masses gives the dynamical matrix, whose eigenvalues are the squared frequencies. Three are the crystal's rigid translations, which leaves 75 optical modes. The matrix was first split by the point group's representations, so that each mode has a label however close two frequencies lie. By symmetry the optical modes are 75A, allowed in both Raman and infrared spectra.

For the highest mode the eigenvalue is 2.2613 eV/Å²/amu, and 521.47 × √2.2613 = 784.2 cm⁻¹. These are transverse frequencies, without the field of a long polar wave. The number of atoms that take part is the inverse of the sum of the squares of their shares of the kinetic energy.

| Mode | cm⁻¹ | THz | Symmetry | Allowed in | Atoms taking part | Kinetic energy and motion |
| --- | --- | --- | --- | --- | --- | --- |
| 1 | 56.5 | 1.69 | A | Raman and infrared | 11.9 | F 50%, Co 48% |
| 2 | 58.7 | 1.76 | A | Raman and infrared | 12.8 | F 50%, Co 47% |
| 3 | 66.0 | 1.98 | A | Raman and infrared | 12.0 | F 57%, Co 25%, V 18% |
| 4 | 80.7 | 2.42 | A | Raman and infrared | 10.3 | F 62%, Co 27% |
| 5 | 91.4 | 2.74 | A | Raman and infrared | 8.3 | F 84% |
| 6 | 99.2 | 2.97 | A | Raman and infrared | 12.5 | F 77% |
| 7 | 112.4 | 3.37 | A | Raman and infrared | 9.4 | F 76%, Co 21% |
| 8 | 116.8 | 3.50 | A | Raman and infrared | 8.4 | F 86% |
| 9 | 119.5 | 3.58 | A | Raman and infrared | 12.8 | F 66%, Co 32% |
| 10 | 130.9 | 3.93 | A | Raman and infrared | 7.9 | F 84%, Co 16% |
| 11 | 132.5 | 3.97 | A | Raman and infrared | 7.1 | F 81%, Co 18% |
| 12 | 138.7 | 4.16 | A | Raman and infrared | 9.8 | F 88% |
| 13 | 141.2 | 4.23 | A | Raman and infrared | 6.8 | F 86% |
| 14 | 143.0 | 4.29 | A | Raman and infrared | 13.3 | F 74%, Co 22% |
| 15 | 152.6 | 4.58 | A | Raman and infrared | 14.9 | F 90% |
| 16 | 157.0 | 4.71 | A | Raman and infrared | 10.0 | F 88% |
| 17 | 160.6 | 4.82 | A | Raman and infrared | 10.2 | F 81%, Co 18% |
| 18 | 166.8 | 5.00 | A | Raman and infrared | 15.1 | F 64%, Co 34% |
| 19 | 170.2 | 5.10 | A | Raman and infrared | 7.4 | F 93% |
| 20 | 173.1 | 5.19 | A | Raman and infrared | 6.2 | F 86% |
| 21 | 181.4 | 5.44 | A | Raman and infrared | 13.4 | F 80%, Co 19% |
| 22 | 182.2 | 5.46 | A | Raman and infrared | 13.4 | F 71%, Co 29% |
| 23 | 187.0 | 5.61 | A | Raman and infrared | 14.1 | F 87% |
| 24 | 194.3 | 5.83 | A | Raman and infrared | 14.8 | F 85% |
| 25 | 200.2 | 6.00 | A | Raman and infrared | 15.0 | F 77%, Co 22% |
| 26 | 207.9 | 6.23 | A | Raman and infrared | 15.1 | F 71%, Co 26% |
| 27 | 215.3 | 6.45 | A | Raman and infrared | 11.6 | F 77%, Co 23% |
| 28 | 220.0 | 6.60 | A | Raman and infrared | 9.5 | F 84%, Co 15% |
| 29 | 227.3 | 6.81 | A | Raman and infrared | 8.3 | F 63%, Co 35% |
| 30 | 231.2 | 6.93 | A | Raman and infrared | 13.0 | F 63%, Co 37% |
| 31 | 235.6 | 7.06 | A | Raman and infrared | 11.0 | F 85% |
| 32 | 237.6 | 7.12 | A | Raman and infrared | 15.0 | F 79%, Co 19% |
| 33 | 241.9 | 7.25 | A | Raman and infrared | 15.6 | F 82% |
| 34 | 246.7 | 7.40 | A | Raman and infrared | 9.9 | F 91% |
| 35 | 254.9 | 7.64 | A | Raman and infrared | 13.0 | F 78%, Co 20% |
| 36 | 265.1 | 7.95 | A | Raman and infrared | 11.8 | F 87% |
| 37 | 269.6 | 8.08 | A | Raman and infrared | 15.6 | F 75%, Co 24% |
| 38 | 274.2 | 8.22 | A | Raman and infrared | 10.3 | F 78%, Co 19% |
| 39 | 282.7 | 8.48 | A | Raman and infrared | 11.8 | F 79%, Co 18% |
| 40 | 286.7 | 8.59 | A | Raman and infrared | 16.2 | F 87% |
| 41 | 289.8 | 8.69 | A | Raman and infrared | 9.3 | F 77% |
| 42 | 299.6 | 8.98 | A | Raman and infrared | 10.3 | F 92% |
| 43 | 313.6 | 9.40 | A | Raman and infrared | 10.5 | F 72%, V 22% |
| 44 | 323.3 | 9.69 | A | Raman and infrared | 8.6 | F 80% |
| 45 | 324.1 | 9.72 | A | Raman and infrared | 10.5 | F 84% |
| 46 | 325.2 | 9.75 | A | Raman and infrared | 10.9 | F 93% |
| 47 | 330.9 | 9.92 | A | Raman and infrared | 8.8 | F 91% |
| 48 | 340.7 | 10.21 | A | Raman and infrared | 11.5 | F 82%, Co 15% |
| 49 | 346.1 | 10.37 | A | Raman and infrared | 5.8 | F 82% |
| 50 | 361.9 | 10.85 | A | Raman and infrared | 7.6 | F 87% |
| 51 | 376.3 | 11.28 | A | Raman and infrared | 12.3 | F 51%, Co 48%; stretches Co–F |
| 52 | 381.7 | 11.44 | A | Raman and infrared | 8.2 | Co 58%, F 42%; stretches Co–F |
| 53 | 388.3 | 11.64 | A | Raman and infrared | 12.7 | F 64%, Co 35%; stretches Co–F |
| 54 | 394.2 | 11.82 | A | Raman and infrared | 8.5 | Co 65%, F 35%; stretches Co–F |
| 55 | 394.9 | 11.84 | A | Raman and infrared | 7.1 | F 74%, Co 26%; stretches Co–F |
| 56 | 414.0 | 12.41 | A | Raman and infrared | 11.0 | F 63%, Co 37%; stretches Co–F |
| 57 | 417.8 | 12.53 | A | Raman and infrared | 7.2 | F 86%; stretches Co–F |
| 58 | 448.3 | 13.44 | A | Raman and infrared | 4.8 | F 92%; stretches Co–F |
| 59 | 471.0 | 14.12 | A | Raman and infrared | 2.7 | F 94%; stretches Co–F and V–F |
| 60 | 498.2 | 14.93 | A | Raman and infrared | 4.3 | F 83%, Co 17%; stretches Co–F |
| 61 | 507.0 | 15.20 | A | Raman and infrared | 3.3 | F 84%, Co 15%; stretches Co–F |
| 62 | 514.1 | 15.41 | A | Raman and infrared | 3.1 | F 83%, Co 17%; stretches Co–F |
| 63 | 519.1 | 15.56 | A | Raman and infrared | 5.6 | F 85%, Co 15%; stretches Co–F |
| 64 | 536.0 | 16.07 | A | Raman and infrared | 8.8 | F 75%, Co 18%; stretches Co–F |
| 65 | 550.9 | 16.52 | A | Raman and infrared | 5.6 | F 89%; stretches Co–F and V–F |
| 66 | 561.3 | 16.83 | A | Raman and infrared | 4.0 | F 75%, Co 24%; stretches Co–F |
| 67 | 563.6 | 16.90 | A | Raman and infrared | 8.5 | F 92%; stretches Co–F |
| 68 | 605.3 | 18.15 | A | Raman and infrared | 11.0 | F 94%; stretches Co–F |
| 69 | 617.2 | 18.50 | A | Raman and infrared | 10.1 | F 94%; stretches Co–F |
| 70 | 643.6 | 19.29 | A | Raman and infrared | 8.5 | F 72%, V 18%; stretches Co–F and V–F |
| 71 | 697.0 | 20.90 | A | Raman and infrared | 3.0 | F 95%; stretches V–F |
| 72 | 700.3 | 20.99 | A | Raman and infrared | 1.9 | F 76%, Co 24%; stretches Co–F |
| 73 | 719.2 | 21.56 | A | Raman and infrared | 1.9 | F 76%, Co 24%; stretches Co–F |
| 74 | 773.8 | 23.20 | A | Raman and infrared | 2.8 | F 70%, V 30%; stretches V–F |
| 75 | 784.2 | 23.51 | A | Raman and infrared | 3.8 | F 61%, V 38%; stretches V–F |

The eigenvectors of the lowest and highest modes follow, weighted by mass and of unit length, with one partner of any degenerate set:

| Atom | 57 cm⁻¹ (A) | 59 cm⁻¹ (A) | 66 cm⁻¹ (A) | 774 cm⁻¹ (A) | 784 cm⁻¹ (A) |
| --- | --- | --- | --- | --- | --- |
| F1 | 0.003 -0.113 -0.048 | -0.048 -0.072 0.030 | 0.024 0.160 0.041 | -0.028 0.010 -0.052 | -0.038 0.007 -0.086 |
| F2 | 0.091 -0.190 -0.035 | -0.214 -0.111 -0.005 | -0.038 -0.029 0.054 | 0.001 -0.002 0.002 | 0.006 -0.004 0.009 |
| F3 | 0.073 -0.212 0.016 | -0.202 -0.103 -0.025 | -0.046 -0.025 0.014 | -0.002 0.009 -0.001 | 0.005 -0.003 0.013 |
| F4 | -0.046 0.083 0.004 | 0.099 0.050 0.028 | 0.087 0.208 0.021 | -0.038 -0.014 0.044 | -0.002 0.008 -0.007 |
| F5 | 0.019 -0.063 0.011 | -0.093 -0.043 -0.058 | -0.045 -0.113 0.040 | -0.002 -0.001 0.005 | -0.009 -0.006 0.054 |
| F6 | -0.055 0.115 0.009 | 0.106 0.052 0.024 | -0.030 -0.119 -0.048 | -0.004 -0.001 0.007 | -0.005 0.000 0.013 |
| F7 | -0.090 0.114 0.014 | 0.144 0.097 0.016 | -0.027 -0.084 -0.041 | 0.008 -0.007 0.008 | 0.016 -0.004 0.035 |
| F8 | -0.028 0.081 0.041 | 0.064 0.076 -0.010 | -0.020 -0.168 -0.016 | 0.001 0.001 0.001 | -0.001 0.001 0.008 |
| F9 | -0.059 0.085 -0.022 | 0.072 -0.054 -0.146 | 0.043 0.284 -0.010 | 0.577 0.344 -0.218 | 0.373 0.219 -0.149 |
| F10 | -0.094 0.090 -0.115 | 0.165 0.039 -0.031 | 0.063 0.234 0.025 | -0.158 0.263 0.123 | 0.224 -0.382 -0.187 |
| F11 | -0.064 0.185 0.032 | 0.141 0.049 -0.040 | 0.088 0.196 0.001 | 0.011 -0.002 0.026 | -0.009 0.000 -0.026 |
| F12 | 0.094 -0.202 -0.038 | -0.199 -0.084 -0.010 | -0.053 -0.023 0.015 | 0.001 0.003 0.001 | 0.001 0.003 0.009 |
| F13 | 0.112 -0.214 -0.008 | -0.218 -0.067 -0.036 | -0.016 -0.030 0.004 | -0.001 -0.008 0.005 | 0.001 0.002 0.010 |
| F14 | -0.105 0.162 0.014 | 0.168 0.050 0.005 | -0.012 0.100 -0.140 | -0.042 -0.092 -0.024 | -0.020 -0.022 -0.012 |
| F15 | -0.013 0.080 -0.003 | 0.084 0.074 0.052 | -0.053 -0.193 0.019 | 0.001 -0.001 0.001 | 0.002 0.001 0.007 |
| F16 | -0.046 0.132 0.022 | 0.109 0.068 0.036 | 0.039 -0.048 0.059 | -0.002 0.003 0.007 | -0.009 0.002 0.033 |
| F17 | -0.033 0.103 0.002 | 0.091 0.076 -0.004 | -0.020 -0.156 -0.017 | -0.001 0.002 0.000 | 0.001 0.001 0.006 |
| F18 | 0.028 -0.039 -0.017 | -0.052 -0.046 0.056 | -0.051 -0.125 -0.026 | 0.001 0.000 0.005 | 0.005 -0.005 0.053 |
| F19 | 0.124 -0.163 -0.016 | -0.156 -0.071 -0.038 | 0.022 0.086 0.041 | -0.007 -0.011 -0.013 | 0.005 -0.001 0.030 |
| F20 | 0.042 0.055 0.118 | 0.049 -0.031 0.011 | 0.121 0.261 0.003 | -0.077 0.242 0.074 | 0.118 -0.355 -0.117 |
| V1 | -0.067 0.111 -0.005 | 0.152 -0.011 -0.044 | 0.132 0.405 0.033 | -0.184 -0.512 0.026 | -0.411 0.303 0.344 |
| Co1 | -0.072 0.160 0.008 | 0.166 0.131 0.044 | -0.058 -0.297 -0.095 | -0.002 0.002 -0.005 | -0.008 0.003 -0.041 |
| Co2 | 0.170 -0.366 -0.041 | -0.361 -0.160 -0.001 | -0.055 -0.051 -0.016 | -0.002 -0.005 0.000 | -0.011 0.004 -0.023 |
| Co3 | -0.065 0.167 0.045 | 0.147 0.124 0.050 | -0.071 -0.309 0.074 | 0.002 -0.001 -0.008 | 0.008 0.002 -0.044 |
| Co4 | 0.182 -0.371 -0.018 | -0.369 -0.171 -0.035 | -0.052 -0.041 0.096 | 0.004 0.004 0.007 | -0.001 0.000 -0.036 |
| Co5 | -0.126 0.256 0.021 | 0.214 0.115 0.065 | 0.070 0.084 -0.113 | 0.032 0.058 -0.019 | 0.018 0.015 -0.002 |

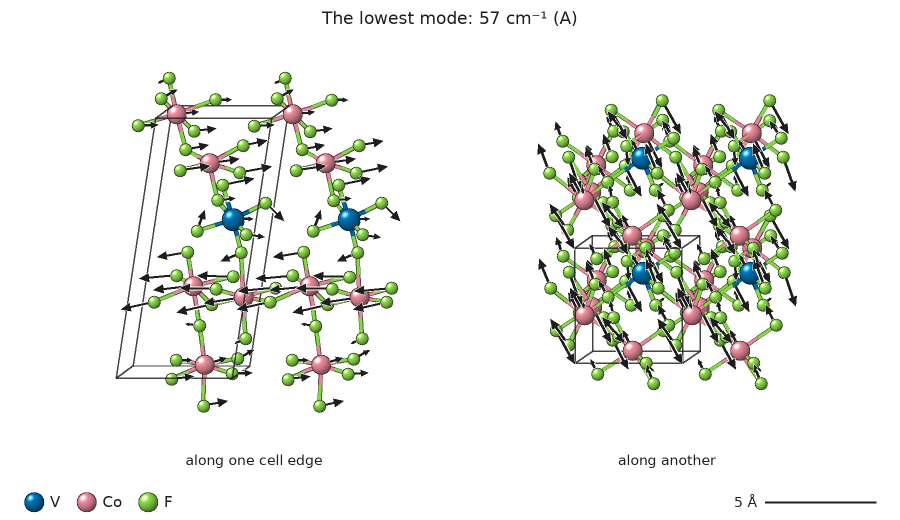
The lowest mode of polymorph S9 of VCo5F20, at 57 cm⁻¹ (A). Its kinetic energy and motion: F 50%, Co 48%. The arrows give the atoms' displacements, much enlarged and seen along two edges of the cell. Those under 15% of the largest are left out.

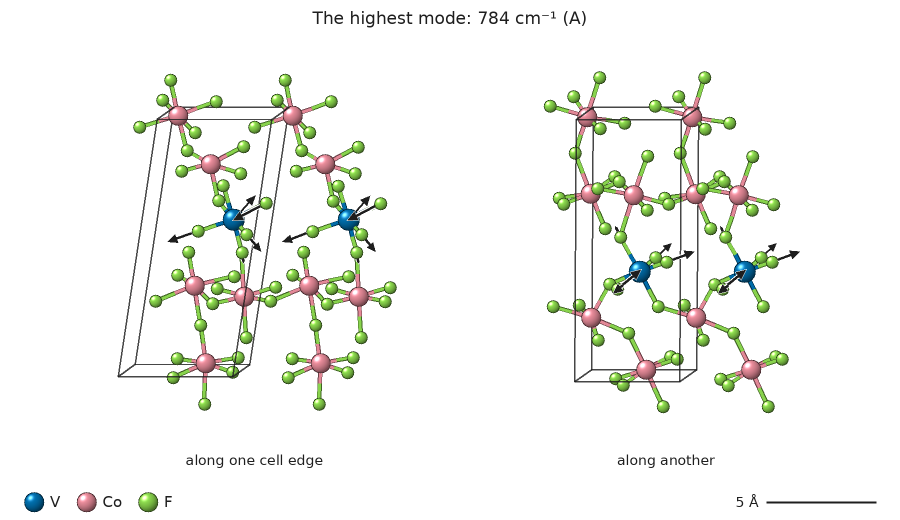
The highest mode of polymorph S9 of VCo5F20, at 784 cm⁻¹ (A). Its kinetic energy and motion: F 61%, V 38%; stretches V–F. The arrows give the atoms' displacements, much enlarged and seen along two edges of the cell. Those under 15% of the largest are left out.

### Convergence and error bars

To test the settings, a mode was frozen in, by 0.03 Å for the atom that moves most, in both senses. The table has its normal coordinate Q in Å √amu, and the returned forces projected on it, in eV/(Å √amu). The frequency is 521.47 times the root of (F₋ − F₊)/2Q.

| Mode | k-mesh | Cutoff (eV) | Q | F₊ | F₋ | cm⁻¹ |
| --- | --- | --- | --- | --- | --- | --- |
| 139 cm⁻¹ (A) | 5×5×2 | 500 | 0.25534 | -0.018216 | 0.018060 | 138.98 |
| 139 cm⁻¹ (A) | 7×7×3 | 500 | 0.25534 | -0.018215 | 0.018058 | 138.98 |
| 139 cm⁻¹ (A) | 5×5×2 | 650 | 0.25534 | -0.018264 | 0.018170 | 139.29 |
| 784 cm⁻¹ (A) | 5×5×2 | 500 | 0.27231 | -0.618508 | 0.622888 | 787.30 |
| 784 cm⁻¹ (A) | 7×7×3 | 500 | 0.27231 | -0.618509 | 0.622885 | 787.30 |
| 784 cm⁻¹ (A) | 5×5×2 | 650 | 0.27231 | -0.618870 | 0.621147 | 786.86 |

So the mode at 139 cm⁻¹ (A) moves by 0.00 for the finer mesh, 0.30 for the higher cutoff, 0.31 for freezing the mode in place of single atoms and 0.57 for the noise in the force constants, which add in quadrature to ±0.8 cm⁻¹.

So the mode at 784 cm⁻¹ (A) moves by 0.00 for the finer mesh, 0.44 for the higher cutoff, 3.12 for freezing the mode in place of single atoms and 0.15 for the noise in the force constants, which add in quadrature to ±3.2 cm⁻¹.

The error bars are numerical, and rounded up. They leave out the functional's own error, which is usually the larger, and all effects of temperature.

### Against the learned potential

The search for structures calculated the same modes in its learned interatomic potential, which is neither PET-MAD nor PET-OMat, and returned the frequencies in the last column.

| Place | DFT (cm⁻¹) | Potential (cm⁻¹) |
| --- | --- | --- |
| 1 | 57 | 57 |
| 2 | 59 | 59 |
| 3 | 66 | 67 |
| 4 | 81 | 80 |
| 5 | 91 | 91 |
| 6 | 99 | 99 |
| 7 | 112 | 112 |
| 8 | 117 | 115 |
| 9 | 120 | 118 |
| 10 | 131 | 125 |
| 11 | 132 | 131 |
| 12 | 139 | 135 |
| 13 | 141 | 140 |
| 14 | 143 | 146 |
| 15 | 153 | 152 |
| 16 | 157 | 157 |
| 17 | 161 | 160 |
| 18 | 167 | 165 |
| 19 | 170 | 171 |
| 20 | 173 | 176 |
| 21 | 181 | 178 |
| 22 | 182 | 187 |
| 23 | 187 | 188 |
| 24 | 194 | 191 |
| 25 | 200 | 201 |
| 26 | 208 | 211 |
| 27 | 215 | 215 |
| 28 | 220 | 223 |
| 29 | 227 | 226 |
| 30 | 231 | 229 |
| 31 | 236 | 235 |
| 32 | 238 | 236 |
| 33 | 242 | 243 |
| 34 | 247 | 252 |
| 35 | 255 | 261 |
| 36 | 265 | 266 |
| 37 | 270 | 273 |
| 38 | 274 | 276 |
| 39 | 283 | 282 |
| 40 | 287 | 289 |
| 41 | 290 | 292 |
| 42 | 300 | 311 |
| 43 | 314 | 316 |
| 44 | 323 | 319 |
| 45 | 324 | 325 |
| 46 | 325 | 329 |
| 47 | 331 | 334 |
| 48 | 341 | 337 |
| 49 | 346 | 344 |
| 50 | 362 | 355 |
| 51 | 376 | 367 |
| 52 | 382 | 372 |
| 53 | 388 | 383 |
| 54 | 394 | 386 |
| 55 | 395 | 392 |
| 56 | 414 | 395 |
| 57 | 418 | 415 |
| 58 | 448 | 443 |
| 59 | 471 | 473 |
| 60 | 498 | 489 |
| 61 | 507 | 491 |
| 62 | 514 | 501 |
| 63 | 519 | 504 |
| 64 | 536 | 524 |
| 65 | 551 | 544 |
| 66 | 561 | 550 |
| 67 | 564 | 560 |
| 68 | 605 | 604 |
| 69 | 617 | 624 |
| 70 | 644 | 640 |
| 71 | 697 | 705 |
| 72 | 700 | 715 |
| 73 | 719 | 733 |
| 74 | 774 | 787 |
| 75 | 784 | 802 |

Paired in order of frequency, the learned potential's 75 optical modes differ from DFT's by 7 cm⁻¹ in root mean square, and by 19 at most. Above 100 cm⁻¹ the potential is 0.3% lower at the median. Its lowest is 57 cm⁻¹ and its highest 802. Each method is on its own relaxed cell.

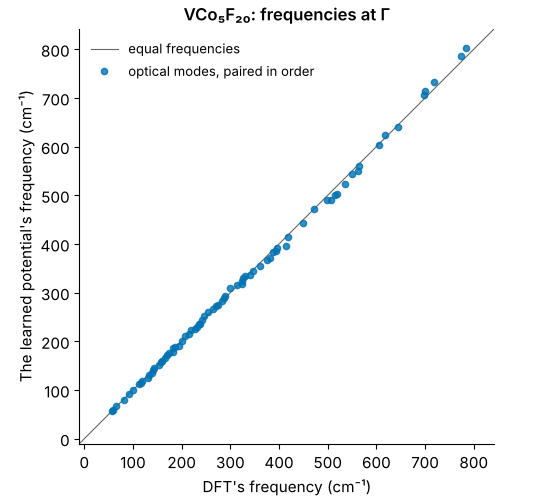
The optical frequencies at Γ of polymorph S9 of VCo5F20, in the learned potential against DFT, paired in order of frequency and not by symmetry. An imaginary frequency is drawn as negative.


```
Our DFT code, r²SCAN+rVV10+U with spin, the search for a lower electronic state: 26 atoms (P1 at rest), 4×3×2 k-points, 500 eV, 93 s on one NVIDIA GB200 GPU
Our DFT code, r²SCAN+rVV10+U with spin, a relaxation of the cell and the atoms: 26 atoms (P1 at rest), 5×5×2 k-points, 500 eV, 92 s on one NVIDIA GB200 GPU
Our DFT code, r²SCAN+rVV10+U with spin, the forces and stress at rest: 26 atoms (P1 at rest), 5×5×2 k-points, 500 eV, 10 s on one NVIDIA GB200 GPU
Our DFT code, r²SCAN+rVV10+U with spin, the forces of a displaced cell: 26 atoms (P1 at rest), 5×5×2 k-points, 500 eV, 12 s (median of 156 runs) on one NVIDIA GB200 GPU
Our DFT code, r²SCAN+rVV10+U with spin, the forces of a frozen mode: 26 atoms (P1 at rest), 5×5×2 k-points, 500 eV, 14 s (median of 4 runs) on one NVIDIA GB200 GPU
Our DFT code, r²SCAN+rVV10+U with spin, the forces of a frozen mode: 26 atoms (P1 at rest), 7×7×3 k-points, 500 eV, 28 s (median of 4 runs) on one NVIDIA GB200 GPU
Our DFT code, r²SCAN+rVV10+U with spin, the forces of a frozen mode: 26 atoms (P1 at rest), 5×5×2 k-points, 650 eV, 15 s (median of 4 runs) on one NVIDIA GB200 GPU
```

### Limits

Only Γ was calculated, so these modes say nothing of distortions that enlarge the cell. They are harmonic, at 0 K.

## Permittivity and Born charges: polymorph S9 of VCo5F20

### The electrons' response

A steady field polarises the electrons while the nuclei stay where they are. Density-functional perturbation theory gives that response, local fields included, here in HSE06 in our DFT code, starting from a mesh of 3×3×2 k-points. The cell is the one that was relaxed for the vibrations, in r²SCAN+rVV10 with a Hubbard U of 4.9 eV on Co, and the axes are its Cartesian ones. The gap in this run is 3.49 eV.

It printed the following, with the sites numbered from 0 in the order F1, F2, F3, F4, F5, F6, F7, F8, F9, F10, F11, F12, F13, F14, F15, F16, F17, F18, F19, F20, V1, Co1, Co2, Co3, Co4, Co5.

```
  ε∞ (high-frequency dielectric tensor):
        2.786865    -0.042096     0.074517
       -0.042093     2.825610    -0.045490
        0.074501    -0.045488     2.872347
  Born effective charges Z* (e; rows j = field, columns β = displacement):
    site 0:
        -0.73447    0.03642   -0.45554
         0.06438   -0.44211    0.30315
        -0.47270    0.26251   -2.72743
    site 1:
        -1.53260    0.88342   -0.06692
         0.89115   -1.52679   -0.05412
        -0.07248    0.01172   -0.66731
    site 2:
        -1.52198    0.89846   -0.12514
         0.90095   -1.49632    0.06525
        -0.12360    0.05645   -0.73174
    site 3:
        -1.75643   -0.65525    0.85694
        -0.64648   -0.80200    0.53614
         0.91141    0.53054   -1.46466
    site 4:
        -0.75721    0.00374    0.06021
         0.01095   -0.67931    0.21165
         0.03797    0.20880   -2.36744
    site 5:
        -1.35808   -0.59530    0.33106
        -0.56760   -1.19033   -0.01654
         0.27719   -0.04373   -1.11772
    site 6:
        -1.33991    0.39242   -0.70616
         0.34745   -0.76949    0.43299
        -0.74356    0.31791   -1.55282
    site 7:
        -1.30327   -0.75434    0.03188
        -0.79389   -1.51449    0.02611
         0.06486    0.03901   -0.60092
    site 8:
        -1.24792   -0.50722    0.26725
        -0.56632   -0.61722    0.22487
         0.39502    0.26303   -0.58709
    site 9:
        -0.69532    0.44288    0.17345
         0.52172   -1.31831   -0.42402
         0.24217   -0.39182   -0.69905
    site 10:
        -1.29647    0.43207   -0.93223
         0.36542   -0.66786    0.44458
        -0.97835    0.55166   -1.87670
    site 11:
        -1.32909   -0.76770    0.06233
        -0.78148   -1.53078    0.01104
         0.02191   -0.03084   -0.68115
    site 12:
        -1.44253   -0.81823    0.01338
        -0.82073   -1.59336   -0.06403
        -0.00573   -0.02213   -0.66552
    site 13:
        -0.73335   -0.32265   -0.08942
        -0.29755   -1.15760   -0.13603
        -0.15325   -0.16732   -0.65124
    site 14:
        -1.25673    0.69856   -0.04996
         0.76405   -1.50877   -0.10004
         0.01531   -0.05719   -0.63147
    site 15:
        -0.71322   -0.10866    0.11920
        -0.04221   -1.16997   -0.55473
         0.08021   -0.57841   -1.77587
    site 16:
        -1.55402    1.02868   -0.03239
         0.93605   -1.69292    0.00671
        -0.02877   -0.06898   -0.62831
    site 17:
        -0.71015    0.02837   -0.09331
        -0.00683   -0.60120    0.07817
        -0.04885    0.18508   -2.24759
    site 18:
        -0.71893    0.04388   -0.18170
        -0.00574   -0.66241    0.01028
        -0.32981    0.04867   -1.30066
    site 19:
        -0.51959    0.33674    0.03600
         0.30932   -1.37997   -0.27151
         0.12428   -0.41910   -0.66286
    site 20:
         4.94098    0.15096    0.38779
         0.08809    4.56940   -0.26726
        -0.03091   -0.23285    5.84939
    site 21:
         3.64329   -0.48543    0.02160
         0.08101    3.69321   -0.28115
         0.34903   -0.22103    3.51954
    site 22:
         3.69796    0.03521    0.63935
        -0.43783    3.76245   -0.14196
        -0.21105   -0.16659    3.60551
    site 23:
         3.37516    0.01908    0.31176
        -0.62887    3.53457    0.20861
        -0.42853    0.02588    3.63334
    site 24:
         3.48807   -0.32195   -0.36630
         0.24632    3.59482   -0.07009
         0.46074   -0.12846    3.42554
    site 25:
         3.37581   -0.09415   -0.21312
         0.06868    3.16674   -0.17808
         0.64751    0.02721    3.60422
  Z* charge neutrality: 3.684e-4 e pre-enforcement
```

The principal values of the electronic permittivity ε∞ are 2.741, 2.798 and 2.946, with a mean of 2.828. Their square roots, 1.656, 1.673 and 1.716, are the refractive indices well below the gap and above the vibrations.

The log of the vibrations tells of the spins and the U.

With spin, this code has no perturbation theory for an electric field in r²SCAN, so that is in the hybrid HSE06, without a U, on the same structure and in the same spin order.

### Born charges

A Born charge Z*(αβ) is the dipole along α that appears for each Å that the atom moves along β, which is also the force along β in a field along α. The charges have to sum to zero over the cell. Our DFT code's raw ones missed that by 0.00037 e, which it took off itself. The printed tensors come to the following in e, for one atom of each site:

| Site | Atoms | Mean | Principal values of the symmetric part |
| --- | --- | --- | --- |
| F1 | 1 | -1.301 | -2.86 -0.63 -0.41 |
| F2 | 1 | -1.242 | -2.42 -0.72 -0.59 |
| F3 | 1 | -1.250 | -2.42 -0.74 -0.59 |
| F4 | 1 | -1.341 | -2.85 -0.72 -0.46 |
| F5 | 1 | -1.268 | -2.39 -0.76 -0.65 |
| F6 | 1 | -1.222 | -1.92 -1.16 -0.59 |
| F7 | 1 | -1.221 | -2.35 -0.72 -0.59 |
| F8 | 1 | -1.140 | -2.19 -0.63 -0.59 |
| F9 | 1 | -0.817 | -1.70 -0.45 -0.30 |
| F10 | 1 | -0.904 | -1.78 -0.51 -0.43 |
| F11 | 1 | -1.280 | -2.78 -0.59 -0.47 |
| F12 | 1 | -1.180 | -2.21 -0.71 -0.62 |
| F13 | 1 | -1.234 | -2.34 -0.72 -0.64 |
| F14 | 1 | -0.847 | -1.37 -0.62 -0.55 |
| F15 | 1 | -1.132 | -2.13 -0.70 -0.57 |
| F16 | 1 | -1.220 | -2.12 -0.90 -0.64 |
| F17 | 1 | -1.292 | -2.61 -0.68 -0.59 |
| F18 | 1 | -1.186 | -2.26 -0.71 -0.59 |
| F19 | 1 | -0.894 | -1.40 -0.66 -0.62 |
| F20 | 1 | -0.854 | -1.62 -0.54 -0.40 |
| V1 | 1 | 5.120 | 4.47 4.97 5.92 |
| Co1 | 1 | 3.619 | 3.33 3.47 4.05 |
| Co2 | 1 | 3.689 | 3.43 3.56 4.08 |
| Co3 | 1 | 3.514 | 3.14 3.56 3.85 |
| Co4 | 1 | 3.503 | 3.37 3.48 3.66 |
| Co5 | 1 | 3.382 | 3.15 3.25 3.74 |

The mean Born charges are -1.14 on F (nominally -1), +5.12 on V (nominally +5) and +3.54 on Co (nominally +3). A Born charge differs from the ion's own charge because electrons shift along the bonds as their lengths change. The nominal charges are only those assumed for the formula, and needn't be the ions' own.

### The lattice's part

In a slow field the ions move too, along the modes that were calculated for the vibrations at Γ. A mode with the mass-weighted eigenvector e has the dipole p(α) = Σ Z*(αβ) e(β)/√m, summed over the atoms, and adds 4π(e²/4πε₀) p(α) p(β)/(V ω²) to the permittivity, where e²/4πε₀ = 14.400 eV Å.

For the mode that adds most, at 139 cm⁻¹ (A), |p|² is 0.20934 e²/amu, ω² is 0.07072 eV/Å²/amu and V is 305.90 Å³. So it adds 4π × 14.400 × 0.20934/(305.90 × 0.07072) = 1.751 to the trace, or 0.584 to the mean. All the real modes that carry a dipole follow.

| cm⁻¹ | Symmetry | Dipole p (e/√amu) | Δε xx | yy | zz | yz | xz | xy | Mean |
| --- | --- | --- | --- | --- | --- | --- | --- | --- | --- |
| 56.5 | A | 0.0043 -0.0064 0.0086 | 0.001 | 0.002 | 0.004 | -0.003 | 0.002 | -0.001 | 0.002 |
| 58.7 | A | -0.0003 0.0073 0.0390 | 0.000 | 0.002 | 0.071 | 0.013 | 0.000 | 0.000 | 0.024 |
| 66.0 | A | 0.0138 -0.0304 -0.0093 | 0.007 | 0.034 | 0.003 | 0.010 | -0.005 | -0.015 | 0.015 |
| 80.7 | A | -0.0656 0.0099 0.0348 | 0.106 | 0.002 | 0.030 | 0.009 | -0.056 | -0.016 | 0.046 |
| 91.4 | A | -0.0397 0.0334 0.0214 | 0.030 | 0.021 | 0.009 | 0.014 | -0.016 | -0.025 | 0.020 |
| 99.2 | A | -0.0188 -0.0024 -0.0792 | 0.006 | 0.000 | 0.103 | 0.003 | 0.024 | 0.001 | 0.036 |
| 112.4 | A | 0.0238 -0.0289 0.1090 | 0.007 | 0.011 | 0.151 | -0.040 | 0.033 | -0.009 | 0.056 |
| 116.8 | A | 0.0318 0.0478 0.0000 | 0.012 | 0.027 | 0.000 | 0.000 | 0.000 | 0.018 | 0.013 |
| 119.5 | A | -0.0597 0.0176 -0.0770 | 0.040 | 0.003 | 0.067 | -0.015 | 0.052 | -0.012 | 0.037 |
| 130.9 | A | -0.0439 0.0381 0.1271 | 0.018 | 0.014 | 0.151 | 0.045 | -0.052 | -0.016 | 0.061 |
| 132.5 | A | -0.0297 0.1144 -0.0665 | 0.008 | 0.120 | 0.041 | -0.070 | 0.018 | -0.031 | 0.056 |
| 138.7 | A | 0.1730 -0.0265 0.4227 | 0.250 | 0.006 | 1.495 | -0.094 | 0.612 | -0.038 | 0.584 |
| 141.2 | A | -0.1277 0.0700 0.1972 | 0.131 | 0.040 | 0.314 | 0.111 | -0.203 | -0.072 | 0.162 |
| 143.0 | A | 0.0193 0.0608 -0.2366 | 0.003 | 0.029 | 0.440 | -0.113 | -0.036 | 0.009 | 0.157 |
| 152.6 | A | -0.0888 -0.0103 -0.1413 | 0.054 | 0.001 | 0.138 | 0.010 | 0.087 | 0.006 | 0.064 |
| 157.0 | A | 0.0783 -0.0656 -0.1673 | 0.040 | 0.028 | 0.183 | 0.072 | -0.085 | -0.033 | 0.084 |
| 160.6 | A | 0.0245 -0.0195 0.0025 | 0.004 | 0.002 | 0.000 | 0.000 | 0.000 | -0.003 | 0.002 |
| 166.8 | A | -0.2245 0.0662 0.0691 | 0.291 | 0.025 | 0.028 | 0.026 | -0.090 | -0.086 | 0.115 |
| 170.2 | A | -0.1413 0.2133 0.0254 | 0.111 | 0.252 | 0.004 | 0.030 | -0.020 | -0.167 | 0.122 |
| 173.1 | A | -0.1703 0.0490 -0.0106 | 0.156 | 0.013 | 0.001 | -0.003 | 0.010 | -0.045 | 0.056 |
| 181.4 | A | -0.1914 -0.1099 -0.0511 | 0.179 | 0.059 | 0.013 | 0.027 | 0.048 | 0.103 | 0.084 |
| 182.2 | A | -0.0900 -0.0601 -0.1533 | 0.039 | 0.018 | 0.114 | 0.045 | 0.067 | 0.026 | 0.057 |
| 187.0 | A | 0.1492 0.0530 -0.1832 | 0.102 | 0.013 | 0.154 | -0.045 | -0.126 | 0.036 | 0.090 |
| 194.3 | A | -0.1513 -0.0666 -0.0327 | 0.098 | 0.019 | 0.005 | 0.009 | 0.021 | 0.043 | 0.040 |
| 200.2 | A | -0.2642 0.0559 -0.1038 | 0.280 | 0.013 | 0.043 | -0.023 | 0.110 | -0.059 | 0.112 |
| 207.9 | A | 0.0096 0.1278 -0.2910 | 0.000 | 0.061 | 0.315 | -0.138 | -0.010 | 0.005 | 0.125 |
| 215.3 | A | 0.0480 -0.0105 -0.0387 | 0.008 | 0.000 | 0.005 | 0.001 | -0.006 | -0.002 | 0.005 |
| 220.0 | A | -0.1503 0.2927 -0.3825 | 0.075 | 0.285 | 0.486 | -0.372 | 0.191 | -0.146 | 0.282 |
| 227.3 | A | -0.1531 -0.3011 0.0465 | 0.073 | 0.282 | 0.007 | -0.044 | -0.022 | 0.144 | 0.121 |
| 231.2 | A | -0.3327 -0.3049 -0.0072 | 0.333 | 0.280 | 0.000 | 0.007 | 0.007 | 0.305 | 0.204 |
| 235.6 | A | -0.2755 0.0916 -0.1503 | 0.220 | 0.024 | 0.065 | -0.040 | 0.120 | -0.073 | 0.103 |
| 237.6 | A | -0.1738 0.3027 -0.1249 | 0.086 | 0.261 | 0.044 | -0.108 | 0.062 | -0.150 | 0.131 |
| 241.9 | A | -0.1558 0.1503 0.1037 | 0.067 | 0.062 | 0.030 | 0.043 | -0.044 | -0.064 | 0.053 |
| 246.7 | A | -0.0692 0.0511 -0.1568 | 0.013 | 0.007 | 0.065 | -0.021 | 0.029 | -0.009 | 0.028 |
| 254.9 | A | 0.0349 -0.2417 0.0033 | 0.003 | 0.145 | 0.000 | -0.002 | 0.000 | -0.021 | 0.049 |
| 265.1 | A | -0.0769 0.1171 -0.2396 | 0.014 | 0.031 | 0.131 | -0.064 | 0.042 | -0.021 | 0.059 |
| 269.6 | A | 0.0032 -0.0009 -0.2507 | 0.000 | 0.000 | 0.139 | 0.001 | -0.002 | 0.000 | 0.046 |
| 274.2 | A | 0.1357 -0.0528 -0.2056 | 0.039 | 0.006 | 0.090 | 0.023 | -0.060 | -0.015 | 0.045 |
| 282.7 | A | -0.1575 0.0870 -0.0750 | 0.050 | 0.015 | 0.011 | -0.013 | 0.024 | -0.028 | 0.025 |
| 286.7 | A | 0.2952 0.0997 -0.1009 | 0.171 | 0.019 | 0.020 | -0.020 | -0.058 | 0.058 | 0.070 |
| 289.8 | A | -0.2154 -0.0780 -0.0502 | 0.089 | 0.012 | 0.005 | 0.007 | 0.021 | 0.032 | 0.035 |
| 299.6 | A | 0.0668 -0.0199 -0.2285 | 0.008 | 0.001 | 0.094 | 0.008 | -0.027 | -0.002 | 0.034 |
| 313.6 | A | -0.0680 -0.1254 0.1901 | 0.008 | 0.026 | 0.059 | -0.039 | -0.021 | 0.014 | 0.031 |
| 323.3 | A | 0.2214 -0.0115 -0.0066 | 0.075 | 0.000 | 0.000 | 0.000 | -0.002 | -0.004 | 0.025 |
| 324.1 | A | -0.1286 0.2462 0.2686 | 0.025 | 0.093 | 0.110 | 0.101 | -0.053 | -0.049 | 0.076 |
| 325.2 | A | -0.1447 0.0215 0.1951 | 0.032 | 0.001 | 0.058 | 0.006 | -0.043 | -0.005 | 0.030 |
| 330.9 | A | 0.2252 -0.1283 -0.0508 | 0.075 | 0.024 | 0.004 | 0.010 | -0.017 | -0.042 | 0.034 |
| 340.7 | A | 0.3256 -0.0359 -0.2249 | 0.147 | 0.002 | 0.070 | 0.011 | -0.101 | -0.016 | 0.073 |
| 346.1 | A | -0.0989 -0.0040 -0.1400 | 0.013 | 0.000 | 0.026 | 0.001 | 0.019 | 0.001 | 0.013 |
| 361.9 | A | -0.2332 0.1162 0.2084 | 0.067 | 0.017 | 0.053 | 0.030 | -0.060 | -0.033 | 0.046 |
| 376.3 | A | 0.0120 0.3178 0.3892 | 0.000 | 0.115 | 0.172 | 0.141 | 0.005 | 0.004 | 0.096 |
| 381.7 | A | 0.1881 0.1532 -0.1006 | 0.039 | 0.026 | 0.011 | -0.017 | -0.021 | 0.032 | 0.025 |
| 388.3 | A | -0.0914 0.2820 -0.1773 | 0.009 | 0.085 | 0.034 | -0.053 | 0.017 | -0.027 | 0.042 |
| 394.2 | A | -0.1072 -0.1669 -0.3467 | 0.012 | 0.029 | 0.124 | 0.060 | 0.038 | 0.019 | 0.055 |
| 394.9 | A | -0.3244 -0.1503 0.0346 | 0.109 | 0.023 | 0.001 | -0.005 | -0.012 | 0.050 | 0.044 |
| 414.0 | A | -0.2034 0.0354 0.0715 | 0.039 | 0.001 | 0.005 | 0.002 | -0.014 | -0.007 | 0.015 |
| 417.8 | A | -0.0392 0.0480 0.0408 | 0.001 | 0.002 | 0.002 | 0.002 | -0.001 | -0.002 | 0.002 |
| 448.3 | A | -0.1291 0.0734 0.3213 | 0.013 | 0.004 | 0.083 | 0.019 | -0.033 | -0.008 | 0.033 |
| 471.0 | A | -0.4025 -0.1774 0.2455 | 0.117 | 0.023 | 0.044 | -0.032 | -0.072 | 0.052 | 0.061 |
| 498.2 | A | -0.2376 -0.2726 -0.1335 | 0.037 | 0.048 | 0.012 | 0.024 | 0.021 | 0.042 | 0.032 |
| 507.0 | A | 0.3306 -0.6256 -0.3674 | 0.068 | 0.245 | 0.084 | 0.144 | -0.076 | -0.129 | 0.133 |
| 514.1 | A | 0.5588 0.5370 -0.0999 | 0.190 | 0.176 | 0.006 | -0.033 | -0.034 | 0.183 | 0.124 |
| 519.1 | A | 0.5203 0.3148 0.0281 | 0.162 | 0.059 | 0.000 | 0.005 | 0.009 | 0.098 | 0.074 |
| 536.0 | A | -0.5796 0.6669 -1.1908 | 0.188 | 0.249 | 0.794 | -0.445 | 0.386 | -0.216 | 0.410 |
| 550.9 | A | 0.4213 0.1094 0.4186 | 0.094 | 0.006 | 0.093 | 0.024 | 0.093 | 0.024 | 0.064 |
| 561.3 | A | 0.5091 -0.4653 -0.3032 | 0.132 | 0.111 | 0.047 | 0.072 | -0.079 | -0.121 | 0.097 |
| 563.6 | A | -0.0153 -0.2180 0.1756 | 0.000 | 0.024 | 0.016 | -0.019 | -0.001 | 0.002 | 0.013 |
| 605.3 | A | -0.1458 -0.0545 0.1837 | 0.009 | 0.001 | 0.015 | -0.004 | -0.012 | 0.003 | 0.008 |
| 617.2 | A | 0.1225 0.2199 0.2170 | 0.006 | 0.020 | 0.020 | 0.020 | 0.011 | 0.011 | 0.016 |
| 643.6 | A | -0.2179 0.1678 -0.0391 | 0.018 | 0.011 | 0.001 | -0.003 | 0.003 | -0.014 | 0.010 |
| 697.0 | A | 0.1373 0.2591 -0.0712 | 0.006 | 0.022 | 0.002 | -0.006 | -0.003 | 0.012 | 0.010 |
| 700.3 | A | -0.1704 -0.0816 -0.3327 | 0.010 | 0.002 | 0.036 | 0.009 | 0.019 | 0.005 | 0.016 |
| 719.2 | A | -0.2239 -0.3896 -0.0589 | 0.016 | 0.047 | 0.001 | 0.007 | 0.004 | 0.027 | 0.021 |
| 773.8 | A | -0.2116 -0.5965 0.0375 | 0.012 | 0.096 | 0.000 | -0.006 | -0.002 | 0.034 | 0.036 |
| 784.2 | A | -0.5144 0.3928 0.3743 | 0.069 | 0.040 | 0.037 | 0.038 | -0.050 | -0.053 | 0.049 |

With ε∞, the static permittivity is:

```
 7.809  -0.532   0.652
-0.532   6.700  -0.693
 0.652  -0.693   9.959
```

Its principal values are 6.43, 7.71 and 10.32, with a mean of 8.16, of which the lattice gives 65%. It is the value at fixed cell shape, harmonic and at 0 K.

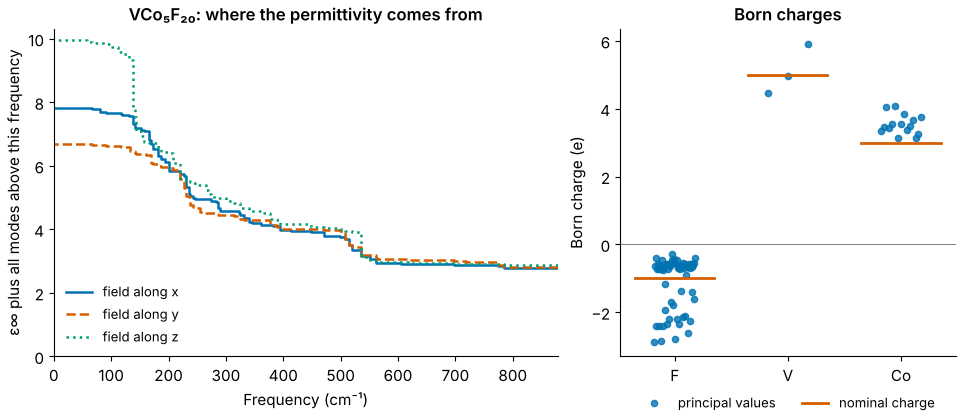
Left: the diagonal entries of the permittivity of polymorph S9 of VCo5F20, as ε∞ plus what each real polar mode adds, summed from the highest mode down, so that they reach the static values at zero frequency. Right: the three principal values of the Born charge of each site, by element.

### Longitudinal modes

A long longitudinal wave of polarisation carries its own field, which stiffens it. For a wave along the unit vector q, the dynamical matrix gains 4π(e²/4πε₀) (q·p)(q·p)′/(V q·ε∞·q) between any two polar modes. The table has the polar modes' frequencies in cm⁻¹, in order, without that field and for waves along each axis. A row needn't be one mode throughout, since the field mixes them.

| No field | q along x | q along y | q along z |
| --- | --- | --- | --- |
| 56.5 | 56.5 | 56.5 | 56.5 |
| 58.7 | 58.7 | 58.7 | 58.9 |
| 66.0 | 66.0 | 66.1 | 66.0 |
| 80.7 | 81.1 | 80.7 | 80.8 |
| 91.4 | 91.6 | 91.5 | 91.4 |
| 99.2 | 99.2 | 99.2 | 99.6 |
| 112.4 | 112.5 | 112.5 | 113.0 |
| 116.8 | 116.8 | 117.0 | 116.8 |
| 119.5 | 119.7 | 119.5 | 119.7 |
| 130.9 | 131.0 | 131.0 | 131.3 |
| 132.5 | 132.5 | 133.4 | 132.6 |
| 138.7 | 139.7 | 138.7 | 140.6 |
| 141.2 | 142.6 | 141.6 | 142.3 |
| 143.0 | 143.1 | 143.4 | 150.4 |
| 152.6 | 153.0 | 152.6 | 154.8 |
| 157.0 | 157.3 | 157.3 | 160.6 |
| 160.6 | 160.7 | 160.7 | 163.0 |
| 166.8 | 168.2 | 166.9 | 167.6 |
| 170.2 | 171.1 | 172.4 | 170.3 |
| 173.1 | 175.0 | 173.6 | 173.1 |
| 181.4 | 182.0 | 181.9 | 181.5 |
| 182.2 | 183.7 | 182.7 | 183.4 |
| 187.0 | 188.5 | 187.2 | 189.5 |
| 194.3 | 195.3 | 194.5 | 194.4 |
| 200.2 | 204.8 | 200.4 | 200.7 |
| 207.9 | 207.9 | 208.5 | 211.1 |
| 215.3 | 215.4 | 215.3 | 215.3 |
| 220.0 | 220.8 | 221.9 | 227.0 |
| 227.3 | 227.7 | 228.9 | 229.3 |
| 231.2 | 233.4 | 234.1 | 231.2 |
| 235.6 | 237.0 | 235.8 | 236.5 |
| 237.6 | 240.9 | 241.2 | 239.4 |
| 241.9 | 246.2 | 246.4 | 243.0 |
| 246.7 | 251.6 | 249.2 | 249.2 |
| 254.9 | 255.2 | 262.3 | 254.9 |
| 265.1 | 265.6 | 269.4 | 266.7 |
| 269.6 | 269.6 | 269.6 | 272.1 |
| 274.2 | 275.1 | 274.8 | 279.5 |
| 282.7 | 283.3 | 283.4 | 283.4 |
| 286.7 | 288.6 | 287.6 | 287.6 |
| 289.8 | 296.6 | 290.7 | 290.1 |
| 299.6 | 300.4 | 299.6 | 302.6 |
| 313.6 | 313.9 | 314.4 | 315.2 |
| 323.3 | 323.8 | 323.3 | 323.3 |
| 324.1 | 324.7 | 325.2 | 324.8 |
| 325.2 | 326.9 | 327.3 | 329.8 |
| 330.9 | 333.5 | 332.6 | 331.5 |
| 340.7 | 345.3 | 340.8 | 343.2 |
| 346.1 | 349.7 | 346.1 | 347.9 |
| 361.9 | 365.9 | 362.4 | 363.6 |
| 376.3 | 376.3 | 379.1 | 380.7 |
| 381.7 | 383.3 | 382.9 | 383.2 |
| 388.3 | 388.6 | 391.4 | 389.5 |
| 394.2 | 394.3 | 394.6 | 394.9 |
| 394.9 | 401.7 | 400.3 | 404.4 |
| 414.0 | 416.7 | 414.1 | 414.4 |
| 417.8 | 418.1 | 417.9 | 417.9 |
| 448.3 | 448.8 | 448.5 | 452.0 |
| 471.0 | 475.4 | 471.7 | 472.9 |
| 498.2 | 499.0 | 498.9 | 498.4 |
| 507.0 | 508.1 | 510.3 | 509.1 |
| 514.1 | 516.6 | 517.8 | 514.2 |
| 519.1 | 527.5 | 525.6 | 519.1 |
| 536.0 | 545.5 | 550.1 | 549.0 |
| 550.9 | 556.5 | 553.6 | 559.8 |
| 561.3 | 563.6 | 563.2 | 563.3 |
| 563.6 | 602.2 | 600.4 | 602.6 |
| 605.3 | 614.2 | 606.1 | 613.9 |
| 617.2 | 626.7 | 625.0 | 643.2 |
| 643.6 | 652.8 | 646.7 | 654.2 |
| 697.0 | 697.8 | 699.3 | 697.1 |
| 700.3 | 703.0 | 701.2 | 713.4 |
| 719.2 | 723.2 | 727.0 | 720.2 |
| 773.8 | 774.9 | 780.4 | 773.8 |
| 784.2 | 804.1 | 810.6 | 795.3 |

The Lyddane–Sachs–Teller relation checks the bookkeeping: the product of the squared frequencies with the field, over that without it, has to equal ε(0)/ε∞ along q. Along x the product is 2.802, and 7.809/2.787 = 2.802. Along y the product is 2.371, and 6.700/2.826 = 2.371. Along z the product is 3.467, and 9.959/2.872 = 3.467.

Over all directions the highest polar vibration reaches 818 cm⁻¹, against 784 without the field.

### Error bars

The response was calculated again on the same structure on a mesh of 4×4×2, to see how much rests on the k-points. That run printed:

```
  ε∞ (high-frequency dielectric tensor):
        2.788555    -0.041961     0.074588
       -0.041959     2.827133    -0.045326
        0.074572    -0.045323     2.872441
  Born effective charges Z* (e; rows j = field, columns β = displacement):
    site 0:
        -0.73448    0.03643   -0.45561
         0.06438   -0.44208    0.30315
        -0.47270    0.26251   -2.72743
    site 1:
        -1.53254    0.88343   -0.06696
         0.89119   -1.52678   -0.05411
        -0.07247    0.01170   -0.66732
    site 2:
        -1.52192    0.89843   -0.12519
         0.90100   -1.49638    0.06526
        -0.12360    0.05646   -0.73173
    site 3:
        -1.75637   -0.65527    0.85695
        -0.64647   -0.80199    0.53615
         0.91142    0.53053   -1.46464
    site 4:
        -0.75721    0.00374    0.06021
         0.01094   -0.67930    0.21164
         0.03797    0.20879   -2.36741
    site 5:
        -1.35805   -0.59537    0.33113
        -0.56758   -1.19034   -0.01653
         0.27718   -0.04374   -1.11770
    site 6:
        -1.33986    0.39245   -0.70612
         0.34745   -0.76948    0.43300
        -0.74354    0.31789   -1.55278
    site 7:
        -1.30319   -0.75434    0.03194
        -0.79383   -1.51443    0.02614
         0.06486    0.03901   -0.60090
    site 8:
        -1.24784   -0.50721    0.26723
        -0.56632   -0.61715    0.22487
         0.39502    0.26302   -0.58706
    site 9:
        -0.69533    0.44291    0.17344
         0.52171   -1.31821   -0.42402
         0.24215   -0.39179   -0.69904
    site 10:
        -1.29647    0.43211   -0.93234
         0.36539   -0.66785    0.44455
        -0.97834    0.55166   -1.87668
    site 11:
        -1.32909   -0.76772    0.06239
        -0.78142   -1.53083    0.01106
         0.02191   -0.03083   -0.68115
    site 12:
        -1.44241   -0.81817    0.01344
        -0.82066   -1.59337   -0.06405
        -0.00571   -0.02212   -0.66552
    site 13:
        -0.73334   -0.32267   -0.08940
        -0.29750   -1.15751   -0.13602
        -0.15323   -0.16730   -0.65123
    site 14:
        -1.25667    0.69856   -0.04999
         0.76406   -1.50875   -0.10003
         0.01530   -0.05719   -0.63146
    site 15:
        -0.71320   -0.10866    0.11925
        -0.04218   -1.16994   -0.55470
         0.08022   -0.57840   -1.77587
    site 16:
        -1.55401    1.02872   -0.03245
         0.93604   -1.69288    0.00674
        -0.02877   -0.06897   -0.62829
    site 17:
        -0.71017    0.02840   -0.09335
        -0.00683   -0.60118    0.07814
        -0.04884    0.18507   -2.24757
    site 18:
        -0.71895    0.04390   -0.18171
        -0.00575   -0.66241    0.01026
        -0.32981    0.04868   -1.30067
    site 19:
        -0.51959    0.33674    0.03599
         0.30931   -1.37992   -0.27146
         0.12427   -0.41907   -0.66285
    site 20:
         4.94084    0.15088    0.38800
         0.08811    4.56915   -0.26727
        -0.03090   -0.23288    5.84932
    site 21:
         3.64324   -0.48553    0.02157
         0.08107    3.69314   -0.28119
         0.34904   -0.22102    3.51947
    site 22:
         3.69780    0.03529    0.63939
        -0.43810    3.76252   -0.14196
        -0.21109   -0.16659    3.60549
    site 23:
         3.37506    0.01919    0.31180
        -0.62900    3.53452    0.20861
        -0.42855    0.02588    3.63331
    site 24:
         3.48801   -0.32206   -0.36634
         0.24637    3.59483   -0.07013
         0.46075   -0.12847    3.42552
    site 25:
         3.37575   -0.09418   -0.21326
         0.06860    3.16662   -0.17810
         0.64746    0.02719    3.60418
  Z* charge neutrality: 3.625e-4 e pre-enforcement
```

Its mean ε∞ is 2.8294, and its Born charges differ from the first run's by at most 0.001 e.

The mean of ε∞ is 2.83 ± 0.01. Worked out again, it changes by 0.001 with the field's response from the other k-mesh.

The mean static permittivity is 8.16 ± 0.07. Worked out again, it changes by 0.067 with every frequency raised by 0.31%, as the tests moved the first frozen mode, with its noise added in quadrature; by 0.001 with the field's response from the other k-mesh. In quadrature those give 0.067.

The error bars are numerical, and rounded up. They leave out the functional's own error, which is usually the larger, and all effects of temperature.


```
Our DFT code, HSE06 with spin, ε∞ and the Born charges: 26 atoms (P1 at rest), 3×3×2 k-points, 500 eV, 169 s on one NVIDIA GB200 GPU
Our DFT code, HSE06 with spin, ε∞ and the Born charges on the finer mesh: 26 atoms (P1 at rest), 4×4×2 k-points, 500 eV, 3.9 min on one NVIDIA GB200 GPU
```

### Limits

The static value is harmonic, at 0 K and fixed cell shape, and leaves out any conduction by ions or electrons.

## Infrared spectrum and reflectivity: polymorph S9 of VCo5F20

### The lines

A vibration absorbs infrared light if it moves charge. Its dipole p is the sum over the atoms of the Born charge times the mass-weighted eigenvector over the root of the mass. The modes are from r²SCAN+rVV10 with a Hubbard U of 4.9 eV on Co and the Born charges from HSE06, both in our DFT code. A line's strength, averaged over directions, is 974.88 |p|² in km/mol of cells, with p in e/√amu. For the strongest, at 536 cm⁻¹ (A), that is 974.88 × 2.19872 = 2143.5 km/mol, and the cell holds one formula unit.

The log of the vibrations tells of the spins and the U.

| cm⁻¹ | µm | Symmetry | Strength (km/mol per formula unit) | Share of all (%) | Share along x, y, z (%) | Kinetic energy and motion |
| --- | --- | --- | --- | --- | --- | --- |
| 56.5 | 177.0 | A | 0.130 | 0.0 | 14 31 55 | F 50%, Co 48% |
| 58.7 | 170.3 | A | 1.53 | 0.0 | 0 3 97 | F 50%, Co 47% |
| 66.0 | 151.6 | A | 1.17 | 0.0 | 16 77 7 | F 57%, Co 25%, V 18% |
| 80.7 | 124.0 | A | 5.47 | 0.1 | 77 2 22 | F 62%, Co 27% |
| 91.4 | 109.4 | A | 3.07 | 0.0 | 50 35 15 | F 84% |
| 99.2 | 100.8 | A | 6.47 | 0.1 | 5 0 95 | F 77% |
| 112.4 | 88.9 | A | 12.9 | 0.1 | 4 6 89 | F 76%, Co 21% |
| 116.8 | 85.6 | A | 3.22 | 0.0 | 31 69 0 | F 86% |
| 119.5 | 83.7 | A | 9.56 | 0.1 | 36 3 60 | F 66%, Co 32% |
| 130.9 | 76.4 | A | 19.0 | 0.2 | 10 7 83 | F 84%, Co 16% |
| 132.5 | 75.5 | A | 17.9 | 0.2 | 5 71 24 | F 81%, Co 18% |
| 138.7 | 72.1 | A | 204 | 1.9 | 14 0 85 | F 88% |
| 141.2 | 70.8 | A | 58.6 | 0.6 | 27 8 65 | F 86% |
| 143.0 | 69.9 | A | 58.5 | 0.6 | 1 6 93 | F 74%, Co 22% |
| 152.6 | 65.5 | A | 27.2 | 0.3 | 28 0 71 | F 90% |
| 157.0 | 63.7 | A | 37.5 | 0.4 | 16 11 73 | F 88% |
| 160.6 | 62.3 | A | 0.962 | 0.0 | 61 39 1 | F 81%, Co 18% |
| 166.8 | 60.0 | A | 58.1 | 0.5 | 85 7 8 | F 64%, Co 34% |
| 170.2 | 58.7 | A | 64.4 | 0.6 | 30 69 1 | F 93% |
| 173.1 | 57.8 | A | 30.7 | 0.3 | 92 8 0 | F 86% |
| 181.4 | 55.1 | A | 50.0 | 0.5 | 71 24 5 | F 80%, Co 19% |
| 182.2 | 54.9 | A | 34.3 | 0.3 | 23 10 67 | F 71%, Co 29% |
| 187.0 | 53.5 | A | 57.2 | 0.5 | 38 5 57 | F 87% |
| 194.3 | 51.5 | A | 27.7 | 0.3 | 81 16 4 | F 85% |
| 200.2 | 49.9 | A | 81.6 | 0.8 | 83 4 13 | F 77%, Co 22% |
| 207.9 | 48.1 | A | 98.6 | 0.9 | 0 16 84 | F 71%, Co 26% |
| 215.3 | 46.4 | A | 3.81 | 0.0 | 59 3 38 | F 77%, Co 23% |
| 220.0 | 45.5 | A | 248 | 2.3 | 9 34 57 | F 84%, Co 15% |
| 227.3 | 44.0 | A | 113 | 1.1 | 20 78 2 | F 63%, Co 35% |
| 231.2 | 43.3 | A | 199 | 1.9 | 54 46 0 | F 63%, Co 37% |
| 235.6 | 42.5 | A | 104 | 1.0 | 71 8 21 | F 85% |
| 237.6 | 42.1 | A | 134 | 1.3 | 22 67 11 | F 79%, Co 19% |
| 241.9 | 41.3 | A | 56.2 | 0.5 | 42 39 19 | F 82% |
| 246.7 | 40.5 | A | 31.2 | 0.3 | 15 8 77 | F 91% |
| 254.9 | 39.2 | A | 58.2 | 0.5 | 2 98 0 | F 78%, Co 20% |
| 265.1 | 37.7 | A | 75.1 | 0.7 | 8 18 75 | F 87% |
| 269.6 | 37.1 | A | 61.3 | 0.6 | 0 0 100 | F 75%, Co 24% |
| 274.2 | 36.5 | A | 61.9 | 0.6 | 29 4 67 | F 78%, Co 19% |
| 282.7 | 35.4 | A | 37.0 | 0.3 | 65 20 15 | F 79%, Co 18% |
| 286.7 | 34.9 | A | 105 | 1.0 | 81 9 9 | F 87% |
| 289.8 | 34.5 | A | 53.6 | 0.5 | 84 11 5 | F 77% |
| 299.6 | 33.4 | A | 55.6 | 0.5 | 8 1 91 | F 92% |
| 313.6 | 31.9 | A | 55.1 | 0.5 | 8 28 64 | F 72%, V 22% |
| 323.3 | 30.9 | A | 48.0 | 0.5 | 100 0 0 | F 80% |
| 324.1 | 30.9 | A | 146 | 1.4 | 11 41 48 | F 84% |
| 325.2 | 30.7 | A | 58.0 | 0.5 | 35 1 64 | F 93% |
| 330.9 | 30.2 | A | 68.0 | 0.6 | 73 24 4 | F 91% |
| 340.7 | 29.4 | A | 154 | 1.4 | 67 1 32 | F 82%, Co 15% |
| 346.1 | 28.9 | A | 28.7 | 0.3 | 33 0 67 | F 82% |
| 361.9 | 27.6 | A | 109 | 1.0 | 49 12 39 | F 87% |
| 376.3 | 26.6 | A | 246 | 2.3 | 0 40 60 | F 51%, Co 48%; stretches Co–F |
| 381.7 | 26.2 | A | 67.2 | 0.6 | 51 34 15 | Co 58%, F 42%; stretches Co–F |
| 388.3 | 25.8 | A | 116 | 1.1 | 7 67 26 | F 64%, Co 35%; stretches Co–F |
| 394.2 | 25.4 | A | 156 | 1.5 | 7 17 75 | Co 65%, F 35%; stretches Co–F |
| 394.9 | 25.3 | A | 126 | 1.2 | 82 18 1 | F 74%, Co 26%; stretches Co–F |
| 414.0 | 24.2 | A | 46.5 | 0.4 | 87 3 11 | F 63%, Co 37%; stretches Co–F |
| 417.8 | 23.9 | A | 5.37 | 0.1 | 28 42 30 | F 86%; stretches Co–F |
| 448.3 | 22.3 | A | 122 | 1.1 | 13 4 82 | F 92%; stretches Co–F |
| 471.0 | 21.2 | A | 247 | 2.3 | 64 12 24 | F 94%; stretches Co–F and V–F |
| 498.2 | 20.1 | A | 145 | 1.4 | 38 50 12 | F 83%, Co 17%; stretches Co–F |
| 507.0 | 19.7 | A | 620 | 5.8 | 17 62 21 | F 84%, Co 15%; stretches Co–F |
| 514.1 | 19.5 | A | 595 | 5.6 | 51 47 2 | F 83%, Co 17%; stretches Co–F |
| 519.1 | 19.3 | A | 361 | 3.4 | 73 27 0 | F 85%, Co 15%; stretches Co–F |
| 536.0 | 18.7 | A | 2143 | 20.2 | 15 20 64 | F 75%, Co 18%; stretches Co–F |
| 550.9 | 18.2 | A | 356 | 3.3 | 49 3 48 | F 89%; stretches Co–F and V–F |
| 561.3 | 17.8 | A | 553 | 5.2 | 46 38 16 | F 75%, Co 24%; stretches Co–F |
| 563.6 | 17.7 | A | 76.6 | 0.7 | 0 60 39 | F 92%; stretches Co–F |
| 605.3 | 16.5 | A | 56.5 | 0.5 | 37 5 58 | F 94%; stretches Co–F |
| 617.2 | 16.2 | A | 108 | 1.0 | 14 44 43 | F 94%; stretches Co–F |
| 643.6 | 15.5 | A | 75.2 | 0.7 | 62 36 2 | F 72%, V 18%; stretches Co–F and V–F |
| 697.0 | 14.3 | A | 88.8 | 0.8 | 21 74 6 | F 95%; stretches V–F |
| 700.3 | 14.3 | A | 143 | 1.3 | 20 5 76 | F 76%, Co 24%; stretches Co–F |
| 719.2 | 13.9 | A | 200 | 1.9 | 24 74 2 | F 76%, Co 24%; stretches Co–F |
| 773.8 | 12.9 | A | 392 | 3.7 | 11 89 0 | F 70%, V 30%; stretches V–F |
| 784.2 | 12.8 | A | 545 | 5.1 | 47 28 25 | F 61%, V 38%; stretches V–F |

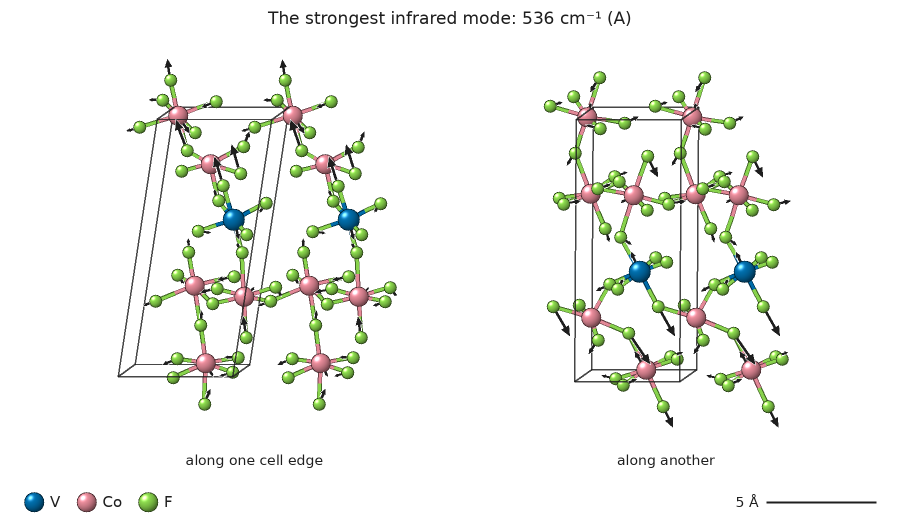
The strongest infrared mode of polymorph S9 of VCo5F20, at 536 cm⁻¹ (A). Its kinetic energy and motion: F 75%, Co 18%; stretches Co–F. The arrows give the atoms' displacements, much enlarged and seen along two edges of the cell. Those under 15% of the largest are left out.

### The spectrum

A line's oscillator tensor is S(αβ) = 4π(e²/4πε₀) p(α) p(β)/V, with e²/4πε₀ = 14.400 eV Å and V = 305.90 Å³, times 521.47² to put it in cm⁻². With ε∞, from the permittivity's run, in the last row:

| cm⁻¹ | S xx | yy | zz | yz | xz | xy |
| --- | --- | --- | --- | --- | --- | --- |
| 56.5 | 3 | 7 | 12 | -9 | 6 | -4 |
| 58.7 | 0 | 8 | 245 | 46 | -2 | 0 |
| 66.0 | 31 | 148 | 14 | 46 | -21 | -67 |
| 80.7 | 692 | 16 | 194 | 55 | -367 | -105 |
| 91.4 | 253 | 179 | 74 | 115 | -137 | -213 |
| 99.2 | 57 | 1 | 1009 | 30 | 240 | 7 |
| 112.4 | 91 | 134 | 1910 | -506 | 417 | -110 |
| 116.8 | 162 | 368 | 0 | 0 | 0 | 245 |
| 119.5 | 573 | 50 | 954 | -218 | 739 | -169 |
| 130.9 | 310 | 234 | 2597 | 779 | -897 | -269 |
| 132.5 | 142 | 2103 | 712 | -1224 | 318 | -547 |
| 138.7 | 4816 | 113 | 28746 | -1800 | 11766 | -737 |
| 141.2 | 2622 | 789 | 6253 | 2221 | -4049 | -1438 |
| 143.0 | 60 | 595 | 9006 | -2314 | -734 | 189 |
| 152.6 | 1267 | 17 | 3212 | 234 | 2017 | 147 |
| 157.0 | 985 | 692 | 4504 | 1765 | -2107 | -826 |
| 160.6 | 96 | 61 | 1 | -8 | 10 | -77 |
| 166.8 | 8105 | 706 | 768 | 736 | -2495 | -2392 |
| 170.2 | 3213 | 7317 | 104 | 872 | -578 | -4848 |
| 173.1 | 4663 | 386 | 18 | -84 | 290 | -1341 |
| 181.4 | 5893 | 1941 | 420 | 903 | 1574 | 3382 |
| 182.2 | 1302 | 581 | 3780 | 1482 | 2218 | 870 |
| 187.0 | 3580 | 452 | 5399 | -1562 | -4396 | 1272 |
| 194.3 | 3684 | 713 | 172 | 351 | 797 | 1621 |
| 200.2 | 11230 | 502 | 1733 | -933 | 4411 | -2375 |
| 207.9 | 15 | 2628 | 13625 | -5984 | -449 | 197 |
| 215.3 | 371 | 18 | 241 | 65 | -299 | -81 |
| 220.0 | 3633 | 13784 | 23536 | -18011 | 9247 | -7076 |
| 227.3 | 3772 | 14584 | 348 | -2251 | -1145 | 7417 |
| 231.2 | 17803 | 14953 | 8 | 353 | 386 | 16316 |
| 235.6 | 12208 | 1350 | 3632 | -2214 | 6659 | -4060 |
| 237.6 | 4858 | 14738 | 2511 | -6083 | 3492 | -8461 |
| 241.9 | 3902 | 3635 | 1731 | 2508 | -2599 | -3766 |
| 246.7 | 770 | 421 | 3957 | -1290 | 1745 | -569 |
| 254.9 | 196 | 9398 | 2 | -129 | 19 | -1358 |
| 265.1 | 951 | 2205 | 9238 | -4513 | 2964 | -1448 |
| 269.6 | 2 | 0 | 10109 | 36 | -131 | 0 |
| 274.2 | 2964 | 448 | 6800 | 1745 | -4490 | -1152 |
| 282.7 | 3989 | 1217 | 904 | -1049 | 1899 | -2203 |
| 286.7 | 14020 | 1600 | 1639 | -1619 | -4793 | 4737 |
| 289.8 | 7466 | 979 | 405 | 630 | 1739 | 2704 |
| 299.6 | 717 | 64 | 8397 | 731 | -2454 | -214 |
| 313.6 | 744 | 2529 | 5814 | -3835 | -2080 | 1372 |
| 323.3 | 7884 | 21 | 7 | 12 | -235 | -409 |
| 324.1 | 2662 | 9750 | 11604 | 10637 | -5558 | -5095 |
| 325.2 | 3367 | 74 | 6123 | 674 | -4541 | -500 |
| 330.9 | 8159 | 2646 | 416 | 1049 | -1841 | -4647 |
| 340.7 | 17053 | 208 | 8135 | 1300 | -11779 | -1882 |
| 346.1 | 1573 | 3 | 3155 | 89 | 2228 | 63 |
| 361.9 | 8749 | 2171 | 6989 | 3895 | -7820 | -4358 |
| 376.3 | 23 | 16246 | 24372 | 19898 | 750 | 612 |
| 381.7 | 5691 | 3775 | 1628 | -2479 | -3044 | 4635 |
| 388.3 | 1344 | 12789 | 5059 | -8043 | 2607 | -4146 |
| 394.2 | 1850 | 4482 | 19339 | 9310 | 5982 | 2880 |
| 394.9 | 16931 | 3636 | 192 | -836 | -1804 | 7846 |
| 414.0 | 6654 | 201 | 822 | 406 | -2339 | -1157 |
| 417.8 | 247 | 371 | 268 | 315 | -257 | -303 |
| 448.3 | 2681 | 866 | 16603 | 3792 | -6672 | -1524 |
| 471.0 | 26060 | 5062 | 9698 | -7007 | -15898 | 11486 |
| 498.2 | 9080 | 11957 | 2868 | 5856 | 5103 | 10420 |
| 507.0 | 17578 | 62965 | 21719 | 36980 | -19539 | -33268 |
| 514.1 | 50221 | 46383 | 1606 | -8632 | -8982 | 48264 |
| 519.1 | 43548 | 15944 | 127 | 1425 | 2355 | 26350 |
| 536.0 | 54030 | 71545 | 228105 | -127749 | 111016 | -62173 |
| 550.9 | 28553 | 1926 | 28184 | 7368 | 28368 | 7416 |
| 561.3 | 41690 | 34831 | 14791 | 22698 | -24832 | -38107 |
| 563.6 | 38 | 7647 | 4960 | -6159 | -433 | 537 |
| 605.3 | 3418 | 478 | 5431 | -1610 | -4308 | 1278 |
| 617.2 | 2415 | 7782 | 7575 | 7678 | 4277 | 4335 |
| 643.6 | 7641 | 4529 | 245 | -1054 | 1370 | -5882 |
| 697.0 | 3031 | 10800 | 816 | -2969 | -1573 | 5722 |
| 700.3 | 4671 | 1071 | 17806 | 4366 | 9120 | 2236 |
| 719.2 | 8061 | 24421 | 558 | 3690 | 2120 | 14031 |
| 773.8 | 7203 | 57232 | 227 | -3602 | -1278 | 20304 |
| 784.2 | 42557 | 24816 | 22538 | 23650 | -30971 | -32498 |
| ε∞ | 2.787 | 2.826 | 2.872 | -0.045 | 0.075 | -0.042 |

Each line is a damped oscillator, which adds S/(ω₀² − ω² − iγω) to ε∞. A harmonic calculation gives no γ, so for drawing and tabulating the curves it is set to 3 cm⁻¹ plus 2% of ω₀, which is a setting and not a result. The peaks' heights rest on that, and their areas don't. With the complex index N = √ε, the reflectivity at normal incidence is |(N − 1)/(N + 1)|² and the absorption coefficient is 4πω Im N, with ω in cm⁻¹. Where a line is strong enough for its longitudinal frequency to lie well above it compared with the damping, the real part of the permittivity along its polarisation is negative over much of the range between the two, so light of that polarisation is strongly reflected there (a reststrahlen band), with a peak reflectivity that depends on the assumed damping. The permittivity has off-diagonal entries, which mix the polarisations, so these curves from its diagonal are approximate.

| cm⁻¹ | ε xx (real, imaginary) | ε yy (real, imaginary) | ε zz (real, imaginary) | Reflectivity along x, y, z (%) | Mean absorption (cm⁻¹) |
| --- | --- | --- | --- | --- | --- |
| 10 | 7.82, 0.01 | 6.71, 0.01 | 9.98, 0.01 | 22.4 19.6 27.0 | 0.203 |
| 20 | 7.86, 0.02 | 6.73, 0.01 | 10.06, 0.03 | 22.5 19.7 27.1 | 0.836 |
| 30 | 7.92, 0.03 | 6.77, 0.02 | 10.19, 0.05 | 22.6 19.8 27.4 | 2.00 |
| 40 | 8.02, 0.04 | 6.84, 0.03 | 10.41, 0.08 | 22.9 20.0 27.8 | 3.98 |
| 50 | 8.17, 0.06 | 6.94, 0.04 | 10.78, 0.15 | 23.2 20.2 28.4 | 8.51 |
| 60 | 8.39, 0.09 | 7.09, 0.13 | 10.43, 0.86 | 23.7 20.6 27.9 | 43.6 |
| 70 | 8.69, 0.18 | 6.85, 0.17 | 11.19, 0.23 | 24.4 20.0 29.1 | 28.9 |
| 80 | 9.09, 1.86 | 7.18, 0.13 | 11.99, 0.75 | 25.8 20.8 30.5 | 147 |
| 90 | 8.65, 0.67 | 7.48, 0.39 | 12.92, 0.62 | 24.3 21.6 31.9 | 103 |
| 100 | 8.85, 0.35 | 7.51, 0.15 | 13.14, 2.42 | 24.7 21.7 32.7 | 176 |
| 110 | 9.78, 0.44 | 8.11, 0.36 | 16.22, 2.67 | 26.6 23.1 36.7 | 214 |
| 120 | 10.03, 1.40 | 8.03, 0.63 | 16.55, 3.37 | 27.3 23.0 37.3 | 374 |
| 130 | 12.04, 1.63 | 9.57, 2.18 | 25.19, 8.76 | 30.8 26.9 46.2 | 787 |
| 140 | 9.00, 8.21 | 7.85, 1.88 | 2.98, 42.12 | 33.9 23.3 63.9 | 3534 |
| 150 | 9.81, 2.32 | 8.05, 0.76 | -2.77, 7.64 | 27.4 23.1 47.2 | 1782 |
| 160 | 12.06, 3.28 | 9.37, 1.46 | -1.67, 4.53 | 31.6 26.1 39.8 | 1682 |
| 170 | 8.17, 9.92 | 8.47, 7.66 | 3.46, 2.00 | 36.2 32.6 12.8 | 2322 |
| 180 | 8.24, 7.58 | 7.09, 2.89 | 7.97, 4.17 | 32.3 22.9 26.4 | 1858 |
| 190 | 6.03, 4.99 | 7.54, 1.42 | 4.04, 4.05 | 25.3 22.2 20.7 | 1688 |
| 200 | 4.93, 9.75 | 9.53, 1.73 | 8.89, 4.04 | 35.8 26.6 27.6 | 2238 |
| 210 | 5.35, 2.38 | 11.33, 3.43 | 4.75, 9.22 | 18.3 30.7 34.8 | 2360 |
| 220 | 9.22, 4.98 | 12.93, 11.99 | 2.95, 15.90 | 29.3 40.9 47.0 | 4513 |
| 230 | 9.88, 14.31 | 5.13, 16.72 | 1.12, 3.61 | 42.7 46.7 20.8 | 5374 |
| 240 | -3.39, 8.68 | -3.92, 10.36 | 2.10, 4.14 | 50.0 52.3 21.2 | 6421 |
| 250 | -0.31, 2.22 | 0.23, 3.96 | 2.65, 2.68 | 24.5 26.3 14.2 | 3398 |
| 260 | 2.93, 1.34 | -1.08, 3.00 | 6.74, 3.34 | 9.3 34.2 22.9 | 2689 |
| 270 | 5.15, 1.99 | 0.65, 1.40 | 2.59, 8.23 | 17.1 9.7 34.1 | 3208 |
| 280 | 6.97, 4.25 | 2.36, 1.23 | 1.02, 2.97 | 25.0 7.2 17.8 | 2566 |
| 290 | 0.27, 7.41 | 2.27, 1.35 | 3.15, 2.15 | 36.4 7.5 12.7 | 3520 |
| 300 | 1.72, 1.93 | 3.33, 0.66 | 3.61, 4.08 | 10.0 9.0 20.5 | 2256 |
| 310 | 4.31, 1.51 | 4.60, 1.19 | 4.86, 2.75 | 13.8 14.2 18.1 | 1602 |
| 320 | 6.65, 3.92 | 5.07, 2.53 | 5.55, 4.43 | 23.9 18.0 23.4 | 2892 |
| 330 | 3.43, 5.52 | 2.46, 2.39 | 1.63, 3.65 | 25.5 12.7 19.7 | 4177 |
| 340 | 2.43, 6.51 | 3.28, 0.84 | 3.42, 3.83 | 29.5 9.1 19.5 | 3789 |
| 350 | 1.00, 2.33 | 4.44, 0.66 | 3.02, 2.12 | 14.1 13.0 12.3 | 2361 |
| 360 | 2.88, 2.94 | 5.58, 1.31 | 5.07, 2.95 | 15.5 17.2 19.0 | 2555 |
| 370 | 2.52, 1.56 | 6.82, 2.52 | 6.07, 3.80 | 9.0 21.8 22.7 | 2612 |
| 380 | 4.11, 2.40 | 4.00, 4.92 | 1.84, 5.83 | 15.5 23.5 28.2 | 4958 |
| 390 | 4.39, 3.57 | 2.25, 4.89 | 2.83, 5.18 | 19.5 24.1 24.6 | 5371 |
| 400 | 1.03, 2.95 | 1.10, 1.93 | -0.34, 2.99 | 17.7 11.1 26.9 | 5140 |
| 410 | 2.68, 1.83 | 2.55, 0.76 | 1.66, 1.16 | 10.4 6.3 5.4 | 2053 |
| 420 | 2.35, 1.25 | 3.38, 0.55 | 2.82, 0.84 | 7.3 9.1 7.4 | 1395 |
| 430 | 3.48, 0.68 | 4.11, 0.43 | 4.01, 0.80 | 9.6 11.7 11.7 | 877 |
| 440 | 4.53, 0.77 | 4.81, 0.48 | 5.37, 1.54 | 13.4 14.1 16.9 | 1139 |
| 450 | 5.19, 1.24 | 5.41, 0.66 | 3.86, 3.40 | 16.0 16.1 18.3 | 2287 |
| 460 | 6.55, 1.68 | 6.28, 0.80 | 4.42, 1.51 | 20.1 18.7 14.2 | 1618 |
| 470 | 6.24, 5.04 | 7.04, 1.64 | 5.23, 2.43 | 25.6 21.3 18.1 | 3485 |
| 480 | 4.70, 2.46 | 7.94, 1.58 | 5.47, 1.47 | 17.0 23.3 17.1 | 2293 |
| 490 | 7.29, 2.49 | 10.43, 2.96 | 7.34, 1.65 | 22.8 29.0 22.0 | 2489 |
| 500 | 9.17, 5.23 | 12.30, 8.17 | 9.22, 3.36 | 29.6 36.4 27.3 | 5210 |
| 510 | 9.11, 10.92 | 5.31, 14.78 | 8.66, 5.26 | 38.0 44.1 29.0 | 10118 |
| 520 | -0.05, 12.47 | -0.98, 9.81 | 12.48, 6.02 | 46.0 44.1 34.4 | 12324 |
| 530 | 1.25, 7.96 | 2.39, 8.28 | 17.71, 18.50 | 35.5 34.4 48.2 | 12424 |
| 540 | -2.36, 8.34 | -4.20, 8.93 | -9.99, 24.64 | 46.3 52.7 65.4 | 20983 |
| 550 | -1.25, 7.25 | -1.95, 4.21 | -9.28, 10.42 | 41.0 41.7 66.0 | 16813 |
| 560 | -3.21, 7.44 | -1.35, 6.25 | -7.72, 6.12 | 48.8 39.9 68.0 | 17149 |
| 570 | -4.97, 3.13 | -3.80, 2.98 | -6.51, 2.85 | 67.3 60.5 76.3 | 16751 |
| 580 | -3.04, 1.31 | -2.14, 1.21 | -4.29, 1.42 | 70.9 62.5 78.2 | 13114 |
| 590 | -1.75, 0.82 | -0.95, 0.74 | -2.76, 1.00 | 65.8 51.2 73.9 | 10090 |
| 600 | -0.87, 0.79 | -0.10, 0.64 | -1.67, 1.10 | 46.9 22.4 57.3 | 7474 |
| 610 | -0.56, 0.79 | 0.52, 0.84 | -1.41, 1.28 | 37.1 6.7 49.0 | 6756 |
| 620 | -0.25, 0.65 | 0.31, 1.06 | -1.49, 1.17 | 28.4 11.1 52.7 | 6799 |
| 630 | 0.23, 0.52 | 0.64, 0.57 | -1.06, 0.55 | 10.9 3.5 62.1 | 4765 |
| 640 | 0.55, 0.87 | 1.05, 0.68 | -0.54, 0.37 | 6.6 2.4 55.1 | 4225 |
| 650 | 0.21, 0.65 | 1.03, 0.53 | -0.14, 0.29 | 11.6 1.5 37.0 | 3336 |
| 660 | 0.55, 0.33 | 1.40, 0.34 | 0.22, 0.26 | 3.1 1.2 11.5 | 1672 |
| 670 | 0.90, 0.27 | 1.79, 0.34 | 0.57, 0.28 | 0.5 2.4 2.6 | 1242 |
| 680 | 1.22, 0.30 | 2.21, 0.45 | 0.94, 0.38 | 0.7 4.3 0.9 | 1355 |
| 690 | 1.54, 0.50 | 2.63, 0.90 | 1.34, 0.78 | 2.1 6.9 2.9 | 2301 |
| 700 | 1.40, 0.86 | 2.26, 1.39 | 0.77, 1.68 | 3.4 7.6 10.9 | 4475 |
| 710 | 1.40, 0.68 | 2.53, 1.41 | 0.14, 0.80 | 2.5 8.4 13.5 | 3823 |
| 720 | 1.28, 0.87 | 1.73, 2.27 | 0.47, 0.39 | 3.4 12.0 4.5 | 4169 |
| 730 | 1.27, 0.46 | 1.31, 1.10 | 0.76, 0.25 | 1.3 4.9 0.9 | 2414 |
| 740 | 1.60, 0.33 | 1.97, 0.73 | 1.01, 0.20 | 1.8 4.1 0.2 | 1507 |
| 750 | 1.96, 0.38 | 2.68, 0.86 | 1.24, 0.21 | 3.2 7.0 0.5 | 1536 |
| 760 | 2.38, 0.62 | 3.52, 1.61 | 1.50, 0.29 | 5.3 11.8 1.3 | 2343 |
| 770 | 2.78, 1.39 | 3.40, 4.07 | 1.79, 0.55 | 9.0 20.3 3.0 | 5105 |
| 780 | 2.19, 2.83 | 0.12, 4.23 | 1.73, 1.36 | 14.8 27.9 6.6 | 8993 |
| 790 | -0.10, 2.25 | -1.03, 2.25 | 0.56, 1.16 | 22.1 34.3 8.7 | 9967 |
| 800 | 0.07, 0.84 | -0.46, 0.93 | 0.65, 0.45 | 15.4 30.9 2.6 | 5869 |
| 810 | 0.51, 0.40 | 0.11, 0.49 | 0.90, 0.22 | 4.1 15.3 0.4 | 2798 |
| 820 | 0.80, 0.24 | 0.49, 0.30 | 1.08, 0.14 | 0.7 3.9 0.1 | 1395 |
| 830 | 1.01, 0.16 | 0.75, 0.21 | 1.21, 0.10 | 0.2 0.8 0.3 | 848 |
| 840 | 1.16, 0.12 | 0.95, 0.16 | 1.32, 0.08 | 0.2 0.2 0.5 | 588 |
| 850 | 1.28, 0.09 | 1.11, 0.12 | 1.40, 0.06 | 0.4 0.1 0.7 | 442 |
| 860 | 1.38, 0.07 | 1.23, 0.10 | 1.48, 0.05 | 0.7 0.3 1.0 | 350 |
| 870 | 1.46, 0.06 | 1.34, 0.08 | 1.54, 0.04 | 0.9 0.6 1.2 | 288 |
| 880 | 1.53, 0.05 | 1.43, 0.07 | 1.60, 0.04 | 1.1 0.8 1.4 | 243 |
| 890 | 1.59, 0.05 | 1.51, 0.06 | 1.65, 0.04 | 1.3 1.1 1.6 | 210 |
| 900 | 1.64, 0.04 | 1.57, 0.05 | 1.70, 0.03 | 1.5 1.3 1.7 | 184 |
| 910 | 1.69, 0.04 | 1.64, 0.05 | 1.74, 0.03 | 1.7 1.5 1.9 | 164 |
| 920 | 1.74, 0.03 | 1.69, 0.04 | 1.78, 0.03 | 1.9 1.7 2.1 | 148 |
| 930 | 1.78, 0.03 | 1.74, 0.04 | 1.82, 0.02 | 2.0 1.9 2.2 | 134 |
| 940 | 1.82, 0.03 | 1.79, 0.03 | 1.85, 0.02 | 2.2 2.1 2.3 | 123 |
| 950 | 1.85, 0.02 | 1.83, 0.03 | 1.88, 0.02 | 2.3 2.2 2.5 | 113 |

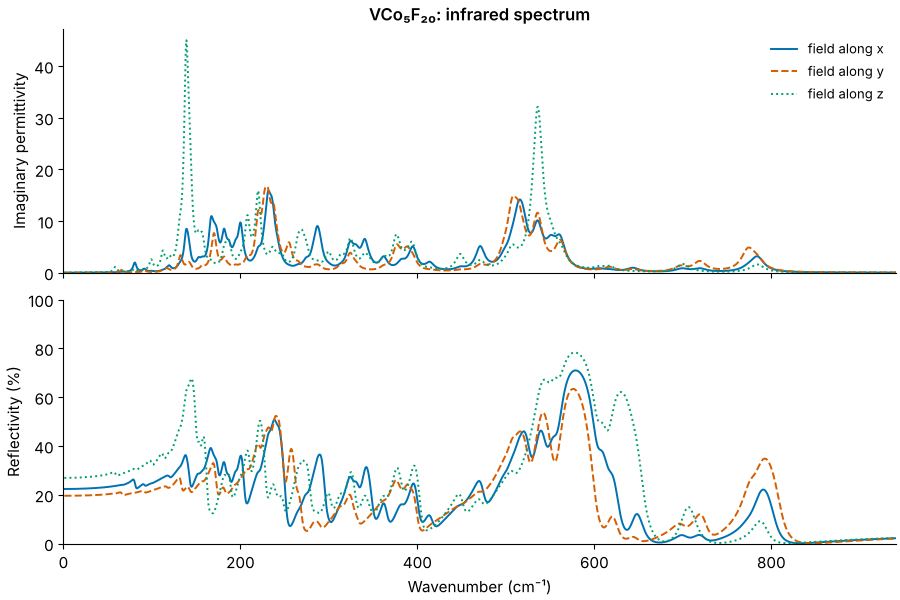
The imaginary permittivity (top) and the reflectivity at normal incidence (bottom) of polymorph S9 of VCo5F20, for light polarised along each Cartesian axis. Each line has an assumed width of 3 cm⁻¹ plus 2% of its frequency.

Without damping, the widest bands of negative permittivity are 562–602 cm⁻¹ along x and z; 564–600 cm⁻¹ along y.

### Error bars

The whole strength is 10623 ± 1 km/mol per formula unit. Worked out again, it changes by 0.3 with the field's response from the other k-mesh.

The error bars are numerical, and rounded up. They leave out the functional's own error, which is usually the larger, and all effects of temperature.

### Limits

Widths are assumed. Overtones, combinations, free carriers and the shifts that a powder's grains cause are left out.

## Raman spectrum: polymorph S9 of VCo5F20

### The Raman tensors

A vibration scatters light if it changes the polarisability. The modes are from r²SCAN+rVV10 with a Hubbard U of 4.9 eV on Co. Each allowed mode was frozen in, by 0.03 Å for the atom that moves most and in both senses, and ε∞ was calculated for both in HSE06, in our DFT code, on a mesh of 3×3×2 k-points. The slope of the polarisability is V/4π times that of ε∞, and was averaged over the symmetry. This took the place of third-order perturbation theory, which was used only without spin.

The log of the vibrations tells of the spins and the U.

Our DFT code returned these values of ε∞, as xx, yy, zz, yz, xz and xy, with the normal coordinate Q in Å √amu:

| cm⁻¹ | Symmetry | Q | At +Q | At −Q |
| --- | --- | --- | --- | --- |
| 56.5 | A | 0.5401 | 2.788025 2.826682 2.870535 -0.048264 0.075345 -0.042789 | 2.785852 2.824776 2.874472 -0.042709 0.073697 -0.041409 |
| 58.7 | A | 0.5418 | 2.786096 2.825642 2.872046 -0.046142 0.073275 -0.041849 | 2.787968 2.825959 2.872957 -0.044809 0.075794 -0.042277 |
| 66.0 | A | 0.4541 | 2.787696 2.827232 2.872708 -0.044368 0.074799 -0.041569 | 2.786165 2.824225 2.872185 -0.046587 0.074237 -0.042566 |
| 80.7 | A | 0.3345 | 2.786473 2.826044 2.872091 -0.045255 0.076033 -0.042456 | 2.787506 2.825448 2.872712 -0.045766 0.073043 -0.041816 |
| 91.4 | A | 0.2933 | 2.788533 2.823923 2.872123 -0.046105 0.076062 -0.041836 | 2.785609 2.827771 2.872798 -0.044916 0.072995 -0.042373 |
| 99.2 | A | 0.3566 | 2.785714 2.827812 2.871872 -0.044763 0.074437 -0.042098 | 2.788334 2.823727 2.873111 -0.046253 0.074644 -0.042038 |
| 112.4 | A | 0.2604 | 2.785140 2.826595 2.875619 -0.044619 0.074397 -0.041302 | 2.788848 2.824868 2.869267 -0.046384 0.074697 -0.042931 |
| 116.8 | A | 0.2471 | 2.787522 2.825075 2.874268 -0.046649 0.073396 -0.042180 | 2.786511 2.826511 2.870632 -0.044347 0.075656 -0.041911 |
| 119.5 | A | 0.3253 | 2.786809 2.828388 2.871740 -0.046933 0.074019 -0.043412 | 2.787297 2.823360 2.873339 -0.044060 0.075014 -0.040699 |
| 130.9 | A | 0.2414 | 2.787026 2.828021 2.873316 -0.046277 0.075439 -0.043074 | 2.786965 2.823555 2.871584 -0.044721 0.073543 -0.041216 |
| 132.5 | A | 0.2290 | 2.785722 2.826505 2.871842 -0.049035 0.075282 -0.043175 | 2.788245 2.825110 2.872960 -0.041992 0.073778 -0.040990 |
| 138.7 | A | 0.2553 | 2.787114 2.825392 2.872609 -0.047032 0.074399 -0.041691 | 2.786907 2.826172 2.872210 -0.044018 0.074624 -0.042524 |
| 141.2 | A | 0.2308 | 2.787289 2.824109 2.872369 -0.044395 0.077260 -0.043281 | 2.786699 2.827463 2.872558 -0.046648 0.071770 -0.040895 |
| 143.0 | A | 0.3188 | 2.789787 2.829064 2.868240 -0.047003 0.071366 -0.042028 | 2.784458 2.822904 2.876163 -0.044126 0.077560 -0.042382 |
| 152.6 | A | 0.3646 | 2.788418 2.829785 2.872219 -0.043809 0.074949 -0.042532 | 2.786093 2.822152 2.873120 -0.047166 0.074112 -0.041613 |
| 157.0 | A | 0.2878 | 2.786327 2.824131 2.872459 -0.043900 0.072382 -0.041532 | 2.787753 2.827830 2.872262 -0.047476 0.076873 -0.042911 |
| 160.6 | A | 0.2814 | 2.784164 2.828005 2.871747 -0.043539 0.069434 -0.042359 | 2.790182 2.824043 2.872980 -0.047588 0.079583 -0.042118 |
| 166.8 | A | 0.4510 | 2.787102 2.824450 2.872044 -0.044872 0.076226 -0.043298 | 2.787067 2.827621 2.873489 -0.045926 0.072680 -0.041109 |
| 170.2 | A | 0.2361 | 2.784645 2.826694 2.872753 -0.047229 0.074001 -0.042797 | 2.789479 2.824928 2.872187 -0.043847 0.075101 -0.041506 |
| 173.1 | A | 0.2187 | 2.787941 2.828280 2.871221 -0.046170 0.074658 -0.043274 | 2.785956 2.823219 2.873743 -0.044803 0.074366 -0.040906 |
| 181.4 | A | 0.3048 | 2.784579 2.825078 2.872853 -0.044607 0.075836 -0.042648 | 2.789661 2.826879 2.872279 -0.046376 0.073276 -0.041175 |
| 182.2 | A | 0.3686 | 2.784938 2.825747 2.876194 -0.046017 0.074946 -0.044747 | 2.789234 2.826793 2.868326 -0.044814 0.073512 -0.039760 |
| 187.0 | A | 0.3552 | 2.786627 2.824890 2.872623 -0.047426 0.074818 -0.043185 | 2.788072 2.827400 2.872548 -0.043569 0.074109 -0.041111 |
| 194.3 | A | 0.3492 | 2.784831 2.826444 2.868402 -0.046833 0.070952 -0.043382 | 2.789599 2.825679 2.876532 -0.044305 0.078001 -0.041010 |
| 200.2 | A | 0.3532 | 2.789379 2.825089 2.873855 -0.046705 0.077603 -0.042958 | 2.785160 2.827353 2.871388 -0.044378 0.071406 -0.041010 |
| 207.9 | A | 0.3336 | 2.786818 2.827871 2.873941 -0.046440 0.072994 -0.042816 | 2.787579 2.824057 2.871530 -0.044623 0.076240 -0.041476 |
| 215.3 | A | 0.3248 | 2.789093 2.828382 2.870122 -0.043036 0.071988 -0.043592 | 2.785073 2.824088 2.874433 -0.048143 0.076891 -0.040787 |
| 220.0 | A | 0.3063 | 2.788136 2.823654 2.873582 -0.048804 0.077137 -0.042812 | 2.786182 2.828547 2.871246 -0.042185 0.071705 -0.041149 |
| 227.3 | A | 0.3148 | 2.790493 2.826587 2.872551 -0.044043 0.077550 -0.040947 | 2.783963 2.825434 2.872478 -0.047042 0.071456 -0.042930 |
| 231.2 | A | 0.3951 | 2.787470 2.826263 2.868309 -0.043182 0.074367 -0.041052 | 2.787857 2.826453 2.876854 -0.047653 0.074502 -0.043497 |
| 235.6 | A | 0.2882 | 2.788558 2.825889 2.869222 -0.043193 0.072288 -0.040873 | 2.785788 2.826572 2.875314 -0.047844 0.076565 -0.043312 |
| 237.6 | A | 0.3470 | 2.790246 2.828244 2.872029 -0.045943 0.079803 -0.043300 | 2.784613 2.824036 2.873063 -0.045173 0.069255 -0.040984 |
| 241.9 | A | 0.3646 | 2.788433 2.823064 2.873255 -0.048445 0.076724 -0.042895 | 2.786641 2.829778 2.871638 -0.042416 0.072026 -0.041382 |
| 246.7 | A | 0.2665 | 2.784422 2.824027 2.875501 -0.049595 0.082726 -0.040866 | 2.790564 2.829552 2.867736 -0.042041 0.066012 -0.044843 |
| 254.9 | A | 0.3239 | 2.791209 2.825647 2.878897 -0.045381 0.073152 -0.046648 | 2.783864 2.826944 2.866445 -0.045744 0.076136 -0.037178 |
| 265.1 | A | 0.3266 | 2.784609 2.827055 2.873550 -0.044382 0.074036 -0.041525 | 2.789807 2.825140 2.871676 -0.046315 0.074816 -0.042209 |
| 269.6 | A | 0.3706 | 2.783732 2.823278 2.863977 -0.044221 0.072805 -0.044545 | 2.791255 2.829101 2.881833 -0.046714 0.076335 -0.039610 |
| 274.2 | A | 0.2845 | 2.789385 2.826024 2.871751 -0.044168 0.077685 -0.040970 | 2.784989 2.825820 2.873414 -0.046793 0.071229 -0.043113 |
| 282.7 | A | 0.2999 | 2.786957 2.824706 2.871732 -0.044051 0.075065 -0.042522 | 2.787348 2.827414 2.873828 -0.046690 0.074012 -0.041442 |
| 286.7 | A | 0.4056 | 2.790509 2.829606 2.875255 -0.042832 0.067172 -0.041012 | 2.784676 2.824504 2.869500 -0.047845 0.081631 -0.042536 |
| 289.8 | A | 0.2948 | 2.789432 2.832217 2.865215 -0.041901 0.077283 -0.040887 | 2.784510 2.819918 2.880167 -0.048995 0.071701 -0.042784 |
| 299.6 | A | 0.3022 | 2.789721 2.824704 2.867083 -0.044476 0.074517 -0.042328 | 2.784803 2.828461 2.877746 -0.046014 0.074207 -0.041066 |
| 313.6 | A | 0.4029 | 2.785896 2.833553 2.875356 -0.044365 0.073945 -0.043250 | 2.789481 2.818891 2.870933 -0.046586 0.074677 -0.040858 |
| 323.3 | A | 0.2481 | 2.783563 2.826796 2.868900 -0.044079 0.073954 -0.041861 | 2.790616 2.824899 2.876336 -0.046985 0.075120 -0.042405 |
| 324.1 | A | 0.2978 | 2.786999 2.826276 2.879076 -0.043486 0.077511 -0.039132 | 2.787673 2.826066 2.865782 -0.047828 0.071235 -0.045634 |
| 325.2 | A | 0.3567 | 2.790181 2.817670 2.875775 -0.042002 0.070062 -0.044901 | 2.784650 2.834436 2.869998 -0.049224 0.078931 -0.039348 |
| 330.9 | A | 0.2571 | 2.791032 2.826287 2.871407 -0.041982 0.075141 -0.041281 | 2.783594 2.826027 2.873734 -0.049086 0.073799 -0.043176 |
| 340.7 | A | 0.3493 | 2.786822 2.819238 2.867565 -0.044200 0.078306 -0.041953 | 2.788225 2.833627 2.877620 -0.046794 0.070323 -0.042885 |
| 346.1 | A | 0.2173 | 2.789982 2.825042 2.872026 -0.047880 0.074668 -0.044416 | 2.784055 2.826603 2.872891 -0.043196 0.074257 -0.039896 |
| 361.9 | A | 0.2359 | 2.791604 2.826592 2.870928 -0.049228 0.078671 -0.043658 | 2.782774 2.825254 2.874277 -0.041776 0.070211 -0.040853 |
| 376.3 | A | 0.4354 | 2.790538 2.822017 2.871298 -0.048817 0.075963 -0.041868 | 2.785013 2.830530 2.874003 -0.042152 0.072760 -0.042386 |
| 381.7 | A | 0.3907 | 2.789041 2.830460 2.872338 -0.046719 0.075091 -0.042892 | 2.785989 2.822465 2.872760 -0.044207 0.073827 -0.041284 |
| 388.3 | A | 0.3483 | 2.784844 2.822746 2.864962 -0.047941 0.074408 -0.043161 | 2.789720 2.829179 2.880441 -0.043191 0.074623 -0.041217 |
| 394.2 | A | 0.4588 | 2.784146 2.827075 2.876684 -0.046754 0.073153 -0.044126 | 2.791876 2.827471 2.869563 -0.044004 0.075455 -0.039725 |
| 394.9 | A | 0.2366 | 2.787181 2.829928 2.878675 -0.042382 0.075411 -0.041903 | 2.786838 2.821769 2.866453 -0.048452 0.073570 -0.042157 |
| 414.0 | A | 0.4144 | 2.790418 2.826558 2.869667 -0.046741 0.074172 -0.040983 | 2.783980 2.826309 2.876843 -0.040641 0.075793 -0.030527 |
| 417.8 | A | 0.2878 | 2.791873 2.833630 2.876480 -0.039257 0.075812 -0.029406 | 2.780848 2.818317 2.870241 -0.047381 0.073985 -0.040173 |
| 448.3 | A | 0.2258 | 2.779615 2.822173 2.867486 -0.042068 0.074690 -0.043543 | 2.794435 2.829393 2.877115 -0.049000 0.074422 -0.040761 |
| 471.0 | A | 0.1797 | 2.791213 2.828606 2.873828 -0.045311 0.075887 -0.041804 | 2.781689 2.822271 2.870082 -0.045379 0.073308 -0.042694 |
| 498.2 | A | 0.2011 | 2.782961 2.818429 2.868404 -0.045359 0.077657 -0.043038 | 2.790661 2.832745 2.876092 -0.045592 0.071385 -0.041071 |
| 507.0 | A | 0.1976 | 2.787528 2.825479 2.872191 -0.044141 0.072800 -0.043333 | 2.785281 2.824994 2.871010 -0.046404 0.075570 -0.040319 |
| 514.1 | A | 0.2066 | 2.785742 2.825668 2.873812 -0.046296 0.073206 -0.043235 | 2.787168 2.823687 2.870615 -0.044631 0.075720 -0.041324 |
| 519.1 | A | 0.2203 | 2.784489 2.823326 2.873684 -0.044697 0.074823 -0.041651 | 2.788338 2.827009 2.870879 -0.046116 0.074383 -0.042918 |
| 536.0 | A | 0.2749 | 2.787886 2.825155 2.876362 -0.048809 0.076578 -0.042753 | 2.784577 2.824559 2.867860 -0.042084 0.071836 -0.041016 |
| 550.9 | A | 0.2112 | 2.789294 2.825834 2.877510 -0.048625 0.076845 -0.041507 | 2.784697 2.825603 2.867224 -0.042423 0.072144 -0.042680 |
| 561.3 | A | 0.2277 | 2.786284 2.826549 2.877877 -0.045791 0.075229 -0.041268 | 2.785110 2.823700 2.866286 -0.045016 0.073292 -0.042152 |
| 563.6 | A | 0.2870 | 2.783271 2.827338 2.857743 -0.043290 0.073005 -0.038340 | 2.791757 2.825219 2.891999 -0.048053 0.076138 -0.046251 |
| 605.3 | A | 0.2937 | 2.779196 2.815517 2.866464 -0.046847 0.073479 -0.037938 | 2.801599 2.843322 2.880897 -0.044793 0.076239 -0.047327 |
| 617.2 | A | 0.2842 | 2.781510 2.819859 2.862741 -0.046463 0.076034 -0.040427 | 2.798350 2.838098 2.886593 -0.045242 0.073041 -0.044769 |
| 643.6 | A | 0.2774 | 2.795687 2.831856 2.861792 -0.045001 0.077913 -0.044051 | 2.780287 2.821418 2.888589 -0.046668 0.071510 -0.040313 |
| 697.0 | A | 0.1909 | 2.796735 2.841588 2.887053 -0.043517 0.075280 -0.045266 | 2.777464 2.810605 2.858316 -0.047372 0.073741 -0.039229 |
| 700.3 | A | 0.1564 | 2.790522 2.827481 2.883756 -0.046341 0.077129 -0.042423 | 2.783603 2.824130 2.862170 -0.044699 0.072178 -0.041832 |
| 719.2 | A | 0.1581 | 2.783936 2.815462 2.867812 -0.049306 0.072038 -0.045145 | 2.790185 2.836468 2.877439 -0.041578 0.077182 -0.038777 |
| 773.8 | A | 0.1852 | 2.797985 2.833993 2.880214 -0.047103 0.072696 -0.038051 | 2.776065 2.817413 2.864524 -0.043878 0.076136 -0.046029 |
| 784.2 | A | 0.2723 | 2.795167 2.829964 2.881627 -0.048325 0.072033 -0.036447 | 2.779017 2.822417 2.864123 -0.042597 0.076959 -0.047730 |

So the Raman tensors, in Å²/√amu, are as follows, with one for each partner of a degenerate mode.

| cm⁻¹ | Symmetry | xx | yy | zz | yz | xz | xy |
| --- | --- | --- | --- | --- | --- | --- | --- |
| 56.5 | A | 0.049 | 0.043 | -0.089 | -0.125 | 0.037 | -0.031 |
| 58.7 | A | -0.042 | -0.007 | -0.020 | -0.030 | -0.057 | 0.010 |
| 66.0 | A | 0.041 | 0.081 | 0.014 | 0.060 | 0.015 | 0.027 |
| 80.7 | A | -0.038 | 0.022 | -0.023 | 0.018 | 0.109 | -0.023 |
| 91.4 | A | 0.121 | -0.160 | -0.028 | -0.049 | 0.128 | 0.022 |
| 99.2 | A | -0.089 | 0.139 | -0.042 | 0.051 | -0.007 | -0.002 |
| 112.4 | A | -0.173 | 0.081 | 0.297 | 0.082 | -0.014 | 0.076 |
| 116.8 | A | 0.050 | -0.071 | 0.179 | -0.114 | -0.111 | -0.013 |
| 119.5 | A | -0.018 | 0.188 | -0.060 | -0.108 | -0.037 | -0.102 |
| 130.9 | A | 0.003 | 0.225 | 0.087 | -0.078 | 0.095 | -0.094 |
| 132.5 | A | -0.134 | 0.074 | -0.059 | -0.375 | 0.081 | -0.116 |
| 138.7 | A | 0.010 | -0.037 | 0.019 | -0.143 | -0.011 | 0.040 |
| 141.2 | A | 0.031 | -0.177 | -0.010 | 0.119 | 0.290 | -0.126 |
| 143.0 | A | 0.203 | 0.235 | -0.303 | -0.110 | -0.237 | 0.014 |
| 152.6 | A | 0.078 | 0.255 | -0.030 | 0.112 | 0.028 | -0.031 |
| 157.0 | A | -0.060 | -0.156 | 0.008 | 0.152 | -0.191 | 0.058 |
| 160.6 | A | -0.260 | 0.171 | -0.053 | 0.176 | -0.440 | -0.010 |
| 166.8 | A | 0.001 | -0.086 | -0.039 | 0.028 | 0.096 | -0.059 |
| 170.2 | A | -0.249 | 0.091 | 0.029 | -0.175 | -0.056 | -0.067 |
| 173.1 | A | 0.110 | 0.282 | -0.140 | -0.076 | 0.016 | -0.132 |
| 181.4 | A | -0.203 | -0.072 | 0.023 | 0.070 | 0.103 | -0.059 |
| 182.2 | A | -0.142 | -0.035 | 0.260 | -0.040 | 0.048 | -0.165 |
| 187.0 | A | -0.050 | -0.086 | 0.003 | -0.132 | 0.024 | -0.071 |
| 194.3 | A | -0.166 | 0.027 | -0.283 | -0.088 | -0.246 | -0.083 |
| 200.2 | A | 0.145 | -0.078 | 0.085 | -0.080 | 0.214 | -0.067 |
| 207.9 | A | -0.028 | 0.139 | 0.088 | -0.066 | -0.118 | -0.049 |
| 215.3 | A | 0.151 | 0.161 | -0.162 | 0.192 | -0.184 | -0.105 |
| 220.0 | A | 0.078 | -0.194 | 0.093 | -0.264 | 0.216 | -0.066 |
| 227.3 | A | 0.252 | 0.045 | 0.003 | 0.116 | 0.236 | 0.077 |
| 231.2 | A | -0.012 | -0.006 | -0.263 | 0.138 | -0.005 | 0.075 |
| 235.6 | A | 0.117 | -0.029 | -0.257 | 0.197 | -0.181 | 0.103 |
| 237.6 | A | 0.198 | 0.148 | -0.036 | -0.027 | 0.371 | -0.081 |
| 241.9 | A | 0.060 | -0.224 | 0.054 | -0.202 | 0.158 | -0.050 |
| 246.7 | A | -0.281 | -0.252 | 0.355 | -0.345 | 0.764 | 0.182 |
| 254.9 | A | 0.276 | -0.049 | 0.468 | 0.013 | -0.112 | -0.356 |
| 265.1 | A | -0.194 | 0.071 | 0.070 | 0.072 | -0.028 | 0.025 |
| 269.6 | A | -0.247 | -0.191 | -0.586 | 0.082 | -0.116 | -0.162 |
| 274.2 | A | 0.188 | 0.009 | -0.071 | 0.112 | 0.276 | 0.092 |
| 282.7 | A | -0.016 | -0.110 | -0.085 | 0.107 | 0.043 | -0.044 |
| 286.7 | A | 0.175 | 0.153 | 0.173 | 0.151 | -0.435 | 0.046 |
| 289.8 | A | 0.203 | 0.508 | -0.617 | 0.293 | 0.231 | 0.078 |
| 299.6 | A | 0.198 | -0.151 | -0.429 | 0.062 | 0.012 | -0.051 |
| 313.6 | A | -0.108 | 0.443 | 0.134 | 0.068 | -0.023 | -0.072 |
| 323.3 | A | -0.346 | 0.093 | -0.365 | 0.143 | -0.058 | 0.027 |
| 324.1 | A | -0.028 | 0.009 | 0.543 | 0.177 | 0.257 | 0.266 |
| 325.2 | A | 0.189 | -0.572 | 0.197 | 0.247 | -0.303 | -0.189 |
| 330.9 | A | 0.352 | 0.012 | -0.110 | 0.337 | 0.062 | 0.090 |
| 340.7 | A | -0.049 | -0.501 | -0.350 | 0.090 | 0.279 | 0.032 |
| 346.1 | A | 0.332 | -0.087 | -0.048 | -0.263 | 0.025 | -0.253 |
| 361.9 | A | 0.456 | 0.069 | -0.173 | -0.385 | 0.438 | -0.145 |
| 376.3 | A | 0.154 | -0.238 | -0.076 | -0.187 | 0.090 | 0.014 |
| 381.7 | A | 0.095 | 0.249 | -0.013 | -0.078 | 0.039 | -0.050 |
| 388.3 | A | -0.170 | -0.225 | -0.541 | -0.166 | -0.008 | -0.068 |
| 394.2 | A | -0.205 | -0.011 | 0.189 | -0.073 | -0.061 | -0.117 |
| 394.9 | A | 0.018 | 0.420 | 0.629 | 0.313 | 0.094 | 0.013 |
| 414.0 | A | 0.189 | 0.007 | -0.211 | -0.179 | -0.048 | -0.307 |
| 417.8 | A | 0.466 | 0.648 | 0.264 | 0.343 | 0.078 | 0.455 |
| 448.3 | A | -0.799 | -0.389 | -0.519 | 0.374 | 0.014 | -0.150 |
| 471.0 | A | 0.645 | 0.429 | 0.254 | 0.005 | 0.174 | 0.060 |
| 498.2 | A | -0.466 | -0.866 | -0.465 | 0.014 | 0.379 | -0.119 |
| 507.0 | A | 0.138 | 0.030 | 0.073 | 0.140 | -0.171 | -0.186 |
| 514.1 | A | -0.084 | 0.117 | 0.188 | -0.098 | -0.148 | -0.113 |
| 519.1 | A | -0.213 | -0.203 | 0.155 | 0.079 | 0.024 | 0.070 |
| 536.0 | A | 0.147 | 0.026 | 0.376 | -0.299 | 0.211 | -0.077 |
| 550.9 | A | 0.265 | 0.013 | 0.593 | -0.357 | 0.271 | 0.068 |
| 561.3 | A | 0.063 | 0.152 | 0.619 | -0.042 | 0.104 | 0.047 |
| 563.6 | A | -0.360 | 0.090 | -1.453 | 0.202 | -0.134 | 0.335 |
| 605.3 | A | -0.928 | -1.152 | -0.598 | -0.085 | -0.115 | 0.389 |
| 617.2 | A | -0.721 | -0.781 | -1.022 | -0.052 | 0.128 | 0.186 |
| 643.6 | A | 0.676 | 0.458 | -1.176 | 0.074 | 0.280 | -0.164 |
| 697.0 | A | 1.228 | 1.975 | 1.832 | 0.246 | 0.098 | -0.385 |
| 700.3 | A | 0.538 | 0.261 | 1.680 | -0.128 | 0.385 | -0.046 |
| 719.2 | A | -0.481 | -1.618 | -0.741 | -0.595 | -0.396 | -0.491 |
| 773.8 | A | 1.441 | 1.090 | 1.031 | -0.212 | -0.226 | 0.524 |
| 784.2 | A | 0.722 | 0.337 | 0.782 | -0.256 | -0.220 | 0.504 |

### The lines of a powder

A powder sees only a tensor's mean a and its anisotropy γ, summed in squares over any partners. The activity, here for each primitive cell, is 45a² + 7γ², and the depolarisation ratio is 3γ²/(45a² + 4γ²), which is 0.75 unless the mode keeps the whole symmetry. For the strongest line, at 697 cm⁻¹ (A), a² = 2.8173 and γ² = 1.1256 Å⁴/amu, so 45a² + 7γ² = 134.66. A line's area is the activity times (ν₀ − ν)⁴ (n + 1)/ν, where ν₀ is the laser's 18,797 cm⁻¹ and n is the mode's occupation, here 0.037 at 300 K. These modes include polar ones. Light that is sent straight back makes a wave along its own path, whose field mixes those modes and moves some of their scattering to other frequencies. So the waves were found for 300 directions, and each one's scattering was shared among the modes that it is made of, with a weight of 1/(1 + (Δ/15 cm⁻¹)⁴) for its distance Δ from each. That usually lowers a polar line's activity, and mixing can raise it. The depolarisation ratios are those of the plain tensors. For this line the activity that is seen becomes 110.86. As the share of the light that is sent straight back, this line's is 33.8 × 10⁻⁹ per cm and steradian.

| cm⁻¹ | Symmetry | a² | γ² | Activity (Å⁴/amu) | Activity seen | Depolarisation | Area (strongest = 100) | Kinetic energy and motion |
| --- | --- | --- | --- | --- | --- | --- | --- | --- |
| 56.5 | A | 0 | 0.0723 | 0.506 | 0.510 | 0.75 | 26.5 | F 50%, Co 48% |
| 58.7 | A | 0.0005 | 0.0135 | 0.119 | 0.125 | 0.52 | 6.0 | F 50%, Co 47% |
| 66.0 | A | 0.0020 | 0.0168 | 0.210 | 0.208 | 0.32 | 8.1 | F 57%, Co 25%, V 18% |
| 80.7 | A | 0.0002 | 0.0411 | 0.295 | 0.269 | 0.72 | 7.2 | F 62%, Co 27% |
| 91.4 | A | 0.0005 | 0.117 | 0.840 | 0.812 | 0.72 | 17.3 | F 84% |
| 99.2 | A | 0 | 0.0517 | 0.362 | 0.362 | 0.75 | 6.7 | F 77% |
| 112.4 | A | 0.0046 | 0.204 | 1.64 | 1.54 | 0.60 | 22.6 | F 76%, Co 21% |
| 116.8 | A | 0.0028 | 0.123 | 0.988 | 0.990 | 0.60 | 13.6 | F 86% |
| 119.5 | A | 0.0013 | 0.123 | 0.919 | 0.914 | 0.67 | 12.1 | F 66%, Co 32% |
| 130.9 | A | 0.0111 | 0.109 | 1.26 | 1.21 | 0.35 | 13.6 | F 84%, Co 16% |
| 132.5 | A | 0.0016 | 0.514 | 3.67 | 3.68 | 0.72 | 40.5 | F 81%, Co 18% |
| 138.7 | A | 0 | 0.0696 | 0.487 | 1.15 | 0.75 | 11.6 | F 88% |
| 141.2 | A | 0.0027 | 0.379 | 2.77 | 2.46 | 0.69 | 24.2 | F 86% |
| 143.0 | A | 0.0021 | 0.478 | 3.44 | 2.41 | 0.72 | 23.2 | F 74%, Co 22% |
| 152.6 | A | 0.0102 | 0.105 | 1.19 | 1.31 | 0.36 | 11.3 | F 90% |
| 157.0 | A | 0.0048 | 0.208 | 1.68 | 1.74 | 0.60 | 14.3 | F 88% |
| 160.6 | A | 0.0022 | 0.814 | 5.80 | 5.76 | 0.73 | 45.5 | F 81%, Co 18% |
| 166.8 | A | 0.0017 | 0.0460 | 0.399 | 0.857 | 0.53 | 6.4 | F 64%, Co 34% |
| 170.2 | A | 0.0018 | 0.213 | 1.57 | 1.31 | 0.68 | 9.4 | F 93% |
| 173.1 | A | 0.0070 | 0.206 | 1.76 | 1.96 | 0.54 | 13.7 | F 86% |
| 181.4 | A | 0.0071 | 0.0952 | 0.984 | 0.979 | 0.41 | 6.3 | F 80%, Co 19% |
| 182.2 | A | 0.0008 | 0.223 | 1.59 | 1.23 | 0.72 | 7.8 | F 71%, Co 29% |
| 187.0 | A | 0.0020 | 0.0753 | 0.615 | 0.699 | 0.58 | 4.3 | F 87% |
| 194.3 | A | 0.0199 | 0.299 | 2.99 | 2.85 | 0.43 | 16.3 | F 85% |
| 200.2 | A | 0.0026 | 0.210 | 1.59 | 1.40 | 0.66 | 7.6 | F 77%, Co 22% |
| 207.9 | A | 0.0044 | 0.0842 | 0.788 | 1.02 | 0.47 | 5.2 | F 71%, Co 26% |
| 215.3 | A | 0.0025 | 0.346 | 2.54 | 2.64 | 0.69 | 12.8 | F 77%, Co 23% |
| 220.0 | A | 0.0001 | 0.440 | 3.08 | 2.63 | 0.75 | 12.3 | F 84%, Co 15% |
| 227.3 | A | 0.0100 | 0.279 | 2.40 | 2.24 | 0.53 | 10.0 | F 63%, Co 35% |
| 231.2 | A | 0.0088 | 0.139 | 1.37 | 2.03 | 0.44 | 8.8 | F 63%, Co 37% |
| 235.6 | A | 0.0032 | 0.353 | 2.62 | 2.96 | 0.68 | 12.5 | F 85% |
| 237.6 | A | 0.0106 | 0.480 | 3.84 | 3.51 | 0.60 | 14.6 | F 79%, Co 19% |
| 241.9 | A | 0.0014 | 0.283 | 2.04 | 3.84 | 0.71 | 15.5 | F 82% |
| 246.7 | A | 0.0035 | 2.59 | 18.3 | 12.4 | 0.74 | 48.5 | F 91% |
| 254.9 | A | 0.0537 | 0.622 | 6.77 | 5.57 | 0.38 | 20.7 | F 78%, Co 20% |
| 265.1 | A | 0.0003 | 0.0896 | 0.641 | 1.87 | 0.72 | 6.5 | F 87% |
| 269.6 | A | 0.117 | 0.276 | 7.19 | 5.81 | 0.13 | 19.8 | F 75%, Co 24% |
| 274.2 | A | 0.0018 | 0.345 | 2.49 | 2.48 | 0.71 | 8.2 | F 78%, Co 19% |
| 282.7 | A | 0.0049 | 0.0527 | 0.591 | 1.59 | 0.37 | 5.0 | F 79%, Co 18% |
| 286.7 | A | 0.0279 | 0.642 | 5.75 | 5.67 | 0.50 | 17.6 | F 87% |
| 289.8 | A | 0.0010 | 1.45 | 10.2 | 8.36 | 0.74 | 25.5 | F 77% |
| 299.6 | A | 0.0163 | 0.316 | 2.95 | 3.45 | 0.48 | 10.0 | F 92% |
| 313.6 | A | 0.0244 | 0.260 | 2.92 | 2.90 | 0.37 | 7.9 | F 72%, V 22% |
| 323.3 | A | 0.0424 | 0.275 | 3.83 | 4.14 | 0.27 | 10.7 | F 80% |
| 324.1 | A | 0.0305 | 0.811 | 7.05 | 6.26 | 0.53 | 16.1 | F 84% |
| 325.2 | A | 0.0039 | 1.15 | 8.23 | 7.61 | 0.72 | 19.5 | F 93% |
| 330.9 | A | 0.0072 | 0.549 | 4.17 | 4.06 | 0.65 | 10.1 | F 91% |
| 340.7 | A | 0.0901 | 0.420 | 6.99 | 5.78 | 0.22 | 13.8 | F 82%, Co 15% |
| 346.1 | A | 0.0043 | 0.563 | 4.14 | 4.61 | 0.69 | 10.8 | F 82% |
| 361.9 | A | 0.0137 | 1.38 | 10.3 | 9.18 | 0.67 | 20.1 | F 87% |
| 376.3 | A | 0.0028 | 0.246 | 1.85 | 2.35 | 0.66 | 4.9 | F 51%, Co 48%; stretches Co–F |
| 381.7 | A | 0.0122 | 0.0822 | 1.12 | 1.94 | 0.28 | 3.9 | Co 58%, F 42%; stretches Co–F |
| 388.3 | A | 0.0974 | 0.216 | 5.90 | 5.02 | 0.12 | 9.9 | F 64%, Co 35%; stretches Co–F |
| 394.2 | A | 0.0001 | 0.184 | 1.29 | 3.12 | 0.75 | 6.0 | Co 65%, F 35%; stretches Co–F |
| 394.9 | A | 0.126 | 0.611 | 9.96 | 7.25 | 0.23 | 14.0 | F 74%, Co 26%; stretches Co–F |
| 414.0 | A | 0 | 0.506 | 3.55 | 6.00 | 0.75 | 10.8 | F 63%, Co 37%; stretches Co–F |
| 417.8 | A | 0.211 | 1.10 | 17.2 | 15.3 | 0.24 | 27.3 | F 86%; stretches Co–F |
| 448.3 | A | 0.324 | 0.620 | 18.9 | 17.9 | 0.11 | 29.0 | F 92%; stretches Co–F |
| 471.0 | A | 0.196 | 0.218 | 10.3 | 10.6 | 0.07 | 16.1 | F 94%; stretches Co–F and V–F |
| 498.2 | A | 0.359 | 0.635 | 20.6 | 18.8 | 0.10 | 26.3 | F 83%, Co 17%; stretches Co–F |
| 507.0 | A | 0.0065 | 0.259 | 2.10 | 2.24 | 0.59 | 3.1 | F 84%, Co 15%; stretches Co–F |
| 514.1 | A | 0.0054 | 0.192 | 1.59 | 1.76 | 0.57 | 2.4 | F 83%, Co 17%; stretches Co–F |
| 519.1 | A | 0.0076 | 0.167 | 1.51 | 1.79 | 0.50 | 2.4 | F 85%, Co 15%; stretches Co–F |
| 536.0 | A | 0.0335 | 0.513 | 5.10 | 4.00 | 0.43 | 5.1 | F 75%, Co 18%; stretches Co–F |
| 550.9 | A | 0.0843 | 0.869 | 9.88 | 8.18 | 0.36 | 10.0 | F 89%; stretches Co–F and V–F |
| 561.3 | A | 0.0774 | 0.313 | 5.67 | 5.23 | 0.20 | 6.2 | F 75%, Co 24%; stretches Co–F |
| 563.6 | A | 0.330 | 2.40 | 31.6 | 28.4 | 0.29 | 33.8 | F 92%; stretches Co–F |
| 605.3 | A | 0.797 | 0.749 | 41.1 | 32.9 | 0.06 | 35.6 | F 94%; stretches Co–F |
| 617.2 | A | 0.708 | 0.237 | 33.5 | 22.9 | 0.02 | 24.2 | F 94%; stretches Co–F |
| 643.6 | A | 0.0002 | 3.40 | 23.8 | 20.1 | 0.75 | 20.1 | F 72%, V 18%; stretches Co–F and V–F |
| 697.0 | A | 2.82 | 1.13 | 135 | 111 | 0.03 | 100.0 | F 95%; stretches V–F |
| 700.3 | A | 0.683 | 2.20 | 46.1 | 51.0 | 0.17 | 45.7 | F 76%, Co 24%; stretches Co–F |
| 719.2 | A | 0.896 | 3.32 | 63.6 | 71.8 | 0.19 | 62.3 | F 76%, Co 24%; stretches Co–F |
| 773.8 | A | 1.41 | 1.26 | 72.3 | 55.0 | 0.06 | 43.5 | F 70%, V 30%; stretches V–F |
| 784.2 | A | 0.377 | 1.28 | 25.9 | 21.2 | 0.17 | 16.5 | F 61%, V 38%; stretches V–F |

The Raman tensors are static ones, which hold for a laser well below the crystal's electronic transitions. On its k-mesh, r²SCAN+rVV10+U gives a gap of 2.53 eV and a smallest direct gap of 2.54 eV. The HSE06 run for the field gives a gap of 3.49 eV on its own mesh. The laser's 2.33 eV is 0.20 eV below the smallest calculated gap, where the approach to resonance can already strengthen some lines more than others.

These gaps are only a guide to where absorption starts, since semilocal functionals tend to make gaps too small, a k-mesh can miss the band edges, and excitons are left out. The modes' frequencies and symmetries don't depend on the laser, but the strengths are those of scattering far from resonance, and a spectrum measured with this laser may have different ones.

A band gap doesn't give the energies of any transitions within the d shell of Co, which can lie below it. One near the laser's energy could change the lines' strengths.

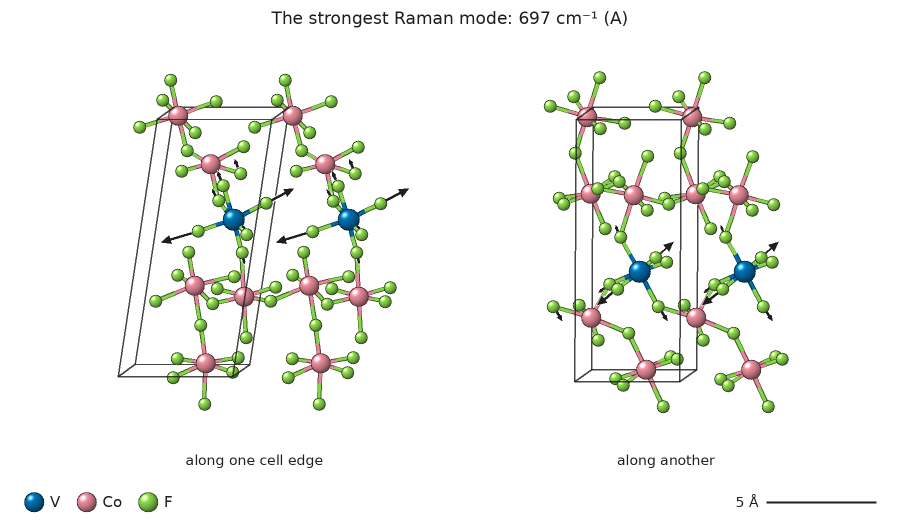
The strongest Raman mode of polymorph S9 of VCo5F20, at 697 cm⁻¹ (A). Its kinetic energy and motion: F 95%; stretches V–F. The arrows give the atoms' displacements, much enlarged and seen along two edges of the cell. Those under 15% of the largest are left out.

With each line a Lorentzian of 6 cm⁻¹, an assumed width, the spectrum's peaks are as follows, in % of the tallest.

| cm⁻¹ | Height |
| --- | --- |
| 57 | 26.0 |
| 66 | 10.3 |
| 81 | 8.5 |
| 92 | 16.8 |
| 99 | 9.9 |
| 113 | 26.5 |
| 117 | 25.7 |
| 132 | 49.6 |
| 142 | 46.7 |
| 160 | 47.7 |
| 172 | 22.5 |
| 182 | 17.0 |
| 194 | 17.9 |
| 200 | 12.4 |
| 208 | 9.7 |
| 216 | 17.2 |
| 220 | 17.6 |
| 237 | 30.6 |
| 246 | 48.6 |
| 255 | 25.1 |
| 270 | 23.1 |
| 289 | 31.4 |
| 299 | 12.6 |
| 314 | 11.2 |
| 324 | 38.7 |
| 341 | 16.3 |
| 346 | 13.8 |
| 362 | 18.0 |
| 377 | 7.1 |
| 382 | 7.5 |
| 389 | 13.0 |
| 394 | 19.0 |
| 418 | 26.6 |
| 448 | 24.4 |
| 471 | 14.1 |
| 498 | 22.3 |
| 514 | 4.1 |
| 518 | 3.7 |
| 536 | 5.4 |
| 551 | 10.6 |
| 564 | 31.6 |
| 605 | 30.6 |
| 617 | 21.9 |
| 644 | 17.3 |
| 698 | 100.0 |
| 719 | 53.1 |
| 774 | 36.7 |
| 784 | 16.4 |

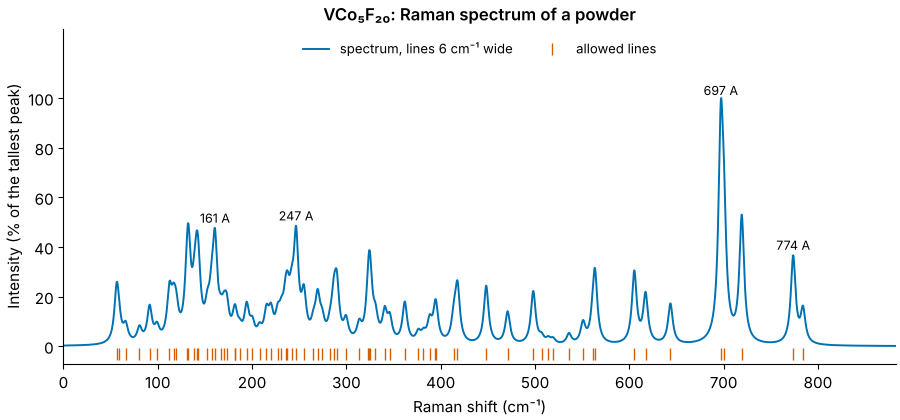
The Stokes Raman spectrum of a powder of polymorph S9 of VCo5F20, for a laser at 532 nm and 300 K, with resonance left out, with an assumed width of 6 cm⁻¹. The ticks mark every real line that symmetry allows.

### Error bars

Strong modes were repeated from a mesh of 5×4×2, which returned:

| cm⁻¹ | Symmetry | Q | At +Q | At −Q |
| --- | --- | --- | --- | --- |
| 697.0 | A | 0.1909 | 2.798621 2.843189 2.887155 -0.043339 0.075362 -0.045117 | 2.779258 2.812100 2.858411 -0.047209 0.073819 -0.039077 |
| 246.7 | A | 0.2665 | 2.786227 2.825579 2.875600 -0.049428 0.082810 -0.040713 | 2.792431 2.831094 2.867835 -0.041869 0.066088 -0.044694 |

For the mode at 697 cm⁻¹ (A), the tensor above, which is averaged over the symmetry, has a summed square of 9.202 Å⁴/amu. Times (8πQ/V)², with V = 305.90 Å³, that is 0.002265 for the change in ε∞. The repeat gives 0.002275, which differs by 1%, rounded up. For the mode at 247 cm⁻¹ (A), the tensor above, which is averaged over the symmetry, has a summed square of 1.739 Å⁴/amu. Times (8πQ/V)², with V = 305.90 Å³, that is 0.0008338 for the change in ε∞. The repeat gives 0.0008352, which differs by 1%, rounded up. The areas are uncertain by about as much.

The error bars are numerical, and rounded up. They leave out the functional's own error, which is usually the larger, and all effects of temperature.


```
Our DFT code, HSE06 with spin, ε∞ of a frozen mode: 26 atoms (P1 at rest), 3×3×2 k-points, 500 eV, 174 s (median of 150 runs) on one NVIDIA GB200 GPU
Our DFT code, HSE06 with spin, ε∞ of a frozen mode, from a finer mesh: 26 atoms (P1 at rest), 5×4×2 k-points, 500 eV, 5.6 min (median of 4 runs) on one NVIDIA GB200 GPU
```

### Limits

The polarisability is the static one. Widths are assumed, and overtones and longitudinal lines are left out.

## The vibrations under pressure: polymorph S9 of VCo5F20

The modes are from r²SCAN+rVV10 with a Hubbard U of 4.9 eV on Co, in our DFT code. The log of the vibrations tells of the spins and the U.

Pressure shortens bonds and usually raises their frequencies, and a mode that falls instead may point to a coming distortion. The elastic constants and the atoms' shifts under strain, from strained cells, gave the cell and the atoms for a small pressure of each sign. Each of those cells then had its force constants calculated as the relaxed one had, by displacements of 0.015 Å in r²SCAN+rVV10 with a Hubbard U of 4.9 eV on Co, in our DFT code.

### The squeezed cell

Its vectors, as rows in Å, are:

```
 4.8380  -0.0003  -0.0076
 0.0493   5.3033  -0.0298
 0.0627   2.0463  11.7684
```

It returned this stress in GPa, positive in tension:

```
-0.4799  -0.0005   0.0024
-0.0005  -0.4833  -0.0029
 0.0024  -0.0029  -0.4858
```

So its pressure is +0.4900 GPa from the relaxed cell's -0.0070, at a volume -1.20% from it. The largest force left on an atom is 4.0 meV/Å. Its displaced cells returned these forces in eV/Å, with the shifts in Å:

```
at rest
F1 0.00079 -0.00077 -0.00152
F2 0.00194 0.00011 0.00086
F3 -0.00171 0.00022 -0.00117
F4 -0.00022 0.00052 0.00088
F5 0.00189 0.00005 -0.00054
F6 -0.00016 -0.00031 0.00040
F7 0.00060 -0.00002 0.00184
F8 0.00183 -0.00077 -0.00157
F9 -0.00251 -0.00191 -0.00003
F10 0.00133 -0.00195 -0.00152
F11 -0.00061 -0.00089 -0.00185
F12 -0.00087 0.00119 0.00093
F13 0.00136 -0.00098 -0.00074
F14 0.00085 0.00201 0.00150
F15 -0.00178 0.00017 -0.00102
F16 -0.00037 -0.00095 0.00051
F17 0.00136 -0.00005 0.00062
F18 -0.00246 0.00044 -0.00145
F19 -0.00218 0.00025 -0.00337
F20 -0.00080 0.00208 0.00077
V1 0.00240 0.00069 0.00264
Co1 -0.00095 -0.00034 0.00157
Co2 -0.00007 0.00010 0.00024
Co3 -0.00024 0.00059 0.00099
Co4 0.00023 0.00017 0.00151
Co5 0.00035 0.00036 -0.00046

F1 moved by 0.01500 0.00000 -0.00002
F1 -0.12339 0.01426 -0.07609
F2 0.00255 -0.00324 0.00581
F3 0.00861 -0.00378 -0.00657
F4 -0.00046 0.00314 -0.00691
F5 0.00208 -0.00030 0.00208
F6 -0.00036 -0.00033 0.00191
F7 0.00135 -0.00024 0.00332
F8 0.00177 -0.00073 -0.00067
F9 0.02484 0.00464 0.01425
F10 -0.00468 -0.00083 -0.00350
F11 0.00852 -0.00423 0.00555
F12 -0.00238 0.00177 0.00348
F13 0.00441 0.00234 -0.00329
F14 0.00154 0.00226 0.00235
F15 -0.00175 0.00014 -0.00012
F16 -0.00006 -0.00030 0.00282
F17 0.00130 0.00019 0.00145
F18 -0.00357 -0.00085 0.00025
F19 0.00049 0.00061 -0.00251
F20 0.00554 -0.01261 0.01092
V1 0.06370 -0.01047 0.08644
Co1 -0.00088 -0.00025 -0.00277
Co2 0.02046 0.00581 -0.02898
Co3 -0.00001 0.00048 -0.00384
Co4 -0.00511 0.00125 -0.00258
Co5 -0.00451 0.00126 -0.00282

F1 moved by -0.01500 0.00000 0.00002
F1 0.12416 -0.01541 0.06988
F2 0.00140 0.00330 -0.00412
F3 -0.01189 0.00419 0.00402
F4 0.00004 -0.00213 0.00871
F5 0.00170 0.00040 -0.00322
F6 0.00003 -0.00029 -0.00110
F7 -0.00024 0.00027 0.00027
F8 0.00189 -0.00081 -0.00247
F9 -0.02914 -0.00813 -0.01352
F10 0.00732 -0.00309 0.00029
F11 -0.00972 0.00247 -0.00933
F12 0.00056 0.00059 -0.00163
F13 -0.00157 -0.00421 0.00179
F14 0.00015 0.00177 0.00066
F15 -0.00172 0.00010 -0.00197
F16 -0.00068 -0.00156 -0.00176
F17 0.00132 -0.00016 -0.00018
F18 -0.00131 0.00168 -0.00303
F19 -0.00485 -0.00012 -0.00429
F20 -0.00715 0.01643 -0.00920
V1 -0.05879 0.01147 -0.07788
Co1 -0.00100 -0.00046 0.00588
Co2 -0.02090 -0.00551 0.02881
Co3 -0.00046 0.00070 0.00584
Co4 0.00558 -0.00088 0.00571
Co5 0.00525 -0.00061 0.00185

F1 moved by 0.00014 0.01500 -0.00008
F1 0.01520 -0.06509 0.02031
F2 -0.00047 0.00253 -0.00416
F3 -0.00490 0.00001 0.00198
F4 0.00309 0.00247 -0.00803
F5 0.00199 0.00045 -0.00182
F6 0.00010 -0.00033 -0.00059
F7 -0.00007 0.00040 0.00049
F8 0.00182 -0.00086 -0.00198
F9 0.00407 -0.00636 0.00733
F10 0.00410 -0.00292 0.01367
F11 -0.00101 0.00200 -0.00347
F12 -0.00050 0.00215 0.00478
F13 0.00751 0.00430 -0.00498
F14 0.00073 0.00254 0.00083
F15 -0.00183 0.00028 -0.00149
F16 -0.00034 -0.00164 -0.00088
F17 0.00144 -0.00024 0.00013
F18 -0.00338 -0.00070 -0.00459
F19 -0.00208 0.00971 -0.00235
F20 -0.01725 0.01534 -0.01648
V1 -0.00833 0.02999 -0.01355
Co1 -0.00060 -0.00055 0.00447
Co2 0.00169 0.00980 0.00281
Co3 -0.00050 0.00070 0.00332
Co4 -0.00094 -0.00415 0.00087
Co5 0.00046 0.00020 0.00336

F1 moved by -0.00014 -0.01500 0.00008
F1 -0.01305 0.06352 -0.02283
F2 0.00431 -0.00229 0.00581
F3 0.00150 0.00045 -0.00432
F4 -0.00357 -0.00142 0.00991
F5 0.00179 -0.00034 0.00070
F6 -0.00042 -0.00029 0.00136
F7 0.00126 -0.00043 0.00316
F8 0.00185 -0.00067 -0.00118
F9 -0.00910 0.00244 -0.00740
F10 -0.00145 -0.00103 -0.01650
F11 -0.00035 -0.00373 -0.00042
F12 -0.00121 0.00024 -0.00302
F13 -0.00466 -0.00618 0.00336
F14 0.00097 0.00149 0.00216
F15 -0.00172 0.00007 -0.00056
F16 -0.00041 -0.00026 0.00185
F17 0.00128 0.00013 0.00108
F18 -0.00155 0.00157 0.00164
F19 -0.00250 -0.00918 -0.00446
F20 0.01620 -0.01157 0.01857
V1 0.01246 -0.02815 0.01740
Co1 -0.00130 -0.00014 -0.00126
Co2 -0.00203 -0.00964 -0.00178
Co3 0.00002 0.00049 -0.00126
Co4 0.00141 0.00446 0.00222
Co5 0.00030 0.00047 -0.00426

F1 moved by 0.00008 0.00257 0.01478
F1 -0.07451 0.00947 -0.25555
F2 0.01187 -0.01323 0.01362
F3 -0.01829 0.01229 0.00285
F4 -0.01150 -0.01124 0.01862
F5 0.00169 -0.00097 0.01185
F6 -0.00223 -0.00049 0.00902
F7 0.00541 -0.00208 0.01281
F8 0.00188 -0.00041 0.00309
F9 0.01968 0.00564 -0.00324
F10 0.00329 0.01173 0.02743
F11 0.01461 -0.01129 0.02564
F12 0.00311 0.01168 0.01196
F13 -0.00686 -0.01118 0.00012
F14 0.00194 0.00240 0.00521
F15 -0.00099 -0.00046 0.00349
F16 -0.00058 0.00321 0.01353
F17 0.00057 0.00213 0.00568
F18 -0.00349 -0.00207 0.02060
F19 -0.00239 0.00245 -0.01405
F20 0.00876 -0.01652 -0.00409
V1 0.05737 0.00382 0.15365
Co1 -0.00377 0.00094 -0.02607
Co2 0.00259 0.00341 0.00507
Co3 0.00182 -0.00046 -0.02420
Co4 -0.00343 -0.00198 0.00617
Co5 -0.00654 0.00319 -0.02323

F1 moved by -0.00008 -0.00257 -0.01478
F1 0.06643 -0.00975 0.24415
F2 -0.00828 0.01372 -0.01218
F3 0.01519 -0.01198 -0.00507
F4 0.01088 0.01203 -0.01666
F5 0.00208 0.00105 -0.01289
F6 0.00191 -0.00014 -0.00819
F7 -0.00438 0.00216 -0.00931
F8 0.00174 -0.00115 -0.00621
F9 -0.02429 -0.00928 0.00274
F10 -0.00055 -0.01497 -0.02932
F11 -0.01569 0.00942 -0.02881
F12 -0.00501 -0.00962 -0.01037
F13 0.00967 0.00931 -0.00141
F14 -0.00026 0.00160 -0.00224
F15 -0.00243 0.00066 -0.00559
F16 -0.00017 -0.00504 -0.01245
F17 0.00200 -0.00203 -0.00439
F18 -0.00127 0.00293 -0.02336
F19 -0.00185 -0.00198 0.00755
F20 -0.01043 0.02057 0.00519
V1 -0.04501 -0.00455 -0.13545
Co1 0.00193 -0.00167 0.02917
Co2 -0.00104 -0.00278 -0.00982
Co3 -0.00227 0.00166 0.02614
Co4 0.00385 0.00233 -0.00356
Co5 0.00724 -0.00251 0.02233

F2 moved by 0.01500 0.00000 -0.00002
F1 0.00137 -0.00309 0.00913
F2 -0.18208 0.10172 -0.02462
F3 0.01344 -0.00573 0.00106
F4 -0.00071 0.00009 0.00130
F5 0.00767 -0.00970 0.01033
F6 0.00029 0.00036 0.00056
F7 0.00080 -0.00023 0.00212
F8 0.00070 -0.00082 -0.00096
F9 -0.00200 -0.00169 0.00009
F10 0.00119 -0.00157 -0.00104
F11 -0.00027 -0.00118 -0.00110
F12 -0.01348 -0.01391 -0.00032
F13 0.04845 0.01372 0.00460
F14 0.00089 0.00205 0.00161
F15 -0.00390 0.00192 -0.00116
F16 -0.00047 -0.00061 0.00115
F17 0.00284 -0.00221 0.00019
F18 0.01044 -0.00241 -0.01748
F19 -0.00416 -0.00413 -0.00972
F20 -0.00053 0.00155 0.00094
V1 0.00049 0.00141 -0.00178
Co1 0.00187 -0.00085 0.00602
Co2 0.10637 -0.07490 0.02833
Co3 0.00103 0.00205 -0.00490
Co4 0.00966 -0.00217 -0.00319
Co5 0.00011 0.00034 -0.00116

F2 moved by -0.01500 0.00000 0.00002
F1 0.00009 0.00160 -0.01221
F2 0.17680 -0.09497 0.02278
F3 -0.01614 0.00499 -0.00337
F4 0.00027 0.00096 0.00047
F5 -0.00401 0.01009 -0.01208
F6 -0.00058 -0.00097 0.00033
F7 -0.00021 0.00062 0.00088
F8 0.00297 -0.00081 -0.00212
F9 -0.00303 -0.00211 -0.00014
F10 0.00147 -0.00233 -0.00201
F11 -0.00094 -0.00059 -0.00257
F12 0.01216 0.01642 0.00235
F13 -0.04626 -0.01562 -0.00580
F14 0.00075 0.00196 0.00138
F15 0.00094 -0.00227 -0.00113
F16 -0.00026 -0.00117 0.00026
F17 -0.00082 0.00300 0.00127
F18 -0.01476 0.00289 0.01500
F19 -0.00006 0.00459 0.00288
F20 -0.00109 0.00262 0.00062
V1 0.00436 -0.00006 0.00699
Co1 -0.00358 -0.00008 -0.00289
Co2 -0.09726 0.06821 -0.02497
Co3 -0.00153 -0.00081 0.00699
Co4 -0.01001 0.00382 0.00696
Co5 0.00075 0.00004 0.00013

F2 moved by 0.00014 0.01500 -0.00008
F1 -0.00273 0.00173 -0.01587
F2 0.09718 -0.14534 -0.01155
F3 -0.00620 -0.00110 -0.00479
F4 0.00021 0.00099 0.00078
F5 -0.00567 0.00999 -0.01456
F6 -0.00059 -0.00102 0.00061
F7 -0.00025 0.00051 0.00099
F8 0.00272 0.00054 0.00058
F9 -0.00334 -0.00216 0.00008
F10 0.00149 -0.00240 -0.00214
F11 -0.00085 -0.00059 -0.00238
F12 0.01961 0.05100 0.00465
F13 -0.01969 -0.01776 -0.00227
F14 0.00076 0.00201 0.00153
F15 0.00101 -0.00152 -0.00487
F16 -0.00032 -0.00093 0.00058
F17 -0.00089 0.00313 0.00142
F18 -0.00706 -0.00055 0.01185
F19 -0.00293 0.00711 0.01135
F20 -0.00150 0.00324 0.00085
V1 0.00563 -0.00079 0.00721
Co1 -0.00301 0.00151 -0.00338
Co2 -0.05201 0.04643 -0.01156
Co3 -0.00161 -0.00242 0.00618
Co4 -0.02072 0.04841 0.02542
Co5 0.00075 -0.00002 -0.00071

F2 moved by -0.00014 -0.01500 0.00008
F1 0.00426 -0.00307 0.01271
F2 -0.09577 0.14383 0.00942
F3 0.00537 -0.00171 0.00284
F4 -0.00065 0.00007 0.00099
F5 0.00910 -0.00954 0.01256
F6 0.00030 0.00042 0.00030
F7 0.00071 -0.00001 0.00187
F8 0.00099 -0.00227 -0.00370
F9 -0.00170 -0.00161 -0.00012
F10 0.00117 -0.00148 -0.00091
F11 -0.00033 -0.00119 -0.00124
F12 -0.01875 -0.04694 -0.00207
F13 0.01979 0.01290 0.00006
F14 0.00088 0.00200 0.00146
F15 -0.00377 0.00099 0.00237
F16 -0.00043 -0.00086 0.00101
F17 0.00267 -0.00204 0.00014
F18 0.00268 0.00110 -0.01349
F19 -0.00141 -0.00661 -0.01778
F20 -0.00015 0.00093 0.00076
V1 -0.00071 0.00201 -0.00210
Co1 0.00118 -0.00237 0.00640
Co2 0.05519 -0.04647 0.01271
Co3 0.00116 0.00361 -0.00409
Co4 0.01812 -0.04199 -0.01971
Co5 0.00012 0.00030 -0.00040

F2 moved by 0.00008 0.00257 0.01478
F1 0.00520 -0.00533 0.00993
F2 -0.00472 -0.03632 -0.06741
F3 -0.00425 0.00105 -0.00437
F4 -0.00187 -0.00046 0.00367
F5 0.00432 -0.00377 -0.00429
F6 -0.00066 -0.00053 0.00238
F7 0.00185 -0.00052 0.00476
F8 0.00227 0.00220 0.00222
F9 -0.00294 -0.00225 0.00078
F10 0.00092 -0.00129 -0.00028
F11 0.00140 -0.00213 0.00187
F12 0.00188 0.01019 -0.00452
F13 0.00243 0.00037 -0.00270
F14 0.00114 0.00236 0.00280
F15 -0.00223 -0.00266 0.00509
F16 -0.00019 0.00001 0.00386
F17 0.00074 0.00073 0.00174
F18 -0.00820 0.00352 0.00253
F19 -0.00357 0.01098 0.00842
F20 -0.00084 0.00240 0.00177
V1 0.00140 0.00168 -0.00866
Co1 0.00062 -0.00125 -0.00710
Co2 0.02853 -0.01505 0.02346
Co3 -0.00262 0.00046 -0.00269
Co4 -0.01958 0.03530 0.03432
Co5 -0.00102 0.00032 -0.00757

F2 moved by -0.00008 -0.00257 -0.01478
F1 -0.00346 0.00365 -0.01274
F2 0.01021 0.03404 0.06994
F3 0.00086 -0.00033 0.00206
F4 0.00144 0.00151 -0.00192
F5 -0.00060 0.00396 0.00299
F6 0.00035 -0.00009 -0.00151
F7 -0.00110 0.00081 -0.00160
F8 0.00138 -0.00390 -0.00549
F9 -0.00207 -0.00155 -0.00086
F10 0.00175 -0.00262 -0.00276
F11 -0.00263 0.00036 -0.00556
F12 -0.00395 -0.00788 0.00633
F13 0.00062 -0.00225 0.00121
F14 0.00049 0.00166 0.00018
F15 -0.00082 0.00258 -0.00758
F16 -0.00055 -0.00182 -0.00260
F17 0.00146 -0.00016 -0.00034
F18 0.00368 -0.00290 -0.00479
F19 -0.00083 -0.01008 -0.01476
F20 -0.00075 0.00176 -0.00022
V1 0.00335 -0.00032 0.01397
Co1 -0.00246 0.00044 0.01022
Co2 -0.02964 0.01583 -0.02412
Co3 0.00222 0.00075 0.00473
Co4 0.01920 -0.03357 -0.03138
Co5 0.00186 0.00014 0.00660

F3 moved by 0.01500 0.00000 -0.00002
F1 0.01083 -0.00409 -0.01780
F2 0.01637 -0.00558 -0.00069
F3 -0.17004 0.10039 -0.03546
F4 -0.00010 0.00085 0.00122
F5 0.00158 -0.00198 -0.00941
F6 -0.00058 -0.00085 0.00087
F7 0.00032 0.00034 0.00182
F8 0.00261 -0.00041 -0.00145
F9 -0.00425 -0.00225 0.00094
F10 0.00118 -0.00230 -0.00207
F11 -0.00050 -0.00087 -0.00176
F12 0.04444 0.01528 0.00377
F13 -0.01220 -0.01633 -0.00241
F14 0.00083 0.00207 0.00177
F15 0.00001 -0.00157 -0.00130
F16 -0.00027 -0.00087 0.00116
F17 -0.00039 0.00226 0.00137
F18 -0.00205 -0.00280 0.01103
F19 0.00449 -0.01063 0.00368
F20 -0.00152 0.00352 -0.00002
V1 0.00756 -0.00083 0.00654
Co1 -0.00258 -0.00044 -0.00253
Co2 0.08666 -0.06254 0.03402
Co3 -0.00135 0.00011 0.00329
Co4 0.01856 -0.01051 0.00539
Co5 0.00040 0.00004 -0.00195

F3 moved by -0.01500 0.00000 0.00002
F1 -0.00953 0.00268 0.01524
F2 -0.01321 0.00690 0.00237
F3 0.17403 -0.10517 0.03701
F4 -0.00033 0.00020 0.00054
F5 0.00203 0.00227 0.00800
F6 0.00028 0.00024 0.00002
F7 0.00028 0.00005 0.00117
F8 0.00105 -0.00126 -0.00169
F9 -0.00073 -0.00156 -0.00105
F10 0.00150 -0.00161 -0.00098
F11 -0.00070 -0.00090 -0.00191
F12 -0.04573 -0.01300 -0.00222
F13 0.01446 0.01421 0.00080
F14 0.00081 0.00193 0.00123
F15 -0.00296 0.00122 -0.00109
F16 -0.00047 -0.00091 0.00025
F17 0.00240 -0.00144 0.00010
F18 -0.00239 0.00335 -0.01301
F19 -0.00875 0.01097 -0.01021
F20 -0.00004 0.00059 0.00151
V1 -0.00297 0.00231 -0.00135
Co1 0.00074 -0.00042 0.00563
Co2 -0.09431 0.06914 -0.03745
Co3 0.00097 0.00111 -0.00125
Co4 -0.01691 0.00878 -0.00262
Co5 0.00047 0.00033 0.00092

F3 moved by 0.00014 0.01500 -0.00008
F1 -0.00295 -0.00096 0.01080
F2 -0.00425 0.00209 0.00102
F3 0.10026 -0.14610 0.01368
F4 -0.00050 -0.00002 0.00088
F5 0.00063 0.00465 0.01644
F6 0.00044 0.00053 0.00020
F7 0.00042 -0.00005 0.00141
F8 0.00082 -0.00144 -0.00148
F9 -0.00319 -0.00172 0.00256
F10 0.00135 -0.00172 -0.00108
F11 -0.00064 -0.00128 -0.00173
F12 -0.01796 -0.01225 0.00117
F13 0.02047 0.04735 0.00348
F14 0.00085 0.00199 0.00135
F15 -0.00364 0.00182 -0.00079
F16 -0.00055 -0.00076 0.00076
F17 0.00287 -0.00212 -0.00006
F18 -0.00536 0.00341 -0.01769
F19 -0.01222 0.00975 -0.01135
F20 0.00102 -0.00044 -0.00224
V1 0.00011 0.00643 -0.00189
Co1 0.00172 -0.00055 0.00669
Co2 -0.05552 0.04580 -0.02190
Co3 0.00142 0.00180 -0.00365
Co4 -0.02590 0.04354 0.00319
Co5 0.00034 0.00025 0.00023

F3 moved by -0.00014 -0.01500 0.00008
F1 0.00437 -0.00057 -0.01403
F2 0.00564 0.00133 0.00025
F3 -0.10196 0.14838 -0.01348
F4 0.00009 0.00108 0.00088
F5 0.00302 -0.00431 -0.01838
F6 -0.00072 -0.00112 0.00069
F7 0.00005 0.00054 0.00143
F8 0.00288 -0.00033 -0.00162
F9 -0.00184 -0.00206 -0.00259
F10 0.00132 -0.00218 -0.00199
F11 -0.00056 -0.00049 -0.00194
F12 0.01867 0.01730 0.00152
F13 -0.02045 -0.05099 -0.00559
F14 0.00080 0.00202 0.00162
F15 0.00086 -0.00229 -0.00172
F16 -0.00021 -0.00106 0.00079
F17 -0.00107 0.00319 0.00160
F18 0.00091 -0.00308 0.01591
F19 0.00830 -0.00941 0.00484
F20 -0.00264 0.00461 0.00380
V1 0.00473 -0.00511 0.00718
Co1 -0.00359 -0.00027 -0.00355
Co2 0.05252 -0.04500 0.02091
Co3 -0.00182 -0.00064 0.00571
Co4 0.03017 -0.04957 -0.00097
Co5 0.00054 0.00004 -0.00126

F3 moved by 0.00008 0.00257 0.01478
F1 -0.00509 0.00240 0.00399
F2 0.00318 -0.00347 -0.00166
F3 -0.02089 -0.01125 -0.06551
F4 -0.00243 -0.00076 0.00379
F5 -0.00107 0.00797 0.01364
F6 -0.00070 -0.00009 0.00292
F7 0.00170 -0.00039 0.00456
F8 0.00164 -0.00086 -0.00057
F9 -0.00495 -0.00090 0.00537
F10 0.00027 -0.00043 0.00008
F11 0.00134 -0.00195 0.00209
F12 0.00202 0.00322 -0.00083
F13 0.00489 0.00570 -0.00555
F14 0.00117 0.00238 0.00289
F15 -0.00156 -0.00032 -0.00027
F16 -0.00059 0.00036 0.00436
F17 0.00107 0.00063 0.00199
F18 0.00158 -0.00504 0.01042
F19 -0.00036 -0.00257 -0.00693
F20 -0.00319 0.00243 0.00685
V1 0.00672 -0.00072 -0.01023
Co1 -0.00195 -0.00007 -0.00583
Co2 0.03308 -0.02031 0.02784
Co3 0.00163 0.00082 -0.00752
Co4 -0.01650 0.02303 0.02214
Co5 -0.00100 0.00019 -0.00806

F3 moved by -0.00008 -0.00257 -0.01478
F1 0.00653 -0.00386 -0.00702
F2 0.00060 0.00347 0.00339
F3 0.01717 0.01225 0.06190
F4 0.00198 0.00181 -0.00202
F5 0.00491 -0.00815 -0.01556
F6 0.00040 -0.00054 -0.00203
F7 -0.00103 0.00074 -0.00148
F8 0.00203 -0.00074 -0.00254
F9 -0.00012 -0.00281 -0.00522
F10 0.00238 -0.00347 -0.00311
F11 -0.00256 0.00018 -0.00575
F12 -0.00403 -0.00088 0.00272
F13 -0.00191 -0.00765 0.00410
F14 0.00045 0.00165 0.00010
F15 -0.00145 0.00003 -0.00206
F16 -0.00014 -0.00215 -0.00301
F17 0.00102 0.00009 -0.00055
F18 -0.00634 0.00587 -0.01277
F19 -0.00398 0.00306 0.00009
F20 0.00151 0.00168 -0.00509
V1 -0.00187 0.00207 0.01551
Co1 0.00017 -0.00077 0.00888
Co2 -0.03255 0.02033 -0.02665
Co3 -0.00210 0.00035 0.00961
Co4 0.01708 -0.02275 -0.01846
Co5 0.00185 0.00022 0.00702

F4 moved by 0.01500 0.00000 -0.00002
F1 0.00045 0.00251 -0.01352
F2 0.00144 0.00054 -0.00089
F3 -0.00159 -0.00010 -0.00338
F4 -0.14984 -0.05569 0.07875
F5 0.00211 0.00044 -0.00629
F6 0.00150 -0.00026 -0.00604
F7 -0.00391 0.00155 0.00010
F8 0.00178 -0.00090 -0.00310
F9 0.02477 0.00749 -0.00241
F10 -0.00043 0.01645 0.00158
F11 0.04778 -0.00480 0.02220
F12 -0.00114 0.00073 -0.00086
F13 0.00185 -0.00057 -0.00285
F14 0.00981 0.01511 -0.00155
F15 -0.00195 0.00017 -0.00251
F16 -0.00060 -0.00770 -0.00845
F17 0.00176 -0.00004 -0.00051
F18 -0.00254 0.00098 -0.00731
F19 -0.00246 0.00133 -0.00396
F20 0.03300 -0.00619 -0.01755
V1 0.02294 0.01318 -0.03128
Co1 -0.00085 -0.00148 0.00935
Co2 -0.00055 -0.00009 0.01127
Co3 -0.00175 0.00169 0.01047
Co4 0.00037 -0.00009 0.00884
Co5 0.01809 0.01573 -0.03011

F4 moved by -0.01500 0.00000 0.00002
F1 0.00096 -0.00406 0.01039
F2 0.00242 -0.00031 0.00260
F3 -0.00182 0.00053 0.00102
F4 0.14432 0.05427 -0.07649
F5 0.00167 -0.00034 0.00517
F6 -0.00181 -0.00039 0.00691
F7 0.00503 -0.00152 0.00338
F8 0.00188 -0.00063 -0.00005
F9 -0.02919 -0.01108 0.00228
F10 0.00268 -0.02025 -0.00449
F11 -0.04846 0.00328 -0.02519
F12 -0.00061 0.00164 0.00269
F13 0.00088 -0.00139 0.00136
F14 -0.00818 -0.01131 0.00463
F15 -0.00159 0.00016 0.00044
F16 -0.00003 0.00581 0.00934
F17 0.00094 -0.00005 0.00174
F18 -0.00238 -0.00011 0.00438
F19 -0.00187 -0.00081 -0.00273
F20 -0.03348 0.00993 0.01819
V1 -0.01342 -0.00851 0.03358
Co1 -0.00098 0.00079 -0.00610
Co2 0.00043 0.00028 -0.01069
Co3 0.00125 -0.00052 -0.00842
Co4 0.00007 0.00044 -0.00578
Co5 -0.01872 -0.01585 0.03185

F4 moved by 0.00014 0.01500 -0.00008
F1 0.00346 0.00114 -0.01398
F2 0.00149 0.00058 -0.00026
F3 -0.00138 -0.00035 -0.00240
F4 -0.05804 -0.10063 0.03764
F5 0.00185 0.00026 -0.00362
F6 0.00183 -0.00152 -0.00334
F7 -0.00333 0.00272 -0.00692
F8 0.00224 -0.00031 -0.00257
F9 0.00675 0.00707 -0.00366
F10 0.02054 0.04202 -0.00334
F11 0.01140 -0.00804 0.01010
F12 -0.00118 0.00070 -0.00018
F13 0.00190 -0.00041 -0.00210
F14 0.00954 0.01036 -0.00094
F15 -0.00100 -0.00091 -0.00221
F16 -0.00191 -0.00289 0.00419
F17 0.00061 0.00112 0.00010
F18 -0.00238 0.00068 -0.00504
F19 -0.00189 0.00181 -0.00136
F20 -0.00776 -0.00612 0.00652
V1 0.01269 0.03685 -0.01332
Co1 -0.00013 -0.00149 0.00837
Co2 -0.00067 0.00001 0.00808
Co3 -0.00019 0.00140 0.00463
Co4 0.00014 0.00001 0.00517
Co5 0.00541 0.01592 -0.01956

F4 moved by -0.00014 -0.01500 0.00008
F1 -0.00185 -0.00272 0.01075
F2 0.00238 -0.00033 0.00196
F3 -0.00203 0.00076 0.00008
F4 0.05535 0.09905 -0.03511
F5 0.00193 -0.00018 0.00255
F6 -0.00217 0.00091 0.00415
F7 0.00458 -0.00276 0.01075
F8 0.00140 -0.00122 -0.00060
F9 -0.01172 -0.01063 0.00353
F10 -0.01697 -0.04414 0.00020
F11 -0.01261 0.00610 -0.01375
F12 -0.00054 0.00168 0.00203
F13 0.00080 -0.00158 0.00062
F14 -0.00797 -0.00642 0.00401
F15 -0.00261 0.00134 0.00020
F16 0.00118 0.00094 -0.00329
F17 0.00218 -0.00132 0.00111
F18 -0.00257 0.00023 0.00205
F19 -0.00248 -0.00132 -0.00546
F20 0.00596 0.01030 -0.00485
V1 -0.00608 -0.03479 0.01762
Co1 -0.00178 0.00082 -0.00522
Co2 0.00053 0.00018 -0.00752
Co3 -0.00031 -0.00021 -0.00256
Co4 0.00033 0.00033 -0.00215
Co5 -0.00491 -0.01501 0.01890

F4 moved by 0.00008 0.00257 0.01478
F1 -0.00632 -0.00895 0.01531
F2 0.00227 0.00011 0.00347
F3 -0.00131 0.00013 0.00154
F4 0.06762 0.01891 -0.14560
F5 0.00154 -0.00069 0.00897
F6 -0.00301 0.00004 0.00522
F7 0.00635 -0.00599 0.01232
F8 0.00184 -0.00049 0.00087
F9 -0.01151 -0.00900 0.00623
F10 0.00533 -0.00307 -0.01305
F11 -0.00378 0.00790 -0.01752
F12 -0.00095 0.00135 0.00361
F13 0.00121 -0.00116 0.00181
F14 -0.00704 -0.00804 0.00056
F15 -0.00150 0.00016 0.00131
F16 -0.00290 0.01092 0.02203
F17 0.00084 0.00024 0.00231
F18 -0.00225 -0.00027 0.00703
F19 -0.00048 0.00253 0.00519
F20 -0.02372 0.00416 0.00637
V1 0.01776 0.01707 0.03829
Co1 -0.00256 0.00076 -0.01043
Co2 0.00080 0.00041 -0.01421
Co3 0.00288 0.00001 -0.01450
Co4 -0.00187 0.00056 -0.01205
Co5 -0.03923 -0.02759 0.08492

F4 moved by -0.00008 -0.00257 -0.01478
F1 0.00812 0.00771 -0.01878
F2 0.00159 0.00012 -0.00174
F3 -0.00210 0.00030 -0.00383
F4 -0.06451 -0.01517 0.14201
F5 0.00223 0.00077 -0.00997
F6 0.00264 -0.00067 -0.00442
F7 -0.00509 0.00580 -0.00852
F8 0.00182 -0.00102 -0.00400
F9 0.00635 0.00512 -0.00649
F10 -0.00288 -0.00112 0.01006
F11 0.00243 -0.00963 0.01354
F12 -0.00079 0.00102 -0.00174
F13 0.00152 -0.00079 -0.00325
F14 0.00854 0.01185 0.00239
F15 -0.00201 0.00015 -0.00335
F16 0.00210 -0.01236 -0.02035
F17 0.00183 -0.00030 -0.00106
F18 -0.00266 0.00113 -0.00985
F19 -0.00390 -0.00216 -0.01206
F20 0.02260 -0.00010 -0.00476
V1 -0.01254 -0.01563 -0.03285
Co1 0.00066 -0.00145 0.01353
Co2 -0.00093 -0.00020 0.01461
Co3 -0.00329 0.00119 0.01632
Co4 0.00232 -0.00021 0.01492
Co5 0.03596 0.02566 -0.08038

F5 moved by 0.01500 0.00000 -0.00002
F1 0.00098 -0.00067 -0.00174
F2 0.00774 -0.00729 0.00466
F3 -0.00185 -0.00111 -0.00402
F4 0.00000 0.00048 0.00051
F5 -0.08378 -0.01235 0.04913
F6 -0.00203 0.00094 0.00261
F7 0.00101 -0.00019 0.00208
F8 0.00506 0.00729 -0.00300
F9 -0.00233 -0.00181 -0.00020
F10 0.00149 -0.00208 -0.00165
F11 -0.00076 -0.00089 -0.00183
F12 0.01644 0.00961 0.00750
F13 0.00293 0.00299 -0.00732
F14 0.00057 0.00182 0.00170
F15 0.01453 -0.00757 -0.00797
F16 -0.00089 -0.00325 -0.00375
F17 0.00532 -0.00563 0.00458
F18 0.00082 0.00097 -0.00044
F19 -0.00232 0.00007 -0.00311
F20 -0.00070 0.00204 0.00070
V1 0.00167 0.00059 0.00339
Co1 -0.00745 0.00236 -0.00194
Co2 -0.00684 -0.00141 0.00301
Co3 0.03116 0.01383 -0.07107
Co4 0.01708 -0.00159 0.02904
Co5 0.00215 0.00288 -0.00085

F5 moved by -0.01500 0.00000 0.00002
F1 0.00060 -0.00087 -0.00128
F2 -0.00388 0.00734 -0.00282
F3 -0.00145 0.00153 0.00164
F4 -0.00045 0.00058 0.00123
F5 0.08766 0.01245 -0.05048
F6 0.00180 -0.00165 -0.00158
F7 -0.00037 0.00052 0.00095
F8 -0.00129 -0.00910 -0.00036
F9 -0.00268 -0.00200 0.00013
F10 0.00118 -0.00184 -0.00140
F11 -0.00048 -0.00087 -0.00188
F12 -0.01805 -0.00705 -0.00530
F13 0.00001 -0.00486 0.00591
F14 0.00106 0.00221 0.00129
F15 -0.01704 0.00699 0.00511
F16 0.00041 0.00145 0.00521
F17 -0.00349 0.00654 -0.00295
F18 -0.00539 -0.00034 -0.00166
F19 -0.00205 0.00046 -0.00367
F20 -0.00090 0.00211 0.00084
V1 0.00312 0.00079 0.00193
Co1 0.00569 -0.00314 0.00503
Co2 0.00675 0.00158 -0.00285
Co3 -0.03259 -0.01223 0.07228
Co4 -0.01686 0.00187 -0.02524
Co5 -0.00131 -0.00248 -0.00010

F5 moved by 0.00014 0.01500 -0.00008
F1 0.00043 -0.00038 -0.00267
F2 -0.00782 0.00981 -0.00460
F3 -0.00383 0.00473 0.00625
F4 0.00020 0.00077 0.00004
F5 -0.01124 -0.04995 0.03389
F6 0.00094 0.00108 0.00529
F7 -0.00078 0.00140 -0.00013
F8 0.01086 0.00790 -0.00560
F9 -0.00225 -0.00168 -0.00033
F10 0.00144 -0.00212 -0.00192
F11 -0.00111 -0.00059 -0.00291
F12 0.00464 0.00248 0.00595
F13 0.00545 0.00305 -0.00793
F14 0.00082 0.00218 0.00114
F15 -0.00287 -0.00234 0.00188
F16 -0.00034 -0.00356 0.00126
F17 -0.00595 0.00667 -0.00412
F18 -0.00076 0.01158 0.00262
F19 -0.00277 0.00007 -0.00458
F20 -0.00075 0.00179 0.00044
V1 0.00237 0.00042 0.00573
Co1 -0.00352 -0.00855 -0.00064
Co2 0.00350 -0.00798 -0.00146
Co3 0.01027 0.01582 -0.02996
Co4 0.00163 0.00769 0.00203
Co5 0.00146 -0.00027 0.00034

F5 moved by -0.00014 -0.01500 0.00008
F1 0.00116 -0.00117 -0.00035
F2 0.01190 -0.00974 0.00650
F3 0.00042 -0.00429 -0.00839
F4 -0.00064 0.00028 0.00172
F5 0.01547 0.05105 -0.03593
F6 -0.00116 -0.00167 -0.00455
F7 0.00172 -0.00127 0.00353
F8 -0.00694 -0.00938 0.00234
F9 -0.00276 -0.00213 0.00027
F10 0.00123 -0.00179 -0.00112
F11 -0.00011 -0.00119 -0.00079
F12 -0.00644 -0.00025 -0.00409
F13 -0.00271 -0.00494 0.00658
F14 0.00087 0.00184 0.00185
F15 -0.00042 0.00249 -0.00417
F16 -0.00036 0.00170 0.00002
F17 0.00821 -0.00635 0.00543
F18 -0.00430 -0.01086 -0.00523
F19 -0.00160 0.00042 -0.00218
F20 -0.00085 0.00237 0.00111
V1 0.00243 0.00096 -0.00045
Co1 0.00167 0.00770 0.00387
Co2 -0.00360 0.00823 0.00175
Co3 -0.01109 -0.01551 0.03306
Co4 -0.00136 -0.00730 0.00054
Co5 -0.00074 0.00078 -0.00130

F5 moved by 0.00008 0.00257 0.01478
F1 0.00341 -0.00190 0.01091
F2 0.01135 -0.01188 -0.00162
F3 -0.01080 0.01871 0.01198
F4 -0.00577 -0.00242 0.01074
F5 0.04426 0.02217 -0.23790
F6 0.00210 0.01327 0.01410
F7 0.00792 -0.00391 0.01237
F8 -0.00939 -0.00832 -0.00106
F9 -0.00523 -0.00366 0.00363
F10 -0.00004 0.00007 0.00274
F11 0.00547 -0.00447 0.01011
F12 0.01687 0.01349 0.00058
F13 -0.01217 -0.01646 0.01154
F14 0.00171 0.00322 0.00615
F15 -0.03132 0.02053 0.00470
F16 -0.00358 0.00538 0.00832
F17 0.02665 -0.02832 0.00463
F18 -0.00615 0.00592 -0.03383
F19 0.00211 -0.00041 0.00863
F20 -0.00179 0.00539 0.00502
V1 0.00353 0.00153 -0.03238
Co1 -0.00099 0.00017 0.01729
Co2 0.00184 -0.00348 0.01702
Co3 -0.04386 -0.02491 0.13699
Co4 0.00700 0.00056 0.03384
Co5 -0.00315 -0.00025 -0.02449

F5 moved by -0.00008 -0.00257 -0.01478
F1 -0.00181 0.00036 -0.01397
F2 -0.00740 0.01177 0.00307
F3 0.00704 -0.01741 -0.01387
F4 0.00534 0.00340 -0.00900
F5 -0.04844 -0.02532 0.24632
F6 -0.00287 -0.01397 -0.01314
F7 -0.00680 0.00399 -0.00867
F8 0.01263 0.00705 -0.00148
F9 0.00021 -0.00015 -0.00368
F10 0.00271 -0.00396 -0.00576
F11 -0.00671 0.00265 -0.01367
F12 -0.01844 -0.01104 0.00093
F13 0.01464 0.01408 -0.01269
F14 -0.00013 0.00072 -0.00306
F15 0.02627 -0.01953 -0.00650
F16 0.00294 -0.00769 -0.00927
F17 -0.02271 0.02758 -0.00345
F18 0.00147 -0.00513 0.03091
F19 -0.00630 0.00094 -0.01503
F20 0.00019 -0.00121 -0.00345
V1 0.00119 -0.00016 0.03750
Co1 -0.00082 -0.00100 -0.01459
Co2 -0.00177 0.00365 -0.01587
Co3 0.05005 0.02937 -0.14966
Co4 -0.00474 -0.00082 -0.02514
Co5 0.00427 0.00184 0.02323

F6 moved by 0.01500 0.00000 -0.00002
F1 0.00060 -0.00053 -0.00365
F2 0.00238 -0.00038 0.00043
F3 -0.00216 0.00083 -0.00182
F4 0.00142 0.00251 -0.00235
F5 -0.00005 0.00114 0.00176
F6 -0.13096 -0.06404 0.03027
F7 0.02904 -0.00066 0.01354
F8 0.01150 0.00627 -0.00012
F9 -0.00228 -0.00177 -0.00039
F10 0.00163 -0.00198 -0.00194
F11 -0.00178 -0.00117 -0.00049
F12 -0.00048 0.00162 0.00052
F13 0.00115 -0.00145 -0.00126
F14 -0.00200 -0.00065 0.00007
F15 0.02638 -0.00676 -0.00252
F16 0.01571 0.02110 -0.00931
F17 -0.00517 0.00705 0.00068
F18 -0.00127 0.00342 -0.01160
F19 -0.00237 0.00027 -0.00417
F20 -0.00060 0.00189 0.00039
V1 0.00083 0.00011 0.00591
Co1 0.02786 0.01981 -0.01495
Co2 -0.00146 -0.00024 0.00511
Co3 0.02121 0.00919 -0.00043
Co4 0.00021 0.00024 0.00244
Co5 0.01069 0.00419 -0.00610

F6 moved by -0.01500 0.00000 0.00002
F1 0.00100 -0.00102 0.00064
F2 0.00148 0.00059 0.00131
F3 -0.00125 -0.00039 -0.00050
F4 -0.00189 -0.00145 0.00409
F5 0.00369 -0.00101 -0.00313
F6 0.13378 0.06499 -0.03076
F7 -0.02825 0.00049 -0.01054
F8 -0.00794 -0.00801 -0.00300
F9 -0.00273 -0.00204 0.00033
F10 0.00105 -0.00193 -0.00110
F11 0.00060 -0.00063 -0.00313
F12 -0.00131 0.00073 0.00134
F13 0.00161 -0.00049 -0.00021
F14 0.00364 0.00474 0.00301
F15 -0.02984 0.00727 0.00079
F16 -0.01627 -0.02246 0.01014
F17 0.00782 -0.00708 0.00059
F18 -0.00355 -0.00262 0.00898
F19 -0.00200 0.00025 -0.00258
F20 -0.00100 0.00227 0.00117
V1 0.00393 0.00128 -0.00069
Co1 -0.03373 -0.02353 0.01999
Co2 0.00135 0.00045 -0.00474
Co3 -0.02106 -0.00687 0.00308
Co4 0.00028 0.00008 0.00063
Co5 -0.00940 -0.00359 0.00431

F6 moved by 0.00014 0.01500 -0.00008
F1 0.00077 -0.00079 -0.00173
F2 0.00260 -0.00063 0.00076
F3 -0.00225 0.00106 -0.00110
F4 -0.00013 -0.00068 0.00141
F5 0.00312 0.00145 0.01292
F6 -0.06655 -0.13160 -0.00364
F7 0.00565 -0.00093 0.00679
F8 0.00866 0.01311 -0.00587
F9 -0.00243 -0.00184 -0.00003
F10 0.00126 -0.00168 -0.00152
F11 -0.00142 -0.00065 -0.00510
F12 -0.00009 0.00199 0.00081
F13 0.00081 -0.00178 -0.00061
F14 -0.00048 0.00399 0.01064
F15 0.00348 -0.00766 0.00022
F16 0.02034 0.01485 -0.01921
F17 -0.00462 0.03365 0.00028
F18 0.00039 0.00241 -0.01100
F19 -0.00195 0.00023 -0.00269
F20 -0.00074 0.00193 0.00078
V1 0.00297 0.00067 0.00335
Co1 0.01488 0.02022 0.00290
Co2 -0.00088 -0.00021 0.00301
Co3 0.01450 0.03179 0.01306
Co4 -0.00128 0.00064 -0.00221
Co5 0.00339 0.02045 -0.00222

F6 moved by -0.00014 -0.01500 0.00008
F1 0.00083 -0.00076 -0.00123
F2 0.00127 0.00080 0.00098
F3 -0.00116 -0.00057 -0.00121
F4 -0.00037 0.00168 0.00039
F5 0.00065 -0.00137 -0.01386
F6 0.06531 0.12766 0.00199
F7 -0.00474 0.00116 -0.00342
F8 -0.00487 -0.01461 0.00286
F9 -0.00259 -0.00198 -0.00001
F10 0.00141 -0.00223 -0.00151
F11 0.00023 -0.00117 0.00144
F12 -0.00171 0.00035 0.00103
F13 0.00197 -0.00017 -0.00085
F14 0.00219 0.00006 -0.00777
F15 -0.00682 0.00766 -0.00243
F16 -0.02044 -0.01646 0.01967
F17 0.00678 -0.03343 0.00112
F18 -0.00521 -0.00161 0.00849
F19 -0.00241 0.00031 -0.00403
F20 -0.00087 0.00224 0.00079
V1 0.00182 0.00074 0.00178
Co1 -0.01850 -0.02200 0.00092
Co2 0.00079 0.00041 -0.00268
Co3 -0.01275 -0.02666 -0.00894
Co4 0.00171 -0.00033 0.00519
Co5 -0.00252 -0.01972 0.00130

F6 moved by 0.00008 0.00257 0.01478
F1 0.00227 -0.00169 0.00716
F2 0.00216 0.00008 0.00277
F3 -0.00139 0.00020 0.00134
F4 -0.00651 -0.00326 0.00641
F5 0.00421 0.00528 0.01472
F6 0.01673 -0.02706 -0.10480
F7 -0.00536 0.00666 -0.00942
F8 0.00565 -0.00214 -0.00581
F9 -0.00371 -0.00271 0.00177
F10 0.00114 -0.00171 -0.00015
F11 0.00435 -0.00584 0.00856
F12 -0.00090 0.00120 0.00282
F13 0.00131 -0.00094 0.00147
F14 0.00087 0.01343 0.01515
F15 -0.00079 -0.00071 -0.00203
F16 -0.00925 -0.01844 -0.01243
F17 -0.00161 0.00828 -0.00487
F18 -0.00581 -0.00555 0.01168
F19 -0.00110 0.00013 0.00089
F20 -0.00117 0.00305 0.00271
V1 0.00192 0.00327 -0.01442
Co1 -0.01061 0.00148 0.03614
Co2 0.00134 0.00052 -0.01189
Co3 0.00549 0.01677 0.03536
Co4 -0.00202 0.00070 -0.01049
Co5 0.00279 0.00900 0.02737

F6 moved by -0.00008 -0.00257 -0.01478
F1 -0.00070 0.00016 -0.01027
F2 0.00169 0.00021 -0.00105
F3 -0.00201 0.00018 -0.00370
F4 0.00620 0.00435 -0.00471
F5 -0.00039 -0.00493 -0.01535
F6 -0.01952 0.02506 0.10912
F7 0.00671 -0.00683 0.01340
F8 -0.00195 0.00065 0.00260
F9 -0.00130 -0.00110 -0.00184
F10 0.00152 -0.00218 -0.00289
F11 -0.00565 0.00418 -0.01246
F12 -0.00077 0.00122 -0.00095
F13 0.00134 -0.00108 -0.00298
F14 0.00087 -0.00989 -0.01265
F15 -0.00278 0.00112 -0.00004
F16 0.00850 0.01665 0.01370
F17 0.00439 -0.00849 0.00602
F18 0.00071 0.00632 -0.01460
F19 -0.00327 0.00038 -0.00764
F20 -0.00043 0.00111 -0.00116
V1 0.00288 -0.00193 0.01975
Co1 0.00857 -0.00214 -0.03305
Co2 -0.00148 -0.00034 0.01251
Co3 -0.00518 -0.01417 -0.03320
Co4 0.00246 -0.00035 0.01349
Co5 -0.00040 -0.00815 -0.03205

F7 moved by 0.01500 0.00000 -0.00002
F1 0.00164 -0.00141 0.00363
F2 0.00240 -0.00038 0.00236
F3 -0.00166 0.00041 0.00024
F4 -0.00464 -0.00332 0.00737
F5 0.00247 -0.00107 0.00668
F6 0.02871 0.00467 -0.00638
F7 -0.12762 0.03895 -0.07081
F8 -0.00163 0.00135 -0.00616
F9 -0.00319 -0.00225 0.00080
F10 0.00093 -0.00163 -0.00059
F11 0.00498 -0.00326 0.00076
F12 -0.00056 0.00196 0.00247
F13 0.00120 -0.00119 0.00071
F14 0.02363 0.00945 0.00659
F15 -0.01578 0.01634 0.00488
F16 0.00287 -0.01647 -0.01577
F17 0.02028 -0.02593 -0.00043
F18 -0.00735 0.00259 -0.00418
F19 -0.00147 0.00015 -0.00047
F20 -0.00115 0.00256 0.00194
V1 0.00445 0.00225 -0.00598
Co1 0.02284 -0.00608 0.04167
Co2 -0.00026 0.00035 -0.00489
Co3 -0.00514 0.00092 0.00917
Co4 -0.00092 0.00051 -0.00695
Co5 0.05494 -0.01947 0.03332

F7 moved by -0.01500 0.00000 0.00002
F1 -0.00006 -0.00013 -0.00665
F2 0.00147 0.00048 -0.00063
F3 -0.00175 0.00012 -0.00257
F4 0.00428 0.00435 -0.00560
F5 0.00128 0.00122 -0.00804
F6 -0.02870 -0.00490 0.00769
F7 0.13396 -0.04204 0.07604
F8 0.00547 -0.00287 0.00302
F9 -0.00183 -0.00156 -0.00087
F10 0.00172 -0.00224 -0.00242
F11 -0.00630 0.00159 -0.00456
F12 -0.00135 0.00033 -0.00067
F13 0.00168 -0.00069 -0.00217
F14 -0.02228 -0.00574 -0.00402
F15 0.01286 -0.01677 -0.00715
F16 -0.00346 0.01484 0.01712
F17 -0.01808 0.02619 0.00160
F18 0.00267 -0.00174 0.00211
F19 -0.00288 0.00036 -0.00631
F20 -0.00045 0.00161 -0.00039
V1 0.00039 -0.00090 0.01124
Co1 -0.02501 0.00526 -0.03720
Co2 0.00024 -0.00013 0.00518
Co3 0.00447 0.00024 -0.00719
Co4 0.00136 -0.00017 0.01013
Co5 -0.05969 0.02328 -0.03770

F7 moved by 0.00014 0.01500 -0.00008
F1 0.00050 -0.00036 -0.00382
F2 0.00155 0.00029 0.00020
F3 -0.00159 0.00000 -0.00173
F4 0.00128 0.00320 -0.00564
F5 0.00159 0.00132 -0.00464
F6 -0.00060 -0.00130 0.00741
F7 0.04104 -0.06421 0.02626
F8 0.00725 0.00441 -0.01027
F9 -0.00206 -0.00143 -0.00079
F10 0.00081 0.00040 0.00039
F11 -0.00089 0.00250 -0.00585
F12 -0.00131 0.00076 0.00001
F13 0.00161 -0.00069 -0.00134
F14 -0.00030 -0.00214 0.00301
F15 0.00384 -0.00422 0.00658
F16 -0.00933 0.02392 0.01181
F17 -0.01485 0.01857 -0.00095
F18 -0.00025 -0.00193 0.00364
F19 -0.00248 0.00030 -0.00470
F20 -0.00051 0.00204 0.00030
V1 0.00182 -0.00366 0.00827
Co1 -0.00412 0.01193 -0.01313
Co2 0.00061 0.00027 0.00178
Co3 0.00400 -0.00827 -0.00460
Co4 0.00070 -0.00015 0.00573
Co5 -0.02832 0.01845 -0.01795

F7 moved by -0.00014 -0.01500 0.00008
F1 0.00109 -0.00118 0.00079
F2 0.00230 -0.00009 0.00153
F3 -0.00180 0.00045 -0.00060
F4 -0.00171 -0.00215 0.00730
F5 0.00213 -0.00115 0.00320
F6 0.00028 0.00057 -0.00650
F7 -0.03866 0.06372 -0.02187
F8 -0.00363 -0.00603 0.00726
F9 -0.00296 -0.00238 0.00072
F10 0.00185 -0.00433 -0.00348
F11 -0.00027 -0.00424 0.00213
F12 -0.00053 0.00155 0.00182
F13 0.00119 -0.00122 -0.00014
F14 0.00194 0.00620 -0.00003
F15 -0.00678 0.00387 -0.00866
F16 0.00816 -0.02512 -0.01034
F17 0.01712 -0.01804 0.00241
F18 -0.00442 0.00267 -0.00584
F19 -0.00187 0.00020 -0.00207
F20 -0.00108 0.00212 0.00124
V1 0.00295 0.00504 -0.00299
Co1 0.00190 -0.01236 0.01523
Co2 -0.00067 -0.00005 -0.00149
Co3 -0.00446 0.00959 0.00654
Co4 -0.00023 0.00048 -0.00255
Co5 0.02815 -0.01809 0.01640

F7 moved by 0.00008 0.00257 0.01478
F1 0.00233 -0.00198 0.00954
F2 0.00241 -0.00027 0.00395
F3 -0.00129 0.00013 0.00182
F4 -0.00163 -0.00753 0.01164
F5 0.00228 -0.00137 0.00899
F6 0.01198 0.00439 -0.01069
F7 -0.06840 0.01345 -0.18524
F8 -0.00904 -0.01328 0.00818
F9 -0.00423 -0.00304 0.00215
F10 -0.00017 0.00256 0.00363
F11 0.00181 -0.00543 0.00026
F12 -0.00078 0.00186 0.00424
F13 0.00140 -0.00086 0.00224
F14 0.00972 0.00637 0.00349
F15 -0.01682 0.03112 0.02200
F16 0.00043 -0.00909 -0.02217
F17 0.01813 -0.02240 -0.00557
F18 -0.00592 0.00320 0.00063
F19 -0.00080 0.00003 0.00223
F20 -0.00122 0.00353 0.00314
V1 0.00638 0.00187 -0.01816
Co1 0.04736 -0.01777 0.13136
Co2 0.00010 0.00083 -0.01348
Co3 0.00276 0.00169 0.01545
Co4 -0.00133 0.00065 -0.01346
Co5 0.00453 0.01134 0.03382

F7 moved by -0.00008 -0.00257 -0.01478
F1 -0.00073 0.00043 -0.01245
F2 0.00141 0.00041 -0.00220
F3 -0.00207 0.00035 -0.00413
F4 0.00109 0.00877 -0.01005
F5 0.00146 0.00156 -0.01062
F6 -0.01198 -0.00486 0.01146
F7 0.06447 -0.01152 0.17774
F8 0.01234 0.01116 -0.01102
F9 -0.00078 -0.00077 -0.00220
F10 0.00284 -0.00657 -0.00676
F11 -0.00301 0.00366 -0.00374
F12 -0.00118 0.00036 -0.00243
F13 0.00151 -0.00096 -0.00366
F14 -0.00823 -0.00248 -0.00040
F15 0.01411 -0.03138 -0.02380
F16 -0.00100 0.00716 0.02353
F17 -0.01640 0.02354 0.00676
F18 0.00149 -0.00256 -0.00187
F19 -0.00354 0.00047 -0.00897
F20 -0.00038 0.00064 -0.00157
V1 -0.00169 -0.00049 0.02315
Co1 -0.04400 0.01486 -0.11846
Co2 -0.00002 -0.00057 0.01341
Co3 -0.00318 -0.00034 -0.01297
Co4 0.00178 -0.00032 0.01671
Co5 -0.00429 -0.01053 -0.03547

F8 moved by 0.01500 0.00000 -0.00002
F1 0.00073 -0.00079 -0.00143
F2 0.00079 0.00094 0.00113
F3 -0.00094 -0.00078 -0.00116
F4 -0.00027 0.00096 0.00081
F5 0.00507 0.00883 -0.01312
F6 0.00964 0.00642 0.00303
F7 -0.00325 0.00555 -0.01022
F8 -0.16754 -0.11219 0.02048
F9 -0.00240 -0.00184 -0.00013
F10 0.00134 -0.00211 -0.00162
F11 -0.00057 -0.00059 -0.00202
F12 -0.00261 -0.00047 0.00251
F13 0.00223 0.00016 -0.00089
F14 0.00067 0.00188 0.00150
F15 -0.00724 0.00921 -0.00085
F16 -0.00147 0.00372 0.00940
F17 0.03629 -0.00734 0.00211
F18 0.01714 0.00386 0.01186
F19 -0.00246 0.00033 -0.00407
F20 -0.00080 0.00199 0.00068
V1 0.00228 0.00068 0.00323
Co1 0.07549 0.04819 -0.02795
Co2 0.00083 0.00056 -0.00476
Co3 0.03217 0.03780 0.00558
Co4 0.00234 -0.00066 0.00691
Co5 0.00254 -0.00432 -0.00101

F8 moved by -0.01500 0.00000 0.00002
F1 0.00085 -0.00076 -0.00160
F2 0.00305 -0.00076 0.00056
F3 -0.00247 0.00123 -0.00114
F4 -0.00017 0.00009 0.00095
F5 -0.00137 -0.00878 0.01201
F6 -0.00980 -0.00696 -0.00232
F7 0.00407 -0.00543 0.01357
F8 0.16503 0.10783 -0.02017
F9 -0.00261 -0.00197 0.00006
F10 0.00132 -0.00180 -0.00142
F11 -0.00065 -0.00118 -0.00169
F12 0.00078 0.00281 -0.00076
F13 0.00055 -0.00209 -0.00056
F14 0.00103 0.00212 0.00149
F15 0.00375 -0.00900 -0.00133
F16 0.00085 -0.00546 -0.00814
F17 -0.03404 0.00719 -0.00123
F18 -0.02169 -0.00285 -0.01386
F19 -0.00190 0.00019 -0.00269
F20 -0.00081 0.00217 0.00087
V1 0.00251 0.00069 0.00204
Co1 -0.07043 -0.04392 0.02810
Co2 -0.00081 -0.00031 0.00508
Co3 -0.03329 -0.03890 -0.00403
Co4 -0.00192 0.00097 -0.00383
Co5 -0.00182 0.00488 0.00004

F8 moved by 0.00014 0.01500 -0.00008
F1 0.00083 -0.00087 -0.00116
F2 0.00187 0.00165 0.00369
F3 -0.00123 -0.00048 -0.00113
F4 -0.00034 0.00100 0.00104
F5 0.00976 0.00858 -0.01040
F6 0.00700 0.01346 -0.00341
F7 0.00248 0.00523 -0.01192
F8 -0.10813 -0.18798 -0.00671
F9 -0.00245 -0.00187 -0.00006
F10 0.00132 -0.00209 -0.00153
F11 -0.00039 -0.00057 -0.00180
F12 -0.00259 0.00035 -0.00248
F13 0.00239 0.00026 -0.00086
F14 0.00076 0.00209 0.00137
F15 -0.01129 0.03822 0.00126
F16 -0.00030 0.00907 0.01438
F17 0.01373 -0.01426 0.00224
F18 0.00284 0.00101 0.00507
F19 -0.00232 0.00048 -0.00389
F20 -0.00081 0.00205 0.00076
V1 0.00229 0.00071 0.00252
Co1 0.03227 0.03062 -0.00577
Co2 -0.00061 0.00244 -0.00441
Co3 0.04933 0.10007 0.01610
Co4 0.00174 -0.00190 0.00636
Co5 0.00184 -0.00727 0.00075

F8 moved by -0.00014 -0.01500 0.00008
F1 0.00075 -0.00067 -0.00190
F2 0.00196 -0.00145 -0.00191
F3 -0.00214 0.00091 -0.00122
F4 -0.00008 0.00006 0.00069
F5 -0.00653 -0.00866 0.00900
F6 -0.00745 -0.01424 0.00417
F7 -0.00177 -0.00504 0.01489
F8 0.11527 0.19477 0.00666
F9 -0.00256 -0.00193 -0.00001
F10 0.00136 -0.00182 -0.00152
F11 -0.00084 -0.00119 -0.00192
F12 0.00076 0.00202 0.00427
F13 0.00040 -0.00218 -0.00062
F14 0.00090 0.00189 0.00163
F15 0.00876 -0.03826 -0.00354
F16 -0.00027 -0.01084 -0.01339
F17 -0.01191 0.01531 -0.00066
F18 -0.00743 -0.00048 -0.00721
F19 -0.00205 0.00007 -0.00290
F20 -0.00079 0.00210 0.00079
V1 0.00249 0.00066 0.00282
Co1 -0.03133 -0.03005 0.00800
Co2 0.00060 -0.00216 0.00477
Co3 -0.05576 -0.10883 -0.01602
Co4 -0.00130 0.00217 -0.00321
Co5 -0.00101 0.00785 -0.00165

F8 moved by 0.00008 0.00257 0.01478
F1 0.00170 -0.00117 0.00326
F2 0.00250 0.00262 0.00487
F3 -0.00151 0.00013 -0.00016
F4 -0.00174 -0.00034 0.00352
F5 0.00178 -0.00234 -0.00184
F6 0.00256 -0.00226 -0.00359
F7 -0.00356 -0.00752 0.01042
F8 0.00225 -0.04092 -0.06601
F9 -0.00313 -0.00232 0.00094
F10 0.00088 -0.00126 -0.00030
F11 0.00108 -0.00186 0.00121
F12 0.00052 -0.00207 0.00867
F13 0.00166 -0.00064 0.00001
F14 0.00132 0.00238 0.00244
F15 -0.00340 0.00530 -0.00619
F16 0.00107 0.00893 0.01106
F17 0.00480 -0.00125 -0.00227
F18 0.00197 0.00449 -0.00304
F19 -0.00187 0.00010 -0.00110
F20 -0.00102 0.00277 0.00189
V1 0.00245 0.00104 -0.00747
Co1 -0.02996 -0.01000 0.03519
Co2 -0.00358 -0.00129 -0.00706
Co3 0.02330 0.04722 0.02320
Co4 0.00250 0.00088 -0.00192
Co5 -0.00256 -0.00060 -0.00573

F8 moved by -0.00008 -0.00257 -0.01478
F1 -0.00011 -0.00037 -0.00628
F2 0.00136 -0.00233 -0.00301
F3 -0.00189 0.00034 -0.00216
F4 0.00131 0.00139 -0.00176
F5 0.00166 0.00247 0.00013
F6 -0.00278 0.00160 0.00459
F7 0.00462 0.00791 -0.00732
F8 0.00189 0.03959 0.06136
F9 -0.00189 -0.00149 -0.00100
F10 0.00178 -0.00265 -0.00274
F11 -0.00229 0.00009 -0.00491
F12 -0.00229 0.00426 -0.00659
F13 0.00116 -0.00128 -0.00148
F14 0.00036 0.00162 0.00056
F15 0.00039 -0.00539 0.00392
F16 -0.00177 -0.01113 -0.01011
F17 -0.00278 0.00182 0.00382
F18 -0.00660 -0.00368 0.00052
F19 -0.00251 0.00043 -0.00566
F20 -0.00058 0.00139 -0.00034
V1 0.00233 0.00033 0.01273
Co1 0.02781 0.00912 -0.03144
Co2 0.00343 0.00149 0.00739
Co3 -0.02402 -0.04615 -0.02003
Co4 -0.00194 -0.00057 0.00510
Co5 0.00335 0.00120 0.00473

F9 moved by 0.01500 0.00000 -0.00002
F1 0.02755 0.00553 0.01915
F2 0.00244 -0.00066 0.00055
F3 -0.00346 -0.00048 -0.00346
F4 0.02650 0.00929 -0.00975
F5 0.00206 0.00027 -0.00331
F6 0.00005 -0.00025 -0.00083
F7 -0.00009 0.00043 0.00002
F8 0.00192 -0.00072 -0.00221
F9 -0.32899 -0.16700 0.10312
F10 0.02376 -0.00922 -0.01322
F11 -0.00707 0.00141 -0.00691
F12 -0.00077 0.00157 0.00052
F13 0.00029 -0.00085 -0.00268
F14 0.00222 0.00587 0.00342
F15 -0.00166 0.00001 -0.00171
F16 -0.00022 -0.00156 -0.00162
F17 0.00122 -0.00004 0.00002
F18 -0.00263 0.00057 -0.00336
F19 -0.00009 0.00361 -0.00540
F20 -0.00722 0.01326 0.00373
V1 0.26461 0.14168 -0.09724
Co1 -0.00052 -0.00058 0.00514
Co2 0.00483 0.00144 -0.00080
Co3 -0.00078 0.00069 0.00490
Co4 -0.00137 -0.00127 0.00672
Co5 -0.00257 -0.00301 0.00521

F9 moved by -0.01500 0.00000 0.00002
F1 -0.02645 -0.00735 -0.02296
F2 0.00142 0.00089 0.00117
F3 0.00005 0.00096 0.00120
F4 -0.02742 -0.00856 0.01178
F5 0.00172 -0.00018 0.00228
F6 -0.00038 -0.00039 0.00163
F7 0.00129 -0.00047 0.00369
F8 0.00172 -0.00080 -0.00091
F9 0.34291 0.17739 -0.11223
F10 -0.02151 0.00564 0.01069
F11 0.00610 -0.00306 0.00307
F12 -0.00096 0.00079 0.00133
F13 0.00244 -0.00114 0.00130
F14 -0.00055 -0.00194 -0.00046
F15 -0.00187 0.00034 -0.00033
F16 -0.00054 -0.00031 0.00267
F17 0.00148 -0.00006 0.00122
F18 -0.00228 0.00029 0.00050
F19 -0.00426 -0.00304 -0.00139
F20 0.00599 -0.00917 -0.00234
V1 -0.27799 -0.15434 0.11191
Co1 -0.00138 -0.00010 -0.00206
Co2 -0.00511 -0.00130 0.00121
Co3 0.00032 0.00050 -0.00298
Co4 0.00191 0.00161 -0.00373
Co5 0.00336 0.00380 -0.00627

F9 moved by 0.00014 0.01500 -0.00008
F1 0.00741 -0.00510 0.00700
F2 0.00215 -0.00019 0.00054
F3 -0.00208 0.00039 -0.00026
F4 0.00937 0.00932 -0.00803
F5 0.00198 0.00026 -0.00240
F6 -0.00002 -0.00025 -0.00045
F7 0.00024 0.00047 0.00058
F8 0.00190 -0.00074 -0.00201
F9 -0.17466 -0.15439 0.06600
F10 -0.00713 -0.01081 0.00333
F11 0.00187 0.00233 -0.01569
F12 -0.00065 0.00147 0.00059
F13 0.00032 -0.00002 -0.00451
F14 0.00219 0.00624 0.00467
F15 -0.00170 0.00008 -0.00149
F16 -0.00039 -0.00148 -0.00086
F17 0.00129 -0.00012 0.00017
F18 -0.00255 0.00049 -0.00282
F19 -0.00011 0.00332 -0.00543
F20 0.01203 0.02900 -0.00016
V1 0.14897 0.12284 -0.05660
Co1 -0.00074 -0.00054 0.00401
Co2 0.00197 0.00196 0.00094
Co3 -0.00052 0.00070 0.00368
Co4 -0.00046 -0.00156 0.00478
Co5 -0.00066 -0.00367 0.00443

F9 moved by -0.00014 -0.01500 0.00008
F1 -0.00572 0.00369 -0.01005
F2 0.00172 0.00041 0.00117
F3 -0.00133 0.00005 -0.00204
F4 -0.00969 -0.00832 0.00971
F5 0.00179 -0.00017 0.00132
F6 -0.00030 -0.00038 0.00125
F7 0.00095 -0.00050 0.00309
F8 0.00176 -0.00079 -0.00114
F9 0.17670 0.15184 -0.06879
F10 0.00981 0.00688 -0.00636
F11 -0.00308 -0.00401 0.01215
F12 -0.00107 0.00092 0.00126
F13 0.00238 -0.00196 0.00297
F14 -0.00046 -0.00215 -0.00159
F15 -0.00185 0.00027 -0.00055
F16 -0.00035 -0.00040 0.00184
F17 0.00144 0.00001 0.00106
F18 -0.00237 0.00039 -0.00007
F19 -0.00417 -0.00272 -0.00141
F20 -0.01426 -0.02583 0.00179
V1 -0.15090 -0.12202 0.06443
Co1 -0.00116 -0.00014 -0.00087
Co2 -0.00212 -0.00172 -0.00051
Co3 0.00005 0.00049 -0.00169
Co4 0.00092 0.00186 -0.00172
Co5 0.00132 0.00431 -0.00527

F9 moved by 0.00008 0.00257 0.01478
F1 0.01554 0.00557 -0.00424
F2 0.00209 0.00013 0.00161
F3 -0.00080 0.00275 0.00372
F4 -0.00058 -0.00131 0.00619
F5 0.00175 -0.00018 0.00281
F6 -0.00048 -0.00030 0.00204
F7 0.00135 -0.00067 0.00391
F8 0.00175 -0.00078 -0.00068
F9 0.07184 0.03608 -0.07989
F10 -0.01257 -0.00119 0.00031
F11 -0.00826 -0.01755 0.01868
F12 -0.00065 0.00137 0.00178
F13 0.00229 -0.00295 0.00355
F14 0.00137 0.00374 0.00450
F15 -0.00182 0.00026 -0.00011
F16 -0.00033 -0.00008 0.00296
F17 0.00141 0.00013 0.00154
F18 -0.00232 0.00018 0.00177
F19 -0.00316 -0.00107 -0.00277
F20 0.00445 0.00491 -0.00681
V1 -0.06775 -0.03216 0.05841
Co1 -0.00134 -0.00005 -0.00342
Co2 -0.00223 0.00021 -0.00566
Co3 0.00031 0.00044 -0.00434
Co4 0.00104 0.00019 -0.00239
Co5 -0.00288 0.00233 -0.00346

F9 moved by -0.00008 -0.00257 -0.01478
F1 -0.01427 -0.00719 0.00128
F2 0.00177 0.00009 0.00011
F3 -0.00263 -0.00246 -0.00627
F4 0.00055 0.00256 -0.00466
F5 0.00203 0.00028 -0.00393
F6 0.00017 -0.00033 -0.00126
F7 -0.00018 0.00064 -0.00027
F8 0.00191 -0.00075 -0.00248
F9 -0.07738 -0.04008 0.08142
F10 0.01499 -0.00269 -0.00339
F11 0.00682 0.01516 -0.02166
F12 -0.00110 0.00100 0.00007
F13 0.00037 0.00109 -0.00522
F14 0.00036 0.00039 -0.00137
F15 -0.00173 0.00009 -0.00195
F16 -0.00041 -0.00182 -0.00199
F17 0.00131 -0.00024 -0.00032
F18 -0.00260 0.00070 -0.00471
F19 -0.00118 0.00158 -0.00394
F20 -0.00598 -0.00065 0.00844
V1 0.07353 0.03397 -0.05526
Co1 -0.00055 -0.00063 0.00662
Co2 0.00216 -0.00001 0.00619
Co3 -0.00079 0.00075 0.00639
Co4 -0.00063 0.00015 0.00543
Co5 0.00348 -0.00160 0.00272

F10 moved by 0.01500 0.00000 -0.00002
F1 -0.00521 0.00210 0.00001
F2 0.00179 0.00028 0.00040
F3 -0.00187 0.00022 -0.00224
F4 -0.00170 0.01930 0.00181
F5 0.00204 0.00014 -0.00195
F6 0.00013 -0.00039 0.00022
F7 0.00020 -0.00055 0.00040
F8 0.00184 -0.00079 -0.00203
F9 0.02043 -0.01087 -0.01295
F10 -0.13770 0.14382 0.07614
F11 0.01285 -0.01747 0.01216
F12 -0.00105 0.00103 0.00047
F13 0.00146 -0.00100 -0.00144
F14 0.00687 -0.00089 0.00076
F15 -0.00185 0.00013 -0.00149
F16 0.00099 0.00003 -0.00159
F17 0.00135 0.00004 0.00033
F18 -0.00254 0.00055 -0.00294
F19 -0.00140 -0.00050 -0.00263
F20 0.01172 -0.02026 -0.00112
V1 0.09967 -0.11981 -0.07643
Co1 -0.00017 -0.00029 0.00421
Co2 0.00045 -0.00015 0.00286
Co3 -0.00096 0.00048 0.00347
Co4 -0.00036 0.00040 0.00353
Co5 -0.00695 0.00447 0.00005

F10 moved by -0.01500 0.00000 0.00002
F1 0.00678 -0.00353 -0.00288
F2 0.00208 -0.00005 0.00131
F3 -0.00155 0.00021 -0.00009
F4 0.00142 -0.01823 -0.00005
F5 0.00174 -0.00005 0.00089
F6 -0.00045 -0.00024 0.00059
F7 0.00100 0.00051 0.00328
F8 0.00182 -0.00074 -0.00112
F9 -0.02484 0.00665 0.01223
F10 0.13938 -0.14166 -0.07623
F11 -0.01394 0.01533 -0.01561
F12 -0.00068 0.00135 0.00139
F13 0.00126 -0.00097 -0.00002
F14 -0.00524 0.00502 0.00236
F15 -0.00171 0.00023 -0.00055
F16 -0.00173 -0.00192 0.00261
F17 0.00138 -0.00016 0.00090
F18 -0.00238 0.00033 0.00003
F19 -0.00296 0.00100 -0.00415
F20 -0.01291 0.02435 0.00273
V1 -0.09509 0.11569 0.07880
Co1 -0.00173 -0.00038 -0.00107
Co2 -0.00056 0.00035 -0.00240
Co3 0.00050 0.00071 -0.00149
Co4 0.00082 -0.00005 -0.00051
Co5 0.00762 -0.00375 -0.00095

F10 moved by 0.00014 0.01500 -0.00008
F1 0.00186 -0.00161 0.01201
F2 0.00232 -0.00035 0.00159
F3 -0.00205 0.00047 0.00032
F4 0.01778 0.04296 -0.00753
F5 0.00177 -0.00011 0.00147
F6 -0.00018 -0.00004 0.00059
F7 0.00091 0.00236 0.00607
F8 0.00167 -0.00090 -0.00086
F9 -0.00962 -0.01059 0.00220
F10 0.13662 -0.28058 -0.11286
F11 -0.01694 0.01020 -0.01653
F12 -0.00042 0.00170 0.00176
F13 0.00101 -0.00132 0.00000
F14 0.00169 0.00877 0.00383
F15 -0.00194 0.00059 -0.00018
F16 -0.00125 -0.00167 0.00047
F17 0.00176 -0.00046 0.00118
F18 -0.00243 0.00026 0.00107
F19 -0.00305 0.00154 -0.00477
F20 0.00027 0.03557 0.00062
V1 -0.13146 0.20321 0.11477
Co1 -0.00236 -0.00044 -0.00354
Co2 0.00023 0.00139 -0.00542
Co3 0.00039 0.00094 -0.00205
Co4 0.00074 -0.00047 -0.00057
Co5 0.00272 -0.01143 0.00635

F10 moved by -0.00014 -0.01500 0.00008
F1 -0.00037 0.00027 -0.01510
F2 0.00155 0.00057 0.00012
F3 -0.00137 -0.00002 -0.00266
F4 -0.01885 -0.04313 0.00939
F5 0.00201 0.00020 -0.00259
F6 -0.00014 -0.00058 0.00021
F7 0.00028 -0.00237 -0.00231
F8 0.00198 -0.00064 -0.00229
F9 0.00467 0.00715 -0.00219
F10 -0.14523 0.29205 0.11888
F11 0.01601 -0.01203 0.01314
F12 -0.00131 0.00067 0.00008
F13 0.00172 -0.00066 -0.00148
F14 0.00000 -0.00482 -0.00079
F15 -0.00160 -0.00024 -0.00188
F16 0.00055 -0.00017 0.00048
F17 0.00095 0.00035 0.00005
F18 -0.00248 0.00061 -0.00398
F19 -0.00133 -0.00102 -0.00203
F20 -0.00193 -0.03196 0.00098
V1 0.14797 -0.21584 -0.11905
Co1 0.00046 -0.00022 0.00670
Co2 -0.00034 -0.00120 0.00592
Co3 -0.00087 0.00024 0.00413
Co4 -0.00028 0.00081 0.00365
Co5 -0.00203 0.01200 -0.00739

F10 moved by 0.00008 0.00257 0.01478
F1 -0.00087 0.01378 0.02600
F2 0.00247 -0.00052 0.00232
F3 -0.00228 0.00068 0.00061
F4 0.00595 0.00632 -0.01185
F5 0.00175 -0.00035 0.00413
F6 -0.00058 -0.00026 0.00180
F7 0.00155 0.00238 0.00748
F8 0.00170 -0.00079 -0.00023
F9 -0.01532 0.00146 0.00140
F10 0.09780 -0.16276 -0.11997
F11 0.00684 -0.01150 -0.00790
F12 -0.00066 0.00170 0.00260
F13 0.00111 -0.00110 0.00063
F14 0.00140 0.00631 0.00316
F15 -0.00178 0.00040 0.00041
F16 -0.00249 -0.00213 0.00494
F17 0.00152 -0.00001 0.00183
F18 -0.00241 0.00003 0.00340
F19 -0.00157 0.00019 -0.00197
F20 -0.00104 0.02345 0.01280
V1 -0.09358 0.12514 0.09414
Co1 -0.00237 -0.00035 -0.00656
Co2 0.00133 0.00164 -0.00993
Co3 0.00092 0.00075 -0.00646
Co4 -0.00023 -0.00003 -0.00413
Co5 0.00085 -0.00442 0.00133

F10 moved by -0.00008 -0.00257 -0.01478
F1 0.00245 -0.01600 -0.03024
F2 0.00139 0.00076 -0.00060
F3 -0.00111 -0.00026 -0.00293
F4 -0.00626 -0.00490 0.01357
F5 0.00202 0.00044 -0.00516
F6 0.00026 -0.00037 -0.00101
F7 -0.00037 -0.00229 -0.00365
F8 0.00195 -0.00074 -0.00291
F9 0.01053 -0.00523 -0.00139
F10 -0.09938 0.16516 0.11731
F11 -0.00807 0.00970 0.00408
F12 -0.00108 0.00066 -0.00075
F13 0.00161 -0.00086 -0.00209
F14 0.00031 -0.00226 -0.00019
F15 -0.00177 -0.00004 -0.00244
F16 0.00168 0.00017 -0.00387
F17 0.00121 -0.00011 -0.00060
F18 -0.00251 0.00084 -0.00628
F19 -0.00280 0.00032 -0.00475
F20 -0.00062 -0.01934 -0.01166
V1 0.10242 -0.12977 -0.08793
Co1 0.00045 -0.00034 0.00965
Co2 -0.00149 -0.00149 0.01045
Co3 -0.00138 0.00044 0.00842
Co4 0.00068 0.00039 0.00706
Co5 -0.00013 0.00509 -0.00207

F11 moved by 0.01500 0.00000 -0.00002
F1 0.00986 -0.00112 0.01394
F2 0.00229 -0.00017 0.00295
F3 -0.00162 0.00021 0.00083
F4 0.04763 0.01186 -0.00483
F5 0.00175 -0.00043 0.00575
F6 -0.00138 -0.00109 0.00562
F7 0.00626 -0.00039 0.00438
F8 0.00187 -0.00053 0.00010
F9 -0.00911 0.00060 -0.00805
F10 0.01464 -0.01824 0.00868
F11 -0.12364 0.03914 -0.07690
F12 -0.00073 0.00159 0.00299
F13 0.00102 -0.00116 0.00098
F14 0.00035 -0.00890 -0.00086
F15 -0.00143 -0.00021 0.00071
F16 0.01410 0.00587 0.01615
F17 0.00079 0.00057 0.00208
F18 -0.00240 -0.00019 0.00478
F19 -0.00128 0.00007 -0.00059
F20 -0.00637 0.00700 0.00435
V1 0.02626 -0.01614 0.03535
Co1 -0.00066 0.00047 -0.00589
Co2 0.00193 0.00086 -0.01123
Co3 0.00147 -0.00021 -0.01081
Co4 -0.00108 0.00037 -0.00705
Co5 0.01947 -0.01984 0.01657

F11 moved by -0.01500 0.00000 0.00002
F1 -0.00841 -0.00047 -0.01674
F2 0.00159 0.00039 -0.00122
F3 -0.00180 0.00023 -0.00312
F4 -0.04852 -0.01117 0.00593
F5 0.00201 0.00051 -0.00676
F6 0.00098 0.00047 -0.00479
F7 -0.00504 0.00029 -0.00058
F8 0.00178 -0.00099 -0.00322
F9 0.00406 -0.00442 0.00812
F10 -0.01214 0.01480 -0.01208
F11 0.11994 -0.03901 0.07396
F12 -0.00100 0.00079 -0.00112
F13 0.00169 -0.00081 -0.00243
F14 0.00120 0.01275 0.00383
F15 -0.00210 0.00055 -0.00273
F16 -0.01447 -0.00749 -0.01458
F17 0.00191 -0.00068 -0.00085
F18 -0.00252 0.00105 -0.00759
F19 -0.00308 0.00042 -0.00614
F20 0.00492 -0.00277 -0.00253
V1 -0.02170 0.01802 -0.03222
Co1 -0.00127 -0.00114 0.00895
Co2 -0.00203 -0.00066 0.01158
Co3 -0.00187 0.00139 0.01265
Co4 0.00154 -0.00002 0.00999
Co5 -0.01569 0.01798 -0.01630

F11 moved by 0.00014 0.01500 -0.00008
F1 -0.00250 0.00211 -0.01243
F2 0.00164 0.00041 -0.00044
F3 -0.00169 -0.00019 -0.00217
F4 -0.00383 -0.00634 0.01104
F5 0.00188 0.00032 -0.00415
F6 -0.00046 -0.00006 -0.00470
F7 -0.00181 0.00334 -0.00328
F8 0.00211 -0.00046 -0.00260
F9 -0.00028 0.00121 -0.01751
F10 -0.01531 0.00931 -0.01423
F11 0.03690 -0.09193 0.02529
F12 -0.00100 0.00085 -0.00021
F13 0.00167 -0.00047 -0.00195
F14 -0.00163 0.02541 0.00239
F15 -0.00118 -0.00072 -0.00218
F16 0.00022 -0.00434 0.00030
F17 0.00089 0.00128 0.00106
F18 -0.00229 0.00072 -0.00478
F19 -0.00250 0.00073 -0.00460
F20 0.00454 0.00209 0.02254
V1 0.00258 0.03570 -0.00354
Co1 -0.00053 -0.00214 0.00817
Co2 -0.00127 0.00018 0.00729
Co3 -0.00048 0.00174 0.00538
Co4 0.00079 -0.00030 0.00592
Co5 -0.01643 0.02156 -0.01060

F11 moved by -0.00014 -0.01500 0.00008
F1 0.00414 -0.00357 0.00957
F2 0.00224 -0.00018 0.00218
F3 -0.00172 0.00062 -0.00014
F4 0.00360 0.00752 -0.00932
F5 0.00190 -0.00023 0.00317
F6 0.00014 -0.00055 0.00556
F7 0.00304 -0.00348 0.00713
F8 0.00154 -0.00107 -0.00052
F9 -0.00465 -0.00509 0.01717
F10 0.01744 -0.01295 0.01077
F11 -0.03986 0.09123 -0.02965
F12 -0.00071 0.00154 0.00208
F13 0.00103 -0.00152 0.00049
F14 0.00366 -0.02188 0.00065
F15 -0.00243 0.00114 0.00019
F16 -0.00099 0.00243 0.00067
F17 0.00190 -0.00146 0.00019
F18 -0.00266 0.00017 0.00188
F19 -0.00185 -0.00022 -0.00213
F20 -0.00617 0.00206 -0.02135
V1 0.00242 -0.03469 0.00955
Co1 -0.00138 0.00148 -0.00514
Co2 0.00116 0.00003 -0.00690
Co3 0.00001 -0.00055 -0.00349
Co4 -0.00034 0.00065 -0.00300
Co5 0.01858 -0.02142 0.01037

F11 moved by 0.00008 0.00257 0.01478
F1 0.00757 -0.00173 0.02381
F2 0.00262 -0.00041 0.00443
F3 -0.00163 0.00029 0.00257
F4 0.02247 0.01076 -0.01487
F5 0.00191 -0.00090 0.01084
F6 0.00114 -0.00351 0.01070
F7 0.00282 -0.00337 0.00355
F8 0.00172 -0.00065 0.00128
F9 -0.00691 -0.01465 0.01927
F10 0.01222 -0.01481 -0.00696
F11 -0.06634 0.00881 -0.21057
F12 -0.00058 0.00189 0.00456
F13 0.00082 -0.00137 0.00282
F14 0.00167 -0.00281 -0.00500
F15 -0.00164 -0.00030 0.00182
F16 0.00978 0.00288 0.01233
F17 0.00119 0.00314 0.00598
F18 -0.00233 -0.00061 0.01002
F19 -0.00073 -0.00001 0.00111
F20 0.00678 0.01987 0.03125
V1 0.02788 -0.01610 0.13333
Co1 0.00021 0.00067 -0.01339
Co2 0.00254 0.00133 -0.01974
Co3 -0.00004 -0.00066 -0.01793
Co4 -0.00147 0.00061 -0.01372
Co5 -0.02166 0.01165 0.02250

F11 moved by -0.00008 -0.00257 -0.01478
F1 -0.00611 0.00014 -0.02744
F2 0.00123 0.00065 -0.00275
F3 -0.00177 0.00014 -0.00492
F4 -0.02328 -0.00983 0.01701
F5 0.00187 0.00099 -0.01200
F6 -0.00138 0.00276 -0.00973
F7 -0.00167 0.00335 -0.00003
F8 0.00193 -0.00088 -0.00446
F9 0.00218 0.01138 -0.01988
F10 -0.00965 0.01106 0.00424
F11 0.07098 -0.01328 0.21857
F12 -0.00116 0.00048 -0.00274
F13 0.00191 -0.00059 -0.00433
F14 -0.00005 0.00698 0.00788
F15 -0.00190 0.00064 -0.00390
F16 -0.01027 -0.00474 -0.01136
F17 0.00152 -0.00316 -0.00468
F18 -0.00259 0.00149 -0.01301
F19 -0.00364 0.00052 -0.00786
F20 -0.00866 -0.01670 -0.03100
V1 -0.02886 0.02065 -0.13886
Co1 -0.00205 -0.00136 0.01672
Co2 -0.00270 -0.00116 0.02043
Co3 -0.00047 0.00184 0.02008
Co4 0.00193 -0.00026 0.01684
Co5 0.02267 -0.01107 -0.02283

F12 moved by 0.01500 0.00000 -0.00002
F1 -0.00090 -0.00033 0.00222
F2 -0.01191 0.02060 0.00061
F3 0.04484 -0.01963 0.00506
F4 -0.00048 0.00022 0.00086
F5 0.01889 0.00549 0.01582
F6 0.00029 0.00050 0.00031
F7 0.00066 -0.00016 0.00174
F8 0.00017 -0.00258 0.00015
F9 -0.00247 -0.00168 0.00019
F10 0.00114 -0.00149 -0.00143
F11 -0.00045 -0.00103 -0.00148
F12 -0.12557 -0.08462 0.01693
F13 0.00339 0.00308 0.00044
F14 0.00084 0.00199 0.00139
F15 -0.00381 0.00213 -0.00078
F16 -0.00056 -0.00078 0.00062
F17 0.00321 -0.00229 0.00030
F18 0.00079 0.00704 -0.01042
F19 -0.00134 0.00569 -0.01438
F20 -0.00090 0.00164 0.00087
V1 0.00264 0.00097 -0.00036
Co1 0.00038 -0.00077 0.00660
Co2 0.02568 0.03447 0.00452
Co3 0.00148 0.00137 -0.00571
Co4 0.04375 0.02975 -0.02395
Co5 0.00025 0.00043 -0.00012

F12 moved by -0.01500 0.00000 0.00002
F1 0.00231 -0.00114 -0.00551
F2 0.01420 -0.01805 0.00085
F3 -0.04583 0.01791 -0.00670
F4 0.00006 0.00084 0.00090
F5 -0.01557 -0.00549 -0.01802
F6 -0.00058 -0.00109 0.00060
F7 -0.00022 0.00066 0.00111
F8 0.00354 0.00084 -0.00319
F9 -0.00259 -0.00212 -0.00023
F10 0.00152 -0.00240 -0.00163
F11 -0.00075 -0.00074 -0.00217
F12 0.12971 0.09056 -0.01754
F13 -0.00249 -0.00676 -0.00230
F14 0.00080 0.00202 0.00159
F15 0.00103 -0.00258 -0.00166
F16 -0.00019 -0.00100 0.00090
F17 -0.00140 0.00335 0.00124
F18 -0.00521 -0.00640 0.00855
F19 -0.00291 -0.00530 0.00771
F20 -0.00074 0.00253 0.00072
V1 0.00231 0.00032 0.00553
Co1 -0.00215 -0.00009 -0.00351
Co2 -0.02551 -0.03235 -0.00399
Co3 -0.00202 -0.00024 0.00779
Co4 -0.04793 -0.03311 0.02992
Co5 0.00063 -0.00014 -0.00096

F12 moved by 0.00014 0.01500 -0.00008
F1 0.00129 0.00022 0.00907
F2 -0.01381 0.04981 0.00172
F3 0.01324 -0.01523 0.00339
F4 -0.00066 0.00005 0.00112
F5 0.01028 0.00156 0.01150
F6 0.00031 0.00051 0.00032
F7 0.00111 -0.00021 0.00230
F8 0.00016 -0.00170 -0.00464
F9 -0.00214 -0.00163 0.00012
F10 0.00117 -0.00143 -0.00110
F11 -0.00021 -0.00122 -0.00106
F12 -0.09098 -0.17143 -0.00632
F13 0.00720 0.01463 -0.00251
F14 0.00088 0.00203 0.00148
F15 -0.00356 0.00434 0.00211
F16 -0.00046 -0.00083 0.00097
F17 0.00315 -0.00274 0.00027
F18 0.00168 0.00590 -0.01292
F19 0.00251 0.00380 -0.01638
F20 -0.00054 0.00104 0.00076
V1 0.00073 0.00224 -0.00227
Co1 0.00050 -0.00239 0.00659
Co2 0.04912 0.08241 0.02293
Co3 0.00070 0.00334 -0.00604
Co4 0.01835 0.02647 -0.01080
Co5 -0.00002 0.00047 -0.00061

F12 moved by -0.00014 -0.01500 0.00008
F1 0.00020 -0.00178 -0.01205
F2 0.01677 -0.04822 0.00004
F3 -0.01589 0.01442 -0.00577
F4 0.00022 0.00100 0.00066
F5 -0.00662 -0.00125 -0.01309
F6 -0.00062 -0.00112 0.00059
F7 -0.00053 0.00061 0.00068
F8 0.00348 0.00000 0.00155
F9 -0.00290 -0.00218 -0.00017
F10 0.00149 -0.00247 -0.00194
F11 -0.00100 -0.00055 -0.00258
F12 0.08732 0.16724 0.00474
F13 -0.00507 -0.01688 0.00097
F14 0.00075 0.00198 0.00152
F15 0.00062 -0.00469 -0.00452
F16 -0.00028 -0.00092 0.00041
F17 -0.00113 0.00356 0.00121
F18 -0.00611 -0.00527 0.01074
F19 -0.00689 -0.00317 0.00981
F20 -0.00107 0.00312 0.00080
V1 0.00410 -0.00085 0.00744
Co1 -0.00226 0.00156 -0.00349
Co2 -0.04390 -0.07399 -0.02030
Co3 -0.00116 -0.00219 0.00801
Co4 -0.02040 -0.02785 0.01519
Co5 0.00089 -0.00009 -0.00046

F12 moved by 0.00008 0.00257 0.01478
F1 0.00342 0.00341 0.01094
F2 -0.00215 0.01169 -0.00496
F3 0.00403 -0.00252 -0.00219
F4 -0.00204 -0.00061 0.00379
F5 0.00957 0.00519 0.00040
F6 -0.00047 -0.00028 0.00236
F7 0.00200 -0.00077 0.00512
F8 0.00314 -0.00421 0.00597
F9 -0.00284 -0.00217 0.00091
F10 0.00085 -0.00102 0.00008
F11 0.00150 -0.00206 0.00213
F12 -0.00001 -0.03447 -0.07192
F13 0.00107 -0.00211 -0.00701
F14 0.00117 0.00237 0.00285
F15 -0.00199 0.00400 0.00294
F16 -0.00028 0.00026 0.00405
F17 0.00137 -0.00048 0.00157
F18 -0.00486 -0.00306 -0.00485
F19 -0.00649 -0.00705 0.00522
F20 -0.00089 0.00248 0.00190
V1 0.00089 0.00145 -0.01066
Co1 0.00169 0.00060 -0.00283
Co2 0.02360 0.04432 0.03587
Co3 -0.00293 -0.00132 -0.00795
Co4 -0.02812 -0.01403 0.03402
Co5 -0.00122 0.00039 -0.00778

F12 moved by -0.00008 -0.00257 -0.01478
F1 -0.00179 -0.00472 -0.01364
F2 0.00578 -0.01130 0.00664
F3 -0.00712 0.00263 -0.00020
F4 0.00160 0.00167 -0.00204
F5 -0.00604 -0.00513 -0.00184
F6 0.00015 -0.00034 -0.00145
F7 -0.00141 0.00117 -0.00215
F8 0.00044 0.00271 -0.00937
F9 -0.00216 -0.00163 -0.00098
F10 0.00181 -0.00288 -0.00312
F11 -0.00272 0.00030 -0.00580
F12 -0.00186 0.03623 0.07502
F13 0.00159 0.00009 0.00543
F14 0.00045 0.00164 0.00014
F15 -0.00096 -0.00448 -0.00545
F16 -0.00045 -0.00202 -0.00270
F17 0.00067 0.00129 -0.00010
F18 0.00034 0.00370 0.00293
F19 0.00199 0.00742 -0.01181
F20 -0.00071 0.00166 -0.00036
V1 0.00386 -0.00006 0.01588
Co1 -0.00354 -0.00147 0.00589
Co2 -0.02305 -0.04319 -0.03632
Co3 0.00256 0.00255 0.01006
Co4 0.02844 0.01417 -0.03145
Co5 0.00212 0.00000 0.00678

F13 moved by 0.01500 0.00000 -0.00002
F1 0.00387 0.00518 -0.01074
F2 0.04820 -0.01892 0.00440
F3 -0.01438 0.01961 -0.00091
F4 0.00029 0.00108 0.00062
F5 0.00327 0.00411 -0.01522
F6 -0.00040 -0.00086 0.00047
F7 -0.00008 0.00048 0.00128
F8 0.00267 0.00019 -0.00145
F9 -0.00353 -0.00288 0.00108
F10 0.00144 -0.00231 -0.00169
F11 -0.00095 -0.00056 -0.00247
F12 0.00298 0.00802 -0.00034
F13 -0.14888 -0.09470 0.00181
F14 0.00080 0.00204 0.00156
F15 0.00020 -0.00207 -0.00132
F16 -0.00015 -0.00109 0.00052
F17 -0.00071 0.00254 0.00095
F18 -0.00374 0.00111 0.00404
F19 0.01694 0.00619 0.00722
F20 -0.00114 0.00306 0.00085
V1 0.00514 -0.00104 0.00806
Co1 -0.00092 -0.00069 -0.00127
Co2 0.01927 0.02981 0.00473
Co3 -0.00236 0.00007 0.00495
Co4 0.07158 0.04173 -0.00643
Co5 0.00059 -0.00006 -0.00069

F13 moved by -0.01500 0.00000 0.00002
F1 -0.00238 -0.00680 0.00779
F2 -0.04705 0.02149 -0.00351
F3 0.01281 -0.02172 -0.00126
F4 -0.00070 -0.00001 0.00114
F5 0.00028 -0.00385 0.01349
F6 0.00010 0.00027 0.00046
F7 0.00046 0.00006 0.00149
F8 0.00101 -0.00195 -0.00169
F9 -0.00147 -0.00085 -0.00118
F10 0.00123 -0.00159 -0.00137
F11 -0.00025 -0.00120 -0.00119
F12 -0.00285 -0.00373 0.00278
F13 0.14284 0.08740 -0.00199
F14 0.00082 0.00197 0.00143
F15 -0.00294 0.00152 -0.00120
F16 -0.00060 -0.00067 0.00100
F17 0.00248 -0.00140 0.00062
F18 -0.00056 -0.00067 -0.00550
F19 -0.02088 -0.00537 -0.01354
F20 -0.00047 0.00107 0.00071
V1 -0.00041 0.00231 -0.00291
Co1 -0.00097 -0.00018 0.00436
Co2 -0.01890 -0.03102 -0.00480
Co3 0.00198 0.00113 -0.00285
Co4 -0.06392 -0.03653 0.00810
Co5 0.00033 0.00033 -0.00038

F13 moved by 0.00014 0.01500 -0.00008
F1 0.00407 0.00442 -0.01277
F2 0.01660 -0.01459 0.00475
F3 -0.01666 0.04881 -0.00275
F4 0.00021 0.00112 0.00057
F5 0.00581 0.00398 -0.01721
F6 -0.00065 -0.00111 0.00063
F7 0.00000 0.00050 0.00143
F8 0.00295 0.00041 -0.00146
F9 -0.00233 -0.00092 -0.00227
F10 0.00133 -0.00229 -0.00159
F11 -0.00080 -0.00036 -0.00235
F12 0.00454 0.01707 -0.00291
F13 -0.09067 -0.16584 -0.02354
F14 0.00080 0.00206 0.00162
F15 0.00064 -0.00267 -0.00165
F16 -0.00012 -0.00112 0.00033
F17 -0.00111 0.00324 0.00130
F18 -0.00129 0.00194 0.01216
F19 0.00784 0.00152 0.00273
F20 -0.00170 0.00542 0.00252
V1 0.00430 -0.00421 0.00808
Co1 -0.00233 -0.00006 -0.00309
Co2 0.04071 0.07519 0.02479
Co3 -0.00214 -0.00036 0.00585
Co4 0.02942 0.02785 0.00576
Co5 0.00058 0.00001 -0.00092

F13 moved by -0.00014 -0.01500 0.00008
F1 -0.00263 -0.00602 0.00993
F2 -0.01364 0.01622 -0.00300
F3 0.01419 -0.04974 0.00041
F4 -0.00063 -0.00006 0.00118
F5 -0.00211 -0.00386 0.01555
F6 0.00034 0.00049 0.00028
F7 0.00054 -0.00007 0.00149
F8 0.00070 -0.00207 -0.00168
F9 -0.00264 -0.00284 0.00221
F10 0.00134 -0.00161 -0.00146
F11 -0.00041 -0.00141 -0.00131
F12 -0.00568 -0.01439 0.00489
F13 0.09471 0.17048 0.02519
F14 0.00082 0.00196 0.00136
F15 -0.00353 0.00227 -0.00074
F16 -0.00062 -0.00065 0.00105
F17 0.00309 -0.00237 0.00019
F18 -0.00317 -0.00134 -0.01415
F19 -0.01197 -0.00114 -0.00937
F20 0.00008 -0.00126 -0.00093
V1 0.00042 0.00549 -0.00287
Co1 0.00050 -0.00082 0.00618
Co2 -0.04547 -0.08321 -0.02749
Co3 0.00173 0.00157 -0.00376
Co4 -0.02628 -0.02600 -0.00304
Co5 0.00031 0.00036 -0.00009

F13 moved by 0.00008 0.00257 0.01478
F1 -0.00111 -0.00395 -0.00202
F2 0.00963 -0.00345 -0.00026
F3 -0.00586 0.01291 -0.00698
F4 -0.00222 -0.00068 0.00360
F5 -0.00388 -0.00616 0.00967
F6 -0.00076 -0.00030 0.00268
F7 0.00167 -0.00034 0.00454
F8 0.00186 -0.00072 -0.00078
F9 -0.00444 -0.00544 0.00468
F10 0.00063 -0.00126 -0.00029
F11 0.00104 -0.00199 0.00186
F12 0.00154 0.00218 -0.00562
F13 -0.01285 -0.05364 -0.06493
F14 0.00115 0.00240 0.00286
F15 -0.00117 -0.00061 -0.00037
F16 -0.00054 0.00029 0.00422
F17 0.00072 0.00120 0.00220
F18 0.00004 0.00672 0.01125
F19 0.00288 0.00302 -0.00392
F20 -0.00142 0.00475 0.00310
V1 0.00738 0.00202 -0.00612
Co1 -0.00240 0.00012 -0.00654
Co2 0.02178 0.04480 0.03712
Co3 0.00092 0.00037 -0.00539
Co4 -0.01361 -0.00228 0.02313
Co5 -0.00096 0.00008 -0.00769

F13 moved by -0.00008 -0.00257 -0.01478
F1 0.00267 0.00239 -0.00109
F2 -0.00607 0.00386 0.00205
F3 0.00263 -0.01254 0.00466
F4 0.00177 0.00173 -0.00183
F5 0.00778 0.00654 -0.01134
F6 0.00045 -0.00031 -0.00179
F7 -0.00104 0.00071 -0.00149
F8 0.00180 -0.00091 -0.00233
F9 -0.00058 0.00153 -0.00461
F10 0.00203 -0.00263 -0.00274
F11 -0.00225 0.00022 -0.00551
F12 -0.00331 0.00018 0.00756
F13 0.01691 0.05341 0.06293
F14 0.00049 0.00161 0.00015
F15 -0.00182 0.00030 -0.00198
F16 -0.00020 -0.00206 -0.00285
F17 0.00134 -0.00046 -0.00075
F18 -0.00467 -0.00643 -0.01374
F19 -0.00718 -0.00242 -0.00286
F20 -0.00019 -0.00052 -0.00148
V1 -0.00251 -0.00066 0.01139
Co1 0.00064 -0.00099 0.00965
Co2 -0.02248 -0.04590 -0.03650
Co3 -0.00135 0.00085 0.00743
Co4 0.01334 0.00220 -0.01956
Co5 0.00182 0.00033 0.00664

F14 moved by 0.01500 0.00000 -0.00002
F1 0.00149 -0.00089 -0.00040
F2 0.00200 0.00008 0.00119
F3 -0.00169 0.00023 -0.00081
F4 0.00878 0.00918 -0.00861
F5 0.00165 0.00003 0.00045
F6 -0.00295 -0.00168 0.00055
F7 0.02363 -0.00125 0.01132
F8 0.00164 -0.00083 -0.00109
F9 -0.00111 -0.00058 0.00025
F10 0.00739 -0.00124 -0.00121
F11 -0.00096 -0.00355 -0.00048
F12 -0.00082 0.00127 0.00128
F13 0.00132 -0.00101 -0.00040
F14 -0.10749 -0.14938 -0.04391
F15 -0.00221 0.00099 -0.00031
F16 -0.00034 0.00094 0.00527
F17 0.00182 0.00007 -0.00217
F18 -0.00259 0.00043 -0.00094
F19 -0.00209 0.00016 -0.00287
F20 0.00081 -0.00048 0.00218
V1 -0.00762 -0.00186 0.00111
Co1 -0.00405 0.00182 0.00080
Co2 -0.00010 0.00017 -0.00129
Co3 0.00256 0.00024 -0.00162
Co4 0.00015 0.00023 -0.00009
Co5 0.08077 0.14691 0.04177

F14 moved by -0.01500 0.00000 0.00002
F1 0.00010 -0.00065 -0.00266
F2 0.00187 0.00017 0.00052
F3 -0.00173 0.00019 -0.00151
F4 -0.00919 -0.00807 0.01028
F5 0.00214 0.00004 -0.00148
F6 0.00265 0.00099 0.00010
F7 -0.02231 0.00133 -0.00714
F8 0.00200 -0.00069 -0.00206
F9 -0.00388 -0.00320 -0.00030
F10 -0.00472 -0.00282 -0.00198
F11 -0.00014 0.00171 -0.00318
F12 -0.00090 0.00112 0.00058
F13 0.00138 -0.00098 -0.00108
F14 0.10924 0.14803 0.04528
F15 -0.00141 -0.00056 -0.00169
F16 -0.00036 -0.00278 -0.00426
F17 0.00101 -0.00029 0.00339
F18 -0.00237 0.00046 -0.00203
F19 -0.00228 0.00035 -0.00387
F20 -0.00240 0.00464 -0.00065
V1 0.01234 0.00325 0.00413
Co1 0.00208 -0.00248 0.00225
Co2 -0.00003 0.00002 0.00180
Co3 -0.00300 0.00095 0.00361
Co4 0.00032 0.00011 0.00308
Co5 -0.08037 -0.14083 -0.04114

F14 moved by 0.00014 0.01500 -0.00008
F1 0.00104 -0.00025 -0.00123
F2 0.00198 0.00012 0.00121
F3 -0.00164 0.00020 -0.00079
F4 0.01318 0.00885 -0.01094
F5 0.00169 0.00023 0.00071
F6 -0.00291 0.00162 0.01187
F7 0.00841 -0.00434 0.00705
F8 0.00173 -0.00065 -0.00120
F9 0.00140 0.00225 0.00087
F10 -0.00156 0.00492 0.00164
F11 -0.01166 0.02290 -0.01095
F12 -0.00088 0.00122 0.00130
F13 0.00140 -0.00094 -0.00036
F14 -0.15573 -0.32188 -0.08531
F15 -0.00204 0.00073 -0.00057
F16 -0.00095 0.01074 0.00550
F17 0.00215 0.00092 -0.00362
F18 -0.00265 0.00018 -0.00076
F19 -0.00205 0.00008 -0.00257
F20 -0.00094 0.00310 -0.00073
V1 -0.00277 -0.01512 0.00964
Co1 -0.00158 0.00403 0.00179
Co2 -0.00015 0.00013 -0.00130
Co3 0.00200 -0.00302 -0.00166
Co4 -0.00001 0.00030 -0.00057
Co5 0.15258 0.28370 0.08097

F14 moved by -0.00014 -0.01500 0.00008
F1 0.00054 -0.00130 -0.00185
F2 0.00189 0.00011 0.00051
F3 -0.00177 0.00023 -0.00153
F4 -0.01340 -0.00776 0.01242
F5 0.00208 -0.00014 -0.00176
F6 0.00249 -0.00238 -0.01097
F7 -0.00716 0.00414 -0.00345
F8 0.00194 -0.00086 -0.00195
F9 -0.00641 -0.00607 -0.00102
F10 0.00421 -0.00875 -0.00470
F11 0.01001 -0.02443 0.00703
F12 -0.00085 0.00116 0.00056
F13 0.00132 -0.00103 -0.00111
F14 0.14381 0.30546 0.08097
F15 -0.00150 -0.00042 -0.00148
F16 0.00036 -0.01242 -0.00413
F17 0.00055 -0.00099 0.00488
F18 -0.00227 0.00069 -0.00215
F19 -0.00232 0.00042 -0.00416
F20 -0.00060 0.00095 0.00225
V1 0.00750 0.01652 -0.00420
Co1 -0.00035 -0.00472 0.00151
Co2 0.00001 0.00006 0.00180
Co3 -0.00240 0.00422 0.00350
Co4 0.00046 0.00004 0.00356
Co5 -0.13814 -0.26275 -0.07454

F14 moved by 0.00008 0.00257 0.01478
F1 0.00168 -0.00132 0.00236
F2 0.00206 0.00017 0.00221
F3 -0.00142 0.00008 0.00032
F4 -0.00099 -0.00048 -0.00159
F5 0.00206 -0.00025 0.00431
F6 -0.00207 0.00937 0.01488
F7 0.00725 0.00072 0.00441
F8 0.00182 -0.00087 -0.00055
F9 0.00004 0.00181 0.00245
F10 0.00007 0.00150 0.00030
F11 -0.00474 0.00391 -0.00991
F12 -0.00097 0.00119 0.00235
F13 0.00143 -0.00085 0.00066
F14 -0.06998 -0.13531 -0.06264
F15 -0.00204 0.00048 0.00002
F16 0.00070 0.00080 0.00120
F17 0.00031 -0.00189 0.00387
F18 -0.00248 -0.00005 0.00300
F19 -0.00150 0.00005 -0.00049
F20 0.00154 -0.00141 0.00308
V1 -0.00114 -0.00208 0.00489
Co1 0.00102 0.00129 -0.00482
Co2 0.00029 0.00035 -0.00688
Co3 -0.00106 -0.00137 -0.00452
Co4 -0.00080 0.00047 -0.00596
Co5 0.06894 0.12370 0.04704

F14 moved by -0.00008 -0.00257 -0.01478
F1 -0.00010 -0.00022 -0.00542
F2 0.00182 0.00006 -0.00050
F3 -0.00200 0.00035 -0.00265
F4 0.00048 0.00145 0.00344
F5 0.00172 0.00035 -0.00540
F6 0.00174 -0.00963 -0.01366
F7 -0.00604 -0.00074 -0.00079
F8 0.00185 -0.00066 -0.00261
F9 -0.00515 -0.00579 -0.00265
F10 0.00260 -0.00543 -0.00335
F11 0.00361 -0.00586 0.00632
F12 -0.00077 0.00119 -0.00050
F13 0.00129 -0.00113 -0.00214
F14 0.07019 0.13673 0.06701
F15 -0.00152 -0.00014 -0.00208
F16 -0.00142 -0.00265 -0.00022
F17 0.00237 0.00173 -0.00255
F18 -0.00245 0.00092 -0.00593
F19 -0.00286 0.00045 -0.00627
F20 -0.00321 0.00567 -0.00160
V1 0.00601 0.00349 0.00019
Co1 -0.00289 -0.00195 0.00805
Co2 -0.00042 -0.00016 0.00740
Co3 0.00055 0.00251 0.00657
Co4 0.00126 -0.00013 0.00901
Co5 -0.06665 -0.12042 -0.04967

F15 moved by 0.01500 0.00000 -0.00002
F1 0.00073 -0.00082 -0.00083
F2 -0.00043 0.00240 -0.00025
F3 -0.00028 -0.00189 -0.00087
F4 -0.00040 0.00132 0.00100
F5 0.01760 -0.00149 -0.02825
F6 0.02794 0.00456 0.00027
F7 -0.01434 0.00589 -0.01539
F8 -0.00368 -0.01071 -0.00164
F9 -0.00240 -0.00183 -0.00009
F10 0.00126 -0.00211 -0.00150
F11 -0.00026 -0.00028 -0.00179
F12 -0.00331 -0.00096 0.00069
F13 0.00296 0.00111 -0.00077
F14 0.00041 0.00171 0.00129
F15 -0.13310 0.07924 -0.01795
F16 0.00222 0.00027 0.02408
F17 0.00114 0.00351 0.00486
F18 0.00952 -0.01460 0.02439
F19 -0.00254 0.00036 -0.00453
F20 -0.00083 0.00203 0.00074
V1 0.00227 0.00060 0.00250
Co1 0.02589 -0.02359 -0.00536
Co2 0.00371 0.00164 -0.00965
Co3 0.06079 -0.03450 0.02050
Co4 0.00276 -0.00068 0.01055
Co5 0.00239 -0.01119 -0.00201

F15 moved by -0.01500 0.00000 0.00002
F1 0.00087 -0.00072 -0.00213
F2 0.00438 -0.00240 0.00186
F3 -0.00320 0.00258 -0.00143
F4 -0.00003 -0.00029 0.00075
F5 -0.01383 0.00135 0.02971
F6 -0.02835 -0.00518 0.00033
F7 0.01495 -0.00544 0.01850
F8 0.00728 0.00952 -0.00124
F9 -0.00262 -0.00199 0.00004
F10 0.00141 -0.00179 -0.00153
F11 -0.00096 -0.00151 -0.00180
F12 0.00147 0.00325 0.00100
F13 -0.00013 -0.00307 -0.00064
F14 0.00115 0.00225 0.00176
F15 0.13419 -0.08256 0.01801
F16 -0.00278 -0.00209 -0.02413
F17 0.00212 -0.00341 -0.00370
F18 -0.01412 0.01509 -0.02637
F19 -0.00176 0.00017 -0.00215
F20 -0.00076 0.00215 0.00083
V1 0.00245 0.00077 0.00259
Co1 -0.02730 0.02128 0.00826
Co2 -0.00358 -0.00147 0.01010
Co3 -0.06681 0.04025 -0.02161
Co4 -0.00271 0.00111 -0.00785
Co5 -0.00129 0.01215 0.00081

F15 moved by 0.00014 0.01500 -0.00008
F1 0.00086 -0.00066 -0.00199
F2 0.00392 -0.00114 -0.00172
F3 -0.00302 0.00225 -0.00165
F4 -0.00021 -0.00055 0.00105
F5 -0.00521 -0.00224 0.01950
F6 -0.00675 -0.00777 0.00110
F7 0.01633 -0.00379 0.03284
F8 0.01071 0.03702 -0.00277
F9 -0.00267 -0.00199 0.00006
F10 0.00129 -0.00157 -0.00138
F11 -0.00100 -0.00176 -0.00215
F12 0.00126 0.00556 0.00437
F13 -0.00026 -0.00332 -0.00074
F14 0.00152 0.00256 0.00171
F15 0.07808 -0.15377 -0.00879
F16 -0.00606 -0.00445 -0.02439
F17 0.00247 0.00114 -0.00696
F18 -0.01801 0.01570 -0.03139
F19 -0.00187 0.00000 -0.00206
F20 -0.00080 0.00214 0.00085
V1 0.00300 0.00071 0.00252
Co1 -0.03622 0.07343 0.02370
Co2 -0.00410 -0.00318 0.01054
Co3 -0.02790 0.02852 -0.00437
Co4 -0.00101 0.00237 -0.00809
Co5 -0.00434 0.01478 0.00020

F15 moved by -0.00014 -0.01500 0.00008
F1 0.00072 -0.00088 -0.00097
F2 -0.00013 0.00131 0.00339
F3 -0.00034 -0.00175 -0.00068
F4 -0.00022 0.00163 0.00068
F5 0.00907 0.00220 -0.02077
F6 0.00658 0.00750 0.00012
F7 -0.01670 0.00466 -0.03156
F8 -0.00757 -0.03906 -0.00022
F9 -0.00234 -0.00182 -0.00012
F10 0.00139 -0.00236 -0.00167
F11 -0.00021 0.00003 -0.00148
F12 -0.00328 -0.00340 -0.00258
F13 0.00320 0.00153 -0.00070
F14 0.00004 0.00141 0.00130
F15 -0.08194 0.15817 0.00954
F16 0.00529 0.00267 0.02580
F17 -0.00086 0.00042 0.00819
F18 0.01409 -0.01534 0.03112
F19 -0.00246 0.00050 -0.00475
F20 -0.00080 0.00203 0.00071
V1 0.00171 0.00066 0.00268
Co1 0.03871 -0.08137 -0.02277
Co2 0.00437 0.00338 -0.01065
Co3 0.02463 -0.02536 0.00530
Co4 0.00137 -0.00199 0.01155
Co5 0.00569 -0.01476 -0.00147

F15 moved by 0.00008 0.00257 0.01478
F1 0.00175 -0.00119 0.00308
F2 0.00221 -0.00372 0.00746
F3 -0.00199 0.00102 -0.00042
F4 -0.00168 -0.00081 0.00346
F5 -0.00595 0.00289 0.00748
F6 -0.00271 -0.00032 -0.00064
F7 0.00909 0.00666 0.02817
F8 0.00367 0.00796 -0.00727
F9 -0.00321 -0.00238 0.00098
F10 0.00086 -0.00105 -0.00021
F11 0.00102 -0.00219 0.00117
F12 -0.00017 0.00524 0.00519
F13 0.00111 -0.00178 0.00016
F14 0.00161 0.00256 0.00251
F15 -0.00630 -0.03512 -0.07489
F16 0.00782 -0.00849 0.00586
F17 0.00491 -0.00836 -0.00404
F18 -0.00374 -0.00124 -0.01673
F19 -0.00168 0.00019 -0.00066
F20 -0.00101 0.00280 0.00192
V1 0.00268 0.00110 -0.00756
Co1 -0.02260 0.04073 0.03393
Co2 -0.00505 0.00067 -0.00045
Co3 0.02368 -0.01050 0.02594
Co4 0.00140 -0.00023 -0.00843
Co5 -0.00572 0.00556 -0.00601

F15 moved by -0.00008 -0.00257 -0.01478
F1 -0.00016 -0.00035 -0.00607
F2 0.00161 0.00369 -0.00550
F3 -0.00141 -0.00049 -0.00193
F4 0.00123 0.00186 -0.00169
F5 0.00942 -0.00254 -0.00893
F6 0.00255 -0.00030 0.00155
F7 -0.00835 -0.00695 -0.02591
F8 0.00004 -0.00960 0.00420
F9 -0.00180 -0.00143 -0.00105
F10 0.00180 -0.00286 -0.00283
F11 -0.00223 0.00042 -0.00483
F12 -0.00174 -0.00283 -0.00324
F13 0.00177 -0.00009 -0.00161
F14 0.00002 0.00147 0.00049
F15 0.00251 0.03637 0.07229
F16 -0.00875 0.00690 -0.00474
F17 -0.00283 0.00887 0.00536
F18 -0.00095 0.00201 0.01443
F19 -0.00267 0.00031 -0.00610
F20 -0.00059 0.00137 -0.00037
V1 0.00209 0.00028 0.01277
Co1 0.02130 -0.04238 -0.03030
Co2 0.00490 -0.00044 0.00078
Co3 -0.02347 0.01139 -0.02330
Co4 -0.00090 0.00056 0.01158
Co5 0.00663 -0.00523 0.00495

F16 moved by 0.01500 0.00000 -0.00002
F1 0.00109 -0.00073 -0.00175
F2 0.00183 0.00012 0.00104
F3 -0.00161 0.00009 -0.00136
F4 -0.00054 -0.00104 -0.00138
F5 0.00124 0.00006 -0.00386
F6 0.01577 0.01965 -0.01203
F7 0.00356 -0.00869 0.00389
F8 0.00064 -0.00087 -0.00017
F9 -0.00235 -0.00192 0.00001
F10 0.00270 -0.00288 -0.00350
F11 0.01353 -0.00041 0.00793
F12 -0.00111 0.00107 0.00100
F13 0.00165 -0.00071 -0.00096
F14 0.00084 0.00134 0.00268
F15 0.00078 -0.00563 0.00827
F16 -0.08631 -0.03938 0.03304
F17 0.01700 -0.00797 -0.00500
F18 -0.00198 0.00037 -0.00177
F19 -0.00235 0.00029 -0.00384
F20 -0.00061 0.00176 0.00073
V1 -0.00179 0.00277 0.00310
Co1 -0.00993 0.00203 -0.00185
Co2 -0.00048 0.00015 0.00037
Co3 0.02489 0.00419 -0.04268
Co4 0.00111 -0.00001 0.00304
Co5 0.02245 0.03636 0.01502

F16 moved by -0.01500 0.00000 0.00002
F1 0.00049 -0.00081 -0.00130
F2 0.00203 0.00008 0.00068
F3 -0.00180 0.00037 -0.00096
F4 0.00002 0.00207 0.00322
F5 0.00240 0.00005 0.00251
F6 -0.01621 -0.02076 0.01315
F7 -0.00265 0.00873 -0.00045
F8 0.00298 -0.00083 -0.00308
F9 -0.00266 -0.00188 -0.00008
F10 -0.00003 -0.00103 0.00044
F11 -0.01502 -0.00148 -0.01204
F12 -0.00069 0.00127 0.00084
F13 0.00114 -0.00122 -0.00051
F14 0.00086 0.00266 0.00030
F15 -0.00416 0.00574 -0.01036
F16 0.08534 0.03830 -0.03260
F17 -0.01487 0.00853 0.00668
F18 -0.00283 0.00044 -0.00084
F19 -0.00202 0.00024 -0.00293
F20 -0.00099 0.00239 0.00081
V1 0.00662 -0.00138 0.00224
Co1 0.00812 -0.00284 0.00492
Co2 0.00038 0.00005 0.00001
Co3 -0.02468 -0.00290 0.04547
Co4 -0.00061 0.00032 0.00006
Co5 -0.02113 -0.03609 -0.01619

F16 moved by 0.00014 0.01500 -0.00008
F1 0.00140 -0.00143 0.00265
F2 0.00220 0.00003 0.00180
F3 -0.00167 0.00041 0.00004
F4 -0.00685 -0.00128 0.01281
F5 -0.00038 -0.00251 0.00653
F6 0.02150 0.01526 -0.02002
F7 -0.01479 0.02424 -0.01045
F8 0.00631 0.00912 0.00700
F9 -0.00312 -0.00242 0.00093
F10 0.00234 -0.00273 -0.00262
F11 0.00612 -0.00427 0.00263
F12 -0.00080 0.00122 0.00203
F13 0.00121 -0.00120 0.00046
F14 0.00258 0.01348 0.00118
F15 -0.00077 -0.00334 -0.00824
F16 -0.03886 -0.14372 -0.01313
F17 -0.01127 0.01043 0.00623
F18 -0.00144 0.00051 0.00122
F19 -0.00159 0.00020 -0.00106
F20 -0.00117 0.00213 0.00161
V1 0.00374 0.00559 -0.00462
Co1 -0.00532 -0.01353 0.01114
Co2 0.00027 0.00001 -0.00507
Co3 0.01448 0.01753 -0.02645
Co4 -0.00106 0.00058 -0.00488
Co5 0.02695 0.07569 0.03829

F16 moved by -0.00014 -0.01500 0.00008
F1 0.00017 -0.00010 -0.00577
F2 0.00165 0.00024 -0.00007
F3 -0.00171 -0.00004 -0.00240
F4 0.00655 0.00239 -0.01124
F5 0.00413 0.00271 -0.00777
F6 -0.02234 -0.01609 0.02133
F7 0.01651 -0.02484 0.01433
F8 -0.00270 -0.01067 -0.00983
F9 -0.00189 -0.00138 -0.00101
F10 0.00034 -0.00118 -0.00045
F11 -0.00734 0.00258 -0.00628
F12 -0.00093 0.00116 -0.00017
F13 0.00150 -0.00077 -0.00197
F14 -0.00107 -0.00959 0.00169
F15 -0.00281 0.00385 0.00614
F16 0.04097 0.14879 0.01875
F17 0.01393 -0.01065 -0.00493
F18 -0.00348 0.00035 -0.00406
F19 -0.00278 0.00031 -0.00573
F20 -0.00042 0.00202 -0.00007
V1 0.00102 -0.00424 0.00998
Co1 0.00341 0.01277 -0.00828
Co2 -0.00040 0.00019 0.00561
Co3 -0.01474 -0.01584 0.02780
Co4 0.00154 -0.00024 0.00805
Co5 -0.02909 -0.08170 -0.04363

F16 moved by 0.00008 0.00257 0.01478
F1 0.00317 -0.00218 0.01243
F2 0.00249 -0.00018 0.00430
F3 -0.00132 0.00037 0.00275
F4 -0.01004 0.00397 0.02323
F5 -0.00296 0.00032 0.01004
F6 -0.00591 -0.01667 -0.01297
F7 -0.01879 0.01553 -0.02550
F8 0.01138 0.01478 0.00826
F9 -0.00471 -0.00329 0.00286
F10 -0.00055 -0.00200 0.00269
F11 0.01568 -0.00174 0.01081
F12 -0.00101 0.00144 0.00443
F13 0.00113 -0.00133 0.00310
F14 0.00578 0.00858 0.00135
F15 0.02230 -0.02592 0.00716
F16 0.02733 -0.04139 -0.18827
F17 -0.02571 0.02264 0.00314
F18 0.00050 -0.00178 0.01018
F19 -0.00039 0.00004 0.00376
F20 -0.00222 0.00423 0.00406
V1 0.00640 0.00476 -0.02661
Co1 -0.00262 -0.00597 0.02243
Co2 0.00106 0.00081 -0.01840
Co3 -0.02772 0.00586 0.11331
Co4 -0.00265 0.00073 -0.01743
Co5 0.00937 0.01841 0.03887

F16 moved by -0.00008 -0.00257 -0.01478
F1 -0.00155 0.00064 -0.01534
F2 0.00144 0.00021 -0.00259
F3 -0.00215 0.00027 -0.00502
F4 0.00976 -0.00320 -0.02204
F5 0.00676 -0.00041 -0.01002
F6 0.00559 0.01618 0.01359
F7 0.01939 -0.01506 0.02853
F8 -0.00763 -0.01567 -0.01084
F9 -0.00030 -0.00052 -0.00290
F10 0.00324 -0.00182 -0.00574
F11 -0.01709 -0.00007 -0.01440
F12 -0.00086 0.00087 -0.00264
F13 0.00173 -0.00060 -0.00449
F14 -0.00426 -0.00478 0.00171
F15 -0.02555 0.02550 -0.00919
F16 -0.02276 0.04285 0.17954
F17 0.02831 -0.02243 -0.00187
F18 -0.00514 0.00246 -0.01253
F19 -0.00393 0.00047 -0.01042
F20 0.00064 -0.00004 -0.00248
V1 -0.00176 -0.00348 0.03150
Co1 0.00064 0.00518 -0.01881
Co2 -0.00109 -0.00061 0.01870
Co3 0.02314 -0.00464 -0.10123
Co4 0.00292 -0.00035 0.02019
Co5 -0.00948 -0.02090 -0.04124

F17 moved by 0.01500 0.00000 -0.00002
F1 0.00085 -0.00069 -0.00213
F2 0.00379 -0.00180 0.00071
F3 -0.00311 0.00229 -0.00141
F4 0.00020 -0.00028 0.00048
F5 0.00648 -0.00728 0.02666
F6 -0.00697 -0.00595 -0.00137
F7 0.01989 -0.01626 0.02204
F8 0.03683 0.01218 0.00041
F9 -0.00265 -0.00199 0.00005
F10 0.00133 -0.00156 -0.00142
F11 -0.00119 -0.00139 -0.00184
F12 0.00134 0.00332 0.00084
F13 -0.00014 -0.00309 -0.00064
F14 0.00111 0.00274 0.00037
F15 -0.00261 0.00202 0.00283
F16 0.01578 -0.01412 -0.02568
F17 -0.13618 0.07797 -0.02470
F18 -0.01094 0.00232 -0.02589
F19 -0.00170 0.00016 -0.00212
F20 -0.00076 0.00221 0.00085
V1 0.00256 0.00034 0.00240
Co1 0.02442 -0.02566 -0.00128
Co2 -0.00286 -0.00078 0.00860
Co3 0.06092 -0.03994 0.02628
Co4 -0.00288 0.00097 -0.00665
Co5 -0.00349 0.01425 0.00260

F17 moved by -0.01500 0.00000 0.00002
F1 0.00076 -0.00085 -0.00082
F2 0.00018 0.00174 0.00100
F3 -0.00038 -0.00158 -0.00090
F4 -0.00062 0.00130 0.00124
F5 -0.00249 0.00695 -0.02567
F6 0.00611 0.00532 0.00257
F7 -0.01918 0.01658 -0.01922
F8 -0.03346 -0.01312 -0.00267
F9 -0.00238 -0.00183 -0.00009
F10 0.00136 -0.00235 -0.00161
F11 -0.00003 -0.00039 -0.00170
F12 -0.00319 -0.00099 0.00090
F13 0.00300 0.00114 -0.00078
F14 0.00037 0.00115 0.00271
F15 -0.00161 -0.00198 -0.00493
F16 -0.01602 0.01176 0.02497
F17 0.13482 -0.07597 0.02267
F18 0.00643 -0.00172 0.02342
F19 -0.00260 0.00035 -0.00456
F20 -0.00083 0.00198 0.00073
V1 0.00210 0.00103 0.00264
Co1 -0.02712 0.02698 0.00488
Co2 0.00283 0.00097 -0.00809
Co3 -0.05592 0.03712 -0.02232
Co4 0.00303 -0.00056 0.00937
Co5 0.00486 -0.01301 -0.00374

F17 moved by 0.00014 0.01500 -0.00008
F1 0.00090 -0.00094 0.00054
F2 -0.00061 0.00254 0.00096
F3 0.00009 -0.00227 -0.00050
F4 -0.00020 0.00172 0.00092
F5 -0.00412 0.00645 -0.02918
F6 0.00695 0.03329 0.00305
F7 -0.02622 0.01891 -0.02571
F8 -0.00540 -0.01565 -0.00040
F9 -0.00250 -0.00197 0.00018
F10 0.00144 -0.00234 -0.00140
F11 0.00003 0.00048 0.00113
F12 -0.00376 -0.00202 0.00053
F13 0.00340 0.00188 -0.00038
F14 0.00098 0.00290 -0.00053
F15 0.00174 -0.00021 -0.01000
F16 -0.00839 0.00973 0.02111
F17 0.07831 -0.15106 -0.00997
F18 0.00565 0.00089 0.04530
F19 -0.00252 0.00035 -0.00453
F20 -0.00081 0.00232 0.00111
V1 0.00077 0.00089 -0.00087
Co1 -0.04294 0.08167 0.01679
Co2 0.00521 0.00221 -0.01287
Co3 -0.01749 0.02941 -0.00288
Co4 0.00290 -0.00094 0.01130
Co5 0.00659 -0.01824 -0.00370

F17 moved by -0.00014 -0.01500 0.00008
F1 0.00071 -0.00060 -0.00341
F2 0.00447 -0.00251 0.00076
F3 -0.00349 0.00285 -0.00181
F4 -0.00023 -0.00067 0.00082
F5 0.00808 -0.00634 0.02885
F6 -0.00697 -0.03371 -0.00215
F7 0.02606 -0.01833 0.02728
F8 0.00857 0.01373 -0.00252
F9 -0.00253 -0.00185 -0.00022
F10 0.00124 -0.00156 -0.00161
F11 -0.00122 -0.00222 -0.00470
F12 0.00175 0.00424 0.00120
F13 -0.00045 -0.00369 -0.00102
F14 0.00054 0.00096 0.00355
F15 -0.00478 -0.00054 0.00788
F16 0.00775 -0.01137 -0.02035
F17 -0.07372 0.14641 0.00807
F18 -0.01001 -0.00027 -0.04566
F19 -0.00177 0.00012 -0.00221
F20 -0.00078 0.00187 0.00048
V1 0.00390 0.00046 0.00583
Co1 0.03641 -0.07546 -0.01188
Co2 -0.00503 -0.00193 0.01287
Co3 0.01932 -0.02961 0.00546
Co4 -0.00263 0.00133 -0.00816
Co5 -0.00518 0.01872 0.00263

F17 moved by 0.00008 0.00257 0.01478
F1 0.00160 -0.00125 0.00391
F2 0.00099 0.00107 0.00185
F3 -0.00079 -0.00094 0.00032
F4 -0.00132 0.00023 0.00267
F5 0.00459 -0.00359 -0.00050
F6 0.00105 0.00491 -0.00452
F7 -0.00496 0.00160 -0.00873
F8 0.00237 -0.00190 -0.00468
F9 -0.00309 -0.00234 0.00101
F10 0.00107 -0.00145 -0.00038
F11 0.00095 -0.00025 0.00385
F12 -0.00188 0.00017 0.00176
F13 0.00194 0.00008 0.00071
F14 -0.00182 -0.00190 0.00503
F15 0.00309 -0.00751 -0.00609
F16 -0.00735 0.00632 0.00563
F17 -0.00957 -0.03457 -0.07192
F18 -0.00221 0.01276 0.03093
F19 -0.00170 0.00019 -0.00151
F20 -0.00093 0.00298 0.00213
V1 0.00084 0.00077 -0.00927
Co1 -0.02380 0.03871 0.02805
Co2 0.00312 0.00140 -0.01146
Co3 0.03378 -0.01239 0.03442
Co4 -0.00005 -0.00010 -0.00154
Co5 0.00410 -0.00299 -0.00170

F17 moved by -0.00008 -0.00257 -0.01478
F1 -0.00001 -0.00030 -0.00693
F2 0.00287 -0.00099 -0.00010
F3 -0.00261 0.00147 -0.00267
F4 0.00087 0.00081 -0.00090
F5 -0.00091 0.00369 -0.00083
F6 -0.00132 -0.00567 0.00543
F7 0.00593 -0.00147 0.01204
F8 0.00126 0.00022 0.00148
F9 -0.00192 -0.00147 -0.00108
F10 0.00159 -0.00246 -0.00265
F11 -0.00217 -0.00158 -0.00765
F12 -0.00003 0.00213 0.00004
F13 0.00095 -0.00195 -0.00215
F14 0.00354 0.00605 -0.00214
F15 -0.00619 0.00747 0.00384
F16 0.00686 -0.00827 -0.00424
F17 0.01198 0.03414 0.07392
F18 -0.00267 -0.01134 -0.03251
F19 -0.00265 0.00032 -0.00527
F20 -0.00067 0.00118 -0.00059
V1 0.00398 0.00061 0.01457
Co1 0.02161 -0.03901 -0.02554
Co2 -0.00319 -0.00115 0.01176
Co3 -0.03423 0.01366 -0.03316
Co4 0.00052 0.00042 0.00470
Co5 -0.00338 0.00350 0.00064

F18 moved by 0.01500 0.00000 -0.00002
F1 -0.00036 -0.00167 -0.00257
F2 0.01452 -0.00503 -0.00417
F3 -0.00162 -0.00269 0.00336
F4 -0.00029 0.00060 0.00105
F5 0.00504 0.00172 -0.00453
F6 0.00088 0.00252 -0.00348
F7 -0.00452 0.00222 -0.00245
F8 0.02107 0.00406 0.00168
F9 -0.00268 -0.00199 0.00013
F10 0.00126 -0.00193 -0.00149
F11 -0.00056 -0.00072 -0.00176
F12 0.00204 0.00499 -0.00239
F13 -0.00012 -0.00001 0.00146
F14 0.00072 0.00182 0.00151
F15 0.00993 -0.01593 0.00026
F16 0.00000 0.00005 0.00311
F17 -0.00727 0.00783 -0.00049
F18 -0.09335 0.00295 -0.01227
F19 -0.00194 0.00014 -0.00360
F20 -0.00092 0.00230 0.00095
V1 0.00300 0.00040 0.00210
Co1 0.03675 -0.01018 0.06282
Co2 0.02917 0.00863 -0.04585
Co3 -0.00672 0.00017 0.00688
Co4 -0.00421 0.00151 0.00049
Co5 0.00018 -0.00175 -0.00076

F18 moved by -0.01500 0.00000 0.00002
F1 0.00197 0.00014 -0.00045
F2 -0.01084 0.00534 0.00617
F3 -0.00184 0.00321 -0.00564
F4 -0.00015 0.00045 0.00070
F5 -0.00134 -0.00154 0.00312
F6 -0.00129 -0.00316 0.00430
F7 0.00523 -0.00199 0.00553
F8 -0.01760 -0.00601 -0.00522
F9 -0.00234 -0.00182 -0.00019
F10 0.00141 -0.00199 -0.00155
F11 -0.00066 -0.00105 -0.00193
F12 -0.00390 -0.00275 0.00427
F13 0.00293 -0.00192 -0.00296
F14 0.00093 0.00218 0.00148
F15 -0.01301 0.01586 -0.00257
F16 -0.00075 -0.00186 -0.00182
F17 0.00930 -0.00714 0.00192
F18 0.08820 -0.00234 0.01050
F19 -0.00243 0.00039 -0.00316
F20 -0.00069 0.00186 0.00060
V1 0.00178 0.00097 0.00318
Co1 -0.03786 0.00961 -0.06111
Co2 -0.02878 -0.00857 0.04717
Co3 0.00634 0.00114 -0.00474
Co4 0.00471 -0.00124 0.00262
Co5 0.00067 0.00222 -0.00022

F18 moved by 0.00014 0.01500 -0.00008
F1 -0.00048 -0.00189 -0.00396
F2 -0.00060 -0.00048 0.00418
F3 -0.00473 0.00320 -0.00724
F4 0.00037 0.00077 0.00008
F5 0.00265 0.01147 0.00299
F6 0.00301 0.00170 -0.00612
F7 0.00248 -0.00221 0.00486
F8 0.00538 -0.00001 0.00247
F9 -0.00236 -0.00185 -0.00032
F10 0.00144 -0.00215 -0.00192
F11 -0.00126 -0.00057 -0.00303
F12 0.00603 0.00683 -0.00339
F13 0.00199 0.00053 0.00561
F14 0.00083 0.00173 0.00100
F15 -0.01639 0.01558 -0.00551
F16 -0.00039 -0.00087 -0.00142
F17 0.00301 0.00086 0.01254
F18 -0.00087 -0.04898 0.01545
F19 -0.00217 0.00080 -0.00378
F20 -0.00072 0.00195 0.00039
V1 0.00258 0.00055 0.00600
Co1 -0.00699 0.01225 -0.01398
Co2 0.00553 0.01280 -0.00670
Co3 0.00421 -0.00808 -0.00086
Co4 -0.00182 -0.00540 -0.00039
Co5 -0.00074 0.00150 0.00303

F18 moved by -0.00014 -0.01500 0.00008
F1 0.00206 0.00035 0.00091
F2 0.00442 0.00087 -0.00245
F3 0.00143 -0.00298 0.00497
F4 -0.00080 0.00027 0.00168
F5 0.00139 -0.01118 -0.00426
F6 -0.00327 -0.00231 0.00684
F7 -0.00156 0.00237 -0.00153
F8 -0.00166 -0.00142 -0.00558
F9 -0.00266 -0.00196 0.00027
F10 0.00122 -0.00175 -0.00112
F11 0.00005 -0.00120 -0.00066
F12 -0.00779 -0.00447 0.00543
F13 0.00057 -0.00256 -0.00700
F14 0.00086 0.00227 0.00197
F15 0.01294 -0.01545 0.00309
F16 -0.00038 -0.00103 0.00267
F17 -0.00068 -0.00048 -0.01150
F18 -0.00467 0.04967 -0.01801
F19 -0.00218 -0.00033 -0.00296
F20 -0.00088 0.00221 0.00116
V1 0.00223 0.00082 -0.00076
Co1 0.00555 -0.01341 0.01824
Co2 -0.00525 -0.01236 0.00622
Co3 -0.00467 0.00922 0.00294
Co4 0.00229 0.00581 0.00342
Co5 0.00148 -0.00096 -0.00399

F18 moved by 0.00008 0.00257 0.01478
F1 0.00211 -0.00394 0.02048
F2 -0.01454 0.01246 0.00301
F3 0.00975 -0.01583 0.01228
F4 -0.00587 -0.00285 0.00980
F5 0.00258 0.00566 -0.03278
F6 -0.00969 -0.00911 0.01402
F7 -0.00277 0.00477 0.00184
F8 0.01489 0.00514 -0.00357
F9 -0.00437 -0.00320 0.00340
F10 -0.00011 0.00056 0.00281
F11 0.00541 -0.00412 0.01005
F12 -0.00916 -0.00951 -0.00181
F13 0.00642 0.01254 0.01072
F14 0.00134 0.00264 0.00575
F15 0.02099 -0.02893 -0.01208
F16 -0.00091 0.00176 0.01115
F17 -0.02270 0.04536 0.02632
F18 -0.00943 0.00712 -0.25406
F19 -0.00070 0.00031 0.00034
F20 -0.00143 0.00409 0.00473
V1 0.00093 0.00270 -0.03493
Co1 0.04025 -0.01596 0.10950
Co2 -0.02280 -0.00220 0.07743
Co3 0.00153 -0.00516 0.02393
Co4 -0.00085 -0.00264 0.01508
Co5 -0.00089 -0.00163 -0.02344

F18 moved by -0.00008 -0.00257 -0.01478
F1 -0.00059 0.00237 -0.02342
F2 0.01809 -0.01217 -0.00140
F3 -0.01280 0.01590 -0.01436
F4 0.00543 0.00393 -0.00807
F5 0.00104 -0.00544 0.03136
F6 0.00968 0.00886 -0.01327
F7 0.00281 -0.00427 0.00005
F8 -0.01159 -0.00704 0.00066
F9 -0.00062 -0.00059 -0.00348
F10 0.00277 -0.00447 -0.00585
F11 -0.00663 0.00239 -0.01370
F12 0.00727 0.01177 0.00338
F13 -0.00345 -0.01403 -0.01187
F14 0.00022 0.00133 -0.00277
F15 -0.02337 0.02791 0.01008
F16 0.00016 -0.00343 -0.00956
F17 0.02447 -0.04479 -0.02579
F18 0.01346 -0.00615 0.25403
F19 -0.00363 0.00019 -0.00719
F20 -0.00017 0.00006 -0.00319
V1 0.00379 -0.00133 0.04018
Co1 -0.04673 0.01669 -0.11622
Co2 0.01903 0.00128 -0.06797
Co3 -0.00198 0.00637 -0.02256
Co4 0.00119 0.00299 -0.01141
Co5 0.00210 0.00172 0.02234

F19 moved by 0.01500 0.00000 -0.00002
F1 0.00346 -0.00059 -0.00185
F2 -0.00013 -0.00067 -0.00032
F3 0.00485 -0.01000 0.00241
F4 -0.00052 0.00081 0.00254
F5 0.00171 -0.00049 0.00373
F6 -0.00035 -0.00008 0.00146
F7 0.00135 -0.00035 0.00331
F8 0.00157 -0.00090 -0.00122
F9 -0.00043 0.00008 -0.00139
F10 0.00211 -0.00281 -0.00075
F11 0.00029 -0.00122 -0.00033
F12 -0.00014 0.00583 -0.00415
F13 0.02029 0.00871 0.00237
F14 0.00095 0.00215 0.00216
F15 -0.00218 0.00051 -0.00056
F16 -0.00053 -0.00035 0.00221
F17 0.00183 -0.00046 0.00115
F18 -0.00225 0.00046 -0.00001
F19 -0.07721 0.00899 -0.12487
F20 0.00576 0.00230 0.00112
V1 -0.00233 0.00035 -0.00059
Co1 -0.00147 -0.00013 -0.00109
Co2 -0.00779 -0.00200 0.00316
Co3 0.00096 0.00073 -0.00287
Co4 0.05025 -0.01113 0.11838
Co5 -0.00002 0.00026 -0.00401

F19 moved by -0.01500 0.00000 0.00002
F1 -0.00189 -0.00096 -0.00124
F2 0.00394 0.00100 0.00216
F3 -0.00831 0.01053 -0.00478
F4 0.00007 0.00021 -0.00080
F5 0.00201 0.00060 -0.00489
F6 0.00002 -0.00055 -0.00065
F7 -0.00013 0.00029 0.00041
F8 0.00210 -0.00063 -0.00192
F9 -0.00458 -0.00392 0.00134
F10 0.00055 -0.00109 -0.00228
F11 -0.00150 -0.00057 -0.00336
F12 -0.00175 -0.00355 0.00607
F13 -0.01762 -0.01084 -0.00418
F14 0.00076 0.00186 0.00083
F15 -0.00140 -0.00013 -0.00147
F16 -0.00021 -0.00153 -0.00121
F17 0.00092 0.00033 0.00008
F18 -0.00270 0.00042 -0.00290
F19 0.07207 -0.00872 0.12087
F20 -0.00738 0.00203 0.00062
V1 0.00715 0.00096 0.00586
Co1 -0.00043 -0.00054 0.00418
Co2 0.00776 0.00223 -0.00258
Co3 -0.00146 0.00045 0.00486
Co4 -0.04866 0.01163 -0.11812
Co5 0.00069 0.00048 0.00308

F19 moved by 0.00014 0.01500 -0.00008
F1 0.00130 0.00867 -0.00085
F2 -0.00243 0.00707 0.01020
F3 -0.01253 0.00977 -0.00567
F4 0.00085 0.00208 0.00300
F5 0.00171 -0.00011 -0.00118
F6 -0.00015 -0.00036 0.00024
F7 0.00046 0.00004 0.00159
F8 0.00188 -0.00054 -0.00175
F9 0.00082 0.00106 -0.00190
F10 0.00058 -0.00065 -0.00180
F11 -0.00077 -0.00042 -0.00218
F12 0.00471 0.00466 -0.00717
F13 0.00728 0.00043 0.00181
F14 0.00076 0.00183 0.00132
F15 -0.00166 -0.00010 -0.00106
F16 -0.00037 -0.00101 0.00032
F17 0.00124 0.00011 0.00054
F18 -0.00257 0.00101 -0.00144
F19 0.00617 -0.02937 0.02016
F20 -0.00190 0.00433 0.00238
V1 0.00102 -0.00578 0.00260
Co1 -0.00094 -0.00055 0.00175
Co2 0.00443 -0.01199 -0.00018
Co3 -0.00036 0.00078 0.00192
Co4 -0.01032 0.00836 -0.02244
Co5 0.00079 0.00071 -0.00023

F19 moved by -0.00014 -0.01500 0.00008
F1 0.00055 -0.01021 -0.00215
F2 0.00628 -0.00681 -0.00865
F3 0.00902 -0.00931 0.00319
F4 -0.00130 -0.00104 -0.00115
F5 0.00208 0.00023 0.00017
F6 -0.00018 -0.00026 0.00056
F7 0.00078 -0.00010 0.00216
F8 0.00178 -0.00098 -0.00137
F9 -0.00591 -0.00496 0.00191
F10 0.00208 -0.00325 -0.00123
F11 -0.00042 -0.00138 -0.00149
F12 -0.00652 -0.00238 0.00897
F13 -0.00445 -0.00227 -0.00328
F14 0.00095 0.00218 0.00169
F15 -0.00192 0.00049 -0.00096
F16 -0.00038 -0.00088 0.00073
F17 0.00151 -0.00025 0.00069
F18 -0.00237 -0.00014 -0.00146
F19 -0.01159 0.03053 -0.02923
F20 0.00031 -0.00023 -0.00084
V1 0.00374 0.00723 0.00257
Co1 -0.00096 -0.00012 0.00132
Co2 -0.00458 0.01217 0.00077
Co3 -0.00011 0.00041 -0.00003
Co4 0.01175 -0.00867 0.02789
Co5 -0.00012 0.00002 -0.00077

F19 moved by 0.00008 0.00257 0.01478
F1 0.00171 0.00182 -0.01240
F2 -0.00483 0.01526 0.01142
F3 0.00325 -0.00593 -0.00390
F4 -0.00058 0.00295 0.00957
F5 0.00215 -0.00101 0.01108
F6 -0.00091 0.00040 0.00454
F7 0.00323 -0.00115 0.00736
F8 0.00116 -0.00118 0.00080
F9 -0.00386 -0.00332 0.00055
F10 0.00197 -0.00309 0.00007
F11 0.00209 -0.00202 0.00277
F12 -0.01090 -0.01092 0.01019
F13 0.01281 0.00521 -0.00170
F14 0.00131 0.00277 0.00418
F15 -0.00271 0.00119 0.00132
F16 -0.00084 0.00137 0.00728
F17 0.00229 -0.00082 0.00274
F18 -0.00257 0.00010 0.00266
F19 -0.11700 0.01713 -0.32512
F20 -0.00264 0.00754 0.00379
V1 0.00285 -0.00398 0.00032
Co1 -0.00149 0.00023 -0.00926
Co2 0.00427 -0.00192 0.01387
Co3 0.00211 0.00071 -0.01411
Co4 0.10839 -0.02055 0.28730
Co5 -0.00128 -0.00075 -0.01533

F19 moved by -0.00008 -0.00257 -0.01478
F1 -0.00019 -0.00335 0.00931
F2 0.00898 -0.01578 -0.00999
F3 -0.00672 0.00671 0.00183
F4 0.00024 -0.00174 -0.00769
F5 0.00160 0.00122 -0.01267
F6 0.00061 -0.00100 -0.00374
F7 -0.00236 0.00133 -0.00405
F8 0.00250 -0.00033 -0.00390
F9 -0.00109 -0.00046 -0.00066
F10 0.00072 -0.00084 -0.00311
F11 -0.00334 0.00026 -0.00652
F12 0.00918 0.01346 -0.00852
F13 -0.01004 -0.00716 0.00053
F14 0.00036 0.00123 -0.00124
F15 -0.00057 -0.00122 -0.00356
F16 0.00007 -0.00327 -0.00618
F17 0.00011 0.00116 -0.00143
F18 -0.00218 0.00067 -0.00518
F19 0.12421 -0.01997 0.34271
F20 0.00105 -0.00340 -0.00229
V1 0.00189 0.00535 0.00530
Co1 -0.00036 -0.00102 0.01245
Co2 -0.00441 0.00207 -0.01382
Co3 -0.00263 0.00046 0.01624
Co4 -0.11970 0.02432 -0.30833
Co5 0.00208 0.00131 0.01449

F20 moved by 0.01500 0.00000 -0.00002
F1 0.00714 -0.01731 0.01101
F2 0.00221 -0.00052 0.00092
F3 -0.00245 0.00201 -0.00388
F4 0.03259 -0.00658 -0.02113
F5 0.00199 0.00009 -0.00157
F6 0.00003 -0.00025 0.00002
F7 0.00025 0.00027 0.00135
F8 0.00184 -0.00078 -0.00180
F9 -0.00914 0.01141 0.00299
F10 0.01375 -0.00115 -0.00211
F11 -0.00632 0.00447 0.00492
F12 -0.00091 0.00147 0.00079
F13 0.00098 -0.00189 -0.00121
F14 0.00245 0.00182 0.00395
F15 -0.00181 0.00017 -0.00124
F16 -0.00018 -0.00132 -0.00089
F17 0.00139 -0.00007 0.00048
F18 -0.00258 0.00052 -0.00211
F19 0.00442 -0.00100 -0.00520
F20 -0.08184 0.09696 0.03068
V1 0.03996 -0.08615 -0.02498
Co1 -0.00073 -0.00042 0.00262
Co2 0.00275 -0.00030 -0.00202
Co3 -0.00065 0.00063 0.00260
Co4 -0.00075 0.00089 0.00515
Co5 -0.00438 -0.00293 0.00064

F20 moved by -0.01500 0.00000 0.00002
F1 -0.00555 0.01606 -0.01423
F2 0.00167 0.00074 0.00079
F3 -0.00099 -0.00156 0.00153
F4 -0.03387 0.00803 0.02372
F5 0.00179 0.00001 0.00048
F6 -0.00036 -0.00037 0.00079
F7 0.00095 -0.00031 0.00232
F8 0.00182 -0.00075 -0.00135
F9 0.00407 -0.01504 -0.00309
F10 -0.01088 -0.00311 -0.00117
F11 0.00496 -0.00636 -0.00881
F12 -0.00082 0.00092 0.00106
F13 0.00172 -0.00008 -0.00026
F14 -0.00075 0.00216 -0.00091
F15 -0.00175 0.00018 -0.00080
F16 -0.00056 -0.00055 0.00189
F17 0.00134 -0.00005 0.00074
F18 -0.00235 0.00036 -0.00081
F19 -0.00871 0.00136 -0.00177
F20 0.07968 -0.09349 -0.02942
V1 -0.03384 0.08792 0.03056
Co1 -0.00116 -0.00025 0.00054
Co2 -0.00287 0.00051 0.00249
Co3 0.00018 0.00055 -0.00059
Co4 0.00121 -0.00053 -0.00207
Co5 0.00508 0.00366 -0.00163

F20 moved by 0.00014 0.01500 -0.00008
F1 -0.01395 0.01269 -0.02277
F2 0.00140 0.00127 0.00098
F3 -0.00024 -0.00231 -0.00033
F4 -0.00774 -0.00785 0.00412
F5 0.00186 -0.00023 0.00283
F6 -0.00035 -0.00046 0.00141
F7 0.00105 -0.00003 0.00329
F8 0.00173 -0.00079 -0.00087
F9 0.00890 0.02592 -0.00198
F10 -0.02120 0.03267 0.01458
F11 0.00429 -0.00105 0.01664
F12 -0.00131 0.00015 0.00152
F13 0.00236 0.00233 0.00131
F14 -0.00169 0.00311 -0.00223
F15 -0.00181 0.00023 -0.00031
F16 -0.00068 -0.00087 0.00264
F17 0.00145 0.00020 0.00149
F18 -0.00223 0.00031 0.00064
F19 -0.00198 0.00258 0.00175
F20 0.09817 -0.37357 -0.09479
V1 -0.06536 0.30059 0.07898
Co1 -0.00125 -0.00037 -0.00203
Co2 -0.00431 0.00023 0.00401
Co3 0.00037 0.00066 -0.00375
Co4 0.00142 -0.00058 -0.00816
Co5 0.00111 0.00513 0.00102

F20 moved by -0.00014 -0.01500 0.00008
F1 0.01515 -0.01413 0.01916
F2 0.00248 -0.00103 0.00073
F3 -0.00316 0.00268 -0.00184
F4 0.00753 0.00857 -0.00263
F5 0.00192 0.00031 -0.00386
F6 0.00002 -0.00017 -0.00059
F7 0.00013 0.00002 0.00041
F8 0.00191 -0.00075 -0.00227
F9 -0.01338 -0.02893 0.00184
F10 0.02312 -0.03549 -0.01711
F11 -0.00539 -0.00106 -0.02019
F12 -0.00041 0.00222 0.00034
F13 0.00036 -0.00432 -0.00283
F14 0.00342 0.00096 0.00528
F15 -0.00173 0.00012 -0.00172
F16 -0.00007 -0.00100 -0.00163
F17 0.00126 -0.00029 -0.00024
F18 -0.00268 0.00055 -0.00347
F19 -0.00238 -0.00201 -0.00850
F20 -0.09039 0.35193 0.08756
V1 0.06103 -0.27476 -0.06495
Co1 -0.00066 -0.00031 0.00508
Co2 0.00407 0.00008 -0.00356
Co3 -0.00083 0.00053 0.00567
Co4 -0.00093 0.00082 0.01108
Co5 -0.00039 -0.00453 -0.00179

F20 moved by 0.00008 0.00257 0.01478
F1 0.00819 -0.01587 -0.00667
F2 0.00201 0.00035 0.00187
F3 -0.00217 -0.00307 0.00533
F4 -0.01915 0.00491 0.00598
F5 0.00181 -0.00030 0.00430
F6 -0.00057 -0.00033 0.00250
F7 0.00182 -0.00048 0.00450
F8 0.00172 -0.00077 -0.00034
F9 0.00236 0.00172 -0.00784
F10 -0.00417 0.00369 0.01351
F11 0.00375 0.02138 0.02935
F12 -0.00087 0.00100 0.00216
F13 0.00161 0.00125 0.00156
F14 0.00185 0.00069 0.00348
F15 -0.00182 0.00026 0.00023
F16 -0.00045 -0.00009 0.00397
F17 0.00143 0.00031 0.00207
F18 -0.00225 0.00006 0.00291
F19 -0.00187 0.00221 0.00026
F20 0.04523 -0.15232 -0.09739
V1 -0.03243 0.13034 0.05678
Co1 -0.00145 -0.00013 -0.00520
Co2 -0.00262 0.00179 -0.00436
Co3 0.00051 0.00050 -0.00658
Co4 0.00095 -0.00096 -0.00697
Co5 -0.00342 0.00388 -0.00540

F20 moved by -0.00008 -0.00257 -0.01478
F1 -0.00670 0.01443 0.00378
F2 0.00187 -0.00013 -0.00016
F3 -0.00118 0.00364 -0.00789
F4 0.01844 -0.00381 -0.00433
F5 0.00196 0.00039 -0.00540
F6 0.00026 -0.00030 -0.00171
F7 -0.00065 0.00045 -0.00087
F8 0.00194 -0.00076 -0.00282
F9 -0.00737 -0.00571 0.00773
F10 0.00709 -0.00780 -0.01645
F11 -0.00475 -0.02221 -0.03171
F12 -0.00087 0.00139 -0.00031
F13 0.00112 -0.00331 -0.00313
F14 -0.00009 0.00326 -0.00043
F15 -0.00173 0.00008 -0.00228
F16 -0.00028 -0.00180 -0.00301
F17 0.00129 -0.00041 -0.00084
F18 -0.00268 0.00082 -0.00584
F19 -0.00249 -0.00177 -0.00701
F20 -0.04543 0.15225 0.09933
V1 0.03560 -0.12548 -0.05319
Co1 -0.00043 -0.00056 0.00841
Co2 0.00256 -0.00161 0.00483
Co3 -0.00099 0.00069 0.00862
Co4 -0.00053 0.00133 0.01004
Co5 0.00407 -0.00309 0.00465

V1 moved by 0.01500 0.00000 -0.00002
F1 0.06184 -0.01114 0.05033
F2 0.00003 0.00310 -0.00064
F3 0.00354 -0.00192 0.00362
F4 0.01535 0.00831 0.01561
F5 0.00118 0.00003 0.00078
F6 -0.00172 0.00027 -0.00016
F7 0.00268 -0.00063 0.00610
F8 0.00172 -0.00085 -0.00148
F9 0.27834 0.15218 -0.10359
F10 0.09921 -0.14032 -0.07600
F11 0.02341 -0.00097 0.02745
F12 -0.00085 -0.00054 -0.00030
F13 0.00431 0.00100 0.00397
F14 -0.00911 -0.00317 -0.00126
F15 -0.00193 0.00088 -0.00079
F16 -0.00455 0.00049 0.00437
F17 0.00166 -0.00171 -0.00072
F18 -0.00189 0.00061 -0.00299
F19 -0.00692 -0.00107 -0.00258
F20 0.03598 -0.06130 -0.02308
V1 -0.55875 0.05987 0.11275
Co1 -0.00336 -0.00004 0.00097
Co2 -0.01941 -0.00285 0.01819
Co3 0.00228 0.00084 0.00061
Co4 0.00868 0.00112 -0.00624
Co5 0.06828 -0.00220 -0.02493

V1 moved by -0.01500 0.00000 0.00002
F1 -0.06057 0.01015 -0.05597
F2 0.00381 -0.00291 0.00237
F3 -0.00690 0.00241 -0.00589
F4 -0.02117 -0.01041 -0.01150
F5 0.00261 0.00007 -0.00187
F6 0.00139 -0.00090 0.00098
F7 -0.00154 0.00061 -0.00250
F8 0.00193 -0.00068 -0.00167
F9 -0.26430 -0.14202 0.09425
F10 -0.09555 0.14191 0.07519
F11 -0.02456 -0.00102 -0.02930
F12 -0.00095 0.00289 0.00213
F13 -0.00150 -0.00293 -0.00544
F14 0.01082 0.00697 0.00414
F15 -0.00161 -0.00056 -0.00127
F16 0.00386 -0.00234 -0.00346
F17 0.00105 0.00163 0.00195
F18 -0.00302 0.00025 0.00006
F19 0.00256 0.00155 -0.00411
F20 -0.03786 0.06606 0.02441
V1 0.54968 -0.07539 -0.10243
Co1 0.00149 -0.00064 0.00223
Co2 0.01932 0.00307 -0.01759
Co3 -0.00278 0.00034 0.00143
Co4 -0.00827 -0.00079 0.00922
Co5 -0.06794 0.00269 0.02462

V1 moved by 0.00014 0.01500 -0.00008
F1 -0.00961 0.02811 -0.00179
F2 0.00265 -0.00125 0.00217
F3 -0.00321 0.00594 -0.00346
F4 0.01040 0.03625 0.01129
F5 0.00178 -0.00023 0.00060
F6 -0.00078 -0.00033 0.00312
F7 0.00224 -0.00441 0.00393
F8 0.00182 -0.00073 -0.00116
F9 0.15170 0.12095 -0.05797
F10 -0.12071 0.21500 0.09538
F11 -0.01796 0.03464 -0.02758
F12 -0.00053 0.00272 0.00148
F13 -0.00030 -0.00578 0.00159
F14 -0.00183 -0.01398 0.00133
F15 -0.00186 0.00021 -0.00055
F16 0.00167 0.00402 0.00401
F17 0.00102 0.00017 0.00071
F18 -0.00274 0.00031 0.00080
F19 -0.00249 -0.00627 -0.00683
F20 -0.08250 0.27753 0.07609
V1 0.06256 -0.71463 -0.05584
Co1 -0.00055 0.00123 -0.00051
Co2 0.00535 -0.00564 -0.01383
Co3 -0.00037 -0.00054 -0.00143
Co4 -0.00051 0.00577 0.00711
Co5 0.00478 0.02095 -0.03867

V1 moved by -0.00014 -0.01500 0.00008
F1 0.01211 -0.03021 0.00032
F2 0.00118 0.00152 -0.00045
F3 -0.00014 -0.00559 0.00113
F4 -0.01195 -0.03566 -0.00914
F5 0.00200 0.00032 -0.00164
F6 0.00045 -0.00031 -0.00233
F7 -0.00105 0.00436 -0.00029
F8 0.00183 -0.00080 -0.00199
F9 -0.15008 -0.12396 0.05537
F10 0.11201 -0.20337 -0.08917
F11 0.01620 -0.03586 0.02270
F12 -0.00123 -0.00040 0.00036
F13 0.00307 0.00390 -0.00302
F14 0.00344 0.01779 0.00152
F15 -0.00169 0.00014 -0.00149
F16 -0.00240 -0.00590 -0.00301
F17 0.00170 -0.00027 0.00052
F18 -0.00218 0.00057 -0.00373
F19 -0.00182 0.00678 0.00032
F20 0.09059 -0.29835 -0.08344
V1 -0.06179 0.72506 0.06207
Co1 -0.00134 -0.00192 0.00369
Co2 -0.00553 0.00575 0.01463
Co3 -0.00009 0.00173 0.00337
Co4 0.00095 -0.00538 -0.00435
Co5 -0.00421 -0.01996 0.03802

V1 moved by 0.00008 0.00257 0.01478
F1 0.07613 -0.00979 0.13845
F2 -0.00232 0.00451 -0.01104
F3 0.00193 -0.00343 -0.01360
F4 -0.02996 -0.00791 0.04056
F5 0.00255 0.00285 -0.03566
F6 0.00296 0.00035 -0.01637
F7 -0.00762 0.00473 -0.01939
F8 0.00240 -0.00097 -0.01156
F9 -0.07919 -0.03895 0.05852
F10 -0.09647 0.15242 0.08482
F11 0.03332 -0.00244 0.13703
F12 -0.00366 -0.00335 -0.01140
F13 0.00641 0.00346 -0.01009
F14 -0.00113 0.00606 0.00266
F15 -0.00188 0.00005 -0.01108
F16 0.00037 -0.00739 -0.02673
F17 0.00119 -0.00342 -0.01075
F18 -0.00308 0.00355 -0.03917
F19 -0.00545 -0.00081 -0.00649
F20 -0.04220 0.12110 0.05778
V1 0.11874 -0.18525 -0.57319
Co1 0.00337 -0.00227 0.05696
Co2 -0.00973 -0.00919 0.09001
Co3 -0.00560 0.00174 0.06001
Co4 0.00430 0.00299 0.04051
Co5 0.03463 -0.02859 0.02918

V1 moved by -0.00008 -0.00257 -0.01478
F1 -0.08335 0.01078 -0.15542
F2 0.00617 -0.00427 0.01272
F3 -0.00535 0.00387 0.01137
F4 0.02984 0.00918 -0.03973
F5 0.00119 -0.00277 0.03472
F6 -0.00329 -0.00096 0.01716
F7 0.00893 -0.00482 0.02312
F8 0.00126 -0.00056 0.00843
F9 0.07295 0.03467 -0.05652
F10 0.09550 -0.15082 -0.08885
F11 -0.02824 -0.00240 -0.12876
F12 0.00197 0.00576 0.01326
F13 -0.00374 -0.00545 0.00854
F14 0.00284 -0.00215 0.00037
F15 -0.00169 0.00036 0.00909
F16 -0.00106 0.00560 0.02770
F17 0.00154 0.00324 0.01190
F18 -0.00184 -0.00266 0.03628
F19 0.00107 0.00136 -0.00033
F20 0.04177 -0.11970 -0.05491
V1 -0.10811 0.18473 0.57931
Co1 -0.00530 0.00162 -0.05384
Co2 0.00953 0.00957 -0.08993
Co3 0.00517 -0.00054 -0.05804
Co4 -0.00385 -0.00275 -0.03743
Co5 -0.03389 0.02913 -0.03020

Co1 moved by 0.01500 0.00000 -0.00002
F1 0.00085 -0.00044 -0.00442
F2 0.00462 -0.00192 0.00278
F3 -0.00333 0.00279 -0.00269
F4 -0.00018 0.00132 -0.00088
F5 -0.00466 -0.00250 -0.00013
F6 0.03278 0.01759 -0.01340
F7 0.02450 -0.00270 0.04731
F8 0.07113 0.02768 -0.03521
F9 -0.00209 -0.00171 -0.00046
F10 0.00211 -0.00337 -0.00270
F11 -0.00029 -0.00049 -0.00073
F12 0.00043 0.00257 0.00333
F13 0.00133 -0.00241 -0.00202
F14 -0.00225 0.00143 0.00364
F15 0.02470 -0.03679 -0.01666
F16 -0.00940 -0.00522 -0.00039
F17 0.02739 -0.04121 -0.01590
F18 0.03474 -0.00609 0.04433
F19 -0.00268 0.00026 -0.00394
F20 -0.00059 0.00178 0.00032
V1 -0.00002 0.00114 0.00685
Co1 -0.29835 0.03174 -0.03403
Co2 -0.01139 -0.00194 0.01165
Co3 0.07323 0.02313 0.01853
Co4 0.00390 0.00046 0.00043
Co5 0.03353 -0.00511 -0.00562

Co1 moved by -0.01500 0.00000 0.00002
F1 0.00075 -0.00110 0.00142
F2 -0.00074 0.00200 -0.00109
F3 -0.00009 -0.00226 0.00038
F4 -0.00025 -0.00028 0.00263
F5 0.00834 0.00265 -0.00105
F6 -0.02875 -0.01520 0.01220
F7 -0.02315 0.00300 -0.04534
F8 -0.07470 -0.03431 0.03512
F9 -0.00292 -0.00210 0.00040
F10 0.00055 -0.00054 -0.00034
F11 -0.00092 -0.00131 -0.00294
F12 -0.00231 -0.00021 -0.00152
F13 0.00152 0.00049 0.00058
F14 0.00392 0.00257 -0.00060
F15 -0.02843 0.03901 0.01524
F16 0.00868 0.00334 0.00149
F17 -0.02419 0.03861 0.01661
F18 -0.04000 0.00671 -0.04554
F19 -0.00167 0.00023 -0.00281
F20 -0.00101 0.00238 0.00123
V1 0.00479 0.00023 -0.00161
Co1 0.29906 -0.02987 0.03623
Co2 0.01134 0.00216 -0.01128
Co3 -0.07374 -0.02202 -0.01640
Co4 -0.00347 -0.00009 0.00262
Co5 -0.03261 0.00592 0.00437

Co1 moved by 0.00014 0.01500 -0.00008
F1 0.00095 -0.00099 0.00005
F2 0.00145 0.00224 -0.00032
F3 -0.00163 -0.00011 -0.00071
F4 -0.00137 -0.00062 0.00226
F5 0.00452 -0.00793 0.00089
F6 0.02288 0.02125 -0.00208
F7 -0.00561 0.01226 -0.01722
F8 0.04722 0.02890 -0.01677
F9 -0.00277 -0.00212 0.00033
F10 0.00137 -0.00205 -0.00147
F11 0.00026 -0.00270 -0.00035
F12 -0.00125 -0.00084 0.00236
F13 0.00110 -0.00056 -0.00021
F14 0.00295 0.00632 0.00242
F15 -0.02568 0.08113 0.02868
F16 0.00203 -0.01411 -0.00254
F17 -0.02281 0.07521 0.02526
F18 -0.01231 0.01330 -0.01999
F19 -0.00196 0.00001 -0.00264
F20 -0.00089 0.00209 0.00104
V1 0.00261 0.00225 0.00002
Co1 0.02778 -0.31465 0.03083
Co2 0.00186 -0.00324 -0.00570
Co3 -0.04053 0.09835 -0.00772
Co4 -0.00032 0.00224 0.00178
Co5 0.00015 0.00439 -0.01818

Co1 moved by -0.00014 -0.01500 0.00008
F1 0.00065 -0.00057 -0.00298
F2 0.00228 -0.00180 0.00200
F3 -0.00168 0.00034 -0.00156
F4 0.00095 0.00171 -0.00051
F5 -0.00080 0.00820 -0.00267
F6 -0.02128 -0.02075 0.00244
F7 0.00572 -0.01189 0.02042
F8 -0.04649 -0.03138 0.01455
F9 -0.00225 -0.00170 -0.00038
F10 0.00130 -0.00186 -0.00156
F11 -0.00145 0.00097 -0.00322
F12 -0.00059 0.00306 -0.00057
F13 0.00165 -0.00130 -0.00125
F14 -0.00135 -0.00239 0.00059
F15 0.01846 -0.07353 -0.02831
F16 -0.00273 0.01251 0.00422
F17 0.02961 -0.08187 -0.02596
F18 0.00769 -0.01250 0.01803
F19 -0.00238 0.00046 -0.00414
F20 -0.00071 0.00209 0.00054
V1 0.00209 -0.00089 0.00503
Co1 -0.02913 0.31315 -0.02880
Co2 -0.00161 0.00355 0.00539
Co3 0.04019 -0.09718 0.00999
Co4 0.00078 -0.00191 0.00168
Co5 0.00108 -0.00451 0.01703

Co1 moved by 0.00008 0.00257 0.01478
F1 -0.00350 0.00191 -0.02943
F2 0.00629 -0.00442 -0.00721
F3 -0.00575 0.00518 -0.00932
F4 0.00720 0.00687 -0.01209
F5 -0.00123 -0.00349 0.01637
F6 -0.01330 0.00464 0.03439
F7 0.03643 -0.01067 0.12101
F8 -0.01729 -0.00171 0.02988
F9 0.00101 0.00041 -0.00544
F10 0.00392 -0.00705 -0.00874
F11 -0.00785 0.00534 -0.01781
F12 0.00416 0.00585 -0.00401
F13 -0.00157 -0.00558 -0.00797
F14 0.00046 0.00281 -0.00482
F15 -0.01283 0.03762 0.03204
F16 -0.00321 0.00637 0.01866
F17 -0.00548 0.02659 0.02939
F18 0.05986 -0.01400 0.11572
F19 -0.00476 0.00038 -0.01412
F20 0.00021 -0.00148 -0.00540
V1 0.00193 -0.00083 0.05806
Co1 -0.03255 -0.02692 -0.36373
Co2 -0.00913 -0.00765 0.06550
Co3 -0.02573 0.00905 -0.07044
Co4 0.00008 0.00294 0.01751
Co5 0.02265 -0.03213 0.02199

Co1 moved by -0.00008 -0.00257 -0.01478
F1 0.00506 -0.00344 0.02626
F2 -0.00234 0.00461 0.00887
F3 0.00231 -0.00473 0.00698
F4 -0.00760 -0.00586 0.01380
F5 0.00484 0.00347 -0.01675
F6 0.01320 -0.00531 -0.03371
F7 -0.04021 0.01264 -0.12735
F8 0.02118 0.00041 -0.03361
F9 -0.00599 -0.00420 0.00534
F10 -0.00128 0.00322 0.00573
F11 0.00654 -0.00714 0.01404
F12 -0.00576 -0.00332 0.00591
F13 0.00419 0.00351 0.00647
F14 0.00117 0.00111 0.00777
F15 0.00784 -0.03495 -0.03396
F16 0.00263 -0.00845 -0.01819
F17 0.00938 -0.02853 -0.02796
F18 -0.05962 0.01324 -0.10867
F19 0.00042 0.00010 0.00743
F20 -0.00180 0.00561 0.00692
V1 0.00293 0.00215 -0.05265
Co1 0.03076 0.02496 0.36667
Co2 0.00890 0.00767 -0.06415
Co3 0.02522 -0.00777 0.07216
Co4 0.00032 -0.00250 -0.01482
Co5 -0.02228 0.03350 -0.02253

Co2 moved by 0.01500 0.00000 -0.00002
F1 0.02157 0.00085 0.00018
F2 0.09907 -0.05083 0.03779
F3 0.09279 -0.05762 0.04292
F4 -0.00073 -0.00009 0.00190
F5 -0.00491 0.00365 0.00074
F6 -0.00159 -0.00110 0.00201
F7 0.00033 0.00066 0.00177
F8 0.00261 -0.00139 -0.00499
F9 0.00250 0.00010 -0.00265
F10 0.00184 -0.00165 -0.00013
F11 0.00140 -0.00213 0.00106
F12 0.02440 0.04619 0.01606
F13 0.02070 0.04288 0.01435
F14 0.00082 0.00192 0.00189
F15 0.00181 -0.00413 -0.00531
F16 -0.00081 -0.00057 0.00152
F17 -0.00144 0.00509 0.00295
F18 0.02649 0.00549 -0.02428
F19 -0.00993 0.00483 0.00028
F20 0.00202 -0.00217 -0.00114
V1 -0.01711 0.00629 -0.00822
Co1 -0.01231 0.00146 -0.00788
Co2 -0.34126 0.04190 -0.04865
Co3 0.00604 0.00031 0.00322
Co4 0.08526 -0.04028 -0.02274
Co5 0.00044 0.00036 -0.00268

Co2 moved by -0.01500 0.00000 0.00002
F1 -0.01986 -0.00249 -0.00270
F2 -0.10473 0.05844 -0.03911
F3 -0.08805 0.05104 -0.04170
F4 0.00028 0.00113 -0.00012
F5 0.00865 -0.00351 -0.00185
F6 0.00129 0.00050 -0.00118
F7 0.00071 -0.00060 0.00171
F8 0.00101 -0.00017 0.00192
F9 -0.00743 -0.00387 0.00253
F10 0.00083 -0.00224 -0.00291
F11 -0.00261 0.00034 -0.00473
F12 -0.02649 -0.04623 -0.01473
F13 -0.01800 -0.04304 -0.01539
F14 0.00086 0.00209 0.00111
F15 -0.00527 0.00433 0.00325
F16 0.00007 -0.00127 -0.00042
F17 0.00403 -0.00503 -0.00167
F18 -0.03154 -0.00451 0.02053
F19 0.00560 -0.00438 -0.00698
F20 -0.00359 0.00630 0.00265
V1 0.02169 -0.00489 0.01335
Co1 0.01055 -0.00218 0.01111
Co2 0.34301 -0.04164 0.04914
Co3 -0.00652 0.00087 -0.00136
Co4 -0.08479 0.04073 0.02584
Co5 0.00031 0.00028 0.00171

Co2 moved by 0.00014 0.01500 -0.00008
F1 0.00692 0.00892 -0.00014
F2 -0.07061 0.04690 -0.02287
F3 -0.06500 0.04527 -0.02849
F4 -0.00048 0.00038 0.00131
F5 0.00027 -0.00802 -0.00275
F6 -0.00055 -0.00063 0.00098
F7 0.00088 0.00013 0.00262
F8 0.00228 0.00154 -0.00335
F9 -0.00106 -0.00005 -0.00025
F10 0.00107 -0.00060 -0.00008
F11 0.00024 -0.00088 -0.00043
F12 0.02991 0.07527 0.03020
F13 0.03497 0.08269 0.03304
F14 0.00093 0.00205 0.00179
F15 -0.00017 -0.00317 0.00012
F16 -0.00033 -0.00098 0.00135
F17 0.00047 0.00209 0.00162
F18 0.00649 0.01287 -0.00573
F19 -0.00432 -0.01178 -0.00330
F20 -0.00115 0.00207 0.00248
V1 -0.00096 -0.00484 -0.00660
Co1 -0.00313 -0.00373 -0.00600
Co2 0.03871 -0.35379 0.00982
Co3 -0.00028 0.00351 0.00522
Co4 0.02493 0.10424 -0.00829
Co5 -0.00001 0.00054 -0.00228

Co2 moved by -0.00014 -0.01500 0.00008
F1 -0.00511 -0.01043 -0.00296
F2 0.07074 -0.04604 0.02362
F3 0.06533 -0.04569 0.02761
F4 0.00002 0.00064 0.00047
F5 0.00340 0.00812 0.00177
F6 0.00024 0.00002 -0.00017
F7 0.00032 -0.00017 0.00108
F8 0.00136 -0.00310 0.00024
F9 -0.00391 -0.00373 0.00016
F10 0.00160 -0.00329 -0.00294
F11 -0.00144 -0.00093 -0.00323
F12 -0.03759 -0.08144 -0.03113
F13 -0.02656 -0.07602 -0.03125
F14 0.00077 0.00196 0.00121
F15 -0.00341 0.00358 -0.00210
F16 -0.00041 -0.00088 -0.00031
F17 0.00228 -0.00225 -0.00039
F18 -0.01175 -0.01223 0.00347
F19 0.00009 0.01227 -0.00339
F20 -0.00042 0.00201 -0.00096
V1 0.00554 0.00633 0.01167
Co1 0.00135 0.00301 0.00925
Co2 -0.03840 0.35425 -0.01093
Co3 -0.00020 -0.00230 -0.00344
Co4 -0.02454 -0.10385 0.01134
Co5 0.00070 0.00018 0.00131

Co2 moved by 0.00008 0.00257 0.01478
F1 -0.02750 0.00320 0.00846
F2 0.01692 -0.00446 0.02306
F3 0.02245 -0.01332 0.02458
F4 0.01055 0.00803 -0.01484
F5 0.00429 -0.00263 0.01506
F6 0.00470 0.00228 -0.01216
F7 -0.00473 0.00176 -0.01216
F8 -0.00284 -0.00501 -0.00833
F9 -0.00323 -0.00086 -0.00617
F10 0.00386 -0.00738 -0.01050
F11 -0.01174 0.00613 -0.02285
F12 0.00876 0.03559 0.03880
F13 0.01198 0.03951 0.03702
F14 -0.00068 0.00043 -0.00534
F15 -0.01057 0.00959 -0.00346
F16 -0.00015 -0.00625 -0.01653
F17 0.00866 -0.01174 -0.00847
F18 -0.04439 -0.00231 0.06747
F19 0.00031 -0.00223 0.01071
F20 -0.00310 0.00582 -0.00419
V1 0.01954 -0.01404 0.09370
Co1 0.01022 -0.00621 0.06580
Co2 -0.04465 -0.05157 -0.25778
Co3 0.00047 0.00764 0.01717
Co4 0.02430 0.00813 -0.05548
Co5 0.00657 -0.00007 0.03645

Co2 moved by -0.00008 -0.00257 -0.01478
F1 0.02727 -0.00524 -0.00644
F2 -0.01219 0.00435 -0.02075
F3 -0.02633 0.01376 -0.02774
F4 -0.01098 -0.00696 0.01659
F5 -0.00073 0.00295 -0.01690
F6 -0.00495 -0.00290 0.01300
F7 0.00527 -0.00139 0.01504
F8 0.00658 0.00334 0.00525
F9 -0.00175 -0.00289 0.00602
F10 -0.00121 0.00351 0.00745
F11 0.01052 -0.00787 0.01919
F12 -0.01115 -0.03433 -0.03651
F13 -0.00849 -0.03984 -0.03878
F14 0.00234 0.00353 0.00831
F15 0.00778 -0.01001 0.00108
F16 -0.00055 0.00446 0.01801
F17 -0.00679 0.01261 0.00994
F18 0.04397 0.00442 -0.07890
F19 -0.00457 0.00269 -0.01723
F20 0.00146 -0.00162 0.00571
V1 -0.01472 0.01521 -0.08781
Co1 -0.01184 0.00543 -0.06293
Co2 0.04149 0.05072 0.26226
Co3 -0.00090 -0.00650 -0.01496
Co4 -0.02379 -0.00783 0.05851
Co5 -0.00573 0.00042 -0.03743

Co3 moved by 0.01500 0.00000 -0.00002
F1 0.00103 -0.00103 0.00062
F2 0.00328 -0.00142 -0.00137
F3 -0.00292 0.00199 0.00046
F4 -0.00172 0.00060 0.00401
F5 0.03437 0.00996 -0.04915
F6 0.02062 0.01256 0.00305
F7 -0.00411 0.00424 0.00426
F8 0.03462 0.05285 0.01350
F9 -0.00306 -0.00219 0.00059
F10 0.00061 -0.00130 -0.00045
F11 0.00107 -0.00116 -0.00153
F12 0.00089 0.00210 -0.00208
F13 -0.00079 -0.00293 0.00079
F14 0.00361 0.00413 0.00031
F15 0.06487 -0.02883 0.02834
F16 0.02417 0.01330 -0.02864
F17 0.05706 -0.01695 0.03639
F18 -0.00904 0.00493 -0.00066
F19 -0.00094 0.00013 -0.00089
F20 -0.00122 0.00270 0.00145
V1 0.00490 0.00049 -0.00293
Co1 0.07247 -0.04145 -0.01748
Co2 0.00623 0.00000 0.00103
Co3 -0.27589 0.00236 0.02570
Co4 -0.01047 0.00172 -0.01322
Co5 -0.01965 -0.01680 -0.00210

Co3 moved by -0.01500 0.00000 0.00002
F1 0.00056 -0.00052 -0.00369
F2 0.00065 0.00162 0.00304
F3 -0.00054 -0.00151 -0.00279
F4 0.00132 0.00043 -0.00229
F5 -0.02955 -0.01032 0.05009
F6 -0.02165 -0.01428 -0.00277
F7 0.00554 -0.00439 -0.00026
F8 -0.03082 -0.05162 -0.01599
F9 -0.00196 -0.00163 -0.00064
F10 0.00207 -0.00260 -0.00259
F11 -0.00231 -0.00063 -0.00212
F12 -0.00250 0.00033 0.00384
F13 0.00342 0.00086 -0.00226
F14 -0.00194 -0.00021 0.00271
F15 -0.06266 0.02466 -0.02813
F16 -0.02542 -0.01525 0.02855
F17 -0.06002 0.02071 -0.03848
F18 0.00400 -0.00406 -0.00264
F19 -0.00339 0.00038 -0.00579
F20 -0.00039 0.00147 0.00011
V1 -0.00015 0.00088 0.00815
Co1 -0.07440 0.04084 0.02051
Co2 -0.00634 0.00020 -0.00027
Co3 0.27535 -0.00207 -0.02345
Co4 0.01073 -0.00134 0.01588
Co5 0.02040 0.01805 0.00129

Co3 moved by 0.00014 0.01500 -0.00008
F1 0.00071 -0.00069 -0.00245
F2 0.00343 -0.00304 0.00122
F3 -0.00225 0.00156 -0.00107
F4 0.00081 0.00129 0.00025
F5 0.01587 0.01608 -0.03222
F6 0.00695 0.02685 0.00984
F7 0.00072 -0.00880 0.00426
F8 0.04370 0.10914 0.02891
F9 -0.00244 -0.00182 -0.00016
F10 0.00120 -0.00158 -0.00138
F11 -0.00134 0.00022 -0.00318
F12 -0.00003 0.00399 -0.00153
F13 0.00081 -0.00199 -0.00074
F14 0.00050 -0.00159 0.00020
F15 -0.03717 0.02635 -0.01621
F16 0.00340 0.01599 0.00248
F17 -0.03800 0.03007 -0.01790
F18 -0.00291 -0.00826 -0.00583
F19 -0.00199 0.00043 -0.00315
F20 -0.00077 0.00218 0.00071
V1 0.00267 -0.00043 0.00359
Co1 0.02223 0.09686 -0.00676
Co2 -0.00025 0.00301 0.00685
Co3 -0.00318 -0.30814 0.01434
Co4 -0.00281 -0.00196 -0.00655
Co5 -0.00984 0.00428 0.02649

Co3 moved by -0.00014 -0.01500 0.00008
F1 0.00088 -0.00086 -0.00060
F2 0.00045 0.00321 0.00045
F3 -0.00118 -0.00107 -0.00124
F4 -0.00125 -0.00027 0.00150
F5 -0.01162 -0.01518 0.03057
F6 -0.00961 -0.03171 -0.01108
F7 0.00031 0.00879 -0.00064
F8 -0.03381 -0.10019 -0.02945
F9 -0.00258 -0.00199 0.00011
F10 0.00147 -0.00233 -0.00167
F11 0.00011 -0.00202 -0.00049
F12 -0.00168 -0.00156 0.00335
F13 0.00189 -0.00001 -0.00073
F14 0.00117 0.00557 0.00283
F15 0.03669 -0.02754 0.01490
F16 -0.00463 -0.01794 -0.00045
F17 0.03815 -0.02918 0.01821
F18 -0.00182 0.00905 0.00299
F19 -0.00235 0.00007 -0.00357
F20 -0.00083 0.00199 0.00084
V1 0.00212 0.00181 0.00167
Co1 -0.02410 -0.09744 0.00986
Co2 0.00018 -0.00284 -0.00624
Co3 -0.00182 0.30248 -0.01269
Co4 0.00314 0.00238 0.00931
Co5 0.01074 -0.00320 -0.02775

Co3 moved by 0.00008 0.00257 0.01478
F1 -0.00406 0.00141 -0.02726
F2 -0.00371 0.00461 -0.00362
F3 0.00044 -0.00419 -0.00894
F4 0.00923 0.00404 -0.01529
F5 -0.06961 -0.02853 0.14961
F6 -0.00054 0.01498 0.03451
F7 0.00822 -0.00662 0.01680
F8 0.01362 0.03301 0.02181
F9 0.00139 0.00070 -0.00591
F10 0.00374 -0.00499 -0.00841
F11 -0.01231 0.00370 -0.02178
F12 -0.00749 -0.00532 -0.00736
F13 0.00514 0.00354 -0.00797
F14 -0.00183 -0.00119 -0.00386
F15 0.01280 -0.00021 0.02132
F16 -0.04066 -0.02358 0.10685
F17 0.01864 0.00151 0.03266
F18 0.00354 -0.00300 0.02201
F19 -0.00597 0.00121 -0.01861
F20 0.00077 -0.00262 -0.00605
V1 0.00214 -0.00153 0.06228
Co1 0.02057 0.00666 -0.06989
Co2 0.00227 0.00501 0.01641
Co3 0.02421 -0.03827 -0.39424
Co4 0.01175 -0.00737 0.06737
Co5 0.00771 0.04706 0.04756

Co3 moved by -0.00008 -0.00257 -0.01478
F1 0.00563 -0.00295 0.02419
F2 0.00753 -0.00450 0.00534
F3 -0.00383 0.00471 0.00661
F4 -0.00969 -0.00297 0.01703
F5 0.06659 0.02521 -0.13775
F6 -0.00024 -0.01709 -0.03384
F7 -0.00793 0.00720 -0.01421
F8 -0.00949 -0.03475 -0.02587
F9 -0.00637 -0.00449 0.00582
F10 -0.00109 0.00109 0.00539
F11 0.01113 -0.00543 0.01817
F12 0.00544 0.00751 0.00906
F13 -0.00223 -0.00539 0.00655
F14 0.00340 0.00509 0.00682
F15 -0.01618 0.00032 -0.02421
F16 0.04438 0.02193 -0.11734
F17 -0.01712 0.00002 -0.03037
F18 -0.00788 0.00354 -0.02359
F19 0.00165 -0.00068 0.01194
F20 -0.00235 0.00675 0.00757
V1 0.00261 0.00291 -0.05700
Co1 -0.02221 -0.00775 0.07287
Co2 -0.00227 -0.00468 -0.01631
Co3 -0.02141 0.04415 0.39607
Co4 -0.01135 0.00754 -0.06388
Co5 -0.00670 -0.04727 -0.04907

Co4 moved by 0.01500 0.00000 -0.00002
F1 -0.00456 -0.00193 -0.00502
F2 0.01206 -0.02031 -0.01577
F3 0.01554 -0.02676 -0.01314
F4 -0.00007 0.00042 -0.00122
F5 0.01890 0.00143 0.00480
F6 -0.00021 -0.00183 -0.00157
F7 -0.00064 0.00053 0.00011
F8 0.00395 0.00073 0.00042
F9 -0.00414 -0.00257 0.00093
F10 0.00074 -0.00144 -0.00208
F11 -0.00191 -0.00032 -0.00365
F12 0.04726 0.02184 -0.03277
F13 0.06554 0.02374 -0.01875
F14 0.00075 0.00177 0.00050
F15 0.00096 -0.00110 0.00033
F16 0.00050 -0.00222 -0.00215
F17 -0.00159 0.00280 -0.00010
F18 -0.00683 -0.00161 -0.00199
F19 0.04673 -0.01066 0.11467
F20 -0.00178 0.00326 0.00131
V1 0.01087 -0.00009 0.00689
Co1 0.00278 -0.00097 0.00143
Co2 0.08501 0.02412 0.02000
Co3 -0.01084 -0.00222 0.01324
Co4 -0.27956 -0.00757 -0.07113
Co5 0.00057 0.00096 0.00472

Co4 moved by -0.01500 0.00000 0.00002
F1 0.00613 0.00036 0.00192
F2 -0.00761 0.01896 0.01702
F3 -0.01987 0.02955 0.01139
F4 -0.00034 0.00063 0.00296
F5 -0.01511 -0.00125 -0.00662
F6 -0.00012 0.00116 0.00239
F7 0.00175 -0.00051 0.00348
F8 -0.00025 -0.00227 -0.00355
F9 -0.00086 -0.00122 -0.00103
F10 0.00193 -0.00247 -0.00099
F11 0.00068 -0.00146 -0.00007
F12 -0.04429 -0.01573 0.03191
F13 -0.06995 -0.03056 0.01876
F14 0.00093 0.00225 0.00248
F15 -0.00436 0.00135 -0.00239
F16 -0.00121 0.00034 0.00318
F17 0.00415 -0.00272 0.00138
F18 0.00198 0.00249 -0.00074
F19 -0.05218 0.01096 -0.11881
F20 0.00018 0.00086 0.00019
V1 -0.00611 0.00149 -0.00144
Co1 -0.00464 0.00025 0.00160
Co2 -0.08523 -0.02402 -0.01964
Co3 0.01025 0.00336 -0.01100
Co4 0.28400 0.00849 0.07324
Co5 0.00015 -0.00029 -0.00562

Co4 moved by 0.00014 0.01500 -0.00008
F1 0.00181 -0.00510 -0.00307
F2 0.00074 0.04207 0.02639
F3 -0.01320 0.04987 0.01440
F4 -0.00051 0.00035 0.00135
F5 0.00026 0.00756 -0.00112
F6 -0.00009 0.00017 0.00091
F7 0.00102 -0.00038 0.00250
F8 0.00104 -0.00279 -0.00043
F9 -0.00399 -0.00362 0.00030
F10 0.00155 -0.00260 -0.00161
F11 -0.00039 -0.00138 -0.00128
F12 0.03240 0.02891 -0.01931
F13 0.03962 0.02509 -0.00788
F14 0.00092 0.00215 0.00180
F15 -0.00268 0.00240 -0.00172
F16 -0.00052 -0.00051 0.00106
F17 0.00213 -0.00123 0.00055
F18 -0.00112 -0.00520 -0.00343
F19 -0.01428 0.00905 -0.02944
F20 -0.00013 0.00146 -0.00023
V1 0.00345 0.00620 0.00451
Co1 -0.00062 0.00173 0.00381
Co2 -0.03967 0.10476 -0.00911
Co3 0.00119 -0.00165 -0.00634
Co4 -0.00897 -0.25746 0.02907
Co5 0.00003 0.00016 -0.00169

Co4 moved by -0.00014 -0.01500 0.00008
F1 -0.00028 0.00356 -0.00010
F2 0.00645 -0.04798 -0.02723
F3 0.00585 -0.04308 -0.01552
F4 0.00010 0.00070 0.00040
F5 0.00375 -0.00749 0.00036
F6 -0.00025 -0.00081 -0.00013
F7 0.00018 0.00034 0.00120
F8 0.00265 0.00131 -0.00267
F9 -0.00099 -0.00017 -0.00042
F10 0.00113 -0.00133 -0.00145
F11 -0.00084 -0.00040 -0.00245
F12 -0.03140 -0.02508 0.01998
F13 -0.03987 -0.02837 0.00690
F14 0.00079 0.00186 0.00119
F15 -0.00083 -0.00211 -0.00031
F16 -0.00022 -0.00140 -0.00007
F17 0.00055 0.00118 0.00068
F18 -0.00373 0.00607 0.00061
F19 0.00895 -0.00797 0.02006
F20 -0.00148 0.00274 0.00176
V1 0.00129 -0.00489 0.00098
Co1 -0.00127 -0.00240 -0.00080
Co2 0.03950 -0.10451 0.00954
Co3 -0.00180 0.00276 0.00855
Co4 0.01112 0.25693 -0.02182
Co5 0.00066 0.00056 0.00077

Co4 moved by 0.00008 0.00257 0.01478
F1 -0.00317 -0.00215 0.00335
F2 -0.00307 0.02941 0.03449
F3 0.00064 0.01030 0.02117
F4 0.00689 0.00393 -0.01320
F5 0.02725 0.00235 0.02537
F6 0.00073 -0.00394 -0.01087
F7 -0.00800 0.00420 -0.01412
F8 0.00696 0.00351 -0.00569
F9 0.00241 0.00094 -0.00445
F10 0.00334 -0.00416 -0.00677
F11 -0.00900 0.00341 -0.01775
F12 -0.02169 -0.00647 0.03272
F13 0.00169 0.00845 0.01852
F14 -0.00075 -0.00005 -0.00559
F15 0.00716 -0.00946 -0.00958
F16 0.00104 -0.00734 -0.01715
F17 -0.00649 0.00958 -0.00409
F18 -0.00307 -0.00243 0.01194
F19 0.11909 -0.02427 0.30660
F20 0.00290 -0.00768 -0.00630
V1 -0.00497 0.00768 0.04090
Co1 -0.00190 0.00007 0.01818
Co2 -0.03046 0.00835 -0.05661
Co3 -0.01424 -0.00703 0.06658
Co4 -0.08000 -0.01884 -0.44399
Co5 0.00671 0.00165 0.03636

Co4 moved by -0.00008 -0.00257 -0.01478
F1 0.00470 0.00055 -0.00608
F2 0.00769 -0.03061 -0.03264
F3 -0.00415 -0.00972 -0.02369
F4 -0.00737 -0.00292 0.01493
F5 -0.02621 -0.00139 -0.03360
F6 -0.00098 0.00328 0.01170
F7 0.00880 -0.00397 0.01729
F8 -0.00326 -0.00517 0.00252
F9 -0.00736 -0.00472 0.00438
F10 -0.00070 0.00030 0.00375
F11 0.00779 -0.00519 0.01408
F12 0.01998 0.00887 -0.03041
F13 0.00180 -0.00997 -0.02003
F14 0.00241 0.00402 0.00855
F15 -0.01024 0.00933 0.00735
F16 -0.00173 0.00549 0.01844
F17 0.00859 -0.00901 0.00548
F18 -0.00156 0.00320 -0.01452
F19 -0.11181 0.02147 -0.28914
F20 -0.00442 0.01165 0.00777
V1 0.00970 -0.00609 -0.03576
Co1 0.00011 -0.00093 -0.01494
Co2 0.03051 -0.00816 0.05697
Co3 0.01379 0.00840 -0.06486
Co4 0.06985 0.02246 0.42969
Co5 -0.00593 -0.00116 -0.03723

Co5 moved by 0.01500 0.00000 -0.00002
F1 -0.00411 -0.00068 -0.00847
F2 0.00161 0.00040 -0.00062
F3 -0.00174 0.00013 -0.00259
F4 0.01860 0.00578 -0.03964
F5 0.00361 0.00108 -0.00450
F6 0.00960 0.00258 0.00183
F7 0.06071 -0.03044 0.01257
F8 0.00398 0.00067 -0.00479
F9 -0.00547 -0.00289 -0.00305
F10 -0.00596 0.00053 -0.00139
F11 0.01521 -0.01737 -0.02197
F12 -0.00108 0.00071 -0.00067
F13 0.00152 -0.00085 -0.00217
F14 0.08153 0.14389 0.04394
F15 0.00013 -0.00499 -0.00646
F16 0.02123 0.02694 0.00524
F17 -0.00291 0.00597 0.00340
F18 -0.00265 -0.00071 -0.00262
F19 -0.00252 0.00071 -0.00513
F20 -0.00552 0.00281 -0.00308
V1 0.07047 0.00488 0.03598
Co1 0.03220 -0.00098 0.02453
Co2 0.00004 -0.00022 0.00644
Co3 -0.02021 -0.00957 0.00995
Co4 0.00041 -0.00011 0.00786
Co5 -0.26866 -0.12826 -0.04458

Co5 moved by -0.01500 0.00000 0.00002
F1 0.00570 -0.00085 0.00547
F2 0.00224 -0.00011 0.00236
F3 -0.00164 0.00024 0.00026
F4 -0.01816 -0.00380 0.03873
F5 0.00025 -0.00093 0.00357
F6 -0.01045 -0.00317 -0.00022
F7 -0.05388 0.02701 -0.00574
F8 -0.00032 -0.00210 0.00173
F9 0.00050 -0.00091 0.00301
F10 0.00860 -0.00433 -0.00160
F11 -0.01983 0.01824 0.01707
F12 -0.00063 0.00168 0.00254
F13 0.00116 -0.00113 0.00069
F14 -0.07960 -0.14523 -0.04241
F15 -0.00357 0.00509 0.00430
F16 -0.02231 -0.02849 -0.00389
F17 0.00548 -0.00590 -0.00221
F18 -0.00218 0.00151 -0.00001
F19 -0.00183 -0.00020 -0.00158
F20 0.00397 0.00128 0.00472
V1 -0.06600 -0.00336 -0.03132
Co1 -0.03392 0.00015 -0.02090
Co2 -0.00012 0.00043 -0.00607
Co3 0.01982 0.01067 -0.00842
Co4 0.00002 0.00045 -0.00489
Co5 0.26670 0.13378 0.04480

Co5 moved by 0.00014 0.01500 -0.00008
F1 0.00173 -0.00090 0.00150
F2 0.00205 -0.00008 0.00099
F3 -0.00180 0.00032 -0.00115
F4 0.01612 0.01563 -0.02997
F5 0.00451 -0.00048 -0.00176
F6 0.00395 0.01979 0.00541
F7 -0.02003 0.01837 0.00982
F8 -0.00275 -0.00834 -0.00118
F9 -0.00590 -0.00583 0.00266
F10 0.00529 -0.01358 -0.00423
F11 -0.02025 0.02107 0.00542
F12 -0.00069 0.00142 0.00107
F13 0.00126 -0.00111 -0.00078
F14 0.13871 0.26512 0.07390
F15 -0.01304 0.01475 0.00177
F16 0.03756 0.08113 0.00878
F17 0.01453 -0.01816 0.00051
F18 -0.00438 0.00162 -0.00287
F19 -0.00227 0.00061 -0.00437
F20 -0.00411 0.00696 0.00350
V1 0.00041 0.02087 -0.03016
Co1 -0.00611 0.00417 -0.03244
Co2 -0.00002 0.00029 -0.00021
Co3 -0.01784 0.00447 0.04842
Co4 0.00081 -0.00003 0.00285
Co5 -0.12772 -0.42809 -0.05747

Co5 moved by -0.00014 -0.01500 0.00008
F1 -0.00013 -0.00061 -0.00454
F2 0.00182 0.00020 0.00074
F3 -0.00161 0.00020 -0.00117
F4 -0.01605 -0.01497 0.03114
F5 -0.00075 0.00058 0.00058
F6 -0.00417 -0.02037 -0.00468
F7 0.02191 -0.01815 -0.00600
F8 0.00635 0.00670 -0.00196
F9 0.00102 0.00213 -0.00272
F10 -0.00277 0.01000 0.00137
F11 0.01735 -0.02215 -0.00965
F12 -0.00119 0.00086 0.00073
F13 0.00160 -0.00078 -0.00067
F14 -0.15065 -0.28132 -0.07832
F15 0.00983 -0.01487 -0.00412
F16 -0.03530 -0.07575 -0.00357
F17 -0.01214 0.01859 0.00071
F18 -0.00025 -0.00095 0.00071
F19 -0.00208 -0.00010 -0.00240
F20 0.00257 -0.00280 -0.00190
V1 0.00393 -0.02021 0.03522
Co1 0.00429 -0.00467 0.03550
Co2 -0.00002 -0.00006 0.00051
Co3 0.01724 -0.00340 -0.04577
Co4 -0.00038 0.00037 0.00030
Co5 0.13958 0.44153 0.05998

Co5 moved by 0.00008 0.00257 0.01478
F1 -0.00143 0.00285 -0.02454
F2 0.00126 0.00003 -0.00620
F3 -0.00310 0.00080 -0.00883
F4 -0.02565 -0.01371 0.07869
F5 0.00199 0.00073 -0.02462
F6 -0.00547 0.00157 0.03324
F7 0.03269 -0.01439 0.04072
F8 0.00052 -0.00086 -0.00687
F9 0.00260 0.00215 -0.00358
F10 0.00245 0.00282 -0.00149
F11 0.01230 -0.00754 0.02368
F12 -0.00034 0.00116 -0.00630
F13 0.00107 -0.00150 -0.00787
F14 0.06605 0.12449 0.05046
F15 -0.00515 0.00347 -0.00618
F16 0.02198 0.05470 0.03503
F17 0.00677 -0.00637 -0.00002
F18 -0.00313 0.00400 -0.02520
F19 -0.00570 0.00051 -0.01843
F20 -0.00024 0.00417 -0.00408
V1 -0.02196 -0.03306 0.03381
Co1 -0.00664 -0.01689 0.02099
Co2 -0.00217 -0.00142 0.03749
Co3 -0.00489 0.02856 0.05283
Co4 0.00549 -0.00089 0.03871
Co5 -0.06929 -0.13539 -0.30147

Co5 moved by -0.00008 -0.00257 -0.01478
F1 0.00294 -0.00439 0.02129
F2 0.00257 0.00031 0.00790
F3 -0.00027 -0.00047 0.00650
F4 0.02961 0.01748 -0.08269
F5 0.00184 -0.00059 0.02369
F6 0.00323 -0.00227 -0.02857
F7 -0.03054 0.01368 -0.03692
F8 0.00308 -0.00062 0.00385
F9 -0.00749 -0.00590 0.00341
F10 0.00014 -0.00670 -0.00157
F11 -0.01384 0.00587 -0.02755
F12 -0.00133 0.00125 0.00816
F13 0.00158 -0.00051 0.00636
F14 -0.06592 -0.12293 -0.04572
F15 0.00153 -0.00311 0.00412
F16 -0.02158 -0.05317 -0.03314
F17 -0.00398 0.00615 0.00127
F18 -0.00180 -0.00311 0.02233
F19 0.00136 0.00000 0.01180
F20 -0.00128 -0.00021 0.00556
V1 0.02692 0.03467 -0.02794
Co1 0.00462 0.01603 -0.01811
Co2 0.00204 0.00160 -0.03691
Co3 0.00444 -0.02677 -0.05055
Co4 -0.00506 0.00125 -0.03577
Co5 0.06722 0.13247 0.29921
```

### The stretched cell

Its vectors, as rows in Å, are:

```
 4.8814  -0.0008  -0.0016
 0.0492   5.3387  -0.0071
 0.0779   2.1108  11.8766
```

It returned this stress in GPa, positive in tension:

```
 0.4842  -0.0004   0.0020
-0.0004   0.4825  -0.0021
 0.0020  -0.0021   0.4789
```

So its pressure is -0.4749 GPa from the relaxed cell's -0.0070, at a volume +1.20% from it. The largest force left on an atom is 3.7 meV/Å. Its displaced cells returned these forces in eV/Å, with the shifts in Å:

```
at rest
F1 0.00051 -0.00069 -0.00157
F2 0.00126 0.00051 0.00056
F3 -0.00096 -0.00025 -0.00104
F4 -0.00019 0.00038 0.00074
F5 0.00207 -0.00013 0.00050
F6 -0.00035 -0.00002 0.00034
F7 0.00080 -0.00013 0.00178
F8 0.00152 -0.00051 -0.00104
F9 -0.00253 -0.00167 0.00001
F10 0.00124 -0.00187 -0.00140
F11 -0.00066 -0.00096 -0.00163
F12 -0.00027 0.00183 0.00097
F13 0.00079 -0.00161 -0.00073
F14 0.00071 0.00210 0.00116
F15 -0.00220 0.00033 -0.00080
F16 -0.00040 -0.00116 0.00000
F17 0.00177 -0.00030 0.00025
F18 -0.00226 0.00033 -0.00143
F19 -0.00184 -0.00003 -0.00315
F20 -0.00068 0.00203 0.00063
V1 0.00262 0.00067 0.00258
Co1 -0.00121 -0.00034 0.00169
Co2 0.00006 0.00002 0.00038
Co3 -0.00023 0.00058 0.00031
Co4 0.00004 0.00042 0.00134
Co5 0.00039 0.00047 -0.00046

F1 moved by 0.01500 0.00000 0.00000
F1 -0.12030 0.01514 -0.07737
F2 0.00194 -0.00287 0.00547
F3 0.00824 -0.00420 -0.00665
F4 -0.00063 0.00264 -0.00638
F5 0.00221 -0.00047 0.00306
F6 -0.00056 -0.00005 0.00187
F7 0.00159 -0.00038 0.00332
F8 0.00148 -0.00051 -0.00017
F9 0.02529 0.00500 0.01492
F10 -0.00485 -0.00062 -0.00323
F11 0.00841 -0.00412 0.00552
F12 -0.00160 0.00258 0.00359
F13 0.00369 0.00154 -0.00328
F14 0.00138 0.00230 0.00200
F15 -0.00213 0.00029 0.00010
F16 -0.00009 -0.00048 0.00241
F17 0.00166 -0.00005 0.00109
F18 -0.00336 -0.00092 0.00045
F19 0.00076 0.00054 -0.00235
F20 0.00520 -0.01282 0.01078
V1 0.06280 -0.01093 0.08406
Co1 -0.00118 -0.00022 -0.00273
Co2 0.01959 0.00521 -0.02638
Co3 0.00002 0.00048 -0.00450
Co4 -0.00523 0.00154 -0.00251
Co5 -0.00434 0.00140 -0.00309

F1 moved by -0.01500 0.00000 0.00000
F1 0.12050 -0.01613 0.07105
F2 0.00064 0.00385 -0.00438
F3 -0.01000 0.00359 0.00437
F4 0.00026 -0.00189 0.00790
F5 0.00189 0.00020 -0.00216
F6 -0.00013 0.00000 -0.00118
F7 -0.00004 0.00016 0.00019
F8 0.00156 -0.00052 -0.00193
F9 -0.02959 -0.00801 -0.01409
F10 0.00730 -0.00313 0.00027
F11 -0.00972 0.00223 -0.00886
F12 0.00107 0.00110 -0.00164
F13 -0.00207 -0.00470 0.00177
F14 0.00004 0.00191 0.00033
F15 -0.00219 0.00032 -0.00173
F16 -0.00070 -0.00181 -0.00236
F17 0.00179 -0.00047 -0.00055
F18 -0.00114 0.00156 -0.00324
F19 -0.00445 -0.00061 -0.00401
F20 -0.00657 0.01656 -0.00934
V1 -0.05745 0.01187 -0.07570
Co1 -0.00123 -0.00048 0.00608
Co2 -0.01978 -0.00508 0.02661
Co3 -0.00048 0.00068 0.00518
Co4 0.00534 -0.00068 0.00530
Co5 0.00515 -0.00050 0.00212

F1 moved by 0.00014 0.01500 -0.00002
F1 0.01537 -0.06424 0.01909
F2 -0.00107 0.00282 -0.00424
F3 -0.00426 -0.00036 0.00215
F4 0.00286 0.00199 -0.00739
F5 0.00217 0.00027 -0.00078
F6 -0.00010 -0.00004 -0.00062
F7 0.00014 0.00028 0.00045
F8 0.00151 -0.00059 -0.00143
F9 0.00417 -0.00633 0.00729
F10 0.00407 -0.00296 0.01395
F11 -0.00127 0.00192 -0.00339
F12 0.00013 0.00267 0.00451
F13 0.00672 0.00345 -0.00497
F14 0.00057 0.00260 0.00052
F15 -0.00226 0.00042 -0.00127
F16 -0.00038 -0.00184 -0.00136
F17 0.00185 -0.00048 -0.00022
F18 -0.00315 -0.00078 -0.00448
F19 -0.00154 0.00788 -0.00202
F20 -0.01717 0.01581 -0.01711
V1 -0.00798 0.03107 -0.01355
Co1 -0.00087 -0.00055 0.00453
Co2 0.00145 0.00992 0.00377
Co3 -0.00048 0.00067 0.00262
Co4 -0.00107 -0.00392 0.00073
Co5 0.00058 0.00035 0.00323

F1 moved by -0.00014 -0.01500 0.00002
F1 -0.01386 0.06285 -0.02172
F2 0.00357 -0.00178 0.00531
F3 0.00235 -0.00010 -0.00424
F4 -0.00328 -0.00120 0.00898
F5 0.00196 -0.00052 0.00172
F6 -0.00059 0.00001 0.00127
F7 0.00144 -0.00053 0.00307
F8 0.00154 -0.00043 -0.00066
F9 -0.00924 0.00288 -0.00727
F10 -0.00161 -0.00083 -0.01653
F11 -0.00020 -0.00378 -0.00006
F12 -0.00064 0.00100 -0.00264
F13 -0.00503 -0.00659 0.00337
F14 0.00085 0.00160 0.00181
F15 -0.00214 0.00022 -0.00035
F16 -0.00044 -0.00049 0.00133
F17 0.00168 -0.00012 0.00072
F18 -0.00138 0.00142 0.00157
F19 -0.00233 -0.00793 -0.00434
F20 0.01637 -0.01214 0.01894
V1 0.01259 -0.02928 0.01734
Co1 -0.00154 -0.00014 -0.00109
Co2 -0.00152 -0.00988 -0.00250
Co3 0.00001 0.00049 -0.00191
Co4 0.00117 0.00471 0.00203
Co5 0.00027 0.00056 -0.00413

F1 moved by 0.00010 0.00262 0.01477
F1 -0.07544 0.00945 -0.24854
F2 0.01094 -0.01235 0.01282
F3 -0.01761 0.01177 0.00347
F4 -0.01109 -0.01059 0.01750
F5 0.00178 -0.00109 0.01287
F6 -0.00238 -0.00024 0.00883
F7 0.00571 -0.00229 0.01270
F8 0.00163 -0.00025 0.00346
F9 0.02013 0.00574 -0.00334
F10 0.00324 0.01172 0.02767
F11 0.01520 -0.01106 0.02578
F12 0.00397 0.01198 0.01151
F13 -0.00756 -0.01174 0.00042
F14 0.00178 0.00236 0.00482
F15 -0.00140 -0.00028 0.00364
F16 -0.00055 0.00301 0.01302
F17 0.00092 0.00175 0.00521
F18 -0.00320 -0.00199 0.02041
F19 -0.00202 0.00200 -0.01356
F20 0.00859 -0.01675 -0.00423
V1 0.05534 0.00284 0.15299
Co1 -0.00401 0.00105 -0.02561
Co2 0.00415 0.00349 0.00037
Co3 0.00185 -0.00040 -0.02457
Co4 -0.00333 -0.00159 0.00566
Co5 -0.00663 0.00346 -0.02329

F1 moved by -0.00010 -0.00262 -0.01477
F1 0.06708 -0.00945 0.23674
F2 -0.00876 0.01391 -0.01194
F3 0.01610 -0.01266 -0.00549
F4 0.01055 0.01114 -0.01585
F5 0.00227 0.00080 -0.01186
F6 0.00171 0.00017 -0.00813
F7 -0.00413 0.00204 -0.00916
F8 0.00141 -0.00081 -0.00557
F9 -0.02479 -0.00891 0.00292
F10 -0.00069 -0.01478 -0.02931
F11 -0.01637 0.00906 -0.02852
F12 -0.00448 -0.00853 -0.00974
F13 0.00900 0.00853 -0.00176
F14 -0.00037 0.00183 -0.00252
F15 -0.00295 0.00095 -0.00523
F16 -0.00022 -0.00529 -0.01299
F17 0.00257 -0.00234 -0.00467
F18 -0.00125 0.00270 -0.02331
F19 -0.00154 -0.00210 0.00750
F20 -0.01001 0.02071 0.00505
V1 -0.04263 -0.00371 -0.13487
Co1 0.00161 -0.00174 0.02896
Co2 -0.00256 -0.00307 -0.00446
Co3 -0.00228 0.00158 0.02519
Co4 0.00340 0.00246 -0.00338
Co5 0.00735 -0.00249 0.02244

F2 moved by 0.01500 0.00000 0.00000
F1 0.00110 -0.00299 0.00880
F2 -0.18055 0.10384 -0.02243
F3 0.01423 -0.00800 0.00129
F4 -0.00065 -0.00001 0.00112
F5 0.00770 -0.00949 0.01154
F6 0.00013 0.00065 0.00042
F7 0.00122 -0.00051 0.00227
F8 0.00037 -0.00065 -0.00050
F9 -0.00199 -0.00143 0.00011
F10 0.00111 -0.00149 -0.00095
F11 -0.00031 -0.00125 -0.00090
F12 -0.01214 -0.01280 -0.00006
F13 0.04770 0.01265 0.00415
F14 0.00078 0.00214 0.00125
F15 -0.00459 0.00238 -0.00059
F16 -0.00050 -0.00090 0.00051
F17 0.00356 -0.00290 -0.00027
F18 0.00946 -0.00254 -0.01807
F19 -0.00357 -0.00471 -0.00967
F20 -0.00041 0.00148 0.00079
V1 0.00075 0.00138 -0.00169
Co1 0.00154 -0.00078 0.00636
Co2 0.10495 -0.07531 0.02636
Co3 0.00099 0.00203 -0.00568
Co4 0.00905 -0.00136 -0.00309
Co5 0.00007 0.00058 -0.00104

F2 moved by -0.01500 0.00000 0.00000
F1 -0.00024 0.00164 -0.01207
F2 0.17405 -0.09558 0.02020
F3 -0.01543 0.00575 -0.00340
F4 0.00028 0.00076 0.00036
F5 -0.00356 0.00940 -0.01052
F6 -0.00084 -0.00065 0.00022
F7 0.00047 0.00017 0.00144
F8 0.00264 -0.00032 -0.00150
F9 -0.00308 -0.00190 -0.00007
F10 0.00137 -0.00223 -0.00186
F11 -0.00101 -0.00068 -0.00235
F12 0.01263 0.01682 0.00232
F13 -0.04728 -0.01604 -0.00544
F14 0.00067 0.00205 0.00108
F15 0.00000 -0.00152 -0.00085
F16 -0.00034 -0.00147 -0.00063
F17 0.00019 0.00202 0.00072
F18 -0.01382 0.00312 0.01466
F19 0.00003 0.00455 0.00334
F20 -0.00097 0.00260 0.00049
V1 0.00462 -0.00008 0.00683
Co1 -0.00396 0.00008 -0.00294
Co2 -0.09571 0.06829 -0.02256
Co3 -0.00152 -0.00087 0.00616
Co4 -0.00984 0.00364 0.00626
Co5 0.00066 0.00046 0.00012

F2 moved by 0.00014 0.01500 -0.00002
F1 -0.00296 0.00171 -0.01538
F2 0.09798 -0.14306 -0.01118
F3 -0.00739 -0.00022 -0.00438
F4 0.00022 0.00080 0.00064
F5 -0.00503 0.00914 -0.01270
F6 -0.00084 -0.00072 0.00046
F7 0.00051 0.00001 0.00159
F8 0.00238 0.00078 0.00062
F9 -0.00335 -0.00194 0.00013
F10 0.00139 -0.00230 -0.00199
F11 -0.00096 -0.00067 -0.00222
F12 0.01920 0.05050 0.00445
F13 -0.01928 -0.01774 -0.00198
F14 0.00068 0.00209 0.00122
F15 -0.00014 -0.00091 -0.00400
F16 -0.00039 -0.00125 -0.00043
F17 0.00025 0.00198 0.00081
F18 -0.00734 -0.00030 0.01106
F19 -0.00303 0.00721 0.01153
F20 -0.00133 0.00321 0.00070
V1 0.00577 -0.00079 0.00714
Co1 -0.00339 0.00154 -0.00334
Co2 -0.05201 0.04751 -0.01044
Co3 -0.00159 -0.00229 0.00541
Co4 -0.01999 0.04528 0.02292
Co5 0.00067 0.00045 -0.00062

F2 moved by -0.00014 -0.01500 0.00002
F1 0.00389 -0.00292 0.01202
F2 -0.09785 0.14320 0.00869
F3 0.00768 -0.00382 0.00255
F4 -0.00058 -0.00004 0.00085
F5 0.00906 -0.00929 0.01385
F6 0.00010 0.00074 0.00017
F7 0.00135 -0.00046 0.00231
F8 0.00062 -0.00172 -0.00260
F9 -0.00174 -0.00136 -0.00008
F10 0.00108 -0.00140 -0.00083
F11 -0.00033 -0.00127 -0.00101
F12 -0.01672 -0.04525 -0.00172
F13 0.01778 0.01174 -0.00026
F14 0.00078 0.00209 0.00111
F15 -0.00464 0.00197 0.00256
F16 -0.00050 -0.00115 0.00019
F17 0.00373 -0.00309 -0.00041
F18 0.00275 0.00109 -0.01410
F19 -0.00063 -0.00733 -0.01744
F20 -0.00007 0.00087 0.00061
V1 -0.00035 0.00199 -0.00207
Co1 0.00079 -0.00208 0.00668
Co2 0.05571 -0.04803 0.01244
Co3 0.00108 0.00339 -0.00505
Co4 0.01698 -0.03853 -0.01811
Co5 0.00003 0.00069 -0.00034

F2 moved by 0.00010 0.00262 0.01477
F1 0.00482 -0.00510 0.00934
F2 -0.00265 -0.03472 -0.06328
F3 -0.00336 0.00052 -0.00428
F4 -0.00183 -0.00059 0.00348
F5 0.00453 -0.00387 -0.00272
F6 -0.00086 -0.00022 0.00220
F7 0.00227 -0.00079 0.00489
F8 0.00190 0.00187 0.00189
F9 -0.00297 -0.00202 0.00082
F10 0.00085 -0.00124 -0.00020
F11 0.00135 -0.00216 0.00200
F12 0.00284 0.01120 -0.00423
F13 0.00144 -0.00062 -0.00309
F14 0.00103 0.00242 0.00242
F15 -0.00277 -0.00191 0.00505
F16 -0.00027 -0.00032 0.00308
F17 0.00148 0.00006 0.00125
F18 -0.00852 0.00351 0.00248
F19 -0.00362 0.01079 0.00837
F20 -0.00071 0.00232 0.00160
V1 0.00168 0.00171 -0.00842
Co1 0.00009 -0.00119 -0.00676
Co2 0.02575 -0.01359 0.02253
Co3 -0.00247 0.00064 -0.00348
Co4 -0.01898 0.03273 0.03242
Co5 -0.00101 0.00061 -0.00737

F2 moved by -0.00010 -0.00262 -0.01477
F1 -0.00370 0.00358 -0.01237
F2 0.00663 0.03413 0.06516
F3 0.00164 -0.00148 0.00217
F4 0.00146 0.00136 -0.00200
F5 -0.00042 0.00365 0.00387
F6 0.00016 0.00018 -0.00155
F7 -0.00063 0.00051 -0.00130
F8 0.00113 -0.00295 -0.00403
F9 -0.00208 -0.00131 -0.00080
F10 0.00164 -0.00249 -0.00260
F11 -0.00267 0.00024 -0.00527
F12 -0.00303 -0.00733 0.00633
F13 -0.00026 -0.00283 0.00145
F14 0.00040 0.00178 -0.00011
F15 -0.00162 0.00274 -0.00683
F16 -0.00056 -0.00203 -0.00311
F17 0.00211 -0.00075 -0.00076
F18 0.00410 -0.00291 -0.00533
F19 -0.00012 -0.01047 -0.01424
F20 -0.00065 0.00174 -0.00033
V1 0.00359 -0.00039 0.01363
Co1 -0.00259 0.00054 0.01016
Co2 -0.02666 0.01426 -0.02259
Co3 0.00206 0.00053 0.00402
Co4 0.01830 -0.03065 -0.03002
Co5 0.00177 0.00037 0.00647

F3 moved by 0.01500 0.00000 0.00000
F1 0.00946 -0.00405 -0.01799
F2 0.01575 -0.00652 -0.00066
F3 -0.16767 0.10095 -0.03411
F4 -0.00006 0.00068 0.00106
F5 0.00206 -0.00238 -0.00803
F6 -0.00082 -0.00053 0.00070
F7 0.00097 -0.00010 0.00230
F8 0.00231 0.00002 -0.00091
F9 -0.00429 -0.00204 0.00102
F10 0.00108 -0.00221 -0.00195
F11 -0.00062 -0.00093 -0.00163
F12 0.04528 0.01573 0.00376
F13 -0.01243 -0.01657 -0.00225
F14 0.00074 0.00215 0.00143
F15 -0.00095 -0.00087 -0.00082
F16 -0.00034 -0.00120 0.00019
F17 0.00066 0.00122 0.00077
F18 -0.00216 -0.00271 0.01030
F19 0.00500 -0.01091 0.00398
F20 -0.00141 0.00345 0.00011
V1 0.00794 -0.00094 0.00668
Co1 -0.00288 -0.00033 -0.00236
Co2 0.08579 -0.06336 0.03229
Co3 -0.00142 0.00007 0.00261
Co4 0.01770 -0.00908 0.00529
Co5 0.00033 0.00046 -0.00178

F3 moved by -0.01500 0.00000 0.00000
F1 -0.00873 0.00278 0.01521
F2 -0.01393 0.00919 0.00175
F3 0.17295 -0.10723 0.03567
F4 -0.00030 0.00007 0.00043
F5 0.00203 0.00218 0.00933
F6 0.00011 0.00052 -0.00005
F7 0.00072 -0.00024 0.00139
F8 0.00070 -0.00102 -0.00113
F9 -0.00073 -0.00130 -0.00104
F10 0.00141 -0.00152 -0.00085
F11 -0.00068 -0.00100 -0.00163
F12 -0.04487 -0.01200 -0.00199
F13 0.01300 0.01299 0.00055
F14 0.00070 0.00203 0.00090
F15 -0.00361 0.00172 -0.00073
F16 -0.00051 -0.00116 -0.00030
F17 0.00307 -0.00207 -0.00031
F18 -0.00233 0.00335 -0.01323
F19 -0.00859 0.01064 -0.01001
F20 0.00009 0.00056 0.00110
V1 -0.00283 0.00236 -0.00155
Co1 0.00035 -0.00031 0.00576
Co2 -0.09308 0.06992 -0.03486
Co3 0.00100 0.00108 -0.00217
Co4 -0.01634 0.00786 -0.00311
Co5 0.00042 0.00057 0.00085

F3 moved by 0.00014 0.01500 -0.00002
F1 -0.00331 -0.00083 0.01063
F2 -0.00639 0.00406 0.00088
F3 0.10227 -0.14506 0.01417
F4 -0.00045 -0.00013 0.00074
F5 0.00068 0.00434 0.01764
F6 0.00023 0.00083 0.00006
F7 0.00104 -0.00047 0.00183
F8 0.00044 -0.00115 -0.00092
F9 -0.00305 -0.00155 0.00210
F10 0.00127 -0.00162 -0.00098
F11 -0.00066 -0.00135 -0.00148
F12 -0.01591 -0.01111 0.00152
F13 0.01851 0.04560 0.00313
F14 0.00075 0.00206 0.00101
F15 -0.00457 0.00261 -0.00030
F16 -0.00062 -0.00105 -0.00003
F17 0.00387 -0.00312 -0.00058
F18 -0.00541 0.00347 -0.01812
F19 -0.01186 0.00924 -0.01108
F20 0.00091 -0.00050 -0.00197
V1 0.00028 0.00614 -0.00190
Co1 0.00124 -0.00036 0.00692
Co2 -0.05663 0.04787 -0.02086
Co3 0.00141 0.00173 -0.00461
Co4 -0.02432 0.03973 0.00191
Co5 0.00026 0.00063 0.00028

F3 moved by -0.00014 -0.01500 0.00002
F1 0.00415 -0.00057 -0.01406
F2 0.00673 0.00060 -0.00016
F3 -0.10245 0.14552 -0.01385
F4 0.00010 0.00088 0.00074
F5 0.00358 -0.00459 -0.01645
F6 -0.00096 -0.00082 0.00053
F7 0.00081 0.00003 0.00204
F8 0.00254 0.00019 -0.00103
F9 -0.00203 -0.00176 -0.00205
F10 0.00121 -0.00210 -0.00186
F11 -0.00065 -0.00058 -0.00178
F12 0.01829 0.01732 0.00132
F13 -0.02007 -0.05048 -0.00526
F14 0.00071 0.00211 0.00131
F15 -0.00020 -0.00149 -0.00117
F16 -0.00028 -0.00138 -0.00023
F17 0.00010 0.00198 0.00097
F18 0.00074 -0.00290 0.01496
F19 0.00855 -0.00948 0.00509
F20 -0.00229 0.00456 0.00324
V1 0.00506 -0.00485 0.00713
Co1 -0.00386 -0.00015 -0.00349
Co2 0.05352 -0.04701 0.02062
Co3 -0.00187 -0.00066 0.00494
Co4 0.02813 -0.04486 -0.00032
Co5 0.00045 0.00051 -0.00117

F3 moved by 0.00010 0.00262 0.01477
F1 -0.00564 0.00252 0.00441
F2 0.00228 -0.00213 -0.00199
F3 -0.01829 -0.01140 -0.06163
F4 -0.00239 -0.00088 0.00366
F5 -0.00103 0.00748 0.01433
F6 -0.00088 0.00019 0.00272
F7 0.00218 -0.00072 0.00475
F8 0.00134 -0.00058 -0.00007
F9 -0.00476 -0.00098 0.00464
F10 0.00026 -0.00040 0.00018
F11 0.00129 -0.00200 0.00224
F12 0.00303 0.00381 -0.00092
F13 0.00397 0.00522 -0.00553
F14 0.00105 0.00241 0.00252
F15 -0.00228 0.00020 0.00009
F16 -0.00062 0.00007 0.00361
F17 0.00181 -0.00009 0.00147
F18 0.00163 -0.00504 0.00980
F19 0.00012 -0.00295 -0.00657
F20 -0.00269 0.00254 0.00592
V1 0.00655 -0.00059 -0.01034
Co1 -0.00225 0.00004 -0.00551
Co2 0.03076 -0.01931 0.02673
Co3 0.00155 0.00078 -0.00806
Co4 -0.01600 0.02132 0.02141
Co5 -0.00100 0.00050 -0.00788

F3 moved by -0.00010 -0.00262 -0.01477
F1 0.00644 -0.00382 -0.00763
F2 -0.00004 0.00380 0.00311
F3 0.01612 0.01074 0.05830
F4 0.00200 0.00163 -0.00217
F5 0.00533 -0.00808 -0.01357
F6 0.00018 -0.00021 -0.00208
F7 -0.00045 0.00038 -0.00104
F8 0.00168 -0.00038 -0.00194
F9 -0.00035 -0.00228 -0.00443
F10 0.00221 -0.00331 -0.00297
F11 -0.00260 0.00008 -0.00548
F12 -0.00307 0.00014 0.00310
F13 -0.00292 -0.00876 0.00392
F14 0.00038 0.00178 -0.00019
F15 -0.00229 0.00062 -0.00162
F16 -0.00022 -0.00245 -0.00370
F17 0.00192 -0.00074 -0.00102
F18 -0.00639 0.00592 -0.01296
F19 -0.00378 0.00286 0.00023
F20 0.00125 0.00148 -0.00448
V1 -0.00118 0.00190 0.01552
Co1 -0.00022 -0.00067 0.00885
Co2 -0.02987 0.01903 -0.02492
Co3 -0.00203 0.00034 0.00856
Co4 0.01620 -0.02052 -0.01833
Co5 0.00172 0.00054 0.00693

F4 moved by 0.01500 0.00000 0.00000
F1 -0.00001 0.00236 -0.01314
F2 0.00080 0.00092 -0.00119
F3 -0.00084 -0.00053 -0.00323
F4 -0.14591 -0.05277 0.07753
F5 0.00228 0.00025 -0.00536
F6 0.00136 0.00000 -0.00595
F7 -0.00376 0.00137 0.00002
F8 0.00147 -0.00064 -0.00257
F9 0.02427 0.00752 -0.00202
F10 -0.00032 0.01689 0.00141
F11 0.04802 -0.00490 0.02255
F12 -0.00054 0.00140 -0.00080
F13 0.00128 -0.00119 -0.00286
F14 0.00971 0.01492 -0.00197
F15 -0.00239 0.00034 -0.00228
F16 -0.00053 -0.00794 -0.00904
F17 0.00220 -0.00031 -0.00090
F18 -0.00235 0.00087 -0.00738
F19 -0.00206 0.00089 -0.00402
F20 0.03174 -0.00631 -0.01813
V1 0.02060 0.01112 -0.03138
Co1 -0.00111 -0.00148 0.00950
Co2 -0.00040 -0.00020 0.01146
Co3 -0.00172 0.00163 0.00991
Co4 0.00020 0.00013 0.00883
Co5 0.01799 0.01568 -0.02899

F4 moved by -0.01500 0.00000 0.00000
F1 0.00088 -0.00376 0.00993
F2 0.00174 0.00005 0.00229
F3 -0.00110 0.00009 0.00114
F4 0.14066 0.05127 -0.07555
F5 0.00182 -0.00051 0.00623
F6 -0.00205 -0.00007 0.00672
F7 0.00525 -0.00154 0.00330
F8 0.00159 -0.00039 0.00046
F9 -0.02874 -0.01065 0.00199
F10 0.00239 -0.02051 -0.00406
F11 -0.04882 0.00325 -0.02512
F12 -0.00007 0.00223 0.00272
F13 0.00037 -0.00200 0.00138
F14 -0.00838 -0.01093 0.00439
F15 -0.00194 0.00025 0.00063
F16 -0.00015 0.00566 0.00897
F17 0.00125 -0.00020 0.00144
F18 -0.00216 -0.00021 0.00453
F19 -0.00158 -0.00094 -0.00225
F20 -0.03201 0.00994 0.01850
V1 -0.01076 -0.00666 0.03355
Co1 -0.00123 0.00077 -0.00602
Co2 0.00052 0.00024 -0.01062
Co3 0.00123 -0.00048 -0.00918
Co4 -0.00014 0.00072 -0.00607
Co5 -0.01859 -0.01558 0.03075

F4 moved by 0.00014 0.01500 -0.00002
F1 0.00279 0.00089 -0.01310
F2 0.00087 0.00092 -0.00052
F3 -0.00066 -0.00074 -0.00225
F4 -0.05471 -0.09836 0.03549
F5 0.00200 0.00009 -0.00257
F6 0.00156 -0.00122 -0.00320
F7 -0.00308 0.00254 -0.00702
F8 0.00196 -0.00004 -0.00201
F9 0.00666 0.00666 -0.00321
F10 0.02102 0.04170 -0.00404
F11 0.01122 -0.00797 0.01008
F12 -0.00057 0.00139 -0.00010
F13 0.00132 -0.00105 -0.00205
F14 0.00923 0.01007 -0.00135
F15 -0.00143 -0.00075 -0.00197
F16 -0.00195 -0.00300 0.00370
F17 0.00102 0.00085 -0.00026
F18 -0.00220 0.00056 -0.00500
F19 -0.00163 0.00118 -0.00185
F20 -0.00823 -0.00601 0.00659
V1 0.01113 0.03645 -0.01286
Co1 -0.00036 -0.00148 0.00842
Co2 -0.00050 -0.00007 0.00800
Co3 -0.00018 0.00132 0.00381
Co4 -0.00002 0.00022 0.00501
Co5 0.00472 0.01586 -0.01772

F4 moved by -0.00014 -0.01500 0.00002
F1 -0.00175 -0.00231 0.00981
F2 0.00166 0.00010 0.00164
F3 -0.00127 0.00025 0.00018
F4 0.05212 0.09655 -0.03318
F5 0.00213 -0.00036 0.00353
F6 -0.00227 0.00120 0.00389
F7 0.00468 -0.00277 0.01066
F8 0.00107 -0.00099 -0.00008
F9 -0.01166 -0.00977 0.00318
F10 -0.01762 -0.04364 0.00112
F11 -0.01254 0.00590 -0.01328
F12 0.00003 0.00227 0.00203
F13 0.00027 -0.00217 0.00059
F14 -0.00795 -0.00593 0.00375
F15 -0.00298 0.00142 0.00036
F16 0.00115 0.00062 -0.00377
F17 0.00253 -0.00148 0.00076
F18 -0.00233 0.00011 0.00211
F19 -0.00206 -0.00125 -0.00451
F20 0.00668 0.01010 -0.00520
V1 -0.00419 -0.03447 0.01707
Co1 -0.00205 0.00079 -0.00503
Co2 0.00061 0.00011 -0.00720
Co3 -0.00031 -0.00016 -0.00309
Co4 0.00011 0.00062 -0.00230
Co5 -0.00407 -0.01475 0.01695

F4 moved by 0.00010 0.00262 0.01477
F1 -0.00603 -0.00823 0.01432
F2 0.00157 0.00050 0.00312
F3 -0.00060 -0.00034 0.00168
F4 0.06677 0.01730 -0.14018
F5 0.00171 -0.00085 0.01001
F6 -0.00316 0.00033 0.00500
F7 0.00660 -0.00620 0.01258
F8 0.00152 -0.00027 0.00136
F9 -0.01187 -0.00867 0.00602
F10 0.00505 -0.00317 -0.01300
F11 -0.00422 0.00758 -0.01780
F12 -0.00033 0.00197 0.00362
F13 0.00062 -0.00181 0.00183
F14 -0.00712 -0.00773 0.00015
F15 -0.00194 0.00033 0.00151
F16 -0.00311 0.01050 0.02094
F17 0.00126 -0.00004 0.00194
F18 -0.00205 -0.00034 0.00707
F19 -0.00027 0.00162 0.00444
F20 -0.02409 0.00436 0.00681
V1 0.01806 0.01690 0.03889
Co1 -0.00288 0.00080 -0.01030
Co2 0.00087 0.00039 -0.01405
Co3 0.00280 0.00000 -0.01508
Co4 -0.00193 0.00079 -0.01215
Co5 -0.03723 -0.02571 0.08125

F4 moved by -0.00010 -0.00262 -0.01477
F1 0.00725 0.00712 -0.01785
F2 0.00096 0.00055 -0.00199
F3 -0.00132 -0.00016 -0.00371
F4 -0.06380 -0.01400 0.13654
F5 0.00240 0.00056 -0.00893
F6 0.00242 -0.00039 -0.00432
F7 -0.00491 0.00576 -0.00886
F8 0.00152 -0.00073 -0.00344
F9 0.00669 0.00528 -0.00620
F10 -0.00278 -0.00086 0.01026
F11 0.00275 -0.00945 0.01427
F12 -0.00021 0.00169 -0.00166
F13 0.00096 -0.00141 -0.00327
F14 0.00834 0.01173 0.00213
F15 -0.00244 0.00032 -0.00310
F16 0.00224 -0.01238 -0.02031
F17 0.00226 -0.00056 -0.00142
F18 -0.00247 0.00101 -0.00989
F19 -0.00342 -0.00179 -0.01082
F20 0.02325 -0.00041 -0.00550
V1 -0.01231 -0.01545 -0.03361
Co1 0.00044 -0.00149 0.01364
Co2 -0.00075 -0.00034 0.01475
Co3 -0.00321 0.00116 0.01554
Co4 0.00201 0.00006 0.01470
Co5 0.03412 0.02417 -0.07695

F5 moved by 0.01500 0.00000 0.00000
F1 0.00071 -0.00059 -0.00179
F2 0.00693 -0.00646 0.00428
F3 -0.00095 -0.00188 -0.00399
F4 0.00004 0.00031 0.00039
F5 -0.07898 -0.01202 0.04992
F6 -0.00222 0.00152 0.00259
F7 0.00152 -0.00052 0.00236
F8 0.00467 0.00777 -0.00239
F9 -0.00236 -0.00158 -0.00014
F10 0.00138 -0.00197 -0.00151
F11 -0.00081 -0.00098 -0.00160
F12 0.01576 0.01037 0.00761
F13 0.00215 0.00225 -0.00729
F14 0.00045 0.00189 0.00138
F15 0.01260 -0.00720 -0.00787
F16 -0.00117 -0.00354 -0.00472
F17 0.00655 -0.00681 0.00395
F18 0.00074 0.00102 -0.00101
F19 -0.00203 -0.00023 -0.00288
F20 -0.00058 0.00200 0.00057
V1 0.00194 0.00057 0.00325
Co1 -0.00795 0.00260 -0.00157
Co2 -0.00678 -0.00149 0.00322
Co3 0.02988 0.01267 -0.06932
Co4 0.01635 -0.00096 0.02740
Co5 0.00215 0.00328 -0.00084

F5 moved by -0.01500 0.00000 0.00000
F1 0.00031 -0.00079 -0.00139
F2 -0.00443 0.00768 -0.00307
F3 -0.00086 0.00107 0.00187
F4 -0.00041 0.00044 0.00108
F5 0.08369 0.01162 -0.04797
F6 0.00151 -0.00151 -0.00185
F7 0.00030 0.00010 0.00145
F8 -0.00167 -0.00872 0.00031
F9 -0.00269 -0.00175 0.00016
F10 0.00110 -0.00175 -0.00129
F11 -0.00052 -0.00095 -0.00167
F12 -0.01576 -0.00632 -0.00526
F13 -0.00077 -0.00560 0.00582
F14 0.00098 0.00229 0.00094
F15 -0.01710 0.00797 0.00595
F16 0.00044 0.00106 0.00436
F17 -0.00255 0.00571 -0.00348
F18 -0.00539 -0.00030 -0.00219
F19 -0.00163 0.00015 -0.00338
F20 -0.00077 0.00207 0.00070
V1 0.00333 0.00076 0.00193
Co1 0.00546 -0.00314 0.00501
Co2 0.00687 0.00146 -0.00236
Co3 -0.03141 -0.01122 0.06874
Co4 -0.01662 0.00180 -0.02436
Co5 -0.00140 -0.00210 -0.00005

F5 moved by 0.00014 0.01500 -0.00002
F1 0.00018 -0.00030 -0.00260
F2 -0.00799 0.00951 -0.00474
F3 -0.00328 0.00441 0.00614
F4 0.00020 0.00061 -0.00003
F5 -0.01016 -0.04829 0.03299
F6 0.00083 0.00143 0.00504
F7 -0.00023 0.00112 0.00020
F8 0.01051 0.00811 -0.00513
F9 -0.00228 -0.00146 -0.00027
F10 0.00134 -0.00201 -0.00175
F11 -0.00113 -0.00070 -0.00259
F12 0.00532 0.00337 0.00588
F13 0.00491 0.00237 -0.00780
F14 0.00069 0.00230 0.00084
F15 -0.00424 -0.00154 0.00236
F16 -0.00040 -0.00373 0.00061
F17 -0.00507 0.00591 -0.00456
F18 -0.00067 0.01002 0.00214
F19 -0.00236 -0.00022 -0.00423
F20 -0.00064 0.00178 0.00034
V1 0.00257 0.00039 0.00539
Co1 -0.00375 -0.00859 -0.00048
Co2 0.00342 -0.00812 -0.00110
Co3 0.00933 0.01560 -0.02903
Co4 0.00148 0.00810 0.00222
Co5 0.00142 -0.00005 0.00019

F5 moved by -0.00014 -0.01500 0.00002
F1 0.00085 -0.00109 -0.00053
F2 0.01076 -0.00869 0.00605
F3 0.00132 -0.00483 -0.00806
F4 -0.00057 0.00015 0.00150
F5 0.01500 0.04865 -0.03217
F6 -0.00155 -0.00137 -0.00442
F7 0.00202 -0.00148 0.00355
F8 -0.00737 -0.00890 0.00299
F9 -0.00277 -0.00188 0.00029
F10 0.00115 -0.00172 -0.00104
F11 -0.00020 -0.00123 -0.00067
F12 -0.00586 0.00022 -0.00392
F13 -0.00335 -0.00557 0.00645
F14 0.00072 0.00191 0.00149
F15 -0.00064 0.00265 -0.00383
F16 -0.00043 0.00144 -0.00104
F17 0.00903 -0.00699 0.00489
F18 -0.00421 -0.00940 -0.00534
F19 -0.00131 0.00017 -0.00206
F20 -0.00072 0.00229 0.00093
V1 0.00267 0.00095 -0.00022
Co1 0.00132 0.00790 0.00396
Co2 -0.00334 0.00819 0.00190
Co3 -0.01022 -0.01535 0.03057
Co4 -0.00169 -0.00722 -0.00018
Co5 -0.00063 0.00121 -0.00111

F5 moved by 0.00010 0.00262 0.01477
F1 0.00312 -0.00187 0.01092
F2 0.01066 -0.01094 -0.00169
F3 -0.01022 0.01759 0.01150
F4 -0.00583 -0.00258 0.01063
F5 0.04400 0.02091 -0.23448
F6 0.00204 0.01331 0.01336
F7 0.00821 -0.00422 0.01232
F8 -0.00980 -0.00820 -0.00045
F9 -0.00530 -0.00345 0.00366
F10 -0.00008 0.00009 0.00279
F11 0.00551 -0.00446 0.01024
F12 0.01782 0.01445 0.00092
F13 -0.01306 -0.01728 0.01120
F14 0.00160 0.00321 0.00575
F15 -0.03211 0.02109 0.00529
F16 -0.00372 0.00515 0.00797
F17 0.02685 -0.02857 0.00383
F18 -0.00609 0.00572 -0.03435
F19 0.00212 -0.00060 0.00870
F20 -0.00162 0.00528 0.00481
V1 0.00383 0.00169 -0.03219
Co1 -0.00109 0.00030 0.01781
Co2 0.00175 -0.00356 0.01730
Co3 -0.04180 -0.02393 0.13579
Co4 0.00643 0.00103 0.03264
Co5 -0.00320 -0.00016 -0.02428

F5 moved by -0.00010 -0.00262 -0.01477
F1 -0.00211 0.00049 -0.01417
F2 -0.00810 0.01217 0.00252
F3 0.00799 -0.01771 -0.01318
F4 0.00548 0.00325 -0.00916
F5 -0.04725 -0.02454 0.24603
F6 -0.00325 -0.01336 -0.01274
F7 -0.00576 0.00342 -0.00768
F8 0.01235 0.00772 -0.00089
F9 0.00024 0.00011 -0.00363
F10 0.00257 -0.00380 -0.00558
F11 -0.00685 0.00248 -0.01341
F12 -0.01764 -0.01043 0.00084
F13 0.01385 0.01338 -0.01245
F14 -0.00020 0.00090 -0.00334
F15 0.02522 -0.01863 -0.00607
F16 0.00286 -0.00812 -0.01057
F17 -0.02090 0.02580 -0.00386
F18 0.00123 -0.00477 0.03014
F19 -0.00563 0.00052 -0.01459
F20 0.00027 -0.00120 -0.00353
V1 0.00141 -0.00036 0.03724
Co1 -0.00145 -0.00083 -0.01476
Co2 -0.00152 0.00352 -0.01541
Co3 0.04772 0.02820 -0.15031
Co4 -0.00465 -0.00071 -0.02461
Co5 0.00413 0.00251 0.02315

F6 moved by 0.01500 0.00000 0.00000
F1 0.00031 -0.00045 -0.00366
F2 0.00176 -0.00009 0.00013
F3 -0.00144 0.00048 -0.00166
F4 0.00150 0.00229 -0.00246
F5 0.00024 0.00103 0.00308
F6 -0.12502 -0.06059 0.02692
F7 0.02818 -0.00070 0.01351
F8 0.01086 0.00707 0.00018
F9 -0.00229 -0.00153 -0.00034
F10 0.00153 -0.00190 -0.00181
F11 -0.00189 -0.00116 -0.00045
F12 0.00008 0.00225 0.00054
F13 0.00064 -0.00206 -0.00122
F14 -0.00205 -0.00067 -0.00038
F15 0.02567 -0.00653 -0.00212
F16 0.01595 0.02094 -0.01002
F17 -0.00487 0.00701 0.00036
F18 -0.00101 0.00325 -0.01149
F19 -0.00203 -0.00001 -0.00393
F20 -0.00048 0.00185 0.00025
V1 0.00108 0.00009 0.00583
Co1 0.02393 0.01734 -0.01286
Co2 -0.00130 -0.00031 0.00526
Co3 0.02078 0.00755 -0.00193
Co4 -0.00001 0.00048 0.00217
Co5 0.00990 0.00436 -0.00388

F6 moved by -0.01500 0.00000 0.00000
F1 0.00073 -0.00094 0.00056
F2 0.00077 0.00112 0.00101
F3 -0.00048 -0.00098 -0.00041
F4 -0.00191 -0.00151 0.00392
F5 0.00394 -0.00137 -0.00192
F6 0.12713 0.06201 -0.02742
F7 -0.02685 0.00025 -0.01045
F8 -0.00798 -0.00818 -0.00218
F9 -0.00277 -0.00181 0.00037
F10 0.00096 -0.00184 -0.00098
F11 0.00059 -0.00079 -0.00271
F12 -0.00060 0.00142 0.00141
F13 0.00092 -0.00117 -0.00023
F14 0.00340 0.00492 0.00279
F15 -0.03031 0.00753 0.00094
F16 -0.01663 -0.02276 0.00954
F17 0.00872 -0.00788 0.00007
F18 -0.00350 -0.00263 0.00869
F19 -0.00164 -0.00005 -0.00236
F20 -0.00087 0.00222 0.00103
V1 0.00412 0.00125 -0.00073
Co1 -0.03014 -0.02086 0.01804
Co2 0.00143 0.00036 -0.00452
Co3 -0.02061 -0.00530 0.00301
Co4 0.00007 0.00036 0.00048
Co5 -0.00848 -0.00339 0.00208

F6 moved by 0.00014 0.01500 -0.00002
F1 0.00049 -0.00072 -0.00175
F2 0.00193 -0.00013 0.00046
F3 -0.00150 0.00050 -0.00098
F4 -0.00017 -0.00083 0.00131
F5 0.00363 0.00124 0.01405
F6 -0.06330 -0.12529 -0.00372
F7 0.00613 -0.00107 0.00670
F8 0.00887 0.01285 -0.00472
F9 -0.00248 -0.00162 0.00002
F10 0.00118 -0.00163 -0.00140
F11 -0.00136 -0.00088 -0.00459
F12 0.00063 0.00269 0.00090
F13 0.00011 -0.00246 -0.00061
F14 -0.00074 0.00404 0.01001
F15 0.00287 -0.00738 0.00045
F16 0.02033 0.01417 -0.01992
F17 -0.00384 0.03258 -0.00021
F18 0.00052 0.00226 -0.01094
F19 -0.00161 -0.00008 -0.00244
F20 -0.00062 0.00189 0.00064
V1 0.00321 0.00072 0.00316
Co1 0.01199 0.01943 0.00404
Co2 -0.00073 -0.00027 0.00321
Co3 0.01263 0.02808 0.01048
Co4 -0.00143 0.00089 -0.00250
Co5 0.00327 0.02104 -0.00167

F6 moved by -0.00014 -0.01500 0.00002
F1 0.00054 -0.00068 -0.00132
F2 0.00061 0.00116 0.00067
F3 -0.00043 -0.00099 -0.00108
F4 -0.00027 0.00156 0.00021
F5 0.00072 -0.00159 -0.01242
F6 0.06169 0.12232 0.00213
F7 -0.00465 0.00099 -0.00326
F8 -0.00579 -0.01370 0.00286
F9 -0.00258 -0.00173 0.00002
F10 0.00130 -0.00211 -0.00139
F11 0.00007 -0.00109 0.00140
F12 -0.00114 0.00099 0.00105
F13 0.00143 -0.00079 -0.00084
F14 0.00218 0.00018 -0.00781
F15 -0.00744 0.00793 -0.00209
F16 -0.02059 -0.01632 0.01909
F17 0.00726 -0.03328 0.00074
F18 -0.00504 -0.00160 0.00820
F19 -0.00205 0.00003 -0.00381
F20 -0.00073 0.00219 0.00065
V1 0.00202 0.00064 0.00184
Co1 -0.01613 -0.02119 0.00003
Co2 0.00088 0.00031 -0.00249
Co3 -0.01101 -0.02327 -0.00811
Co4 0.00145 -0.00003 0.00504
Co5 -0.00230 -0.01993 0.00068

F6 moved by 0.00010 0.00262 0.01477
F1 0.00199 -0.00162 0.00697
F2 0.00149 0.00046 0.00242
F3 -0.00069 -0.00027 0.00138
F4 -0.00636 -0.00323 0.00610
F5 0.00447 0.00485 0.01519
F6 0.01366 -0.02588 -0.09745
F7 -0.00462 0.00628 -0.00915
F8 0.00529 -0.00130 -0.00536
F9 -0.00377 -0.00250 0.00179
F10 0.00107 -0.00165 -0.00004
F11 0.00417 -0.00567 0.00864
F12 -0.00030 0.00186 0.00281
F13 0.00073 -0.00160 0.00144
F14 0.00045 0.01314 0.01429
F15 -0.00105 -0.00057 -0.00192
F16 -0.00923 -0.01855 -0.01298
F17 -0.00107 0.00798 -0.00518
F18 -0.00563 -0.00540 0.01112
F19 -0.00080 -0.00016 0.00102
F20 -0.00102 0.00299 0.00252
V1 0.00211 0.00327 -0.01428
Co1 -0.00968 0.00216 0.03576
Co2 0.00137 0.00046 -0.01148
Co3 0.00454 0.01460 0.03417
Co4 -0.00208 0.00095 -0.01040
Co5 0.00495 0.00940 0.02264

F6 moved by -0.00010 -0.00262 -0.01477
F1 -0.00098 0.00024 -0.01017
F2 0.00106 0.00052 -0.00131
F3 -0.00125 -0.00017 -0.00346
F4 0.00608 0.00404 -0.00468
F5 -0.00036 -0.00493 -0.01389
F6 -0.01666 0.02451 0.10132
F7 0.00632 -0.00666 0.01294
F8 -0.00219 0.00028 0.00315
F9 -0.00127 -0.00084 -0.00178
F10 0.00140 -0.00208 -0.00275
F11 -0.00559 0.00387 -0.01209
F12 -0.00027 0.00181 -0.00089
F13 0.00088 -0.00162 -0.00290
F14 0.00097 -0.00937 -0.01243
F15 -0.00330 0.00125 0.00028
F16 0.00847 0.01638 0.01324
F17 0.00461 -0.00859 0.00565
F18 0.00095 0.00597 -0.01397
F19 -0.00288 0.00009 -0.00734
F20 -0.00033 0.00107 -0.00126
V1 0.00314 -0.00197 0.01953
Co1 0.00716 -0.00283 -0.03243
Co2 -0.00128 -0.00044 0.01235
Co3 -0.00424 -0.01207 -0.03323
Co4 0.00216 -0.00009 0.01310
Co5 -0.00262 -0.00838 -0.02695

F7 moved by 0.01500 0.00000 0.00000
F1 0.00137 -0.00135 0.00360
F2 0.00166 0.00026 0.00199
F3 -0.00090 -0.00025 0.00036
F4 -0.00466 -0.00345 0.00730
F5 0.00275 -0.00128 0.00765
F6 0.02735 0.00529 -0.00610
F7 -0.12291 0.03669 -0.06976
F8 -0.00219 0.00155 -0.00586
F9 -0.00325 -0.00205 0.00085
F10 0.00090 -0.00164 -0.00051
F11 0.00480 -0.00337 0.00114
F12 0.00018 0.00256 0.00247
F13 0.00048 -0.00188 0.00068
F14 0.02272 0.00960 0.00671
F15 -0.01628 0.01592 0.00468
F16 0.00289 -0.01665 -0.01632
F17 0.02041 -0.02526 -0.00083
F18 -0.00697 0.00234 -0.00386
F19 -0.00118 -0.00010 -0.00027
F20 -0.00102 0.00250 0.00179
V1 0.00468 0.00239 -0.00614
Co1 0.02352 -0.00629 0.04165
Co2 -0.00002 0.00033 -0.00484
Co3 -0.00519 0.00101 0.00876
Co4 -0.00104 0.00070 -0.00696
Co5 0.05190 -0.01756 0.03184

F7 moved by -0.01500 0.00000 0.00000
F1 -0.00036 -0.00003 -0.00677
F2 0.00085 0.00093 -0.00092
F3 -0.00102 -0.00036 -0.00242
F4 0.00437 0.00419 -0.00581
F5 0.00155 0.00088 -0.00625
F6 -0.02780 -0.00489 0.00722
F7 0.12990 -0.04023 0.07535
F8 0.00535 -0.00243 0.00378
F9 -0.00180 -0.00129 -0.00082
F10 0.00156 -0.00205 -0.00226
F11 -0.00622 0.00155 -0.00453
F12 -0.00058 0.00115 -0.00052
F13 0.00096 -0.00142 -0.00216
F14 -0.02161 -0.00571 -0.00477
F15 0.01179 -0.01531 -0.00618
F16 -0.00361 0.01451 0.01614
F17 -0.01653 0.02408 0.00106
F18 0.00239 -0.00146 0.00101
F19 -0.00252 0.00005 -0.00602
F20 -0.00034 0.00157 -0.00052
V1 0.00064 -0.00108 0.01133
Co1 -0.02623 0.00562 -0.03675
Co2 0.00022 -0.00031 0.00570
Co3 0.00447 0.00007 -0.00838
Co4 0.00110 0.00013 0.00959
Co5 -0.05652 0.02186 -0.03607

F7 moved by 0.00014 0.01500 -0.00002
F1 0.00021 -0.00029 -0.00387
F2 0.00092 0.00067 -0.00007
F3 -0.00087 -0.00043 -0.00159
F4 0.00124 0.00298 -0.00581
F5 0.00179 0.00108 -0.00315
F6 -0.00065 -0.00102 0.00703
F7 0.03916 -0.06306 0.02565
F8 0.00716 0.00519 -0.01000
F9 -0.00206 -0.00119 -0.00073
F10 0.00076 0.00019 0.00004
F11 -0.00110 0.00209 -0.00542
F12 -0.00064 0.00148 0.00010
F13 0.00100 -0.00136 -0.00132
F14 -0.00017 -0.00205 0.00262
F15 0.00273 -0.00307 0.00768
F16 -0.00931 0.02253 0.01087
F17 -0.01340 0.01691 -0.00125
F18 -0.00041 -0.00178 0.00294
F19 -0.00213 0.00001 -0.00443
F20 -0.00039 0.00196 0.00015
V1 0.00199 -0.00347 0.00821
Co1 -0.00452 0.01251 -0.01257
Co2 0.00061 0.00014 0.00210
Co3 0.00386 -0.00854 -0.00557
Co4 0.00047 0.00012 0.00534
Co5 -0.02626 0.01842 -0.01696

F7 moved by -0.00014 -0.01500 0.00002
F1 0.00081 -0.00110 0.00069
F2 0.00163 0.00040 0.00118
F3 -0.00108 -0.00009 -0.00048
F4 -0.00161 -0.00224 0.00719
F5 0.00240 -0.00144 0.00452
F6 -0.00010 0.00087 -0.00639
F7 -0.03558 0.06178 -0.02055
F8 -0.00421 -0.00611 0.00809
F9 -0.00299 -0.00215 0.00074
F10 0.00172 -0.00393 -0.00288
F11 -0.00018 -0.00400 0.00211
F12 0.00019 0.00224 0.00187
F13 0.00050 -0.00192 -0.00016
F14 0.00161 0.00630 -0.00031
F15 -0.00742 0.00405 -0.00881
F16 0.00807 -0.02432 -0.01101
F17 0.01752 -0.01823 0.00163
F18 -0.00440 0.00264 -0.00628
F19 -0.00156 -0.00008 -0.00186
F20 -0.00096 0.00210 0.00111
V1 0.00326 0.00481 -0.00298
Co1 0.00165 -0.01267 0.01500
Co2 -0.00055 -0.00013 -0.00114
Co3 -0.00436 0.00980 0.00592
Co4 -0.00040 0.00074 -0.00277
Co5 0.02602 -0.01734 0.01556

F7 moved by 0.00010 0.00262 0.01477
F1 0.00207 -0.00193 0.00933
F2 0.00164 0.00037 0.00349
F3 -0.00056 -0.00053 0.00190
F4 -0.00163 -0.00776 0.01182
F5 0.00252 -0.00159 0.00994
F6 0.01170 0.00465 -0.01057
F7 -0.06695 0.01304 -0.18293
F8 -0.00949 -0.01337 0.00850
F9 -0.00428 -0.00282 0.00219
F10 -0.00014 0.00182 0.00292
F11 0.00195 -0.00532 0.00060
F12 -0.00004 0.00245 0.00414
F13 0.00067 -0.00157 0.00217
F14 0.01013 0.00627 0.00310
F15 -0.01732 0.03120 0.02268
F16 0.00040 -0.00927 -0.02254
F17 0.01811 -0.02163 -0.00580
F18 -0.00560 0.00293 0.00083
F19 -0.00055 -0.00021 0.00236
F20 -0.00108 0.00338 0.00294
V1 0.00656 0.00233 -0.01804
Co1 0.04674 -0.01775 0.12921
Co2 0.00032 0.00081 -0.01317
Co3 0.00299 0.00160 0.01501
Co4 -0.00141 0.00086 -0.01327
Co5 0.00325 0.01207 0.03320

F7 moved by -0.00010 -0.00262 -0.01477
F1 -0.00104 0.00053 -0.01241
F2 0.00083 0.00087 -0.00241
F3 -0.00133 -0.00013 -0.00392
F4 0.00116 0.00870 -0.01051
F5 0.00179 0.00120 -0.00864
F6 -0.01218 -0.00450 0.01112
F7 0.06419 -0.01184 0.17632
F8 0.01211 0.01197 -0.01027
F9 -0.00078 -0.00052 -0.00215
F10 0.00262 -0.00561 -0.00578
F11 -0.00326 0.00340 -0.00367
F12 -0.00038 0.00123 -0.00218
F13 0.00077 -0.00169 -0.00362
F14 -0.00885 -0.00221 -0.00067
F15 0.01281 -0.03013 -0.02355
F16 -0.00110 0.00681 0.02221
F17 -0.01446 0.02096 0.00597
F18 0.00111 -0.00220 -0.00315
F19 -0.00313 0.00014 -0.00861
F20 -0.00028 0.00070 -0.00165
V1 -0.00138 -0.00101 0.02297
Co1 -0.04406 0.01503 -0.11615
Co2 -0.00007 -0.00077 0.01377
Co3 -0.00345 -0.00036 -0.01418
Co4 0.00147 -0.00001 0.01590
Co5 -0.00311 -0.01053 -0.03475

F8 moved by 0.01500 0.00000 0.00000
F1 0.00046 -0.00071 -0.00145
F2 0.00015 0.00126 0.00080
F3 -0.00018 -0.00117 -0.00102
F4 -0.00025 0.00083 0.00067
F5 0.00537 0.00867 -0.01198
F6 0.00911 0.00732 0.00275
F7 -0.00312 0.00563 -0.01028
F8 -0.16274 -0.11053 0.01855
F9 -0.00242 -0.00160 -0.00008
F10 0.00125 -0.00200 -0.00148
F11 -0.00061 -0.00067 -0.00178
F12 -0.00209 0.00022 0.00238
F13 0.00174 -0.00042 -0.00086
F14 0.00050 0.00198 0.00118
F15 -0.00808 0.00927 -0.00057
F16 -0.00148 0.00370 0.00892
F17 0.03774 -0.00801 0.00177
F18 0.01561 0.00428 0.01223
F19 -0.00210 0.00004 -0.00384
F20 -0.00067 0.00195 0.00055
V1 0.00249 0.00064 0.00313
Co1 0.07113 0.04648 -0.02501
Co2 0.00096 0.00048 -0.00473
Co3 0.03253 0.03693 0.00438
Co4 0.00206 -0.00036 0.00681
Co5 0.00263 -0.00420 -0.00103

F8 moved by -0.01500 0.00000 0.00000
F1 0.00056 -0.00068 -0.00167
F2 0.00238 -0.00025 0.00031
F3 -0.00175 0.00068 -0.00104
F4 -0.00013 -0.00006 0.00082
F5 -0.00103 -0.00908 0.01361
F6 -0.00971 -0.00717 -0.00218
F7 0.00456 -0.00587 0.01378
F8 0.15989 0.10706 -0.01725
F9 -0.00264 -0.00174 0.00011
F10 0.00124 -0.00173 -0.00131
F11 -0.00071 -0.00125 -0.00146
F12 0.00154 0.00347 -0.00052
F13 -0.00019 -0.00282 -0.00060
F14 0.00090 0.00222 0.00115
F15 0.00324 -0.00843 -0.00098
F16 0.00069 -0.00597 -0.00906
F17 -0.03409 0.00684 -0.00178
F18 -0.01988 -0.00342 -0.01460
F19 -0.00157 -0.00010 -0.00245
F20 -0.00068 0.00212 0.00073
V1 0.00275 0.00070 0.00199
Co1 -0.06693 -0.04223 0.02568
Co2 -0.00072 -0.00040 0.00547
Co3 -0.03380 -0.03824 -0.00454
Co4 -0.00209 0.00119 -0.00420
Co5 -0.00184 0.00519 0.00003

F8 moved by 0.00014 0.01500 -0.00002
F1 0.00054 -0.00078 -0.00127
F2 0.00110 0.00193 0.00272
F3 -0.00045 -0.00108 -0.00099
F4 -0.00031 0.00087 0.00086
F5 0.01020 0.00821 -0.00905
F6 0.00728 0.01321 -0.00290
F7 0.00289 0.00541 -0.01217
F8 -0.10721 -0.18187 -0.00556
F9 -0.00247 -0.00163 -0.00002
F10 0.00123 -0.00198 -0.00140
F11 -0.00044 -0.00064 -0.00158
F12 -0.00174 0.00088 -0.00198
F13 0.00169 -0.00044 -0.00089
F14 0.00059 0.00220 0.00102
F15 -0.01234 0.03822 0.00180
F16 -0.00029 0.00888 0.01355
F17 0.01465 -0.01519 0.00157
F18 0.00333 0.00128 0.00485
F19 -0.00196 0.00014 -0.00367
F20 -0.00069 0.00201 0.00061
V1 0.00251 0.00065 0.00253
Co1 0.03065 0.03077 -0.00474
Co2 -0.00038 0.00213 -0.00419
Co3 0.04809 0.09539 0.01397
Co4 0.00149 -0.00140 0.00618
Co5 0.00205 -0.00711 0.00073

F8 moved by -0.00014 -0.01500 0.00002
F1 0.00048 -0.00061 -0.00193
F2 0.00145 -0.00084 -0.00161
F3 -0.00148 0.00051 -0.00109
F4 -0.00005 -0.00011 0.00058
F5 -0.00628 -0.00883 0.01070
F6 -0.00818 -0.01332 0.00346
F7 -0.00114 -0.00586 0.01573
F8 0.11347 0.18896 0.00659
F9 -0.00259 -0.00171 0.00004
F10 0.00126 -0.00175 -0.00140
F11 -0.00090 -0.00128 -0.00169
F12 0.00129 0.00290 0.00388
F13 -0.00022 -0.00285 -0.00058
F14 0.00081 0.00199 0.00129
F15 0.00801 -0.03712 -0.00321
F16 -0.00044 -0.01123 -0.01423
F17 -0.01093 0.01455 -0.00105
F18 -0.00792 -0.00070 -0.00789
F19 -0.00170 -0.00024 -0.00264
F20 -0.00066 0.00205 0.00065
V1 0.00273 0.00067 0.00272
Co1 -0.03029 -0.02988 0.00729
Co2 0.00055 -0.00204 0.00516
Co3 -0.05453 -0.10388 -0.01554
Co4 -0.00151 0.00225 -0.00364
Co5 -0.00124 0.00835 -0.00157

F8 moved by 0.00010 0.00262 0.01477
F1 0.00140 -0.00109 0.00308
F2 0.00174 0.00254 0.00360
F3 -0.00078 -0.00047 -0.00006
F4 -0.00170 -0.00046 0.00333
F5 0.00215 -0.00270 -0.00027
F6 0.00222 -0.00139 -0.00372
F7 -0.00338 -0.00799 0.01037
F8 -0.00076 -0.03942 -0.06284
F9 -0.00315 -0.00208 0.00097
F10 0.00082 -0.00120 -0.00021
F11 0.00101 -0.00189 0.00138
F12 0.00108 -0.00108 0.00846
F13 0.00092 -0.00135 -0.00004
F14 0.00115 0.00243 0.00207
F15 -0.00425 0.00597 -0.00568
F16 0.00106 0.00862 0.01012
F17 0.00566 -0.00208 -0.00297
F18 0.00281 0.00442 -0.00310
F19 -0.00155 -0.00021 -0.00094
F20 -0.00088 0.00270 0.00172
V1 0.00269 0.00105 -0.00727
Co1 -0.02772 -0.00894 0.03421
Co2 -0.00323 -0.00147 -0.00666
Co3 0.02292 0.04511 0.02214
Co4 0.00219 0.00135 -0.00211
Co5 -0.00244 -0.00037 -0.00557

F8 moved by -0.00010 -0.00262 -0.01477
F1 -0.00038 -0.00029 -0.00624
F2 0.00081 -0.00132 -0.00240
F3 -0.00115 -0.00013 -0.00201
F4 0.00133 0.00121 -0.00186
F5 0.00197 0.00220 0.00161
F6 -0.00292 0.00139 0.00454
F7 0.00537 0.00778 -0.00674
F8 0.00421 0.03888 0.05943
F9 -0.00190 -0.00126 -0.00094
F10 0.00167 -0.00253 -0.00259
F11 -0.00235 -0.00004 -0.00463
F12 -0.00143 0.00470 -0.00626
F13 0.00053 -0.00195 -0.00144
F14 0.00026 0.00177 0.00026
F15 -0.00046 -0.00497 0.00425
F16 -0.00193 -0.01135 -0.01089
F17 -0.00180 0.00106 0.00349
F18 -0.00733 -0.00359 -0.00021
F19 -0.00213 0.00012 -0.00535
F20 -0.00048 0.00136 -0.00045
V1 0.00256 0.00028 0.01243
Co1 0.02486 0.00819 -0.03017
Co2 0.00327 0.00148 0.00758
Co3 -0.02371 -0.04413 -0.02073
Co4 -0.00210 -0.00048 0.00470
Co5 0.00323 0.00163 0.00463

F9 moved by 0.01500 0.00000 0.00000
F1 0.02769 0.00565 0.01953
F2 0.00181 -0.00027 0.00025
F3 -0.00274 -0.00075 -0.00314
F4 0.02607 0.00913 -0.01030
F5 0.00222 0.00010 -0.00234
F6 -0.00012 0.00003 -0.00093
F7 0.00007 0.00035 -0.00008
F8 0.00163 -0.00046 -0.00169
F9 -0.32879 -0.16376 0.10282
F10 0.02273 -0.00936 -0.01299
F11 -0.00732 0.00133 -0.00675
F12 -0.00014 0.00224 0.00058
F13 -0.00030 -0.00149 -0.00271
F14 0.00203 0.00562 0.00270
F15 -0.00208 0.00015 -0.00150
F16 -0.00025 -0.00184 -0.00213
F17 0.00163 -0.00027 -0.00034
F18 -0.00242 0.00047 -0.00340
F19 0.00003 0.00304 -0.00516
F20 -0.00693 0.01345 0.00361
V1 0.26593 0.13887 -0.09676
Co1 -0.00079 -0.00062 0.00532
Co2 0.00475 0.00131 -0.00086
Co3 -0.00077 0.00069 0.00427
Co4 -0.00144 -0.00104 0.00674
Co5 -0.00248 -0.00257 0.00526

F9 moved by -0.01500 0.00000 0.00000
F1 -0.02720 -0.00731 -0.02344
F2 0.00072 0.00132 0.00087
F3 0.00082 0.00028 0.00113
F4 -0.02694 -0.00867 0.01207
F5 0.00191 -0.00037 0.00339
F6 -0.00058 -0.00007 0.00162
F7 0.00154 -0.00061 0.00366
F8 0.00141 -0.00056 -0.00039
F9 0.34295 0.17444 -0.11188
F10 -0.02066 0.00596 0.01069
F11 0.00624 -0.00311 0.00334
F12 -0.00039 0.00143 0.00137
F13 0.00187 -0.00176 0.00133
F14 -0.00066 -0.00148 -0.00041
F15 -0.00232 0.00051 -0.00009
F16 -0.00056 -0.00047 0.00216
F17 0.00191 -0.00034 0.00085
F18 -0.00210 0.00019 0.00056
F19 -0.00369 -0.00307 -0.00118
F20 0.00596 -0.00946 -0.00250
V1 -0.27910 -0.15140 0.11140
Co1 -0.00164 -0.00007 -0.00200
Co2 -0.00477 -0.00131 0.00157
Co3 0.00032 0.00047 -0.00371
Co4 0.00160 0.00189 -0.00409
Co5 0.00336 0.00358 -0.00632

F9 moved by 0.00014 0.01500 -0.00002
F1 0.00731 -0.00523 0.00686
F2 0.00151 0.00021 0.00025
F3 -0.00135 -0.00013 -0.00041
F4 0.00920 0.00858 -0.00800
F5 0.00215 0.00007 -0.00138
F6 -0.00021 0.00004 -0.00053
F7 0.00041 0.00036 0.00051
F8 0.00159 -0.00047 -0.00148
F9 -0.17136 -0.14839 0.06553
F10 -0.00758 -0.01066 0.00342
F11 0.00194 0.00202 -0.01592
F12 -0.00005 0.00211 0.00065
F13 -0.00018 -0.00081 -0.00412
F14 0.00190 0.00572 0.00350
F15 -0.00213 0.00024 -0.00128
F16 -0.00043 -0.00172 -0.00135
F17 0.00170 -0.00035 -0.00018
F18 -0.00235 0.00038 -0.00283
F19 -0.00003 0.00281 -0.00513
F20 0.01240 0.02775 -0.00039
V1 0.14620 0.12009 -0.05482
Co1 -0.00100 -0.00057 0.00414
Co2 0.00198 0.00180 0.00096
Co3 -0.00051 0.00069 0.00300
Co4 -0.00060 -0.00129 0.00468
Co5 -0.00051 -0.00321 0.00433

F9 moved by -0.00014 -0.01500 0.00002
F1 -0.00617 0.00398 -0.00999
F2 0.00103 0.00081 0.00088
F3 -0.00057 -0.00035 -0.00165
F4 -0.00946 -0.00783 0.00940
F5 0.00198 -0.00034 0.00237
F6 -0.00049 -0.00007 0.00120
F7 0.00118 -0.00061 0.00304
F8 0.00145 -0.00054 -0.00061
F9 0.17302 0.14611 -0.06812
F10 0.01008 0.00690 -0.00619
F11 -0.00325 -0.00383 0.01283
F12 -0.00048 0.00157 0.00130
F13 0.00174 -0.00243 0.00259
F14 -0.00045 -0.00146 -0.00110
F15 -0.00228 0.00042 -0.00033
F16 -0.00038 -0.00060 0.00134
F17 0.00184 -0.00025 0.00069
F18 -0.00218 0.00028 -0.00003
F19 -0.00359 -0.00276 -0.00126
F20 -0.01438 -0.02464 0.00174
V1 -0.14736 -0.11915 0.06242
Co1 -0.00141 -0.00012 -0.00076
Co2 -0.00188 -0.00171 -0.00025
Co3 0.00005 0.00047 -0.00236
Co4 0.00069 0.00207 -0.00194
Co5 0.00125 0.00408 -0.00518

F9 moved by 0.00010 0.00262 0.01477
F1 0.01594 0.00553 -0.00441
F2 0.00140 0.00055 0.00130
F3 -0.00004 0.00176 0.00313
F4 -0.00020 -0.00115 0.00572
F5 0.00194 -0.00036 0.00384
F6 -0.00066 0.00000 0.00196
F7 0.00154 -0.00077 0.00383
F8 0.00145 -0.00053 -0.00016
F9 0.07105 0.03638 -0.07923
F10 -0.01275 -0.00108 0.00030
F11 -0.00853 -0.01826 0.02019
F12 -0.00005 0.00201 0.00181
F13 0.00159 -0.00333 0.00307
F14 0.00115 0.00309 0.00318
F15 -0.00225 0.00039 0.00009
F16 -0.00037 -0.00032 0.00244
F17 0.00181 -0.00012 0.00117
F18 -0.00213 0.00007 0.00180
F19 -0.00268 -0.00122 -0.00254
F20 0.00466 0.00480 -0.00696
V1 -0.06740 -0.03090 0.05925
Co1 -0.00159 -0.00003 -0.00326
Co2 -0.00203 0.00013 -0.00542
Co3 0.00029 0.00043 -0.00497
Co4 0.00080 0.00051 -0.00263
Co5 -0.00294 0.00245 -0.00350

F9 moved by -0.00010 -0.00262 -0.01477
F1 -0.01523 -0.00699 0.00138
F2 0.00114 0.00042 -0.00018
F3 -0.00192 -0.00232 -0.00539
F4 0.00022 0.00213 -0.00448
F5 0.00217 0.00010 -0.00295
F6 -0.00002 -0.00004 -0.00129
F7 -0.00001 0.00055 -0.00036
F8 0.00160 -0.00050 -0.00194
F9 -0.07659 -0.03983 0.08077
F10 0.01498 -0.00263 -0.00313
F11 0.00697 0.01572 -0.02270
F12 -0.00054 0.00163 0.00012
F13 -0.00001 0.00023 -0.00470
F14 0.00029 0.00120 -0.00077
F15 -0.00209 0.00021 -0.00174
F16 -0.00043 -0.00201 -0.00245
F17 0.00166 -0.00041 -0.00064
F18 -0.00238 0.00057 -0.00464
F19 -0.00098 0.00119 -0.00374
F20 -0.00594 -0.00063 0.00832
V1 0.07360 0.03264 -0.05618
Co1 -0.00080 -0.00067 0.00669
Co2 0.00220 -0.00008 0.00620
Co3 -0.00076 0.00074 0.00570
Co4 -0.00075 0.00031 0.00537
Co5 0.00362 -0.00151 0.00275

F10 moved by 0.01500 0.00000 0.00000
F1 -0.00557 0.00226 0.00004
F2 0.00113 0.00067 0.00014
F3 -0.00113 -0.00022 -0.00203
F4 -0.00146 0.01971 0.00130
F5 0.00221 -0.00004 -0.00087
F6 -0.00006 -0.00008 0.00018
F7 0.00047 -0.00061 0.00046
F8 0.00153 -0.00053 -0.00147
F9 0.01947 -0.01092 -0.01293
F10 -0.13455 0.14224 0.07547
F11 0.01286 -0.01740 0.01229
F12 -0.00044 0.00169 0.00054
F13 0.00087 -0.00161 -0.00140
F14 0.00546 -0.00062 0.00051
F15 -0.00228 0.00030 -0.00124
F16 0.00091 -0.00028 -0.00192
F17 0.00176 -0.00024 -0.00004
F18 -0.00235 0.00043 -0.00286
F19 -0.00111 -0.00068 -0.00259
F20 0.01126 -0.02052 -0.00135
V1 0.09930 -0.11832 -0.07522
Co1 -0.00047 -0.00028 0.00417
Co2 0.00053 -0.00024 0.00284
Co3 -0.00092 0.00045 0.00270
Co4 -0.00051 0.00062 0.00326
Co5 -0.00693 0.00423 0.00001

F10 moved by -0.01500 0.00000 0.00000
F1 0.00658 -0.00353 -0.00298
F2 0.00142 0.00029 0.00098
F3 -0.00082 -0.00022 -0.00003
F4 0.00125 -0.01892 0.00019
F5 0.00190 -0.00023 0.00180
F6 -0.00063 0.00003 0.00051
F7 0.00109 0.00038 0.00305
F8 0.00152 -0.00050 -0.00063
F9 -0.02392 0.00717 0.01231
F10 0.13614 -0.14002 -0.07538
F11 -0.01406 0.01514 -0.01530
F12 -0.00016 0.00196 0.00140
F13 0.00075 -0.00159 -0.00005
F14 -0.00410 0.00492 0.00191
F15 -0.00206 0.00031 -0.00039
F16 -0.00170 -0.00203 0.00197
F17 0.00170 -0.00029 0.00057
F18 -0.00216 0.00022 0.00005
F19 -0.00257 0.00062 -0.00375
F20 -0.01220 0.02452 0.00267
V1 -0.09438 0.11429 0.07756
Co1 -0.00194 -0.00042 -0.00080
Co2 -0.00040 0.00029 -0.00214
Co3 0.00047 0.00071 -0.00203
Co4 0.00060 0.00022 -0.00054
Co5 0.00768 -0.00331 -0.00093

F10 moved by 0.00014 0.01500 -0.00002
F1 0.00167 -0.00164 0.01201
F2 0.00164 0.00005 0.00127
F3 -0.00132 0.00001 0.00039
F4 0.01818 0.04243 -0.00802
F5 0.00195 -0.00028 0.00245
F6 -0.00038 0.00023 0.00052
F7 0.00100 0.00194 0.00520
F8 0.00139 -0.00063 -0.00036
F9 -0.00994 -0.01028 0.00231
F10 0.13540 -0.28163 -0.11234
F11 -0.01674 0.00963 -0.01614
F12 0.00015 0.00232 0.00177
F13 0.00045 -0.00197 -0.00005
F14 0.00156 0.00863 0.00321
F15 -0.00232 0.00065 -0.00002
F16 -0.00133 -0.00197 0.00011
F17 0.00211 -0.00059 0.00085
F18 -0.00222 0.00015 0.00105
F19 -0.00264 0.00112 -0.00429
F20 0.00088 0.03577 0.00059
V1 -0.13073 0.20507 0.11477
Co1 -0.00250 -0.00052 -0.00315
Co2 0.00033 0.00131 -0.00519
Co3 0.00037 0.00095 -0.00270
Co4 0.00052 -0.00020 -0.00063
Co5 0.00250 -0.01054 0.00640

F10 moved by -0.00014 -0.01500 0.00002
F1 -0.00074 0.00046 -0.01519
F2 0.00090 0.00091 -0.00015
F3 -0.00062 -0.00044 -0.00247
F4 -0.01921 -0.04289 0.00963
F5 0.00215 0.00001 -0.00157
F6 -0.00031 -0.00026 0.00018
F7 0.00056 -0.00215 -0.00161
F8 0.00166 -0.00042 -0.00175
F9 0.00496 0.00731 -0.00222
F10 -0.14419 0.29356 0.11869
F11 0.01569 -0.01159 0.01320
F12 -0.00075 0.00133 0.00016
F13 0.00118 -0.00124 -0.00142
F14 -0.00017 -0.00447 -0.00084
F15 -0.00204 -0.00003 -0.00161
F16 0.00058 -0.00029 -0.00014
F17 0.00138 0.00005 -0.00033
F18 -0.00229 0.00050 -0.00389
F19 -0.00106 -0.00118 -0.00206
F20 -0.00229 -0.03226 0.00073
V1 0.14772 -0.21803 -0.11923
Co1 0.00009 -0.00016 0.00654
Co2 -0.00020 -0.00127 0.00596
Co3 -0.00085 0.00021 0.00345
Co4 -0.00044 0.00104 0.00339
Co5 -0.00173 0.01131 -0.00744

F10 moved by 0.00010 0.00262 0.01477
F1 -0.00102 0.01387 0.02606
F2 0.00178 -0.00012 0.00198
F3 -0.00156 0.00022 0.00072
F4 0.00583 0.00556 -0.01202
F5 0.00192 -0.00052 0.00507
F6 -0.00076 0.00002 0.00173
F7 0.00167 0.00172 0.00649
F8 0.00142 -0.00054 0.00025
F9 -0.01526 0.00161 0.00131
F10 0.09713 -0.16278 -0.11845
F11 0.00658 -0.01145 -0.00772
F12 -0.00007 0.00232 0.00259
F13 0.00054 -0.00178 0.00060
F14 0.00125 0.00605 0.00264
F15 -0.00216 0.00047 0.00056
F16 -0.00239 -0.00219 0.00419
F17 0.00187 -0.00017 0.00150
F18 -0.00220 -0.00006 0.00339
F19 -0.00134 0.00001 -0.00193
F20 -0.00043 0.02346 0.01264
V1 -0.09298 0.12609 0.09442
Co1 -0.00253 -0.00040 -0.00619
Co2 0.00139 0.00156 -0.00971
Co3 0.00088 0.00077 -0.00703
Co4 -0.00040 0.00024 -0.00416
Co5 0.00084 -0.00395 0.00107

F10 moved by -0.00010 -0.00262 -0.01477
F1 0.00203 -0.01592 -0.03039
F2 0.00075 0.00116 -0.00086
F3 -0.00035 -0.00072 -0.00278
F4 -0.00607 -0.00440 0.01345
F5 0.00220 0.00023 -0.00406
F6 0.00007 -0.00006 -0.00105
F7 -0.00011 -0.00187 -0.00284
F8 0.00162 -0.00048 -0.00234
F9 0.01044 -0.00491 -0.00122
F10 -0.09892 0.16546 0.11612
F11 -0.00792 0.00952 0.00435
F12 -0.00049 0.00132 -0.00065
F13 0.00105 -0.00143 -0.00204
F14 0.00018 -0.00180 -0.00033
F15 -0.00222 0.00019 -0.00216
F16 0.00153 -0.00018 -0.00413
F17 0.00165 -0.00042 -0.00098
F18 -0.00232 0.00073 -0.00623
F19 -0.00234 -0.00007 -0.00435
F20 -0.00099 -0.01944 -0.01178
V1 0.10229 -0.13089 -0.08834
Co1 0.00010 -0.00030 0.00953
Co2 -0.00130 -0.00157 0.01051
Co3 -0.00133 0.00040 0.00765
Co4 0.00048 0.00062 0.00677
Co5 -0.00004 0.00485 -0.00183

F11 moved by 0.01500 0.00000 0.00000
F1 0.00952 -0.00131 0.01462
F2 0.00165 0.00012 0.00266
F3 -0.00096 -0.00017 0.00096
F4 0.04800 0.01164 -0.00545
F5 0.00189 -0.00059 0.00682
F6 -0.00161 -0.00074 0.00545
F7 0.00630 -0.00064 0.00450
F8 0.00158 -0.00029 0.00062
F9 -0.00933 0.00097 -0.00821
F10 0.01461 -0.01796 0.00861
F11 -0.12225 0.03745 -0.07621
F12 -0.00018 0.00221 0.00303
F13 0.00050 -0.00180 0.00102
F14 0.00027 -0.00935 -0.00094
F15 -0.00177 -0.00012 0.00089
F16 0.01300 0.00567 0.01568
F17 0.00111 0.00038 0.00176
F18 -0.00218 -0.00030 0.00498
F19 -0.00095 -0.00018 -0.00040
F20 -0.00590 0.00731 0.00477
V1 0.02724 -0.01577 0.03480
Co1 -0.00093 0.00049 -0.00588
Co2 0.00212 0.00081 -0.01139
Co3 0.00149 -0.00021 -0.01157
Co4 -0.00123 0.00064 -0.00723
Co5 0.01803 -0.01824 0.01614

F11 moved by -0.01500 0.00000 0.00000
F1 -0.00863 -0.00011 -0.01752
F2 0.00091 0.00083 -0.00152
F3 -0.00098 -0.00026 -0.00300
F4 -0.04883 -0.01122 0.00631
F5 0.00220 0.00032 -0.00583
F6 0.00086 0.00069 -0.00473
F7 -0.00469 0.00035 -0.00087
F8 0.00148 -0.00074 -0.00270
F9 0.00423 -0.00433 0.00839
F10 -0.01230 0.01469 -0.01175
F11 0.11864 -0.03756 0.07383
F12 -0.00042 0.00144 -0.00108
F13 0.00114 -0.00140 -0.00245
F14 0.00099 0.01339 0.00325
F15 -0.00255 0.00072 -0.00250
F16 -0.01344 -0.00772 -0.01510
F17 0.00234 -0.00092 -0.00122
F18 -0.00233 0.00095 -0.00772
F19 -0.00272 0.00011 -0.00590
F20 0.00470 -0.00317 -0.00324
V1 -0.02233 0.01763 -0.03193
Co1 -0.00150 -0.00118 0.00918
Co2 -0.00198 -0.00076 0.01199
Co3 -0.00187 0.00137 0.01209
Co4 0.00132 0.00021 0.00987
Co5 -0.01422 0.01668 -0.01584

F11 moved by 0.00014 0.01500 -0.00002
F1 -0.00256 0.00221 -0.01206
F2 0.00099 0.00079 -0.00067
F3 -0.00093 -0.00061 -0.00201
F4 -0.00375 -0.00634 0.01059
F5 0.00205 0.00012 -0.00299
F6 -0.00055 0.00009 -0.00445
F7 -0.00163 0.00291 -0.00312
F8 0.00181 -0.00020 -0.00202
F9 -0.00032 0.00121 -0.01801
F10 -0.01518 0.00887 -0.01395
F11 0.03497 -0.08967 0.02474
F12 -0.00041 0.00152 -0.00010
F13 0.00110 -0.00111 -0.00191
F14 -0.00241 0.02471 0.00164
F15 -0.00164 -0.00052 -0.00190
F16 0.00029 -0.00448 -0.00017
F17 0.00132 0.00088 0.00046
F18 -0.00212 0.00060 -0.00470
F19 -0.00213 0.00041 -0.00431
F20 0.00500 0.00218 0.02202
V1 0.00307 0.03573 -0.00224
Co1 -0.00082 -0.00208 0.00804
Co2 -0.00106 0.00013 0.00721
Co3 -0.00046 0.00165 0.00445
Co4 0.00055 -0.00005 0.00559
Co5 -0.01519 0.02105 -0.01011

F11 moved by -0.00014 -0.01500 0.00002
F1 0.00364 -0.00351 0.00912
F2 0.00155 0.00022 0.00182
F3 -0.00100 0.00013 -0.00005
F4 0.00357 0.00725 -0.00915
F5 0.00208 -0.00040 0.00404
F6 -0.00014 -0.00012 0.00520
F7 0.00321 -0.00323 0.00677
F8 0.00122 -0.00082 -0.00005
F9 -0.00465 -0.00464 0.01776
F10 0.01715 -0.01236 0.01076
F11 -0.03795 0.08882 -0.02866
F12 -0.00013 0.00215 0.00206
F13 0.00047 -0.00212 0.00046
F14 0.00414 -0.02103 0.00075
F15 -0.00277 0.00119 0.00031
F16 -0.00112 0.00215 0.00016
F17 0.00222 -0.00149 0.00009
F18 -0.00242 0.00005 0.00190
F19 -0.00154 -0.00045 -0.00197
F20 -0.00640 0.00187 -0.02112
V1 0.00239 -0.03475 0.00816
Co1 -0.00160 0.00139 -0.00477
Co2 0.00121 -0.00007 -0.00657
Co3 -0.00001 -0.00049 -0.00390
Co4 -0.00047 0.00089 -0.00297
Co5 0.01732 -0.02063 0.00985

F11 moved by 0.00010 0.00262 0.01477
F1 0.00705 -0.00189 0.02377
F2 0.00193 -0.00002 0.00407
F3 -0.00095 -0.00017 0.00262
F4 0.02268 0.01046 -0.01556
F5 0.00209 -0.00102 0.01187
F6 0.00077 -0.00301 0.01049
F7 0.00319 -0.00333 0.00365
F8 0.00142 -0.00039 0.00178
F9 -0.00700 -0.01494 0.02052
F10 0.01201 -0.01459 -0.00688
F11 -0.06598 0.00905 -0.20393
F12 0.00004 0.00250 0.00453
F13 0.00022 -0.00206 0.00279
F14 0.00153 -0.00314 -0.00511
F15 -0.00208 -0.00014 0.00203
F16 0.00970 0.00277 0.01194
F17 0.00156 0.00235 0.00490
F18 -0.00215 -0.00069 0.00998
F19 -0.00046 -0.00026 0.00132
F20 0.00746 0.01961 0.03005
V1 0.02744 -0.01460 0.12827
Co1 -0.00013 0.00089 -0.01319
Co2 0.00260 0.00124 -0.01957
Co3 0.00005 -0.00075 -0.01849
Co4 -0.00158 0.00089 -0.01376
Co5 -0.02141 0.01124 0.02192

F11 moved by -0.00010 -0.00262 -0.01477
F1 -0.00614 0.00046 -0.02749
F2 0.00060 0.00101 -0.00298
F3 -0.00097 -0.00028 -0.00472
F4 -0.02344 -0.00979 0.01742
F5 0.00202 0.00076 -0.01101
F6 -0.00139 0.00285 -0.00963
F7 -0.00169 0.00312 -0.00030
F8 0.00163 -0.00064 -0.00390
F9 0.00224 0.01217 -0.02110
F10 -0.00961 0.01100 0.00442
F11 0.07043 -0.01353 0.21200
F12 -0.00063 0.00113 -0.00263
F13 0.00142 -0.00113 -0.00428
F14 -0.00021 0.00750 0.00732
F15 -0.00226 0.00072 -0.00369
F16 -0.01024 -0.00504 -0.01192
F17 0.00190 -0.00281 -0.00432
F18 -0.00235 0.00134 -0.01286
F19 -0.00323 0.00020 -0.00764
F20 -0.00911 -0.01650 -0.03002
V1 -0.02794 0.01894 -0.13354
Co1 -0.00221 -0.00161 0.01675
Co2 -0.00251 -0.00122 0.02051
Co3 -0.00054 0.00190 0.01930
Co4 0.00167 -0.00005 0.01658
Co5 0.02256 -0.01048 -0.02226

F12 moved by 0.01500 0.00000 0.00000
F1 -0.00096 -0.00026 0.00246
F2 -0.01190 0.01994 0.00042
F3 0.04530 -0.01893 0.00504
F4 -0.00044 0.00009 0.00074
F5 0.01775 0.00529 0.01743
F6 0.00007 0.00082 0.00015
F7 0.00137 -0.00066 0.00226
F8 -0.00022 -0.00203 0.00056
F9 -0.00243 -0.00144 0.00022
F10 0.00107 -0.00142 -0.00127
F11 -0.00050 -0.00110 -0.00129
F12 -0.12414 -0.08463 0.01530
F13 0.00348 0.00386 0.00049
F14 0.00076 0.00206 0.00107
F15 -0.00484 0.00292 -0.00025
F16 -0.00065 -0.00107 -0.00026
F17 0.00433 -0.00341 -0.00032
F18 0.00063 0.00709 -0.01143
F19 -0.00103 0.00549 -0.01427
F20 -0.00073 0.00158 0.00071
V1 0.00264 0.00101 -0.00036
Co1 0.00008 -0.00052 0.00685
Co2 0.02649 0.03390 0.00492
Co3 0.00146 0.00128 -0.00651
Co4 0.04226 0.02930 -0.02257
Co5 0.00016 0.00086 -0.00007

F12 moved by -0.01500 0.00000 0.00000
F1 0.00177 -0.00108 -0.00593
F2 0.01305 -0.01617 0.00048
F3 -0.04505 0.01595 -0.00654
F4 0.00007 0.00066 0.00076
F5 -0.01379 -0.00582 -0.01642
F6 -0.00081 -0.00078 0.00046
F7 0.00054 0.00018 0.00168
F8 0.00325 0.00107 -0.00244
F9 -0.00268 -0.00189 -0.00016
F10 0.00141 -0.00229 -0.00155
F11 -0.00081 -0.00083 -0.00195
F12 0.12966 0.09166 -0.01567
F13 -0.00422 -0.00885 -0.00238
F14 0.00070 0.00212 0.00126
F15 -0.00002 -0.00176 -0.00114
F16 -0.00025 -0.00136 -0.00002
F17 -0.00027 0.00222 0.00067
F18 -0.00530 -0.00622 0.00808
F19 -0.00261 -0.00573 0.00814
F20 -0.00067 0.00249 0.00059
V1 0.00280 0.00026 0.00546
Co1 -0.00262 0.00000 -0.00343
Co2 -0.02595 -0.03179 -0.00350
Co3 -0.00204 -0.00025 0.00681
Co4 -0.04669 -0.03208 0.02762
Co5 0.00053 0.00030 -0.00087

F12 moved by 0.00014 0.01500 -0.00002
F1 0.00118 0.00013 0.00870
F2 -0.01404 0.04939 0.00159
F3 0.01362 -0.01529 0.00327
F4 -0.00061 -0.00007 0.00097
F5 0.01060 0.00149 0.01318
F6 0.00009 0.00084 0.00018
F7 0.00171 -0.00067 0.00271
F8 -0.00013 -0.00150 -0.00373
F9 -0.00213 -0.00140 0.00015
F10 0.00109 -0.00136 -0.00098
F11 -0.00025 -0.00128 -0.00089
F12 -0.09051 -0.16522 -0.00535
F13 0.00773 0.01364 -0.00189
F14 0.00080 0.00209 0.00114
F15 -0.00455 0.00472 0.00204
F16 -0.00055 -0.00112 0.00010
F17 0.00420 -0.00376 -0.00031
F18 0.00156 0.00588 -0.01366
F19 0.00299 0.00360 -0.01630
F20 -0.00040 0.00097 0.00058
V1 0.00088 0.00224 -0.00213
Co1 0.00018 -0.00196 0.00688
Co2 0.04802 0.07801 0.02184
Co3 0.00073 0.00308 -0.00688
Co4 0.01784 0.02668 -0.01067
Co5 -0.00008 0.00087 -0.00053

F12 moved by -0.00014 -0.01500 0.00002
F1 -0.00029 -0.00155 -0.01189
F2 0.01567 -0.04639 -0.00043
F3 -0.01481 0.01308 -0.00545
F4 0.00022 0.00082 0.00052
F5 -0.00648 -0.00170 -0.01197
F6 -0.00082 -0.00086 0.00048
F7 0.00010 0.00025 0.00110
F8 0.00312 0.00048 0.00172
F9 -0.00295 -0.00194 -0.00011
F10 0.00139 -0.00235 -0.00183
F11 -0.00106 -0.00065 -0.00235
F12 0.08870 0.16290 0.00410
F13 -0.00734 -0.01735 0.00025
F14 0.00064 0.00209 0.00119
F15 -0.00013 -0.00373 -0.00352
F16 -0.00028 -0.00122 -0.00030
F17 -0.00033 0.00274 0.00073
F18 -0.00610 -0.00511 0.01037
F19 -0.00674 -0.00358 0.01025
F20 -0.00098 0.00309 0.00069
V1 0.00446 -0.00090 0.00726
Co1 -0.00267 0.00140 -0.00348
Co2 -0.04259 -0.07014 -0.01858
Co3 -0.00123 -0.00200 0.00726
Co4 -0.02031 -0.02762 0.01440
Co5 0.00080 0.00024 -0.00041

F12 moved by 0.00010 0.00262 0.01477
F1 0.00322 0.00307 0.01034
F2 -0.00271 0.01234 -0.00506
F3 0.00476 -0.00308 -0.00238
F4 -0.00200 -0.00073 0.00361
F5 0.00994 0.00492 0.00216
F6 -0.00067 0.00007 0.00215
F7 0.00254 -0.00118 0.00538
F8 0.00265 -0.00349 0.00626
F9 -0.00285 -0.00194 0.00093
F10 0.00079 -0.00098 0.00016
F11 0.00144 -0.00209 0.00225
F12 -0.00125 -0.03233 -0.06868
F13 0.00060 -0.00214 -0.00688
F14 0.00106 0.00242 0.00247
F15 -0.00288 0.00393 0.00257
F16 -0.00037 -0.00007 0.00317
F17 0.00234 -0.00141 0.00100
F18 -0.00493 -0.00298 -0.00532
F19 -0.00638 -0.00751 0.00547
F20 -0.00075 0.00242 0.00173
V1 0.00113 0.00146 -0.01033
Co1 0.00124 0.00098 -0.00252
Co2 0.02347 0.04199 0.03545
Co3 -0.00276 -0.00141 -0.00857
Co4 -0.02641 -0.01299 0.03221
Co5 -0.00122 0.00074 -0.00755

F12 moved by -0.00010 -0.00262 -0.01477
F1 -0.00219 -0.00425 -0.01327
F2 0.00489 -0.01040 0.00615
F3 -0.00626 0.00160 0.00018
F4 0.00162 0.00149 -0.00214
F5 -0.00594 -0.00528 -0.00087
F6 -0.00004 -0.00008 -0.00151
F7 -0.00079 0.00081 -0.00166
F8 0.00031 0.00264 -0.00854
F9 -0.00221 -0.00139 -0.00091
F10 0.00170 -0.00275 -0.00296
F11 -0.00276 0.00017 -0.00551
F12 0.00110 0.03559 0.07200
F13 0.00022 -0.00142 0.00519
F14 0.00037 0.00177 -0.00015
F15 -0.00173 -0.00315 -0.00418
F16 -0.00047 -0.00230 -0.00330
F17 0.00144 0.00052 -0.00056
F18 0.00035 0.00371 0.00240
F19 0.00254 0.00724 -0.01154
F20 -0.00061 0.00163 -0.00047
V1 0.00413 -0.00012 0.01547
Co1 -0.00380 -0.00161 0.00589
Co2 -0.02269 -0.04107 -0.03519
Co3 0.00235 0.00258 0.00906
Co4 0.02649 0.01376 -0.03026
Co5 0.00196 0.00030 0.00666

F13 moved by 0.01500 0.00000 0.00000
F1 0.00336 0.00510 -0.01102
F2 0.04764 -0.01707 0.00396
F3 -0.01302 0.01768 -0.00073
F4 0.00031 0.00088 0.00048
F5 0.00353 0.00385 -0.01365
F6 -0.00063 -0.00055 0.00031
F7 0.00069 0.00000 0.00185
F8 0.00237 0.00054 -0.00090
F9 -0.00361 -0.00259 0.00101
F10 0.00133 -0.00220 -0.00161
F11 -0.00101 -0.00066 -0.00226
F12 0.00475 0.01004 0.00004
F13 -0.14699 -0.09556 -0.00017
F14 0.00072 0.00212 0.00123
F15 -0.00081 -0.00121 -0.00080
F16 -0.00022 -0.00144 -0.00040
F17 0.00042 0.00140 0.00038
F18 -0.00371 0.00132 0.00379
F19 0.01614 0.00649 0.00756
F20 -0.00104 0.00300 0.00072
V1 0.00555 -0.00107 0.00796
Co1 -0.00147 -0.00055 -0.00118
Co2 0.01977 0.02931 0.00507
Co3 -0.00233 0.00008 0.00407
Co4 0.06776 0.04071 -0.00514
Co5 0.00048 0.00039 -0.00058

F13 moved by -0.01500 0.00000 0.00000
F1 -0.00248 -0.00656 0.00783
F2 -0.04764 0.02106 -0.00360
F3 0.01272 -0.02120 -0.00130
F4 -0.00067 -0.00013 0.00101
F5 0.00063 -0.00414 0.01514
F6 -0.00013 0.00059 0.00029
F7 0.00123 -0.00048 0.00208
F8 0.00063 -0.00149 -0.00107
F9 -0.00144 -0.00068 -0.00101
F10 0.00115 -0.00151 -0.00121
F11 -0.00029 -0.00128 -0.00099
F12 -0.00277 -0.00443 0.00262
F13 0.13964 0.08724 -0.00020
F14 0.00075 0.00203 0.00111
F15 -0.00406 0.00236 -0.00064
F16 -0.00070 -0.00099 0.00010
F17 0.00366 -0.00261 -0.00002
F18 -0.00087 -0.00061 -0.00679
F19 -0.01939 -0.00623 -0.01338
F20 -0.00034 0.00103 0.00056
V1 -0.00029 0.00230 -0.00286
Co1 -0.00120 0.00003 0.00459
Co2 -0.01938 -0.03100 -0.00433
Co3 0.00189 0.00101 -0.00379
Co4 -0.06086 -0.03510 0.00622
Co5 0.00021 0.00079 -0.00035

F13 moved by 0.00014 0.01500 -0.00002
F1 0.00356 0.00431 -0.01283
F2 0.01552 -0.01324 0.00425
F3 -0.01535 0.04683 -0.00240
F4 0.00023 0.00094 0.00043
F5 0.00599 0.00374 -0.01592
F6 -0.00084 -0.00083 0.00050
F7 0.00058 0.00015 0.00178
F8 0.00268 0.00071 -0.00094
F9 -0.00239 -0.00084 -0.00193
F10 0.00125 -0.00222 -0.00153
F11 -0.00088 -0.00046 -0.00218
F12 0.00693 0.01756 -0.00202
F13 -0.09192 -0.16199 -0.02321
F14 0.00069 0.00216 0.00127
F15 -0.00012 -0.00206 -0.00126
F16 -0.00015 -0.00144 -0.00045
F17 -0.00029 0.00243 0.00081
F18 -0.00111 0.00200 0.01186
F19 0.00863 0.00169 0.00310
F20 -0.00152 0.00510 0.00208
V1 0.00458 -0.00399 0.00806
Co1 -0.00274 0.00000 -0.00300
Co2 0.04001 0.07125 0.02335
Co3 -0.00212 -0.00033 0.00516
Co4 0.02824 0.02821 0.00581
Co5 0.00053 0.00033 -0.00079

F13 moved by -0.00014 -0.01500 0.00002
F1 -0.00272 -0.00575 0.00977
F2 -0.01391 0.01629 -0.00308
F3 0.01433 -0.04926 0.00025
F4 -0.00060 -0.00018 0.00104
F5 -0.00179 -0.00413 0.01712
F6 0.00011 0.00082 0.00015
F7 0.00120 -0.00055 0.00200
F8 0.00031 -0.00167 -0.00110
F9 -0.00263 -0.00244 0.00195
F10 0.00124 -0.00150 -0.00129
F11 -0.00044 -0.00147 -0.00108
F12 -0.00622 -0.01342 0.00426
F13 0.09415 0.16476 0.02457
F14 0.00075 0.00202 0.00105
F15 -0.00456 0.00303 -0.00020
F16 -0.00070 -0.00092 0.00020
F17 0.00418 -0.00344 -0.00039
F18 -0.00347 -0.00124 -0.01498
F19 -0.01205 -0.00184 -0.00924
F20 0.00015 -0.00103 -0.00079
V1 0.00066 0.00524 -0.00291
Co1 0.00019 -0.00061 0.00639
Co2 -0.04460 -0.07919 -0.02518
Co3 0.00167 0.00147 -0.00470
Co4 -0.02545 -0.02576 -0.00370
Co5 0.00021 0.00077 -0.00010

F13 moved by 0.00010 0.00262 0.01477
F1 -0.00145 -0.00388 -0.00184
F2 0.00852 -0.00235 -0.00091
F3 -0.00480 0.01179 -0.00672
F4 -0.00220 -0.00080 0.00348
F5 -0.00364 -0.00631 0.01054
F6 -0.00094 -0.00003 0.00253
F7 0.00214 -0.00065 0.00473
F8 0.00158 -0.00046 -0.00029
F9 -0.00450 -0.00485 0.00423
F10 0.00059 -0.00124 -0.00022
F11 0.00100 -0.00205 0.00203
F12 0.00276 0.00361 -0.00530
F13 -0.01606 -0.05352 -0.06269
F14 0.00103 0.00245 0.00250
F15 -0.00183 -0.00013 -0.00002
F16 -0.00056 0.00001 0.00352
F17 0.00139 0.00055 0.00171
F18 0.00032 0.00667 0.01091
F19 0.00370 0.00279 -0.00359
F20 -0.00122 0.00432 0.00258
V1 0.00737 0.00215 -0.00623
Co1 -0.00273 0.00020 -0.00629
Co2 0.02168 0.04232 0.03648
Co3 0.00089 0.00039 -0.00602
Co4 -0.01205 -0.00135 0.02246
Co5 -0.00096 0.00036 -0.00757

F13 moved by -0.00010 -0.00262 -0.01477
F1 0.00239 0.00247 -0.00148
F2 -0.00645 0.00447 0.00211
F3 0.00321 -0.01317 0.00459
F4 0.00181 0.00155 -0.00199
F5 0.00798 0.00623 -0.00952
F6 0.00024 0.00002 -0.00187
F7 -0.00043 0.00031 -0.00104
F8 0.00144 -0.00053 -0.00174
F9 -0.00057 0.00143 -0.00408
F10 0.00189 -0.00248 -0.00258
F11 -0.00232 0.00012 -0.00526
F12 -0.00259 0.00032 0.00751
F13 0.01817 0.05164 0.06061
F14 0.00040 0.00174 -0.00017
F15 -0.00274 0.00097 -0.00150
F16 -0.00027 -0.00236 -0.00361
F17 0.00234 -0.00139 -0.00126
F18 -0.00498 -0.00630 -0.01426
F19 -0.00731 -0.00284 -0.00268
F20 -0.00016 -0.00020 -0.00127
V1 -0.00198 -0.00083 0.01142
Co1 0.00026 -0.00085 0.00968
Co2 -0.02212 -0.04356 -0.03520
Co3 -0.00134 0.00077 0.00647
Co4 0.01143 0.00183 -0.01951
Co5 0.00170 0.00066 0.00663

F14 moved by 0.01500 0.00000 0.00000
F1 0.00119 -0.00083 -0.00045
F2 0.00133 0.00045 0.00089
F3 -0.00095 -0.00022 -0.00070
F4 0.00886 0.00892 -0.00873
F5 0.00181 -0.00014 0.00140
F6 -0.00304 -0.00150 0.00028
F7 0.02299 -0.00112 0.01165
F8 0.00131 -0.00062 -0.00057
F9 -0.00117 -0.00050 0.00024
F10 0.00602 -0.00110 -0.00108
F11 -0.00096 -0.00425 -0.00013
F12 -0.00025 0.00189 0.00130
F13 0.00078 -0.00161 -0.00039
F14 -0.10441 -0.14729 -0.04394
F15 -0.00258 0.00108 -0.00013
F16 -0.00050 0.00075 0.00470
F17 0.00216 -0.00010 -0.00245
F18 -0.00233 0.00030 -0.00083
F19 -0.00175 -0.00011 -0.00265
F20 0.00089 -0.00036 0.00186
V1 -0.00729 -0.00171 0.00097
Co1 -0.00444 0.00182 0.00087
Co2 0.00004 0.00010 -0.00113
Co3 0.00258 0.00024 -0.00220
Co4 -0.00004 0.00048 -0.00019
Co5 0.07976 0.14545 0.04144

F14 moved by -0.01500 0.00000 0.00000
F1 -0.00016 -0.00055 -0.00269
F2 0.00120 0.00056 0.00024
F3 -0.00098 -0.00026 -0.00137
F4 -0.00923 -0.00808 0.01012
F5 0.00231 -0.00013 -0.00042
F6 0.00239 0.00140 0.00027
F7 -0.02130 0.00102 -0.00769
F8 0.00172 -0.00041 -0.00152
F9 -0.00386 -0.00282 -0.00021
F10 -0.00353 -0.00274 -0.00182
F11 -0.00025 0.00228 -0.00307
F12 -0.00030 0.00177 0.00064
F13 0.00081 -0.00160 -0.00106
F14 0.10590 0.14622 0.04466
F15 -0.00182 -0.00041 -0.00147
F16 -0.00026 -0.00302 -0.00466
F17 0.00140 -0.00052 0.00297
F18 -0.00219 0.00036 -0.00202
F19 -0.00193 0.00005 -0.00364
F20 -0.00223 0.00442 -0.00061
V1 0.01246 0.00305 0.00417
Co1 0.00198 -0.00251 0.00242
Co2 0.00008 -0.00005 0.00189
Co3 -0.00301 0.00093 0.00286
Co4 0.00012 0.00037 0.00288
Co5 -0.07932 -0.13930 -0.04085

F14 moved by 0.00014 0.01500 -0.00002
F1 0.00072 -0.00020 -0.00139
F2 0.00131 0.00045 0.00089
F3 -0.00091 -0.00021 -0.00070
F4 0.01293 0.00837 -0.01084
F5 0.00184 0.00007 0.00159
F6 -0.00321 0.00185 0.01147
F7 0.00863 -0.00443 0.00678
F8 0.00141 -0.00040 -0.00071
F9 0.00104 0.00189 0.00028
F10 -0.00148 0.00476 0.00143
F11 -0.01226 0.02212 -0.01113
F12 -0.00035 0.00182 0.00129
F13 0.00090 -0.00153 -0.00037
F14 -0.15398 -0.32122 -0.08479
F15 -0.00236 0.00077 -0.00042
F16 -0.00094 0.01060 0.00519
F17 0.00242 0.00075 -0.00383
F18 -0.00241 0.00005 -0.00069
F19 -0.00171 -0.00018 -0.00236
F20 -0.00058 0.00262 -0.00067
V1 -0.00217 -0.01416 0.00975
Co1 -0.00182 0.00404 0.00200
Co2 -0.00002 0.00006 -0.00106
Co3 0.00196 -0.00310 -0.00225
Co4 -0.00019 0.00053 -0.00061
Co5 0.15122 0.28469 0.08117

F14 moved by -0.00014 -0.01500 0.00002
F1 0.00031 -0.00119 -0.00177
F2 0.00123 0.00050 0.00024
F3 -0.00103 -0.00022 -0.00137
F4 -0.01310 -0.00754 0.01205
F5 0.00225 -0.00033 -0.00066
F6 0.00242 -0.00203 -0.01068
F7 -0.00705 0.00405 -0.00338
F8 0.00165 -0.00062 -0.00138
F9 -0.00609 -0.00524 -0.00032
F10 0.00395 -0.00842 -0.00424
F11 0.01050 -0.02373 0.00765
F12 -0.00025 0.00182 0.00064
F13 0.00075 -0.00166 -0.00108
F14 0.14181 0.30475 0.07974
F15 -0.00193 -0.00023 -0.00123
F16 0.00030 -0.01269 -0.00477
F17 0.00098 -0.00120 0.00440
F18 -0.00209 0.00059 -0.00209
F19 -0.00196 0.00012 -0.00394
F20 -0.00072 0.00132 0.00192
V1 0.00735 0.01554 -0.00440
Co1 -0.00060 -0.00476 0.00153
Co2 0.00014 -0.00002 0.00179
Co3 -0.00235 0.00427 0.00277
Co4 0.00027 0.00031 0.00331
Co5 -0.13673 -0.26339 -0.07472

F14 moved by 0.00010 0.00262 0.01477
F1 0.00137 -0.00124 0.00224
F2 0.00136 0.00058 0.00187
F3 -0.00069 -0.00041 0.00040
F4 -0.00105 -0.00070 -0.00178
F5 0.00224 -0.00043 0.00529
F6 -0.00242 0.00929 0.01428
F7 0.00793 0.00052 0.00430
F8 0.00150 -0.00061 -0.00006
F9 -0.00040 0.00115 0.00159
F10 0.00010 0.00128 0.00024
F11 -0.00467 0.00340 -0.00950
F12 -0.00036 0.00182 0.00235
F13 0.00085 -0.00149 0.00064
F14 -0.07009 -0.13532 -0.06133
F15 -0.00246 0.00063 0.00021
F16 0.00062 0.00075 0.00068
F17 0.00075 -0.00206 0.00332
F18 -0.00228 -0.00014 0.00298
F19 -0.00119 -0.00021 -0.00027
F20 0.00150 -0.00120 0.00260
V1 -0.00067 -0.00184 0.00430
Co1 0.00075 0.00132 -0.00452
Co2 0.00041 0.00028 -0.00660
Co3 -0.00105 -0.00133 -0.00508
Co4 -0.00095 0.00071 -0.00601
Co5 0.06889 0.12527 0.04786

F14 moved by -0.00010 -0.00262 -0.01477
F1 -0.00035 -0.00015 -0.00539
F2 0.00117 0.00044 -0.00075
F3 -0.00123 -0.00008 -0.00247
F4 0.00057 0.00140 0.00337
F5 0.00189 0.00015 -0.00430
F6 0.00171 -0.00899 -0.01320
F7 -0.00632 -0.00076 -0.00081
F8 0.00154 -0.00040 -0.00205
F9 -0.00473 -0.00462 -0.00165
F10 0.00239 -0.00504 -0.00303
F11 0.00344 -0.00549 0.00634
F12 -0.00018 0.00184 -0.00041
F13 0.00073 -0.00173 -0.00210
F14 0.06993 0.13674 0.06501
F15 -0.00194 0.00002 -0.00183
F16 -0.00140 -0.00300 -0.00072
F17 0.00274 0.00140 -0.00273
F18 -0.00224 0.00080 -0.00586
F19 -0.00249 0.00015 -0.00604
F20 -0.00292 0.00535 -0.00139
V1 0.00599 0.00322 0.00067
Co1 -0.00313 -0.00199 0.00798
Co2 -0.00029 -0.00024 0.00739
Co3 0.00055 0.00244 0.00577
Co4 0.00104 0.00013 0.00872
Co5 -0.06645 -0.12161 -0.05052

F15 moved by 0.01500 0.00000 0.00000
F1 0.00046 -0.00075 -0.00091
F2 -0.00115 0.00293 -0.00039
F3 0.00049 -0.00254 -0.00071
F4 -0.00038 0.00116 0.00084
F5 0.01700 -0.00224 -0.02667
F6 0.02754 0.00492 0.00032
F7 -0.01354 0.00527 -0.01455
F8 -0.00420 -0.01046 -0.00102
F9 -0.00242 -0.00159 -0.00004
F10 0.00116 -0.00197 -0.00136
F11 -0.00030 -0.00040 -0.00156
F12 -0.00245 -0.00018 0.00085
F13 0.00218 0.00037 -0.00078
F14 0.00030 0.00181 0.00097
F15 -0.13013 0.07939 -0.01659
F16 0.00222 -0.00008 0.02291
F17 0.00235 0.00126 0.00446
F18 0.00939 -0.01434 0.02378
F19 -0.00217 0.00003 -0.00425
F20 -0.00071 0.00199 0.00061
V1 0.00250 0.00054 0.00242
Co1 0.02533 -0.02255 -0.00510
Co2 0.00370 0.00143 -0.00930
Co3 0.05799 -0.03303 0.01789
Co4 0.00247 -0.00032 0.01026
Co5 0.00236 -0.01064 -0.00208

F15 moved by -0.01500 0.00000 0.00000
F1 0.00056 -0.00065 -0.00225
F2 0.00367 -0.00157 0.00132
F3 -0.00244 0.00185 -0.00130
F4 0.00002 -0.00043 0.00063
F5 -0.01264 0.00154 0.03087
F6 -0.02842 -0.00487 0.00009
F7 0.01517 -0.00552 0.01836
F8 0.00712 0.00994 -0.00078
F9 -0.00265 -0.00175 0.00008
F10 0.00132 -0.00175 -0.00143
F11 -0.00102 -0.00154 -0.00162
F12 0.00232 0.00398 0.00105
F13 -0.00101 -0.00384 -0.00069
F14 0.00109 0.00229 0.00143
F15 0.12938 -0.08131 0.01741
F16 -0.00294 -0.00228 -0.02455
F17 0.00265 -0.00284 -0.00433
F18 -0.01397 0.01494 -0.02667
F19 -0.00149 -0.00010 -0.00194
F20 -0.00065 0.00209 0.00068
V1 0.00272 0.00078 0.00260
Co1 -0.02736 0.02035 0.00828
Co2 -0.00333 -0.00148 0.01040
Co3 -0.06392 0.03860 -0.02046
Co4 -0.00276 0.00126 -0.00815
Co5 -0.00140 0.01230 0.00098

F15 moved by 0.00014 0.01500 -0.00002
F1 0.00056 -0.00060 -0.00211
F2 0.00319 -0.00066 -0.00176
F3 -0.00231 0.00163 -0.00148
F4 -0.00015 -0.00068 0.00092
F5 -0.00517 -0.00238 0.02082
F6 -0.00707 -0.00739 0.00098
F7 0.01590 -0.00357 0.03257
F8 0.01010 0.03682 -0.00219
F9 -0.00269 -0.00176 0.00010
F10 0.00122 -0.00156 -0.00130
F11 -0.00106 -0.00178 -0.00194
F12 0.00206 0.00588 0.00373
F13 -0.00104 -0.00405 -0.00075
F14 0.00143 0.00257 0.00140
F15 0.07664 -0.14849 -0.00835
F16 -0.00620 -0.00456 -0.02489
F17 0.00216 0.00077 -0.00679
F18 -0.01760 0.01521 -0.03128
F19 -0.00160 -0.00023 -0.00187
F20 -0.00068 0.00208 0.00069
V1 0.00322 0.00077 0.00255
Co1 -0.03501 0.06923 0.02278
Co2 -0.00377 -0.00298 0.01073
Co3 -0.02665 0.02848 -0.00450
Co4 -0.00118 0.00238 -0.00829
Co5 -0.00430 0.01487 0.00023

F15 moved by -0.00014 -0.01500 0.00002
F1 0.00046 -0.00079 -0.00104
F2 -0.00079 0.00211 0.00271
F3 0.00044 -0.00241 -0.00051
F4 -0.00022 0.00146 0.00054
F5 0.00968 0.00164 -0.01906
F6 0.00637 0.00778 0.00009
F7 -0.01525 0.00376 -0.03054
F8 -0.00764 -0.03813 0.00024
F9 -0.00236 -0.00158 -0.00007
F10 0.00128 -0.00219 -0.00150
F11 -0.00025 -0.00011 -0.00126
F12 -0.00241 -0.00223 -0.00178
F13 0.00238 0.00075 -0.00073
F14 -0.00008 0.00154 0.00098
F15 -0.08224 0.15382 0.00989
F16 0.00527 0.00231 0.02449
F17 0.00140 -0.00096 0.00702
F18 0.01370 -0.01474 0.03004
F19 -0.00210 0.00017 -0.00443
F20 -0.00068 0.00199 0.00058
V1 0.00197 0.00055 0.00258
Co1 0.03675 -0.07675 -0.02148
Co2 0.00428 0.00294 -0.01018
Co3 0.02330 -0.02538 0.00377
Co4 0.00116 -0.00149 0.01111
Co5 0.00558 -0.01407 -0.00145

F15 moved by 0.00010 0.00262 0.01477
F1 0.00145 -0.00114 0.00288
F2 0.00174 -0.00288 0.00673
F3 -0.00127 0.00042 -0.00031
F4 -0.00162 -0.00094 0.00329
F5 -0.00605 0.00265 0.00913
F6 -0.00283 -0.00005 -0.00093
F7 0.00909 0.00686 0.02870
F8 0.00325 0.00851 -0.00662
F9 -0.00324 -0.00214 0.00102
F10 0.00080 -0.00103 -0.00015
F11 0.00095 -0.00221 0.00133
F12 0.00063 0.00531 0.00438
F13 0.00033 -0.00254 0.00012
F14 0.00152 0.00259 0.00214
F15 -0.00619 -0.03357 -0.07308
F16 0.00762 -0.00875 0.00474
F17 0.00589 -0.00856 -0.00462
F18 -0.00348 -0.00148 -0.01696
F19 -0.00139 -0.00006 -0.00049
F20 -0.00087 0.00272 0.00174
V1 0.00293 0.00116 -0.00736
Co1 -0.02211 0.03850 0.03400
Co2 -0.00476 0.00081 -0.00013
Co3 0.02224 -0.00993 0.02492
Co4 0.00114 -0.00008 -0.00857
Co5 -0.00577 0.00585 -0.00590

F15 moved by -0.00010 -0.00262 -0.01477
F1 -0.00043 -0.00025 -0.00605
F2 0.00074 0.00397 -0.00544
F3 -0.00065 -0.00105 -0.00176
F4 0.00125 0.00169 -0.00180
F5 0.01007 -0.00289 -0.00755
F6 0.00220 0.00008 0.00161
F7 -0.00713 -0.00799 -0.02561
F8 -0.00024 -0.00941 0.00464
F9 -0.00181 -0.00120 -0.00099
F10 0.00168 -0.00270 -0.00265
F11 -0.00227 0.00028 -0.00458
F12 -0.00097 -0.00146 -0.00231
F13 0.00105 -0.00080 -0.00162
F14 -0.00008 0.00159 0.00019
F15 0.00052 0.03625 0.07156
F16 -0.00868 0.00659 -0.00535
F17 -0.00179 0.00712 0.00486
F18 -0.00131 0.00240 0.01347
F19 -0.00230 -0.00001 -0.00578
F20 -0.00048 0.00135 -0.00047
V1 0.00233 0.00017 0.01251
Co1 0.02010 -0.03986 -0.03006
Co2 0.00479 -0.00079 0.00117
Co3 -0.02208 0.01071 -0.02400
Co4 -0.00104 0.00093 0.01107
Co5 0.00654 -0.00473 0.00495

F16 moved by 0.01500 0.00000 0.00000
F1 0.00080 -0.00066 -0.00178
F2 0.00118 0.00049 0.00073
F3 -0.00087 -0.00034 -0.00123
F4 -0.00042 -0.00118 -0.00167
F5 0.00135 -0.00016 -0.00265
F6 0.01584 0.02007 -0.01222
F7 0.00399 -0.00885 0.00402
F8 0.00038 -0.00044 0.00048
F9 -0.00237 -0.00169 0.00005
F10 0.00256 -0.00283 -0.00324
F11 0.01242 -0.00042 0.00814
F12 -0.00051 0.00171 0.00104
F13 0.00108 -0.00134 -0.00094
F14 0.00059 0.00147 0.00230
F15 0.00025 -0.00541 0.00852
F16 -0.08326 -0.03927 0.03121
F17 0.01622 -0.00830 -0.00531
F18 -0.00184 0.00030 -0.00192
F19 -0.00200 -0.00001 -0.00361
F20 -0.00047 0.00174 0.00061
V1 -0.00159 0.00271 0.00300
Co1 -0.01037 0.00203 -0.00166
Co2 -0.00037 0.00006 0.00057
Co3 0.02451 0.00397 -0.04219
Co4 0.00088 0.00027 0.00282
Co5 0.02204 0.03610 0.01496

F16 moved by -0.01500 0.00000 0.00000
F1 0.00022 -0.00073 -0.00138
F2 0.00135 0.00056 0.00040
F3 -0.00105 -0.00017 -0.00085
F4 -0.00005 0.00193 0.00322
F5 0.00286 -0.00016 0.00393
F6 -0.01671 -0.02053 0.01318
F7 -0.00246 0.00853 -0.00046
F8 0.00256 -0.00060 -0.00254
F9 -0.00268 -0.00164 -0.00003
F10 -0.00007 -0.00090 0.00043
F11 -0.01399 -0.00161 -0.01174
F12 0.00000 0.00197 0.00090
F13 0.00046 -0.00189 -0.00052
F14 0.00083 0.00271 0.00001
F15 -0.00490 0.00613 -0.01001
F16 0.08207 0.03763 -0.03205
F17 -0.01277 0.00786 0.00608
F18 -0.00271 0.00036 -0.00098
F19 -0.00167 -0.00006 -0.00268
F20 -0.00089 0.00232 0.00066
V1 0.00687 -0.00136 0.00221
Co1 0.00799 -0.00278 0.00501
Co2 0.00050 -0.00003 0.00022
Co3 -0.02432 -0.00276 0.04326
Co4 -0.00082 0.00058 -0.00018
Co5 -0.02064 -0.03534 -0.01609

F16 moved by 0.00014 0.01500 -0.00002
F1 0.00116 -0.00136 0.00267
F2 0.00156 0.00031 0.00147
F3 -0.00098 0.00005 0.00017
F4 -0.00690 -0.00134 0.01255
F5 -0.00018 -0.00274 0.00783
F6 0.02135 0.01516 -0.02006
F7 -0.01443 0.02303 -0.01026
F8 0.00626 0.00952 0.00744
F9 -0.00321 -0.00222 0.00098
F10 0.00215 -0.00272 -0.00231
F11 0.00611 -0.00429 0.00301
F12 -0.00021 0.00188 0.00208
F13 0.00066 -0.00185 0.00049
F14 0.00250 0.01365 0.00093
F15 -0.00132 -0.00296 -0.00786
F16 -0.03833 -0.14441 -0.01542
F17 -0.01070 0.01001 0.00561
F18 -0.00135 0.00053 0.00095
F19 -0.00126 -0.00007 -0.00081
F20 -0.00106 0.00210 0.00149
V1 0.00403 0.00558 -0.00491
Co1 -0.00555 -0.01347 0.01131
Co2 0.00035 -0.00007 -0.00486
Co3 0.01409 0.01739 -0.02661
Co4 -0.00123 0.00083 -0.00520
Co5 0.02652 0.07748 0.03932

F16 moved by -0.00014 -0.01500 0.00002
F1 -0.00014 -0.00002 -0.00589
F2 0.00099 0.00067 -0.00037
F3 -0.00096 -0.00049 -0.00225
F4 0.00666 0.00217 -0.01128
F5 0.00440 0.00242 -0.00668
F6 -0.02260 -0.01534 0.02126
F7 0.01668 -0.02393 0.01421
F8 -0.00331 -0.01051 -0.00922
F9 -0.00183 -0.00111 -0.00097
F10 0.00035 -0.00102 -0.00050
F11 -0.00745 0.00245 -0.00621
F12 -0.00035 0.00177 -0.00016
F13 0.00095 -0.00136 -0.00197
F14 -0.00125 -0.00958 0.00125
F15 -0.00340 0.00402 0.00633
F16 0.04033 0.14918 0.01985
F17 0.01452 -0.01106 -0.00512
F18 -0.00325 0.00020 -0.00401
F19 -0.00243 0.00002 -0.00553
F20 -0.00028 0.00196 -0.00024
V1 0.00116 -0.00428 0.01017
Co1 0.00310 0.01277 -0.00817
Co2 -0.00026 0.00010 0.00577
Co3 -0.01439 -0.01577 0.02654
Co4 0.00132 0.00000 0.00796
Co5 -0.02855 -0.08325 -0.04475

F16 moved by 0.00010 0.00262 0.01477
F1 0.00293 -0.00214 0.01234
F2 0.00180 0.00034 0.00390
F3 -0.00064 -0.00022 0.00279
F4 -0.01014 0.00372 0.02256
F5 -0.00273 0.00015 0.01196
F6 -0.00608 -0.01633 -0.01310
F7 -0.01800 0.01490 -0.02459
F8 0.01127 0.01518 0.00869
F9 -0.00476 -0.00306 0.00290
F10 -0.00049 -0.00181 0.00257
F11 0.01563 -0.00185 0.01117
F12 -0.00015 0.00220 0.00445
F13 0.00029 -0.00215 0.00304
F14 0.00559 0.00886 0.00099
F15 0.02102 -0.02485 0.00742
F16 0.02610 -0.04317 -0.18798
F17 -0.02406 0.02118 0.00272
F18 0.00037 -0.00155 0.00926
F19 -0.00010 -0.00023 0.00397
F20 -0.00206 0.00418 0.00392
V1 0.00648 0.00473 -0.02661
Co1 -0.00314 -0.00598 0.02240
Co2 0.00112 0.00074 -0.01778
Co3 -0.02683 0.00605 0.11124
Co4 -0.00282 0.00102 -0.01769
Co5 0.00941 0.02012 0.03945

F16 moved by -0.00010 -0.00262 -0.01477
F1 -0.00191 0.00075 -0.01545
F2 0.00074 0.00096 -0.00280
F3 -0.00128 -0.00049 -0.00485
F4 0.00993 -0.00325 -0.02162
F5 0.00707 -0.00082 -0.00900
F6 0.00532 0.01645 0.01346
F7 0.01994 -0.01532 0.02857
F8 -0.00820 -0.01536 -0.01020
F9 -0.00029 -0.00028 -0.00285
F10 0.00299 -0.00183 -0.00536
F11 -0.01716 -0.00013 -0.01436
F12 -0.00001 0.00165 -0.00244
F13 0.00091 -0.00129 -0.00451
F14 -0.00426 -0.00488 0.00140
F15 -0.02618 0.02594 -0.00843
F16 -0.02172 0.04412 0.17754
F17 0.02871 -0.02302 -0.00258
F18 -0.00517 0.00239 -0.01290
F19 -0.00354 0.00014 -0.01013
F20 0.00072 -0.00009 -0.00262
V1 -0.00133 -0.00350 0.03146
Co1 0.00044 0.00549 -0.01847
Co2 -0.00100 -0.00074 0.01884
Co3 0.02227 -0.00487 -0.10076
Co4 0.00269 -0.00010 0.01979
Co5 -0.00968 -0.02192 -0.04171

F17 moved by 0.01500 0.00000 0.00000
F1 0.00054 -0.00062 -0.00227
F2 0.00308 -0.00108 0.00035
F3 -0.00234 0.00156 -0.00129
F4 0.00027 -0.00041 0.00035
F5 0.00689 -0.00760 0.02723
F6 -0.00744 -0.00548 -0.00140
F7 0.01966 -0.01601 0.02127
F8 0.03727 0.01240 0.00077
F9 -0.00266 -0.00175 0.00008
F10 0.00125 -0.00153 -0.00132
F11 -0.00125 -0.00142 -0.00171
F12 0.00219 0.00403 0.00092
F13 -0.00098 -0.00384 -0.00070
F14 0.00106 0.00276 0.00009
F15 -0.00303 0.00131 0.00334
F16 0.01425 -0.01426 -0.02573
F17 -0.13230 0.07634 -0.02303
F18 -0.01040 0.00184 -0.02626
F19 -0.00145 -0.00009 -0.00194
F20 -0.00064 0.00214 0.00069
V1 0.00283 0.00037 0.00252
Co1 0.02438 -0.02460 -0.00005
Co2 -0.00268 -0.00084 0.00889
Co3 0.05789 -0.03858 0.02339
Co4 -0.00284 0.00109 -0.00680
Co5 -0.00355 0.01428 0.00264

F17 moved by -0.01500 0.00000 0.00000
F1 0.00049 -0.00078 -0.00087
F2 -0.00056 0.00242 0.00065
F3 0.00039 -0.00225 -0.00072
F4 -0.00062 0.00113 0.00110
F5 -0.00228 0.00668 -0.02348
F6 0.00611 0.00552 0.00238
F7 -0.01798 0.01563 -0.01778
F8 -0.03458 -0.01268 -0.00198
F9 -0.00240 -0.00160 -0.00003
F10 0.00125 -0.00219 -0.00147
F11 -0.00007 -0.00051 -0.00143
F12 -0.00231 -0.00020 0.00102
F13 0.00216 0.00036 -0.00078
F14 0.00027 0.00125 0.00236
F15 -0.00277 -0.00007 -0.00456
F16 -0.01471 0.01143 0.02344
F17 0.13292 -0.07610 0.02011
F18 0.00594 -0.00113 0.02293
F19 -0.00223 0.00004 -0.00425
F20 -0.00071 0.00195 0.00061
V1 0.00234 0.00095 0.00246
Co1 -0.02791 0.02623 0.00398
Co2 0.00291 0.00080 -0.00775
Co3 -0.05311 0.03566 -0.02118
Co4 0.00266 -0.00020 0.00894
Co5 0.00481 -0.01234 -0.00370

F17 moved by 0.00014 0.01500 -0.00002
F1 0.00062 -0.00088 0.00039
F2 -0.00135 0.00317 0.00063
F3 0.00083 -0.00288 -0.00034
F4 -0.00021 0.00153 0.00080
F5 -0.00393 0.00606 -0.02679
F6 0.00701 0.03300 0.00294
F7 -0.02425 0.01765 -0.02339
F8 -0.00590 -0.01534 0.00013
F9 -0.00251 -0.00172 0.00022
F10 0.00130 -0.00214 -0.00124
F11 -0.00003 0.00023 0.00088
F12 -0.00283 -0.00118 0.00067
F13 0.00256 0.00105 -0.00042
F14 0.00088 0.00293 -0.00072
F15 -0.00066 0.00105 -0.00864
F16 -0.00835 0.00950 0.01955
F17 0.07855 -0.14704 -0.00983
F18 0.00474 0.00153 0.04371
F19 -0.00218 0.00010 -0.00421
F20 -0.00069 0.00227 0.00094
V1 0.00115 0.00074 -0.00075
Co1 -0.04226 0.07730 0.01417
Co2 0.00510 0.00195 -0.01230
Co3 -0.01637 0.02892 -0.00361
Co4 0.00254 -0.00059 0.01082
Co5 0.00625 -0.01721 -0.00361

F17 moved by -0.00014 -0.01500 0.00002
F1 0.00040 -0.00053 -0.00347
F2 0.00376 -0.00175 0.00035
F3 -0.00272 0.00211 -0.00164
F4 -0.00018 -0.00077 0.00068
F5 0.00864 -0.00679 0.02959
F6 -0.00766 -0.03270 -0.00213
F7 0.02509 -0.01775 0.02572
F8 0.00835 0.01410 -0.00205
F9 -0.00255 -0.00162 -0.00017
F10 0.00119 -0.00158 -0.00154
F11 -0.00127 -0.00213 -0.00402
F12 0.00260 0.00489 0.00124
F13 -0.00130 -0.00442 -0.00105
F14 0.00042 0.00105 0.00315
F15 -0.00426 -0.00049 0.00746
F16 0.00755 -0.01154 -0.02077
F17 -0.07198 0.14090 0.00705
F18 -0.00904 -0.00081 -0.04504
F19 -0.00152 -0.00012 -0.00201
F20 -0.00067 0.00182 0.00035
V1 0.00402 0.00057 0.00566
Co1 0.03509 -0.07109 -0.00910
Co2 -0.00464 -0.00192 0.01299
Co3 0.01818 -0.02936 0.00453
Co4 -0.00264 0.00142 -0.00832
Co5 -0.00486 0.01855 0.00256

F17 moved by 0.00010 0.00262 0.01477
F1 0.00131 -0.00118 0.00371
F2 0.00029 0.00162 0.00152
F3 -0.00007 -0.00150 0.00042
F4 -0.00133 0.00008 0.00253
F5 0.00476 -0.00382 0.00081
F6 0.00099 0.00521 -0.00453
F7 -0.00424 0.00138 -0.00792
F8 0.00212 -0.00173 -0.00430
F9 -0.00311 -0.00210 0.00105
F10 0.00096 -0.00131 -0.00024
F11 0.00090 -0.00061 0.00334
F12 -0.00111 0.00091 0.00184
F13 0.00121 -0.00065 0.00065
F14 -0.00188 -0.00172 0.00453
F15 0.00214 -0.00619 -0.00565
F16 -0.00726 0.00586 0.00491
F17 -0.00643 -0.03404 -0.06888
F18 -0.00282 0.01276 0.02969
F19 -0.00139 -0.00009 -0.00130
F20 -0.00080 0.00289 0.00192
V1 0.00124 0.00070 -0.00891
Co1 -0.02341 0.03594 0.02715
Co2 0.00308 0.00123 -0.01095
Co3 0.03114 -0.01133 0.03202
Co4 -0.00022 0.00021 -0.00170
Co5 0.00391 -0.00249 -0.00169

F17 moved by -0.00010 -0.00262 -0.01477
F1 -0.00030 -0.00021 -0.00690
F2 0.00222 -0.00037 -0.00042
F3 -0.00183 0.00082 -0.00250
F4 0.00095 0.00066 -0.00104
F5 -0.00048 0.00338 0.00090
F6 -0.00172 -0.00532 0.00520
F7 0.00637 -0.00203 0.01201
F8 0.00081 0.00077 0.00223
F9 -0.00194 -0.00124 -0.00102
F10 0.00151 -0.00241 -0.00255
F11 -0.00223 -0.00137 -0.00670
F12 0.00079 0.00288 0.00015
F13 0.00014 -0.00269 -0.00214
F14 0.00340 0.00602 -0.00231
F15 -0.00708 0.00747 0.00431
F16 0.00662 -0.00842 -0.00522
F17 0.01093 0.03176 0.06978
F18 -0.00216 -0.01124 -0.03240
F19 -0.00229 0.00000 -0.00498
F20 -0.00056 0.00117 -0.00066
V1 0.00405 0.00064 0.01412
Co1 0.02054 -0.03605 -0.02427
Co2 -0.00296 -0.00119 0.01194
Co3 -0.03176 0.01258 -0.03249
Co4 0.00026 0.00066 0.00422
Co5 -0.00330 0.00373 0.00073

F18 moved by 0.01500 0.00000 0.00000
F1 -0.00063 -0.00156 -0.00245
F2 0.01284 -0.00475 -0.00481
F3 -0.00090 -0.00315 0.00354
F4 -0.00027 0.00044 0.00093
F5 0.00517 0.00153 -0.00316
F6 0.00080 0.00276 -0.00355
F7 -0.00375 0.00177 -0.00182
F8 0.01909 0.00490 0.00288
F9 -0.00269 -0.00175 0.00017
F10 0.00117 -0.00182 -0.00135
F11 -0.00061 -0.00082 -0.00154
F12 0.00267 0.00567 -0.00235
F13 -0.00059 -0.00048 0.00171
F14 0.00063 0.00194 0.00117
F15 0.00912 -0.01510 0.00097
F16 0.00000 -0.00026 0.00234
F17 -0.00606 0.00631 -0.00142
F18 -0.08844 0.00293 -0.01382
F19 -0.00157 -0.00016 -0.00337
F20 -0.00078 0.00224 0.00080
V1 0.00321 0.00039 0.00200
Co1 0.03491 -0.00928 0.06067
Co2 0.02807 0.00793 -0.04286
Co3 -0.00688 -0.00012 0.00578
Co4 -0.00453 0.00179 0.00030
Co5 0.00004 -0.00135 -0.00075

F18 moved by -0.01500 0.00000 0.00000
F1 0.00166 0.00019 -0.00071
F2 -0.01044 0.00586 0.00619
F3 -0.00111 0.00275 -0.00559
F4 -0.00010 0.00032 0.00053
F5 -0.00098 -0.00187 0.00454
F6 -0.00161 -0.00282 0.00412
F7 0.00564 -0.00234 0.00567
F8 -0.01632 -0.00610 -0.00529
F9 -0.00236 -0.00158 -0.00015
F10 0.00132 -0.00191 -0.00144
F11 -0.00073 -0.00111 -0.00174
F12 -0.00320 -0.00203 0.00435
F13 0.00213 -0.00280 -0.00320
F14 0.00080 0.00227 0.00114
F15 -0.01390 0.01634 -0.00238
F16 -0.00083 -0.00213 -0.00262
F17 0.00991 -0.00744 0.00180
F18 0.08323 -0.00220 0.01090
F19 -0.00211 0.00009 -0.00291
F20 -0.00057 0.00182 0.00046
V1 0.00205 0.00094 0.00322
Co1 -0.03667 0.00893 -0.05849
Co2 -0.02756 -0.00804 0.04469
Co3 0.00644 0.00135 -0.00522
Co4 0.00461 -0.00098 0.00222
Co5 0.00068 0.00249 -0.00010

F18 moved by 0.00014 0.01500 -0.00002
F1 -0.00072 -0.00179 -0.00376
F2 -0.00142 -0.00013 0.00387
F3 -0.00401 0.00286 -0.00706
F4 0.00036 0.00061 0.00000
F5 0.00289 0.00960 0.00408
F6 0.00264 0.00189 -0.00589
F7 0.00275 -0.00241 0.00480
F8 0.00556 0.00055 0.00282
F9 -0.00239 -0.00162 -0.00026
F10 0.00135 -0.00205 -0.00177
F11 -0.00129 -0.00067 -0.00275
F12 0.00641 0.00726 -0.00340
F13 0.00166 0.00000 0.00564
F14 0.00069 0.00183 0.00072
F15 -0.01687 0.01550 -0.00540
F16 -0.00041 -0.00099 -0.00203
F17 0.00322 0.00078 0.01204
F18 -0.00088 -0.04762 0.01276
F19 -0.00183 0.00056 -0.00354
F20 -0.00060 0.00190 0.00027
V1 0.00279 0.00055 0.00572
Co1 -0.00643 0.01225 -0.01208
Co2 0.00515 0.01290 -0.00580
Co3 0.00406 -0.00818 -0.00130
Co4 -0.00197 -0.00528 -0.00057
Co5 -0.00070 0.00170 0.00288

F18 moved by -0.00014 -0.01500 0.00002
F1 0.00174 0.00040 0.00061
F2 0.00398 0.00112 -0.00275
F3 0.00211 -0.00337 0.00506
F4 -0.00073 0.00015 0.00148
F5 0.00150 -0.00985 -0.00293
F6 -0.00332 -0.00193 0.00647
F7 -0.00096 0.00201 -0.00107
F8 -0.00247 -0.00141 -0.00494
F9 -0.00267 -0.00172 0.00029
F10 0.00114 -0.00168 -0.00102
F11 -0.00004 -0.00125 -0.00052
F12 -0.00703 -0.00362 0.00549
F13 -0.00015 -0.00327 -0.00699
F14 0.00074 0.00237 0.00160
F15 0.01206 -0.01448 0.00373
F16 -0.00039 -0.00136 0.00189
F17 0.00053 -0.00163 -0.01190
F18 -0.00449 0.04828 -0.01598
F19 -0.00185 -0.00064 -0.00274
F20 -0.00075 0.00217 0.00100
V1 0.00247 0.00078 -0.00054
Co1 0.00440 -0.01322 0.01661
Co2 -0.00472 -0.01266 0.00581
Co3 -0.00456 0.00928 0.00197
Co4 0.00205 0.00618 0.00314
Co5 0.00142 -0.00064 -0.00376

F18 moved by 0.00010 0.00262 0.01477
F1 0.00200 -0.00387 0.02031
F2 -0.01550 0.01298 0.00292
F3 0.01036 -0.01626 0.01217
F4 -0.00593 -0.00301 0.00973
F5 0.00282 0.00507 -0.03114
F6 -0.00974 -0.00872 0.01351
F7 -0.00164 0.00412 0.00297
F8 0.01523 0.00577 -0.00284
F9 -0.00445 -0.00300 0.00346
F10 -0.00015 0.00058 0.00290
F11 0.00546 -0.00419 0.01021
F12 -0.00854 -0.00877 -0.00157
F13 0.00612 0.01186 0.01064
F14 0.00126 0.00267 0.00540
F15 0.01994 -0.02773 -0.01122
F16 -0.00094 0.00142 0.00992
F17 -0.02178 0.04350 0.02509
F18 -0.01047 0.00615 -0.25080
F19 -0.00033 0.00006 0.00068
F20 -0.00125 0.00399 0.00452
V1 0.00124 0.00287 -0.03474
Co1 0.03768 -0.01492 0.10853
Co2 -0.02058 -0.00205 0.07475
Co3 0.00135 -0.00530 0.02292
Co4 -0.00106 -0.00235 0.01498
Co5 -0.00109 -0.00085 -0.02331

F18 moved by -0.00010 -0.00262 -0.01477
F1 -0.00104 0.00244 -0.02343
F2 0.01766 -0.01150 -0.00203
F3 -0.01195 0.01515 -0.01394
F4 0.00556 0.00379 -0.00828
F5 0.00143 -0.00559 0.03268
F6 0.00918 0.00912 -0.01285
F7 0.00264 -0.00429 -0.00042
F8 -0.01262 -0.00702 0.00093
F9 -0.00058 -0.00032 -0.00346
F10 0.00263 -0.00431 -0.00570
F11 -0.00679 0.00230 -0.01345
F12 0.00825 0.01246 0.00328
F13 -0.00466 -0.01482 -0.01182
F14 0.00012 0.00144 -0.00304
F15 -0.02408 0.02791 0.01012
F16 0.00006 -0.00352 -0.01013
F17 0.02548 -0.04459 -0.02554
F18 0.01425 -0.00507 0.25008
F19 -0.00339 -0.00010 -0.00702
F20 -0.00010 0.00005 -0.00327
V1 0.00396 -0.00155 0.03993
Co1 -0.04472 0.01578 -0.11513
Co2 0.01725 0.00093 -0.06472
Co3 -0.00187 0.00642 -0.02314
Co4 0.00104 0.00317 -0.01192
Co5 0.00227 0.00171 0.02227

F19 moved by 0.01500 0.00000 0.00000
F1 0.00312 -0.00033 -0.00190
F2 -0.00058 -0.00063 -0.00095
F3 0.00580 -0.01045 0.00271
F4 -0.00044 0.00060 0.00230
F5 0.00184 -0.00064 0.00447
F6 -0.00053 0.00020 0.00136
F7 0.00149 -0.00043 0.00315
F8 0.00126 -0.00063 -0.00070
F9 -0.00066 0.00008 -0.00118
F10 0.00197 -0.00266 -0.00074
F11 0.00023 -0.00126 -0.00017
F12 0.00044 0.00663 -0.00440
F13 0.01851 0.00848 0.00279
F14 0.00079 0.00224 0.00180
F15 -0.00254 0.00060 -0.00037
F16 -0.00056 -0.00057 0.00165
F17 0.00216 -0.00064 0.00077
F18 -0.00201 0.00034 0.00011
F19 -0.07298 0.00713 -0.12135
F20 0.00508 0.00203 0.00077
V1 -0.00202 0.00045 -0.00059
Co1 -0.00172 -0.00014 -0.00089
Co2 -0.00799 -0.00214 0.00312
Co3 0.00090 0.00069 -0.00335
Co4 0.04837 -0.00930 0.11554
Co5 0.00007 0.00035 -0.00392

F19 moved by -0.01500 0.00000 0.00000
F1 -0.00210 -0.00106 -0.00126
F2 0.00304 0.00173 0.00218
F3 -0.00777 0.01013 -0.00483
F4 0.00004 0.00016 -0.00082
F5 0.00225 0.00038 -0.00361
F6 -0.00016 -0.00025 -0.00067
F7 0.00008 0.00019 0.00037
F8 0.00178 -0.00039 -0.00137
F9 -0.00438 -0.00344 0.00121
F10 0.00050 -0.00107 -0.00203
F11 -0.00154 -0.00066 -0.00307
F12 -0.00120 -0.00312 0.00637
F13 -0.01699 -0.01186 -0.00453
F14 0.00062 0.00197 0.00053
F15 -0.00181 0.00002 -0.00124
F16 -0.00023 -0.00173 -0.00162
F17 0.00132 0.00009 -0.00024
F18 -0.00252 0.00030 -0.00290
F19 0.06838 -0.00738 0.11761
F20 -0.00646 0.00219 0.00068
V1 0.00728 0.00082 0.00574
Co1 -0.00068 -0.00055 0.00422
Co2 0.00823 0.00224 -0.00229
Co3 -0.00138 0.00046 0.00401
Co4 -0.04699 0.01026 -0.11540
Co5 0.00071 0.00059 0.00297

F19 moved by 0.00014 0.01500 -0.00002
F1 0.00121 0.00722 -0.00088
F2 -0.00340 0.00781 0.00997
F3 -0.01175 0.00914 -0.00564
F4 0.00072 0.00159 0.00229
F5 0.00186 -0.00034 -0.00006
F6 -0.00034 -0.00006 0.00023
F7 0.00069 -0.00007 0.00158
F8 0.00158 -0.00033 -0.00122
F9 0.00051 0.00106 -0.00170
F10 0.00059 -0.00071 -0.00154
F11 -0.00079 -0.00054 -0.00190
F12 0.00534 0.00537 -0.00727
F13 0.00737 0.00027 0.00179
F14 0.00063 0.00194 0.00102
F15 -0.00208 0.00007 -0.00081
F16 -0.00039 -0.00120 -0.00011
F17 0.00164 -0.00014 0.00021
F18 -0.00238 0.00092 -0.00136
F19 0.00443 -0.02747 0.01609
F20 -0.00179 0.00412 0.00209
V1 0.00122 -0.00556 0.00237
Co1 -0.00121 -0.00056 0.00176
Co2 0.00444 -0.01228 0.00011
Co3 -0.00033 0.00079 0.00110
Co4 -0.00855 0.00821 -0.01775
Co5 0.00076 0.00077 -0.00037

F19 moved by -0.00014 -0.01500 0.00002
F1 0.00004 -0.00859 -0.00222
F2 0.00589 -0.00678 -0.00904
F3 0.00970 -0.00957 0.00344
F4 -0.00111 -0.00082 -0.00074
F5 0.00226 0.00006 0.00105
F6 -0.00036 0.00003 0.00047
F7 0.00090 -0.00017 0.00197
F8 0.00148 -0.00071 -0.00085
F9 -0.00563 -0.00449 0.00179
F10 0.00189 -0.00302 -0.00124
F11 -0.00051 -0.00139 -0.00132
F12 -0.00595 -0.00183 0.00915
F13 -0.00565 -0.00335 -0.00327
F14 0.00079 0.00225 0.00132
F15 -0.00230 0.00055 -0.00080
F16 -0.00042 -0.00109 0.00017
F17 0.00186 -0.00042 0.00032
F18 -0.00214 -0.00027 -0.00143
F19 -0.00913 0.02806 -0.02474
F20 0.00044 -0.00010 -0.00082
V1 0.00400 0.00696 0.00269
Co1 -0.00120 -0.00013 0.00155
Co2 -0.00434 0.01229 0.00073
Co3 -0.00013 0.00037 -0.00053
Co4 0.00959 -0.00801 0.02298
Co5 0.00000 0.00017 -0.00064

F19 moved by 0.00010 0.00262 0.01477
F1 0.00140 0.00182 -0.01223
F2 -0.00584 0.01590 0.01088
F3 0.00409 -0.00666 -0.00371
F4 -0.00085 0.00198 0.00845
F5 0.00223 -0.00122 0.01200
F6 -0.00111 0.00064 0.00437
F7 0.00360 -0.00140 0.00743
F8 0.00085 -0.00096 0.00122
F9 -0.00391 -0.00305 0.00062
F10 0.00171 -0.00279 -0.00002
F11 0.00202 -0.00205 0.00296
F12 -0.01017 -0.01034 0.01034
F13 0.01221 0.00469 -0.00173
F14 0.00119 0.00284 0.00386
F15 -0.00326 0.00156 0.00162
F16 -0.00085 0.00117 0.00660
F17 0.00284 -0.00135 0.00227
F18 -0.00251 0.00005 0.00251
F19 -0.11322 0.01444 -0.32493
F20 -0.00271 0.00738 0.00358
V1 0.00350 -0.00407 -0.00018
Co1 -0.00178 0.00036 -0.00897
Co2 0.00440 -0.00210 0.01401
Co3 0.00207 0.00070 -0.01452
Co4 0.10542 -0.01700 0.28872
Co5 -0.00130 -0.00055 -0.01514

F19 moved by -0.00010 -0.00262 -0.01477
F1 -0.00046 -0.00319 0.00901
F2 0.00860 -0.01541 -0.01001
F3 -0.00600 0.00630 0.00187
F4 0.00056 -0.00109 -0.00689
F5 0.00180 0.00096 -0.01148
F6 0.00041 -0.00071 -0.00371
F7 -0.00208 0.00119 -0.00398
F8 0.00221 -0.00005 -0.00333
F9 -0.00108 -0.00026 -0.00064
F10 0.00079 -0.00097 -0.00278
F11 -0.00338 0.00015 -0.00629
F12 0.00985 0.01426 -0.00850
F13 -0.01079 -0.00798 0.00052
F14 0.00022 0.00135 -0.00157
F15 -0.00103 -0.00097 -0.00326
F16 0.00007 -0.00347 -0.00665
F17 0.00059 0.00085 -0.00175
F18 -0.00199 0.00059 -0.00529
F19 0.12096 -0.01751 0.34346
F20 0.00136 -0.00335 -0.00236
V1 0.00172 0.00539 0.00571
Co1 -0.00062 -0.00107 0.01238
Co2 -0.00431 0.00211 -0.01357
Co3 -0.00259 0.00046 0.01537
Co4 -0.11695 0.02096 -0.31058
Co5 0.00212 0.00149 0.01433

F20 moved by 0.01500 0.00000 0.00000
F1 0.00641 -0.01735 0.01075
F2 0.00155 -0.00015 0.00063
F3 -0.00174 0.00140 -0.00331
F4 0.03127 -0.00720 -0.02172
F5 0.00213 -0.00010 -0.00057
F6 -0.00015 0.00002 0.00000
F7 0.00041 0.00018 0.00126
F8 0.00153 -0.00054 -0.00127
F9 -0.00900 0.01187 0.00304
F10 0.01309 -0.00057 -0.00157
F11 -0.00604 0.00475 0.00570
F12 -0.00034 0.00211 0.00084
F13 0.00047 -0.00243 -0.00111
F14 0.00226 0.00215 0.00340
F15 -0.00216 0.00028 -0.00103
F16 -0.00018 -0.00152 -0.00131
F17 0.00172 -0.00023 0.00017
F18 -0.00234 0.00039 -0.00197
F19 0.00397 -0.00127 -0.00515
F20 -0.07769 0.09304 0.02925
V1 0.03898 -0.08286 -0.02425
Co1 -0.00099 -0.00045 0.00264
Co2 0.00266 -0.00042 -0.00192
Co3 -0.00062 0.00063 0.00187
Co4 -0.00082 0.00109 0.00486
Co5 -0.00438 -0.00281 0.00080

F20 moved by -0.01500 0.00000 0.00000
F1 -0.00537 0.01625 -0.01405
F2 0.00099 0.00112 0.00049
F3 -0.00022 -0.00183 0.00123
F4 -0.03248 0.00837 0.02402
F5 0.00197 -0.00016 0.00147
F6 -0.00054 -0.00007 0.00070
F7 0.00114 -0.00041 0.00223
F8 0.00152 -0.00050 -0.00084
F9 0.00389 -0.01502 -0.00305
F10 -0.01037 -0.00351 -0.00145
F11 0.00456 -0.00676 -0.00912
F12 -0.00025 0.00155 0.00109
F13 0.00115 -0.00078 -0.00034
F14 -0.00085 0.00202 -0.00103
F15 -0.00218 0.00033 -0.00061
F16 -0.00061 -0.00077 0.00134
F17 0.00174 -0.00030 0.00036
F18 -0.00216 0.00025 -0.00085
F19 -0.00757 0.00109 -0.00136
F20 0.07573 -0.08937 -0.02822
V1 -0.03243 0.08426 0.02964
Co1 -0.00141 -0.00025 0.00076
Co2 -0.00252 0.00048 0.00264
Co3 0.00016 0.00054 -0.00117
Co4 0.00091 -0.00025 -0.00208
Co5 0.00517 0.00373 -0.00180

F20 moved by 0.00014 0.01500 -0.00002
F1 -0.01434 0.01331 -0.02317
F2 0.00071 0.00168 0.00065
F3 0.00049 -0.00280 -0.00002
F4 -0.00788 -0.00783 0.00428
F5 0.00203 -0.00038 0.00383
F6 -0.00053 -0.00016 0.00135
F7 0.00127 -0.00020 0.00316
F8 0.00144 -0.00053 -0.00036
F9 0.00914 0.02493 -0.00195
F10 -0.02155 0.03295 0.01470
F11 0.00459 -0.00096 0.01676
F12 -0.00072 0.00078 0.00156
F13 0.00178 0.00144 0.00099
F14 -0.00166 0.00280 -0.00223
F15 -0.00225 0.00037 -0.00011
F16 -0.00069 -0.00109 0.00215
F17 0.00186 -0.00007 0.00109
F18 -0.00205 0.00020 0.00060
F19 -0.00186 0.00210 0.00190
F20 0.09437 -0.37781 -0.09561
V1 -0.06097 0.30563 0.07997
Co1 -0.00148 -0.00034 -0.00179
Co2 -0.00405 0.00035 0.00426
Co3 0.00037 0.00063 -0.00438
Co4 0.00110 -0.00038 -0.00818
Co5 0.00089 0.00542 0.00053

F20 moved by -0.00014 -0.01500 0.00002
F1 0.01497 -0.01459 0.01945
F2 0.00183 -0.00066 0.00046
F3 -0.00240 0.00225 -0.00191
F4 0.00773 0.00828 -0.00306
F5 0.00209 0.00010 -0.00281
F6 -0.00016 0.00013 -0.00064
F7 0.00032 -0.00004 0.00042
F8 0.00160 -0.00050 -0.00173
F9 -0.01366 -0.02749 0.00189
F10 0.02327 -0.03559 -0.01698
F11 -0.00579 -0.00127 -0.01985
F12 0.00018 0.00288 0.00039
F13 -0.00018 -0.00466 -0.00248
F14 0.00310 0.00147 0.00460
F15 -0.00214 0.00028 -0.00149
F16 -0.00012 -0.00122 -0.00213
F17 0.00167 -0.00051 -0.00056
F18 -0.00246 0.00046 -0.00341
F19 -0.00180 -0.00210 -0.00821
F20 -0.08665 0.35546 0.08797
V1 0.05742 -0.27922 -0.06589
Co1 -0.00094 -0.00035 0.00510
Co2 0.00406 -0.00019 -0.00353
Co3 -0.00082 0.00053 0.00495
Co4 -0.00099 0.00113 0.01078
Co5 -0.00010 -0.00458 -0.00131

F20 moved by 0.00010 0.00262 0.01477
F1 0.00783 -0.01612 -0.00669
F2 0.00132 0.00075 0.00154
F3 -0.00117 -0.00317 0.00467
F4 -0.01958 0.00495 0.00644
F5 0.00199 -0.00046 0.00527
F6 -0.00076 -0.00004 0.00240
F7 0.00201 -0.00062 0.00436
F8 0.00142 -0.00053 0.00016
F9 0.00244 0.00181 -0.00780
F10 -0.00447 0.00400 0.01366
F11 0.00430 0.02081 0.02849
F12 -0.00029 0.00160 0.00217
F13 0.00104 0.00030 0.00121
F14 0.00154 0.00090 0.00282
F15 -0.00224 0.00039 0.00041
F16 -0.00047 -0.00030 0.00348
F17 0.00182 0.00004 0.00163
F18 -0.00206 -0.00004 0.00286
F19 -0.00177 0.00175 0.00043
F20 0.04373 -0.15446 -0.09597
V1 -0.03052 0.13294 0.05729
Co1 -0.00169 -0.00010 -0.00492
Co2 -0.00234 0.00177 -0.00410
Co3 0.00051 0.00048 -0.00712
Co4 0.00068 -0.00069 -0.00706
Co5 -0.00328 0.00406 -0.00563

F20 moved by -0.00010 -0.00262 -0.01477
F1 -0.00689 0.01484 0.00372
F2 0.00123 0.00020 -0.00042
F3 -0.00072 0.00286 -0.00694
F4 0.01890 -0.00412 -0.00506
F5 0.00211 0.00019 -0.00439
F6 0.00007 -0.00001 -0.00172
F7 -0.00048 0.00040 -0.00091
F8 0.00163 -0.00051 -0.00227
F9 -0.00749 -0.00532 0.00777
F10 0.00720 -0.00793 -0.01634
F11 -0.00539 -0.02180 -0.03047
F12 -0.00031 0.00204 -0.00025
F13 0.00060 -0.00357 -0.00273
F14 -0.00008 0.00325 -0.00045
F15 -0.00209 0.00021 -0.00205
F16 -0.00031 -0.00201 -0.00348
F17 0.00164 -0.00055 -0.00110
F18 -0.00244 0.00069 -0.00569
F19 -0.00190 -0.00186 -0.00675
F20 -0.04367 0.15415 0.09763
V1 0.03414 -0.12797 -0.05379
Co1 -0.00069 -0.00062 0.00836
Co2 0.00252 -0.00174 0.00482
Co3 -0.00098 0.00069 0.00785
Co4 -0.00063 0.00154 0.00984
Co5 0.00402 -0.00307 0.00485

V1 moved by 0.01500 0.00000 0.00000
F1 0.06047 -0.01119 0.04829
F2 -0.00067 0.00354 -0.00092
F3 0.00444 -0.00263 0.00330
F4 0.01287 0.00647 0.01587
F5 0.00140 -0.00016 0.00178
F6 -0.00186 0.00058 -0.00028
F7 0.00284 -0.00079 0.00592
F8 0.00139 -0.00060 -0.00094
F9 0.27963 0.14953 -0.10384
F10 0.09864 -0.13935 -0.07523
F11 0.02421 -0.00092 0.02719
F12 -0.00039 0.00004 -0.00024
F13 0.00377 0.00034 0.00365
F14 -0.00916 -0.00266 -0.00137
F15 -0.00234 0.00099 -0.00061
F16 -0.00461 0.00033 0.00367
F17 0.00205 -0.00180 -0.00093
F18 -0.00170 0.00048 -0.00290
F19 -0.00648 -0.00139 -0.00196
F20 0.03493 -0.05702 -0.02197
V1 -0.55576 0.05939 0.11236
Co1 -0.00355 -0.00013 0.00113
Co2 -0.01836 -0.00270 0.01887
Co3 0.00216 0.00085 -0.00006
Co4 0.00789 0.00142 -0.00659
Co5 0.06819 -0.00260 -0.02421

V1 moved by -0.01500 0.00000 0.00000
F1 -0.05977 0.01036 -0.05397
F2 0.00316 -0.00248 0.00205
F3 -0.00629 0.00212 -0.00534
F4 -0.01853 -0.00868 -0.01198
F5 0.00270 -0.00011 -0.00089
F6 0.00117 -0.00064 0.00099
F7 -0.00130 0.00055 -0.00245
F8 0.00166 -0.00044 -0.00117
F9 -0.26542 -0.13905 0.09448
F10 -0.09502 0.14099 0.07463
F11 -0.02540 -0.00120 -0.02847
F12 -0.00017 0.00361 0.00219
F13 -0.00215 -0.00354 -0.00513
F14 0.01057 0.00668 0.00361
F15 -0.00200 -0.00036 -0.00103
F16 0.00387 -0.00259 -0.00374
F17 0.00142 0.00125 0.00145
F18 -0.00281 0.00017 0.00002
F19 0.00281 0.00130 -0.00430
F20 -0.03651 0.06198 0.02311
V1 0.54654 -0.07512 -0.10231
Co1 0.00117 -0.00056 0.00230
Co2 0.01853 0.00276 -0.01799
Co3 -0.00265 0.00031 0.00081
Co4 -0.00784 -0.00059 0.00926
Co5 -0.06774 0.00330 0.02387

V1 moved by 0.00014 0.01500 -0.00002
F1 -0.01000 0.02922 -0.00245
F2 0.00197 -0.00083 0.00187
F3 -0.00254 0.00520 -0.00321
F4 0.00837 0.03567 0.01106
F5 0.00196 -0.00042 0.00165
F6 -0.00095 0.00003 0.00301
F7 0.00255 -0.00430 0.00424
F8 0.00148 -0.00051 -0.00063
F9 0.14826 0.11827 -0.05645
F10 -0.11981 0.21737 0.09606
F11 -0.01747 0.03469 -0.02530
F12 0.00010 0.00337 0.00150
F13 -0.00086 -0.00615 0.00168
F14 -0.00180 -0.01287 0.00116
F15 -0.00230 0.00044 -0.00031
F16 0.00160 0.00378 0.00337
F17 0.00146 -0.00021 0.00028
F18 -0.00253 0.00022 0.00087
F19 -0.00204 -0.00631 -0.00672
F20 -0.07925 0.28188 0.07694
V1 0.06324 -0.71802 -0.06201
Co1 -0.00093 0.00129 -0.00065
Co2 0.00522 -0.00572 -0.01348
Co3 -0.00036 -0.00055 -0.00198
Co4 -0.00057 0.00595 0.00666
Co5 0.00520 0.01854 -0.03714

V1 moved by -0.00014 -0.01500 0.00002
F1 0.01190 -0.03118 0.00088
F2 0.00054 0.00187 -0.00075
F3 0.00066 -0.00575 0.00114
F4 -0.00973 -0.03530 -0.00923
F5 0.00216 0.00014 -0.00066
F6 0.00025 -0.00008 -0.00233
F7 -0.00098 0.00405 -0.00076
F8 0.00157 -0.00050 -0.00145
F9 -0.14702 -0.12098 0.05406
F10 0.11091 -0.20526 -0.08950
F11 0.01556 -0.03607 0.02084
F12 -0.00070 0.00024 0.00044
F13 0.00251 0.00304 -0.00311
F14 0.00313 0.01689 0.00104
F15 -0.00206 0.00019 -0.00131
F16 -0.00239 -0.00608 -0.00335
F17 0.00203 -0.00035 0.00024
F18 -0.00199 0.00043 -0.00373
F19 -0.00159 0.00624 0.00064
F20 0.08728 -0.30345 -0.08473
V1 -0.06143 0.72894 0.06819
Co1 -0.00146 -0.00200 0.00407
Co2 -0.00514 0.00569 0.01453
Co3 -0.00010 0.00172 0.00260
Co4 0.00063 -0.00507 -0.00420
Co5 -0.00455 -0.01735 0.03646

V1 moved by 0.00010 0.00262 0.01477
F1 0.07339 -0.00994 0.13771
F2 -0.00283 0.00482 -0.01104
F3 0.00283 -0.00377 -0.01351
F4 -0.03034 -0.00767 0.04117
F5 0.00269 0.00251 -0.03445
F6 0.00276 0.00060 -0.01623
F7 -0.00751 0.00474 -0.01928
F8 0.00207 -0.00063 -0.01080
F9 -0.07834 -0.03694 0.05934
F10 -0.09545 0.15313 0.08529
F11 0.03269 -0.00153 0.13194
F12 -0.00309 -0.00253 -0.01102
F13 0.00585 0.00295 -0.01012
F14 -0.00136 0.00641 0.00176
F15 -0.00225 0.00026 -0.01067
F16 0.00033 -0.00769 -0.02711
F17 0.00167 -0.00340 -0.01069
F18 -0.00287 0.00332 -0.03880
F19 -0.00502 -0.00124 -0.00673
F20 -0.04098 0.12346 0.05824
V1 0.11886 -0.19207 -0.56907
Co1 0.00305 -0.00260 0.05621
Co2 -0.00891 -0.00901 0.08864
Co3 -0.00554 0.00173 0.05847
Co4 0.00380 0.00288 0.03996
Co5 0.03451 -0.02779 0.03082

V1 moved by -0.00010 -0.00262 -0.01477
F1 -0.08101 0.01118 -0.15473
F2 0.00534 -0.00377 0.01211
F3 -0.00476 0.00327 0.01154
F4 0.03017 0.00860 -0.04058
F5 0.00143 -0.00280 0.03559
F6 -0.00347 -0.00062 0.01692
F7 0.00916 -0.00500 0.02282
F8 0.00097 -0.00038 0.00874
F9 0.07208 0.03315 -0.05733
F10 0.09430 -0.15126 -0.08902
F11 -0.02774 -0.00330 -0.12358
F12 0.00259 0.00621 0.01297
F13 -0.00432 -0.00618 0.00859
F14 0.00276 -0.00231 0.00059
F15 -0.00212 0.00038 0.00908
F16 -0.00110 0.00547 0.02707
F17 0.00183 0.00280 0.01116
F18 -0.00162 -0.00268 0.03603
F19 0.00134 0.00122 0.00036
F20 0.04081 -0.12231 -0.05568
V1 -0.10783 0.19136 0.57540
Co1 -0.00548 0.00191 -0.05285
Co2 0.00898 0.00923 -0.08829
Co3 0.00511 -0.00057 -0.05786
Co4 -0.00374 -0.00214 -0.03720
Co5 -0.03368 0.02853 -0.03185

Co1 moved by 0.01500 0.00000 0.00000
F1 0.00053 -0.00037 -0.00448
F2 0.00399 -0.00169 0.00226
F3 -0.00256 0.00239 -0.00250
F4 -0.00013 0.00123 -0.00110
F5 -0.00470 -0.00271 0.00118
F6 0.02868 0.01523 -0.01176
F7 0.02571 -0.00322 0.04731
F8 0.06705 0.02679 -0.03220
F9 -0.00210 -0.00147 -0.00042
F10 0.00198 -0.00316 -0.00250
F11 -0.00039 -0.00058 -0.00061
F12 0.00102 0.00324 0.00324
F13 0.00071 -0.00306 -0.00197
F14 -0.00253 0.00150 0.00330
F15 0.02395 -0.03478 -0.01562
F16 -0.00955 -0.00533 -0.00111
F17 0.02834 -0.04056 -0.01561
F18 0.03333 -0.00546 0.04184
F19 -0.00236 -0.00001 -0.00373
F20 -0.00047 0.00176 0.00018
V1 0.00026 0.00096 0.00685
Co1 -0.29107 0.03287 -0.03756
Co2 -0.01085 -0.00194 0.01203
Co3 0.07394 0.02249 0.01810
Co4 0.00359 0.00075 0.00007
Co5 0.03361 -0.00486 -0.00517

Co1 moved by -0.01500 0.00000 0.00000
F1 0.00050 -0.00103 0.00135
F2 -0.00150 0.00272 -0.00119
F3 0.00066 -0.00289 0.00044
F4 -0.00026 -0.00046 0.00257
F5 0.00881 0.00230 -0.00001
F6 -0.02534 -0.01240 0.01062
F7 -0.02392 0.00322 -0.04538
F8 -0.07098 -0.03284 0.03285
F9 -0.00295 -0.00187 0.00045
F10 0.00050 -0.00057 -0.00029
F11 -0.00094 -0.00135 -0.00261
F12 -0.00155 0.00044 -0.00133
F13 0.00085 -0.00017 0.00052
F14 0.00392 0.00266 -0.00090
F15 -0.02884 0.03760 0.01481
F16 0.00877 0.00308 0.00090
F17 -0.02386 0.03705 0.01552
F18 -0.03831 0.00595 -0.04337
F19 -0.00133 -0.00003 -0.00256
F20 -0.00088 0.00231 0.00109
V1 0.00497 0.00037 -0.00170
Co1 0.29124 -0.03084 0.04038
Co2 0.01105 0.00199 -0.01129
Co3 -0.07448 -0.02140 -0.01738
Co4 -0.00354 0.00008 0.00259
Co5 -0.03259 0.00606 0.00392

Co1 moved by 0.00014 0.01500 -0.00002
F1 0.00067 -0.00090 -0.00005
F2 0.00080 0.00246 -0.00065
F3 -0.00096 -0.00047 -0.00062
F4 -0.00133 -0.00072 0.00210
F5 0.00489 -0.00839 0.00226
F6 0.01993 0.02080 -0.00121
F7 -0.00534 0.01256 -0.01681
F8 0.04501 0.02913 -0.01525
F9 -0.00280 -0.00190 0.00038
F10 0.00131 -0.00206 -0.00140
F11 0.00021 -0.00269 0.00002
F12 -0.00053 0.00008 0.00257
F13 0.00048 -0.00126 -0.00024
F14 0.00281 0.00643 0.00209
F15 -0.02538 0.07688 0.02719
F16 0.00195 -0.01422 -0.00330
F17 -0.02128 0.07040 0.02269
F18 -0.01106 0.01311 -0.01877
F19 -0.00164 -0.00024 -0.00239
F20 -0.00077 0.00204 0.00090
V1 0.00277 0.00230 -0.00012
Co1 0.02847 -0.30507 0.02938
Co2 0.00178 -0.00346 -0.00484
Co3 -0.03987 0.09828 -0.00728
Co4 -0.00048 0.00261 0.00128
Co5 0.00036 0.00430 -0.01796

Co1 moved by -0.00014 -0.01500 0.00002
F1 0.00037 -0.00050 -0.00300
F2 0.00163 -0.00132 0.00174
F3 -0.00090 -0.00012 -0.00140
F4 0.00095 0.00153 -0.00063
F5 -0.00076 0.00813 -0.00158
F6 -0.01881 -0.01970 0.00146
F7 0.00627 -0.01268 0.02036
F8 -0.04498 -0.03118 0.01405
F9 -0.00225 -0.00145 -0.00034
F10 0.00118 -0.00168 -0.00137
F11 -0.00151 0.00081 -0.00317
F12 -0.00009 0.00344 -0.00070
F13 0.00114 -0.00187 -0.00120
F14 -0.00148 -0.00232 0.00027
F15 0.01691 -0.06879 -0.02626
F16 -0.00270 0.01218 0.00358
F17 0.02938 -0.07792 -0.02411
F18 0.00661 -0.01239 0.01625
F19 -0.00204 0.00019 -0.00393
F20 -0.00059 0.00204 0.00038
V1 0.00240 -0.00098 0.00510
Co1 -0.03028 0.30387 -0.02713
Co2 -0.00136 0.00359 0.00499
Co3 0.03950 -0.09716 0.00810
Co4 0.00054 -0.00181 0.00171
Co5 0.00088 -0.00390 0.01685

Co1 moved by 0.00010 0.00262 0.01477
F1 -0.00381 0.00205 -0.02914
F2 0.00584 -0.00412 -0.00731
F3 -0.00500 0.00486 -0.00904
F4 0.00727 0.00671 -0.01224
F5 -0.00075 -0.00381 0.01797
F6 -0.01193 0.00574 0.03379
F7 0.03620 -0.01078 0.11879
F8 -0.01503 -0.00056 0.02930
F9 0.00105 0.00068 -0.00537
F10 0.00369 -0.00668 -0.00841
F11 -0.00798 0.00508 -0.01744
F12 0.00487 0.00667 -0.00385
F13 -0.00220 -0.00622 -0.00781
F14 0.00027 0.00305 -0.00498
F15 -0.01315 0.03601 0.03210
F16 -0.00325 0.00606 0.01782
F17 -0.00384 0.02299 0.02802
F18 0.05760 -0.01275 0.11464
F19 -0.00433 0.00004 -0.01367
F20 0.00024 -0.00140 -0.00539
V1 0.00211 -0.00132 0.05718
Co1 -0.03604 -0.02643 -0.35845
Co2 -0.00897 -0.00745 0.06534
Co3 -0.02559 0.01036 -0.06947
Co4 -0.00021 0.00296 0.01621
Co5 0.02296 -0.03173 0.02139

Co1 moved by -0.00010 -0.00262 -0.01477
F1 0.00481 -0.00342 0.02587
F2 -0.00319 0.00501 0.00836
F3 0.00302 -0.00523 0.00696
F4 -0.00761 -0.00597 0.01367
F5 0.00480 0.00335 -0.01609
F6 0.01138 -0.00581 -0.03325
F7 -0.03951 0.01251 -0.12504
F8 0.01835 -0.00014 -0.03196
F9 -0.00607 -0.00399 0.00536
F10 -0.00123 0.00302 0.00565
F11 0.00656 -0.00702 0.01412
F12 -0.00532 -0.00288 0.00580
F13 0.00375 0.00293 0.00633
F14 0.00106 0.00105 0.00726
F15 0.00716 -0.03299 -0.03350
F16 0.00258 -0.00855 -0.01849
F17 0.00869 -0.02545 -0.02738
F18 -0.05716 0.01190 -0.10756
F19 0.00066 -0.00010 0.00743
F20 -0.00158 0.00543 0.00662
V1 0.00319 0.00260 -0.05187
Co1 0.03388 0.02425 0.36140
Co2 0.00897 0.00732 -0.06366
Co3 0.02508 -0.00912 0.06978
Co4 0.00023 -0.00204 -0.01388
Co5 -0.02248 0.03337 -0.02195

Co2 moved by 0.01500 0.00000 0.00000
F1 0.02026 0.00057 0.00169
F2 0.09688 -0.05043 0.03491
F3 0.09251 -0.05975 0.04076
F4 -0.00065 -0.00018 0.00168
F5 -0.00472 0.00333 0.00176
F6 -0.00171 -0.00077 0.00184
F7 0.00067 0.00047 0.00187
F8 0.00233 -0.00096 -0.00420
F9 0.00227 0.00023 -0.00252
F10 0.00171 -0.00159 -0.00008
F11 0.00140 -0.00211 0.00117
F12 0.02585 0.04567 0.01600
F13 0.02033 0.04135 0.01407
F14 0.00070 0.00201 0.00154
F15 0.00118 -0.00370 -0.00490
F16 -0.00087 -0.00085 0.00093
F17 -0.00089 0.00451 0.00241
F18 0.02546 0.00504 -0.02206
F19 -0.00993 0.00442 0.00056
F20 0.00192 -0.00206 -0.00113
V1 -0.01592 0.00602 -0.00744
Co1 -0.01212 0.00131 -0.00760
Co2 -0.33930 0.04570 -0.04878
Co3 0.00578 0.00021 0.00248
Co4 0.08645 -0.03897 -0.02235
Co5 0.00042 0.00056 -0.00262

Co2 moved by -0.01500 0.00000 0.00000
F1 -0.01912 -0.00204 -0.00443
F2 -0.10383 0.05931 -0.03658
F3 -0.08635 0.05178 -0.03953
F4 0.00026 0.00093 -0.00018
F5 0.00887 -0.00355 -0.00063
F6 0.00103 0.00079 -0.00116
F7 0.00089 -0.00070 0.00163
F8 0.00067 -0.00005 0.00223
F9 -0.00724 -0.00353 0.00250
F10 0.00078 -0.00212 -0.00270
F11 -0.00271 0.00019 -0.00440
F12 -0.02656 -0.04441 -0.01452
F13 -0.01903 -0.04279 -0.01516
F14 0.00072 0.00218 0.00079
F15 -0.00565 0.00436 0.00334
F16 0.00003 -0.00148 -0.00093
F17 0.00449 -0.00516 -0.00192
F18 -0.03019 -0.00426 0.01835
F19 0.00629 -0.00453 -0.00679
F20 -0.00325 0.00610 0.00237
V1 0.02097 -0.00467 0.01245
Co1 0.00979 -0.00200 0.01110
Co2 0.34139 -0.04556 0.04958
Co3 -0.00625 0.00093 -0.00208
Co4 -0.08635 0.03992 0.02504
Co5 0.00038 0.00038 0.00165

Co2 moved by 0.00014 0.01500 -0.00002
F1 0.00598 0.00918 0.00000
F2 -0.07147 0.04870 -0.02190
F3 -0.06475 0.04678 -0.02754
F4 -0.00045 0.00027 0.00117
F5 0.00047 -0.00825 -0.00161
F6 -0.00069 -0.00031 0.00089
F7 0.00113 0.00001 0.00258
F8 0.00197 0.00155 -0.00291
F9 -0.00114 0.00011 -0.00023
F10 0.00098 -0.00055 0.00000
F11 0.00016 -0.00090 -0.00032
F12 0.02996 0.07193 0.02864
F13 0.03416 0.07788 0.03106
F14 0.00078 0.00214 0.00144
F15 -0.00073 -0.00266 0.00053
F16 -0.00036 -0.00122 0.00082
F17 0.00093 0.00168 0.00117
F18 0.00586 0.01298 -0.00520
F19 -0.00404 -0.01225 -0.00304
F20 -0.00108 0.00223 0.00234
V1 -0.00041 -0.00490 -0.00596
Co1 -0.00323 -0.00386 -0.00529
Co2 0.04239 -0.34994 0.00879
Co3 -0.00034 0.00371 0.00416
Co4 0.02387 0.10507 -0.00736
Co5 0.00003 0.00065 -0.00220

Co2 moved by -0.00014 -0.01500 0.00002
F1 -0.00474 -0.01055 -0.00315
F2 0.07010 -0.04698 0.02206
F3 0.06678 -0.04822 0.02696
F4 0.00004 0.00048 0.00034
F5 0.00354 0.00798 0.00264
F6 0.00001 0.00029 -0.00019
F7 0.00045 -0.00025 0.00097
F8 0.00106 -0.00262 0.00086
F9 -0.00386 -0.00341 0.00022
F10 0.00151 -0.00316 -0.00277
F11 -0.00147 -0.00104 -0.00289
F12 -0.03645 -0.07646 -0.02936
F13 -0.02681 -0.07276 -0.02943
F14 0.00063 0.00205 0.00089
F15 -0.00367 0.00335 -0.00208
F16 -0.00044 -0.00107 -0.00076
F17 0.00259 -0.00229 -0.00065
F18 -0.01071 -0.01254 0.00299
F19 0.00049 0.01220 -0.00319
F20 -0.00024 0.00176 -0.00111
V1 0.00545 0.00634 0.01093
Co1 0.00094 0.00313 0.00878
Co2 -0.04197 0.35025 -0.00965
Co3 -0.00014 -0.00252 -0.00370
Co4 -0.02386 -0.10421 0.01009
Co5 0.00074 0.00028 0.00123

Co2 moved by 0.00010 0.00262 0.01477
F1 -0.02535 0.00414 0.00308
F2 0.01390 -0.00285 0.02156
F3 0.02066 -0.01295 0.02329
F4 0.01063 0.00773 -0.01498
F5 0.00451 -0.00302 0.01667
F6 0.00443 0.00266 -0.01204
F7 -0.00420 0.00140 -0.01171
F8 -0.00340 -0.00469 -0.00764
F9 -0.00344 -0.00073 -0.00601
F10 0.00362 -0.00715 -0.01029
F11 -0.01202 0.00592 -0.02260
F12 0.00965 0.03441 0.03811
F13 0.01109 0.03635 0.03605
F14 -0.00076 0.00070 -0.00555
F15 -0.01165 0.01034 -0.00294
F16 -0.00022 -0.00644 -0.01728
F17 0.00987 -0.01269 -0.00888
F18 -0.04194 -0.00189 0.06385
F19 0.00045 -0.00247 0.01083
F20 -0.00299 0.00592 -0.00423
V1 0.02023 -0.01424 0.09225
Co1 0.00996 -0.00571 0.06560
Co2 -0.04405 -0.05225 -0.24552
Co3 0.00051 0.00723 0.01564
Co4 0.02409 0.01011 -0.05357
Co5 0.00643 0.00016 0.03632

Co2 moved by -0.00010 -0.00262 -0.01477
F1 0.02476 -0.00595 -0.00156
F2 -0.01043 0.00367 -0.01989
F3 -0.02318 0.01238 -0.02622
F4 -0.01101 -0.00696 0.01643
F5 -0.00034 0.00265 -0.01533
F6 -0.00515 -0.00269 0.01263
F7 0.00617 -0.00195 0.01558
F8 0.00641 0.00379 0.00566
F9 -0.00158 -0.00256 0.00594
F10 -0.00116 0.00346 0.00749
F11 0.01067 -0.00783 0.01935
F12 -0.01050 -0.03163 -0.03567
F13 -0.00906 -0.03819 -0.03787
F14 0.00217 0.00347 0.00785
F15 0.00679 -0.00915 0.00165
F16 -0.00059 0.00406 0.01686
F17 -0.00575 0.01134 0.00917
F18 0.04111 0.00412 -0.07660
F19 -0.00399 0.00238 -0.01686
F20 0.00160 -0.00182 0.00547
V1 -0.01489 0.01538 -0.08640
Co1 -0.01229 0.00526 -0.06240
Co2 0.04104 0.05118 0.25107
Co3 -0.00102 -0.00618 -0.01514
Co4 -0.02407 -0.00929 0.05592
Co5 -0.00571 0.00106 -0.03713

Co3 moved by 0.01500 0.00000 0.00000
F1 0.00076 -0.00094 0.00057
F2 0.00256 -0.00092 -0.00152
F3 -0.00220 0.00150 0.00050
F4 -0.00166 0.00046 0.00377
F5 0.03328 0.00909 -0.04586
F6 0.01997 0.01105 0.00234
F7 -0.00395 0.00400 0.00446
F8 0.03480 0.05185 0.01370
F9 -0.00307 -0.00195 0.00061
F10 0.00055 -0.00124 -0.00037
F11 0.00101 -0.00120 -0.00126
F12 0.00150 0.00281 -0.00185
F13 -0.00132 -0.00352 0.00076
F14 0.00347 0.00419 -0.00004
F15 0.06155 -0.02747 0.02693
F16 0.02376 0.01281 -0.02809
F17 0.05457 -0.01616 0.03347
F18 -0.00896 0.00469 -0.00070
F19 -0.00068 -0.00014 -0.00073
F20 -0.00107 0.00264 0.00129
V1 0.00501 0.00050 -0.00287
Co1 0.07297 -0.04072 -0.01739
Co2 0.00609 -0.00013 0.00125
Co3 -0.26937 0.00356 0.02631
Co4 -0.01014 0.00179 -0.01311
Co5 -0.01945 -0.01651 -0.00216

Co3 moved by -0.01500 0.00000 0.00000
F1 0.00026 -0.00045 -0.00372
F2 0.00003 0.00191 0.00260
F3 0.00023 -0.00193 -0.00258
F4 0.00131 0.00029 -0.00233
F5 -0.02802 -0.00979 0.04873
F6 -0.02142 -0.01215 -0.00217
F7 0.00574 -0.00433 -0.00063
F8 -0.03153 -0.04999 -0.01507
F9 -0.00199 -0.00140 -0.00058
F10 0.00194 -0.00249 -0.00241
F11 -0.00235 -0.00072 -0.00194
F12 -0.00191 0.00090 0.00371
F13 0.00280 0.00022 -0.00222
F14 -0.00210 -0.00008 0.00239
F15 -0.06041 0.02367 -0.02641
F16 -0.02511 -0.01521 0.02703
F17 -0.05651 0.01942 -0.03608
F18 0.00435 -0.00406 -0.00251
F19 -0.00297 0.00009 -0.00550
F20 -0.00028 0.00144 -0.00002
V1 0.00020 0.00082 0.00797
Co1 -0.07541 0.04010 0.02067
Co2 -0.00595 0.00017 -0.00024
Co3 0.26879 -0.00351 -0.02546
Co4 0.01001 -0.00092 0.01544
Co5 0.02032 0.01799 0.00132

Co3 moved by 0.00014 0.01500 -0.00002
F1 0.00042 -0.00061 -0.00254
F2 0.00275 -0.00248 0.00109
F3 -0.00151 0.00110 -0.00099
F4 0.00084 0.00110 0.00006
F5 0.01468 0.01567 -0.02956
F6 0.00518 0.02372 0.00835
F7 0.00111 -0.00923 0.00436
F8 0.04257 0.10433 0.02779
F9 -0.00243 -0.00157 -0.00015
F10 0.00111 -0.00148 -0.00126
F11 -0.00143 0.00010 -0.00311
F12 0.00047 0.00440 -0.00156
F13 0.00036 -0.00254 -0.00072
F14 0.00038 -0.00158 -0.00008
F15 -0.03597 0.02655 -0.01531
F16 0.00300 0.01555 0.00261
F17 -0.03610 0.02952 -0.01708
F18 -0.00297 -0.00840 -0.00582
F19 -0.00170 0.00018 -0.00301
F20 -0.00064 0.00210 0.00054
V1 0.00291 -0.00047 0.00381
Co1 0.02142 0.09685 -0.00599
Co2 -0.00021 0.00312 0.00668
Co3 -0.00172 -0.29908 0.01178
Co4 -0.00276 -0.00194 -0.00611
Co5 -0.00975 0.00510 0.02623

Co3 moved by -0.00014 -0.01500 0.00002
F1 0.00061 -0.00078 -0.00060
F2 -0.00020 0.00346 -0.00002
F3 -0.00045 -0.00154 -0.00106
F4 -0.00122 -0.00036 0.00141
F5 -0.00995 -0.01522 0.03018
F6 -0.00813 -0.02769 -0.00959
F7 0.00040 0.00895 -0.00076
F8 -0.03342 -0.09519 -0.02736
F9 -0.00263 -0.00178 0.00018
F10 0.00138 -0.00225 -0.00154
F11 0.00009 -0.00204 -0.00011
F12 -0.00096 -0.00066 0.00346
F13 0.00117 -0.00074 -0.00073
F14 0.00101 0.00574 0.00244
F15 0.03445 -0.02736 0.01453
F16 -0.00433 -0.01794 -0.00178
F17 0.03723 -0.02922 0.01661
F18 -0.00143 0.00901 0.00289
F19 -0.00196 -0.00025 -0.00325
F20 -0.00071 0.00197 0.00074
V1 0.00232 0.00180 0.00133
Co1 -0.02383 -0.09741 0.00934
Co2 0.00039 -0.00312 -0.00575
Co3 -0.00328 0.29346 -0.01154
Co4 0.00270 0.00286 0.00848
Co5 0.01073 -0.00369 -0.02751

Co3 moved by 0.00010 0.00262 0.01477
F1 -0.00434 0.00157 -0.02712
F2 -0.00441 0.00530 -0.00390
F3 0.00141 -0.00488 -0.00860
F4 0.00939 0.00380 -0.01533
F5 -0.06678 -0.02774 0.15094
F6 -0.00181 0.01304 0.03384
F7 0.00924 -0.00736 0.01768
F8 0.01286 0.03168 0.02230
F9 0.00142 0.00095 -0.00583
F10 0.00356 -0.00483 -0.00819
F11 -0.01246 0.00343 -0.02140
F12 -0.00661 -0.00453 -0.00700
F13 0.00442 0.00291 -0.00793
F14 -0.00186 -0.00104 -0.00405
F15 0.01017 0.00116 0.02167
F16 -0.03962 -0.02382 0.10486
F17 0.01781 0.00051 0.03065
F18 0.00302 -0.00283 0.02117
F19 -0.00539 0.00080 -0.01812
F20 0.00079 -0.00258 -0.00604
V1 0.00233 -0.00171 0.06133
Co1 0.02051 0.00860 -0.06814
Co2 0.00234 0.00449 0.01617
Co3 0.02574 -0.03813 -0.39265
Co4 0.01108 -0.00666 0.06654
Co5 0.00720 0.04784 0.04715

Co3 moved by -0.00010 -0.00262 -0.01477
F1 0.00534 -0.00295 0.02388
F2 0.00686 -0.00395 0.00500
F3 -0.00327 0.00408 0.00650
F4 -0.00977 -0.00305 0.01680
F5 0.06464 0.02387 -0.13563
F6 0.00055 -0.01442 -0.03346
F7 -0.00762 0.00710 -0.01415
F8 -0.00950 -0.03261 -0.02514
F9 -0.00645 -0.00427 0.00582
F10 -0.00109 0.00112 0.00541
F11 0.01116 -0.00533 0.01822
F12 0.00625 0.00827 0.00891
F13 -0.00313 -0.00628 0.00644
F14 0.00321 0.00514 0.00636
F15 -0.01562 0.00047 -0.02348
F16 0.04306 0.02150 -0.11723
F17 -0.01393 -0.00122 -0.02956
F18 -0.00756 0.00350 -0.02404
F19 0.00179 -0.00088 0.01195
F20 -0.00214 0.00661 0.00729
V1 0.00292 0.00304 -0.05615
Co1 -0.02289 -0.00937 0.07144
Co2 -0.00217 -0.00437 -0.01529
Co3 -0.02317 0.04384 0.39245
Co4 -0.01116 0.00739 -0.06375
Co5 -0.00630 -0.04720 -0.04856

Co4 moved by 0.01500 0.00000 0.00000
F1 -0.00478 -0.00178 -0.00479
F2 0.01107 -0.01904 -0.01538
F3 0.01553 -0.02521 -0.01255
F4 -0.00001 0.00032 -0.00125
F5 0.01864 0.00130 0.00555
F6 -0.00042 -0.00147 -0.00154
F7 -0.00032 0.00035 0.00021
F8 0.00359 0.00099 0.00088
F9 -0.00404 -0.00230 0.00091
F10 0.00069 -0.00138 -0.00193
F11 -0.00194 -0.00044 -0.00337
F12 0.04637 0.02230 -0.03086
F13 0.06182 0.02230 -0.01705
F14 0.00062 0.00187 0.00020
F15 0.00038 -0.00089 0.00052
F16 0.00045 -0.00242 -0.00268
F17 -0.00093 0.00231 -0.00044
F18 -0.00680 -0.00164 -0.00207
F19 0.04522 -0.00945 0.11207
F20 -0.00155 0.00307 0.00110
V1 0.01047 0.00000 0.00655
Co1 0.00237 -0.00091 0.00148
Co2 0.08643 0.02307 0.02011
Co3 -0.01037 -0.00207 0.01219
Co4 -0.27310 -0.01000 -0.07236
Co5 0.00061 0.00114 0.00452

Co4 moved by -0.01500 0.00000 0.00000
F1 0.00580 0.00037 0.00161
F2 -0.00786 0.01834 0.01601
F3 -0.01846 0.02723 0.01106
F4 -0.00035 0.00046 0.00272
F5 -0.01439 -0.00153 -0.00504
F6 -0.00029 0.00141 0.00221
F7 0.00191 -0.00060 0.00335
F8 -0.00054 -0.00195 -0.00289
F9 -0.00100 -0.00103 -0.00092
F10 0.00180 -0.00236 -0.00088
F11 0.00060 -0.00148 0.00009
F12 -0.04238 -0.01495 0.03020
F13 -0.06702 -0.03031 0.01696
F14 0.00078 0.00234 0.00212
F15 -0.00478 0.00156 -0.00207
F16 -0.00125 0.00009 0.00257
F17 0.00448 -0.00292 0.00093
F18 0.00229 0.00233 -0.00075
F19 -0.05013 0.00924 -0.11595
F20 0.00020 0.00095 0.00012
V1 -0.00527 0.00134 -0.00122
Co1 -0.00476 0.00020 0.00181
Co2 -0.08641 -0.02311 -0.01943
Co3 0.00977 0.00317 -0.01141
Co4 0.27707 0.01136 0.07424
Co5 0.00019 -0.00015 -0.00543

Co4 moved by 0.00014 0.01500 -0.00002
F1 0.00157 -0.00503 -0.00294
F2 0.00048 0.03930 0.02398
F3 -0.01124 0.04490 0.01321
F4 -0.00049 0.00019 0.00114
F5 0.00091 0.00754 0.00019
F6 -0.00028 0.00041 0.00078
F7 0.00110 -0.00044 0.00228
F8 0.00080 -0.00231 0.00026
F9 -0.00399 -0.00334 0.00041
F10 0.00145 -0.00249 -0.00149
F11 -0.00045 -0.00143 -0.00108
F12 0.03223 0.02962 -0.01852
F13 0.03774 0.02452 -0.00726
F14 0.00076 0.00222 0.00144
F15 -0.00296 0.00225 -0.00163
F16 -0.00054 -0.00074 0.00049
F17 0.00238 -0.00126 0.00020
F18 -0.00088 -0.00543 -0.00322
F19 -0.01181 0.00837 -0.02447
F20 -0.00002 0.00131 -0.00036
V1 0.00368 0.00612 0.00424
Co1 -0.00082 0.00186 0.00374
Co2 -0.03856 0.10524 -0.00794
Co3 0.00098 -0.00188 -0.00626
Co4 -0.01214 -0.24979 0.02437
Co5 0.00011 0.00029 -0.00153

Co4 moved by -0.00014 -0.01500 0.00002
F1 -0.00059 0.00364 -0.00030
F2 0.00534 -0.04427 -0.02522
F3 0.00545 -0.03931 -0.01415
F4 0.00012 0.00059 0.00033
F5 0.00343 -0.00785 0.00106
F6 -0.00042 -0.00048 -0.00010
F7 0.00046 0.00021 0.00123
F8 0.00228 0.00132 -0.00230
F9 -0.00102 0.00002 -0.00043
F10 0.00105 -0.00126 -0.00132
F11 -0.00088 -0.00048 -0.00220
F12 -0.02998 -0.02443 0.01928
F13 -0.03912 -0.02914 0.00626
F14 0.00065 0.00198 0.00089
F15 -0.00135 -0.00170 0.00002
F16 -0.00025 -0.00158 -0.00048
F17 0.00106 0.00078 0.00032
F18 -0.00356 0.00608 0.00050
F19 0.00720 -0.00785 0.01544
F20 -0.00133 0.00279 0.00161
V1 0.00151 -0.00486 0.00113
Co1 -0.00157 -0.00255 -0.00050
Co2 0.03864 -0.10518 0.00863
Co3 -0.00157 0.00296 0.00715
Co4 0.01378 0.24991 -0.01745
Co5 0.00067 0.00064 0.00060

Co4 moved by 0.00010 0.00262 0.01477
F1 -0.00322 -0.00208 0.00294
F2 -0.00332 0.02721 0.03256
F3 0.00175 0.00824 0.02084
F4 0.00708 0.00383 -0.01331
F5 0.02633 0.00242 0.02584
F6 0.00044 -0.00365 -0.01071
F7 -0.00719 0.00378 -0.01328
F8 0.00675 0.00403 -0.00505
F9 0.00257 0.00125 -0.00450
F10 0.00315 -0.00394 -0.00653
F11 -0.00907 0.00322 -0.01739
F12 -0.01929 -0.00536 0.03132
F13 0.00263 0.00814 0.01816
F14 -0.00081 0.00017 -0.00582
F15 0.00635 -0.00874 -0.00895
F16 0.00102 -0.00764 -0.01788
F17 -0.00547 0.00865 -0.00449
F18 -0.00304 -0.00242 0.01168
F19 0.11646 -0.02092 0.30893
F20 0.00288 -0.00756 -0.00638
V1 -0.00495 0.00720 0.04047
Co1 -0.00240 -0.00012 0.01725
Co2 -0.02958 0.01007 -0.05399
Co3 -0.01413 -0.00680 0.06534
Co4 -0.08141 -0.02105 -0.44300
Co5 0.00647 0.00206 0.03595

Co4 moved by -0.00010 -0.00262 -0.01477
F1 0.00419 0.00064 -0.00580
F2 0.00661 -0.02742 -0.03130
F3 -0.00381 -0.00862 -0.02308
F4 -0.00749 -0.00312 0.01476
F5 -0.02454 -0.00215 -0.03101
F6 -0.00117 0.00365 0.01133
F7 0.00907 -0.00425 0.01711
F8 -0.00381 -0.00493 0.00304
F9 -0.00756 -0.00457 0.00452
F10 -0.00069 0.00025 0.00376
F11 0.00774 -0.00516 0.01415
F12 0.01886 0.00909 -0.02887
F13 -0.00045 -0.01101 -0.01963
F14 0.00222 0.00400 0.00811
F15 -0.01125 0.00986 0.00763
F16 -0.00186 0.00525 0.01740
F17 0.00954 -0.00988 0.00480
F18 -0.00160 0.00325 -0.01524
F19 -0.10863 0.01785 -0.29053
F20 -0.00415 0.01145 0.00756
V1 0.01014 -0.00566 -0.03541
Co1 -0.00005 -0.00052 -0.01369
Co2 0.02978 -0.01007 0.05498
Co3 0.01361 0.00806 -0.06535
Co4 0.07101 0.02487 0.42753
Co5 -0.00573 -0.00084 -0.03676

Co5 moved by 0.01500 0.00000 0.00000
F1 -0.00424 -0.00050 -0.00867
F2 0.00095 0.00085 -0.00088
F3 -0.00098 -0.00036 -0.00241
F4 0.01857 0.00504 -0.03770
F5 0.00380 0.00085 -0.00337
F6 0.00856 0.00269 0.00406
F7 0.05778 -0.02847 0.01100
F8 0.00375 0.00115 -0.00422
F9 -0.00543 -0.00252 -0.00313
F10 -0.00607 0.00037 -0.00126
F11 0.01379 -0.01615 -0.02175
F12 -0.00042 0.00142 -0.00054
F13 0.00090 -0.00149 -0.00212
F14 0.08040 0.14257 0.04320
F15 -0.00032 -0.00469 -0.00618
F16 0.02077 0.02625 0.00478
F17 -0.00243 0.00535 0.00288
F18 -0.00258 -0.00074 -0.00286
F19 -0.00215 0.00035 -0.00492
F20 -0.00543 0.00253 -0.00309
V1 0.07046 0.00504 0.03570
Co1 0.03197 -0.00093 0.02489
Co2 0.00009 -0.00033 0.00656
Co3 -0.02007 -0.00952 0.00890
Co4 0.00023 0.00016 0.00754
Co5 -0.26190 -0.12889 -0.04637

Co5 moved by -0.01500 0.00000 0.00000
F1 0.00527 -0.00089 0.00556
F2 0.00160 0.00012 0.00200
F3 -0.00094 -0.00008 0.00036
F4 -0.01799 -0.00333 0.03647
F5 0.00034 -0.00115 0.00449
F6 -0.00981 -0.00273 -0.00258
F7 -0.05058 0.02485 -0.00427
F8 -0.00067 -0.00211 0.00212
F9 0.00043 -0.00080 0.00317
F10 0.00853 -0.00400 -0.00147
F11 -0.01844 0.01677 0.01723
F12 -0.00016 0.00222 0.00246
F13 0.00070 -0.00172 0.00071
F14 -0.07870 -0.14356 -0.04231
F15 -0.00405 0.00527 0.00455
F16 -0.02187 -0.02827 -0.00456
F17 0.00593 -0.00594 -0.00244
F18 -0.00193 0.00141 0.00008
F19 -0.00153 -0.00044 -0.00135
F20 0.00414 0.00146 0.00444
V1 -0.06555 -0.00357 -0.03109
Co1 -0.03421 0.00014 -0.02104
Co2 0.00003 0.00037 -0.00586
Co3 0.01967 0.01062 -0.00863
Co4 -0.00015 0.00072 -0.00492
Co5 0.25995 0.13465 0.04688

Co5 moved by 0.00014 0.01500 -0.00002
F1 0.00145 -0.00079 0.00144
F2 0.00135 0.00053 0.00065
F3 -0.00105 -0.00032 -0.00105
F4 0.01586 0.01536 -0.02807
F5 0.00485 -0.00086 -0.00054
F6 0.00366 0.02048 0.00559
F7 -0.01754 0.01746 0.01084
F8 -0.00321 -0.00811 -0.00065
F9 -0.00557 -0.00525 0.00265
F10 0.00486 -0.01267 -0.00385
F11 -0.01874 0.02021 0.00526
F12 0.00011 0.00215 0.00113
F13 0.00047 -0.00183 -0.00083
F14 0.13725 0.26596 0.07386
F15 -0.01389 0.01526 0.00215
F16 0.03700 0.08268 0.00886
F17 0.01537 -0.01878 0.00004
F18 -0.00437 0.00162 -0.00329
F19 -0.00196 0.00026 -0.00423
F20 -0.00394 0.00706 0.00336
V1 0.00010 0.01834 -0.02897
Co1 -0.00641 0.00406 -0.03188
Co2 0.00010 0.00019 0.00011
Co3 -0.01774 0.00500 0.04807
Co4 0.00064 0.00026 0.00272
Co5 -0.12864 -0.42827 -0.06337

Co5 moved by -0.00014 -0.01500 0.00002
F1 -0.00043 -0.00056 -0.00465
F2 0.00119 0.00061 0.00046
F3 -0.00088 -0.00026 -0.00104
F4 -0.01577 -0.01500 0.02903
F5 -0.00048 0.00040 0.00245
F6 -0.00434 -0.02044 -0.00511
F7 0.02070 -0.01811 -0.00613
F8 0.00611 0.00725 -0.00133
F9 0.00064 0.00201 -0.00262
F10 -0.00251 0.00926 0.00123
F11 0.01585 -0.02154 -0.00909
F12 -0.00046 0.00162 0.00084
F13 0.00093 -0.00150 -0.00066
F14 -0.14932 -0.28215 -0.07898
F15 0.00871 -0.01389 -0.00349
F16 -0.03493 -0.07778 -0.00529
F17 -0.01086 0.01712 0.00003
F18 -0.00043 -0.00079 -0.00018
F19 -0.00171 -0.00033 -0.00204
F20 0.00265 -0.00300 -0.00205
V1 0.00474 -0.01769 0.03399
Co1 0.00388 -0.00427 0.03529
Co2 -0.00002 -0.00017 0.00094
Co3 0.01708 -0.00402 -0.04716
Co4 -0.00064 0.00061 -0.00025
Co5 0.14032 0.44264 0.06583

Co5 moved by 0.00010 0.00262 0.01477
F1 -0.00195 0.00290 -0.02466
F2 0.00069 0.00039 -0.00634
F3 -0.00226 0.00044 -0.00856
F4 -0.02462 -0.01238 0.07508
F5 0.00216 0.00036 -0.02359
F6 -0.00342 0.00244 0.02808
F7 0.03159 -0.01374 0.03999
F8 0.00018 -0.00073 -0.00630
F9 0.00268 0.00234 -0.00358
F10 0.00228 0.00305 -0.00161
F11 0.01194 -0.00725 0.02319
F12 0.00016 0.00179 -0.00612
F13 0.00064 -0.00197 -0.00779
F14 0.06585 0.12577 0.05096
F15 -0.00568 0.00370 -0.00591
F16 0.02192 0.05609 0.03488
F17 0.00717 -0.00653 -0.00037
F18 -0.00293 0.00379 -0.02507
F19 -0.00526 0.00017 -0.01805
F20 0.00004 0.00372 -0.00435
V1 -0.02105 -0.03203 0.03543
Co1 -0.00646 -0.01675 0.02052
Co2 -0.00202 -0.00158 0.03741
Co3 -0.00507 0.02817 0.05206
Co4 0.00507 -0.00066 0.03813
Co5 -0.07163 -0.14151 -0.29344

Co5 moved by -0.00010 -0.00262 -0.01477
F1 0.00291 -0.00429 0.02132
F2 0.00186 0.00055 0.00743
F3 0.00032 -0.00085 0.00650
F4 0.02852 0.01572 -0.07913
F5 0.00190 -0.00070 0.02459
F6 0.00098 -0.00257 -0.02386
F7 -0.02895 0.01274 -0.03622
F8 0.00283 -0.00031 0.00420
F9 -0.00760 -0.00563 0.00350
F10 0.00013 -0.00675 -0.00120
F11 -0.01363 0.00547 -0.02665
F12 -0.00078 0.00185 0.00805
F13 0.00103 -0.00122 0.00633
F14 -0.06609 -0.12414 -0.04691
F15 0.00120 -0.00290 0.00438
F16 -0.02149 -0.05476 -0.03401
F17 -0.00353 0.00572 0.00090
F18 -0.00166 -0.00306 0.02209
F19 0.00159 -0.00022 0.01185
F20 -0.00131 0.00016 0.00555
V1 0.02645 0.03358 -0.02965
Co1 0.00396 0.01595 -0.01742
Co2 0.00210 0.00160 -0.03653
Co3 0.00462 -0.02639 -0.05095
Co4 -0.00500 0.00150 -0.03551
Co5 0.06966 0.13896 0.29138
```

### The modes' shifts

Each relaxed mode's eigenvector was applied to the two cells' dynamical matrices, which gives its frequency in each to first order and keeps the modes paired. The bulk modulus from the two cells is 0.9648/0.02400 = 40.2 GPa. For the highest mode the slope is (784.63 − 783.61)/0.9648 = 1.05 cm⁻¹ per GPa, and its Grüneisen parameter, the modulus times the slope over the frequency, is 40.2 × 1.05/784.2 = 0.05. An error bar is half the difference between the slopes from squeezing and from stretching, so it holds both the noise and the curvature.

| cm⁻¹ | Symmetry | Squeezed | Stretched | Slope (cm⁻¹ per GPa) | Grüneisen parameter | Kinetic energy and motion |
| --- | --- | --- | --- | --- | --- | --- |
| 56.51 | A | 57.62 | 55.63 | 2.06 ± 0.21 | 1.47 | F 50%, Co 48% |
| 58.71 | A | 59.91 | 57.67 | 2.32 ± 0.13 | 1.59 | F 50%, Co 47% |
| 65.98 | A | 67.17 | 64.93 | 2.32 ± 0.11 | 1.42 | F 57%, Co 25%, V 18% |
| 80.65 | A | 81.61 | 79.22 | 2.47 ± 0.53 | 1.23 | F 62%, Co 27% |
| 91.39 | A | 92.64 | 90.21 | 2.52 ± 0.04 | 1.11 | F 84% |
| 99.19 | A | 101.42 | 97.03 | 4.55 ± 0.01 | 1.84 | F 77% |
| 112.43 | A | 114.61 | 110.20 | 4.58 ± 0.13 | 1.64 | F 76%, Co 21% |
| 116.77 | A | 119.45 | 114.31 | 5.32 ± 0.15 | 1.83 | F 86% |
| 119.51 | A | 120.88 | 118.32 | 2.66 ± 0.15 | 0.89 | F 66%, Co 32% |
| 130.93 | A | 132.95 | 129.22 | 3.86 ± 0.26 | 1.19 | F 84%, Co 16% |
| 132.47 | A | 134.89 | 130.45 | 4.60 ± 0.34 | 1.40 | F 81%, Co 18% |
| 138.67 | A | 141.27 | 136.24 | 5.21 ± 0.10 | 1.51 | F 88% |
| 141.23 | A | 143.69 | 139.07 | 4.78 ± 0.24 | 1.36 | F 86% |
| 143.03 | A | 145.21 | 141.23 | 4.12 ± 0.33 | 1.16 | F 74%, Co 22% |
| 152.64 | A | 155.13 | 150.52 | 4.78 ± 0.32 | 1.26 | F 90% |
| 157.03 | A | 157.94 | 155.93 | 2.08 ± 0.22 | 0.53 | F 88% |
| 160.63 | A | 162.76 | 158.71 | 4.20 ± 0.15 | 1.05 | F 81%, Co 18% |
| 166.77 | A | 169.06 | 164.65 | 4.57 ± 0.10 | 1.10 | F 64%, Co 34% |
| 170.24 | A | 172.22 | 168.10 | 4.27 ± 0.23 | 1.01 | F 93% |
| 173.10 | A | 174.08 | 172.41 | 1.73 ± 0.29 | 0.40 | F 86% |
| 181.40 | A | 182.55 | 180.58 | 2.05 ± 0.32 | 0.45 | F 80%, Co 19% |
| 182.22 | A | 183.56 | 181.07 | 2.58 ± 0.18 | 0.57 | F 71%, Co 29% |
| 187.02 | A | 188.31 | 185.75 | 2.66 ± 0.03 | 0.57 | F 87% |
| 194.32 | A | 196.52 | 192.54 | 4.13 ± 0.37 | 0.85 | F 85% |
| 200.23 | A | 201.08 | 199.44 | 1.70 ± 0.05 | 0.34 | F 77%, Co 22% |
| 207.91 | A | 209.10 | 206.78 | 2.40 ± 0.02 | 0.46 | F 71%, Co 26% |
| 215.30 | A | 216.14 | 214.56 | 1.63 ± 0.08 | 0.31 | F 77%, Co 23% |
| 220.02 | A | 221.24 | 219.14 | 2.17 ± 0.32 | 0.40 | F 84%, Co 15% |
| 227.27 | A | 228.17 | 226.54 | 1.69 ± 0.16 | 0.30 | F 63%, Co 35% |
| 231.19 | A | 232.42 | 230.34 | 2.16 ± 0.37 | 0.38 | F 63%, Co 37% |
| 235.55 | A | 236.83 | 234.12 | 2.81 ± 0.20 | 0.48 | F 85% |
| 237.55 | A | 239.21 | 235.96 | 3.37 ± 0.02 | 0.57 | F 79%, Co 19% |
| 241.94 | A | 243.51 | 240.39 | 3.23 ± 0.03 | 0.54 | F 82% |
| 246.69 | A | 247.57 | 244.44 | 3.24 ± 1.47 | 0.53 | F 91% |
| 254.95 | A | 256.97 | 253.07 | 4.05 ± 0.09 | 0.64 | F 78%, Co 20% |
| 265.14 | A | 267.58 | 262.62 | 5.14 ± 0.17 | 0.78 | F 87% |
| 269.57 | A | 272.01 | 267.19 | 4.99 ± 0.02 | 0.74 | F 75%, Co 24% |
| 274.23 | A | 276.68 | 271.85 | 5.01 ± 0.01 | 0.73 | F 78%, Co 19% |
| 282.72 | A | 285.30 | 280.28 | 5.20 ± 0.07 | 0.74 | F 79%, Co 18% |
| 286.67 | A | 288.46 | 284.77 | 3.83 ± 0.17 | 0.54 | F 87% |
| 289.80 | A | 291.09 | 288.63 | 2.55 ± 0.08 | 0.35 | F 77% |
| 299.59 | A | 302.62 | 296.71 | 6.12 ± 0.06 | 0.82 | F 92% |
| 313.65 | A | 315.11 | 312.16 | 3.06 ± 0.07 | 0.39 | F 72%, V 22% |
| 323.35 | A | 325.66 | 320.91 | 4.92 ± 0.21 | 0.61 | F 80% |
| 324.09 | A | 325.70 | 322.48 | 3.34 ± 0.06 | 0.41 | F 84% |
| 325.24 | A | 327.31 | 323.22 | 4.24 ± 0.02 | 0.52 | F 93% |
| 330.87 | A | 333.62 | 328.16 | 5.65 ± 0.05 | 0.69 | F 91% |
| 340.66 | A | 343.50 | 337.98 | 5.72 ± 0.07 | 0.68 | F 82%, Co 15% |
| 346.05 | A | 348.15 | 344.12 | 4.17 ± 0.11 | 0.48 | F 82% |
| 361.94 | A | 364.71 | 359.26 | 5.65 ± 0.02 | 0.63 | F 87% |
| 376.32 | A | 379.79 | 372.77 | 7.27 ± 0.19 | 0.78 | F 51%, Co 48%; stretches Co–F |
| 381.75 | A | 385.72 | 377.71 | 8.30 ± 0.20 | 0.87 | Co 58%, F 42%; stretches Co–F |
| 388.34 | A | 392.41 | 384.29 | 8.42 ± 0.11 | 0.87 | F 64%, Co 35%; stretches Co–F |
| 394.24 | A | 397.53 | 390.92 | 6.85 ± 0.15 | 0.70 | Co 65%, F 35%; stretches Co–F |
| 394.90 | A | 398.30 | 391.45 | 7.10 ± 0.17 | 0.72 | F 74%, Co 26%; stretches Co–F |
| 413.98 | A | 416.50 | 411.20 | 5.49 ± 0.36 | 0.53 | F 63%, Co 37%; stretches Co–F |
| 417.80 | A | 418.38 | 416.72 | 1.72 ± 0.56 | 0.17 | F 86%; stretches Co–F |
| 448.28 | A | 451.07 | 445.55 | 5.72 ± 0.03 | 0.51 | F 92%; stretches Co–F |
| 470.99 | A | 474.72 | 467.20 | 7.80 ± 0.19 | 0.67 | F 94%; stretches Co–F and V–F |
| 498.16 | A | 500.85 | 495.35 | 5.70 ± 0.22 | 0.46 | F 83%, Co 17%; stretches Co–F |
| 506.99 | A | 511.01 | 502.71 | 8.60 ± 0.40 | 0.68 | F 84%, Co 15%; stretches Co–F |
| 514.07 | A | 517.13 | 510.77 | 6.60 ± 0.36 | 0.52 | F 83%, Co 17%; stretches Co–F |
| 519.14 | A | 522.50 | 515.55 | 7.19 ± 0.35 | 0.56 | F 85%, Co 15%; stretches Co–F |
| 536.03 | A | 538.49 | 533.38 | 5.29 ± 0.28 | 0.40 | F 75%, Co 18%; stretches Co–F |
| 550.89 | A | 553.19 | 548.38 | 4.99 ± 0.31 | 0.36 | F 89%; stretches Co–F and V–F |
| 561.27 | A | 562.52 | 559.69 | 2.94 ± 0.39 | 0.21 | F 75%, Co 24%; stretches Co–F |
| 563.57 | A | 565.61 | 561.51 | 4.25 ± 0.10 | 0.30 | F 92%; stretches Co–F |
| 605.29 | A | 607.33 | 603.04 | 4.44 ± 0.29 | 0.29 | F 94%; stretches Co–F |
| 617.24 | A | 618.84 | 615.43 | 3.54 ± 0.27 | 0.23 | F 94%; stretches Co–F |
| 643.59 | A | 645.31 | 641.72 | 3.71 ± 0.21 | 0.23 | F 72%, V 18%; stretches Co–F and V–F |
| 697.02 | A | 697.54 | 696.38 | 1.21 ± 0.15 | 0.07 | F 95%; stretches V–F |
| 700.31 | A | 701.52 | 698.88 | 2.73 ± 0.27 | 0.16 | F 76%, Co 24%; stretches Co–F |
| 719.22 | A | 720.30 | 718.17 | 2.21 ± 0.02 | 0.12 | F 76%, Co 24%; stretches Co–F |
| 773.75 | A | 774.56 | 772.86 | 1.77 ± 0.12 | 0.09 | F 70%, V 30%; stretches V–F |
| 784.18 | A | 784.63 | 783.61 | 1.05 ± 0.14 | 0.05 | F 61%, V 38%; stretches V–F |

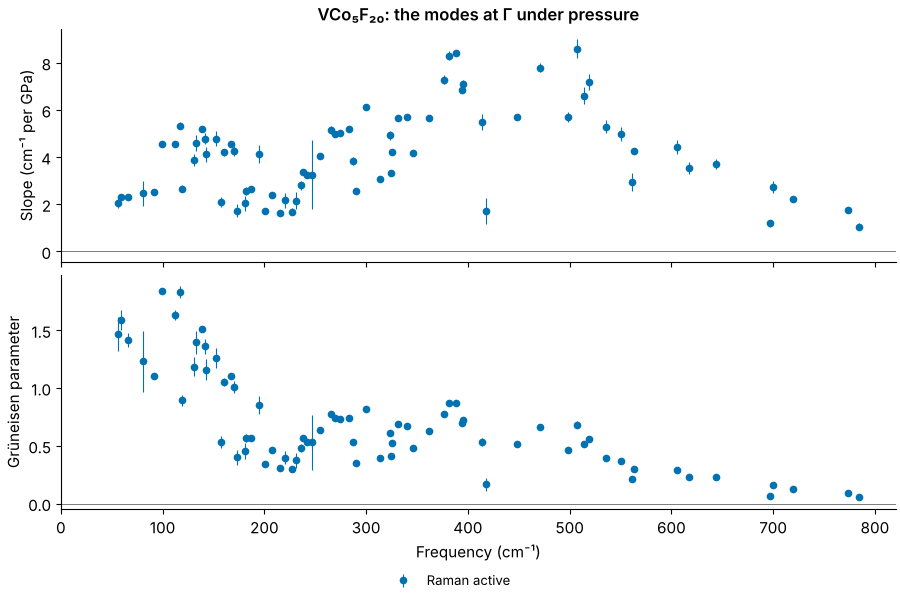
The slope with pressure (top) and the Grüneisen parameter (bottom) of each mode at Γ of polymorph S9 of VCo5F20. An error bar is half the difference between the slopes from squeezing and from stretching.

The error bars are numerical, and rounded up. They leave out the functional's own error, which is usually the larger, and all effects of temperature.


```
Our DFT code, r²SCAN+rVV10+U with spin, the forces in the squeezed cell: 26 atoms (P1 at rest), 5×5×2 k-points, 500 eV, 13 s (median of 157 runs) on one NVIDIA GB200 GPU
Our DFT code, r²SCAN+rVV10+U with spin, the forces in the stretched cell: 26 atoms (P1 at rest), 5×5×2 k-points, 500 eV, 14 s (median of 157 runs) on one NVIDIA GB200 GPU
```

## The linear electro-optic effect: polymorph S9 of VCo5F20

The modes are from r²SCAN+rVV10 with a Hubbard U of 4.9 eV on Co, and the response to a field from HSE06, in our DFT code. The log of the vibrations tells of the spins and the U.

A field changes the inverse of ε∞ by r times the field, which is the linear electro-optic effect. In a field too fast for the crystal to change its shape, r has two parts. The electrons' is −4d/n⁴ along a principal axis, from the second-harmonic tensor d that was calculated for the second harmonics, in HSE06. In pm/V, with the light's pairs xx, yy, zz, yz, xz and xy as rows and the field along x, y and z as columns, it is:

```
 0.347   0.180   0.008
-0.011  -0.332   0.120
-0.248  -0.082   0.108
-0.131   0.117  -0.090
-0.003  -0.124  -0.258
 0.180  -0.020  -0.125
```

The ions' part comes from modes that both carry a dipole p and have a Raman tensor R. A field E moves the mode by p·E/ω², which changes ε∞ by 4πR/V times that. The dipoles and tensors are those calculated for the infrared and Raman spectra. The tensors are from frozen modes in HSE06, in version 0.2.0. Each mode gives the following to r₅₁, the largest entry of the whole, and to its own largest entry, in pm/V:

| cm⁻¹ | Symmetry | Size of p (e/√amu) | Size of R (Å²/√amu) | To r₅₁ | Its largest |
| --- | --- | --- | --- | --- | --- |
| 56.5 | A | 0.0115 | 0.220 | -0.0067 | 0.0463 |
| 58.7 | A | 0.0397 | 0.103 | -0.0006 | 0.0874 |
| 66.0 | A | 0.0346 | 0.132 | -0.0066 | 0.0813 |
| 80.7 | A | 0.0749 | 0.167 | 0.1559 | 0.1559 |
| 91.4 | A | 0.0561 | 0.282 | 0.0828 | 0.1067 |
| 99.2 | A | 0.0814 | 0.186 | -0.0008 | 0.1589 |
| 112.4 | A | 0.1152 | 0.388 | 0.0039 | 0.3508 |
| 116.8 | A | 0.0574 | 0.301 | 0.0388 | 0.0864 |
| 119.5 | A | 0.0990 | 0.293 | -0.0222 | 0.1372 |
| 130.9 | A | 0.1397 | 0.326 | 0.0323 | 0.2285 |
| 132.5 | A | 0.1356 | 0.590 | 0.0186 | 0.3325 |
| 138.7 | A | 0.4575 | 0.215 | 0.0167 | 0.4394 |
| 141.2 | A | 0.2451 | 0.511 | 0.2592 | 0.4002 |
| 143.0 | A | 0.2451 | 0.570 | 0.0311 | 0.4601 |
| 152.6 | A | 0.1672 | 0.317 | 0.0148 | 0.2187 |
| 157.0 | A | 0.1960 | 0.392 | 0.0827 | 0.1767 |
| 160.6 | A | 0.0314 | 0.741 | 0.0570 | 0.0570 |
| 166.8 | A | 0.2440 | 0.189 | 0.1087 | 0.1087 |
| 170.2 | A | 0.2571 | 0.384 | -0.0365 | 0.2631 |
| 173.1 | A | 0.1775 | 0.398 | 0.0112 | 0.2192 |
| 181.4 | A | 0.2265 | 0.291 | 0.0874 | 0.1760 |
| 182.2 | A | 0.1876 | 0.388 | 0.0159 | 0.1604 |
| 187.0 | A | 0.2421 | 0.237 | -0.0136 | 0.0947 |
| 194.3 | A | 0.1685 | 0.509 | -0.1329 | 0.1485 |
| 200.2 | A | 0.2893 | 0.384 | 0.1895 | 0.1895 |
| 207.9 | A | 0.3180 | 0.263 | 0.0038 | 0.1279 |
| 215.3 | A | 0.0626 | 0.488 | 0.0265 | 0.0274 |
| 220.0 | A | 0.5046 | 0.542 | 0.0900 | 0.2836 |
| 227.3 | A | 0.3410 | 0.464 | 0.0962 | 0.2037 |
| 231.2 | A | 0.4513 | 0.345 | 0.0048 | 0.2184 |
| 235.6 | A | 0.3269 | 0.495 | -0.1204 | 0.1627 |
| 237.6 | A | 0.3707 | 0.593 | 0.1572 | 0.2738 |
| 241.9 | A | 0.2400 | 0.439 | 0.0563 | 0.0864 |
| 246.7 | A | 0.1789 | 1.319 | 0.1209 | 0.2740 |
| 254.9 | A | 0.2442 | 0.759 | 0.0103 | 0.2395 |
| 265.1 | A | 0.2776 | 0.246 | -0.0036 | 0.0941 |
| 269.6 | A | 0.2507 | 0.731 | 0.0006 | 0.2704 |
| 274.2 | A | 0.2520 | 0.485 | -0.0698 | 0.1057 |
| 282.7 | A | 0.1949 | 0.224 | 0.0127 | 0.0298 |
| 286.7 | A | 0.3276 | 0.715 | 0.2216 | 0.2216 |
| 289.8 | A | 0.2346 | 0.985 | 0.0884 | 0.2158 |
| 299.6 | A | 0.2389 | 0.510 | -0.0018 | 0.1478 |
| 313.6 | A | 0.2377 | 0.496 | -0.0023 | 0.1199 |
| 323.3 | A | 0.2218 | 0.557 | 0.0109 | 0.1045 |
| 324.1 | A | 0.3864 | 0.795 | 0.0429 | 0.1856 |
| 325.2 | A | 0.2438 | 0.883 | -0.0599 | 0.1472 |
| 330.9 | A | 0.2641 | 0.623 | -0.0178 | 0.1041 |
| 340.7 | A | 0.3973 | 0.742 | -0.1141 | 0.1955 |
| 346.1 | A | 0.1715 | 0.623 | 0.0011 | 0.0545 |
| 361.9 | A | 0.3337 | 0.982 | 0.1052 | 0.1101 |
| 376.3 | A | 0.5026 | 0.415 | -0.0010 | 0.0936 |
| 381.7 | A | 0.2626 | 0.302 | -0.0063 | 0.0443 |
| 388.3 | A | 0.3454 | 0.661 | 0.0006 | 0.1384 |
| 394.2 | A | 0.3995 | 0.351 | -0.0061 | 0.0659 |
| 394.9 | A | 0.3592 | 0.887 | 0.0240 | 0.1788 |
| 414.0 | A | 0.2185 | 0.581 | -0.0091 | 0.0506 |
| 417.8 | A | 0.0742 | 1.170 | 0.0022 | 0.0259 |
| 448.3 | A | 0.3539 | 1.177 | 0.0046 | 0.1853 |
| 471.0 | A | 0.5038 | 0.856 | 0.0386 | 0.1669 |
| 498.2 | A | 0.3855 | 1.225 | 0.0538 | 0.1338 |
| 507.0 | A | 0.7973 | 0.438 | 0.0319 | 0.0656 |
| 514.1 | A | 0.7814 | 0.380 | 0.0455 | 0.0554 |
| 519.1 | A | 0.6088 | 0.366 | -0.0076 | 0.0589 |
| 536.0 | A | 1.4828 | 0.665 | 0.0541 | 0.2002 |
| 550.9 | A | 0.6039 | 0.912 | -0.0474 | 0.1069 |
| 561.3 | A | 0.7534 | 0.664 | -0.0196 | 0.1343 |
| 563.6 | A | 0.2804 | 1.609 | -0.0005 | 0.1341 |
| 605.3 | A | 0.2408 | 1.700 | -0.0039 | 0.0803 |
| 617.2 | A | 0.3324 | 1.511 | -0.0079 | 0.0807 |
| 643.6 | A | 0.2778 | 1.507 | 0.0214 | 0.0848 |
| 697.0 | A | 0.3018 | 3.034 | -0.0007 | 0.1473 |
| 700.3 | A | 0.3826 | 1.874 | 0.0158 | 0.1524 |
| 719.2 | A | 0.4532 | 2.214 | -0.0231 | 0.1742 |
| 773.8 | A | 0.6340 | 2.252 | -0.0141 | 0.2109 |
| 784.2 | A | 0.7476 | 1.408 | -0.0299 | 0.0902 |

Together with the electrons' part, the tensor at zero strain is:

```
 0.568   0.357   0.313
 0.236  -0.223   0.797
-0.988  -0.090  -0.789
-0.298   1.690  -0.379
 1.758  -0.885  -0.805
-0.500   0.277  -0.702
```

So r₅₁ is -0.003 from the electrons plus 1.762 from the ions, or 1.758 pm/V. The estimate for d gives an error of 0.001, an error of 0.0189 Å² in each atom's Raman slopes 0.014, the tests of the frequencies 0.011 and the error of ε∞ 0.002, which is 0.018 in quadrature. A slow field also strains the crystal, which adds a part that isn't included. The light's frequency is taken as zero.

The entries depend on the axes, which are the Cartesian ones of the relaxed cell. Over all directions the largest coefficient is 2.52, with the light polarised along (-0.57, 0.58, -0.58) and the field along (0.64, -0.76, 0.12).

The error bars are numerical, and rounded up. They leave out the functional's own error, which is usually the larger, and all effects of temperature.

For polymorph S9 of VCo5F20, the program warns that it left out part of an open shell's relaxation, as too slow or unstable, so its third-order tensors aren't the fully static ones, and may be far off; the program warns that a resonance of an open shell makes its tensors uncertain.

## Thermal expansion and heat capacity of polymorph S9

The phonons here are calculated in the learned interatomic potential that was used for the structure search.

A harmonic crystal doesn't expand. A real one does because its frequencies change with strain, so that straining it can lower the phonons' free energy at the cost of some elastic energy. Two routes are taken. The first expands to first order about the static structure, which gives every direction. The second finds the least of the free energy over several volumes, which also gives the bulk modulus against temperature, but it keeps the static shape of the cell at each volume. Neither includes the change of frequency that the phonons' own amplitudes bring.

### Polymorph S9

The structure (P1, 26 atoms) was taken from DFT and relaxed again in the learned potential, since phonons need a structure at rest in the forces that are used. Its volume went from 11.622 to 11.801 Å³ per atom, a change of 1.5%, and the furthest that an atom moved within the cell was 0.092 Å. The conventional cell is then a = 4.873, b = 5.303 and c = 12.072 Å, with α = 79.6°, β = 89.6° and γ = 89.5°.

The force constants come from moving each of the 26 atoms of the primitive cell by ±0.02 Å along three axes, in a supercell of 2990 atoms. On a mesh of 12×12×4 wave vectors, which avoids Γ, the frequencies reach 25.22 THz and average 9.29 THz. The lowest is 0.34 THz, so none is imaginary.

The mesh's modes are spread as follows, per atom of the crystal. Each mode is divided among the elements by their shares of its kinetic energy.

| Frequency (THz) | All | F | V | Co |
| --- | --- | --- | --- | --- |
| 0.00 to 0.84 | 0.0036 | 0.0019 | 0.0003 | 0.0015 |
| 0.84 to 1.68 | 0.0350 | 0.0193 | 0.0034 | 0.0122 |
| 1.68 to 2.52 | 0.1341 | 0.0837 | 0.0148 | 0.0356 |
| 2.52 to 3.36 | 0.1819 | 0.1220 | 0.0079 | 0.0520 |
| 3.36 to 4.20 | 0.2240 | 0.1730 | 0.0043 | 0.0466 |
| 4.20 to 5.05 | 0.2354 | 0.1847 | 0.0038 | 0.0470 |
| 5.05 to 5.89 | 0.2234 | 0.1728 | 0.0013 | 0.0494 |
| 5.89 to 6.73 | 0.1725 | 0.1326 | 0.0019 | 0.0380 |
| 6.73 to 7.57 | 0.1894 | 0.1531 | 0.0038 | 0.0325 |
| 7.57 to 8.41 | 0.1640 | 0.1360 | 0.0029 | 0.0252 |
| 8.41 to 9.25 | 0.1476 | 0.1176 | 0.0093 | 0.0207 |
| 9.25 to 10.09 | 0.2009 | 0.1696 | 0.0107 | 0.0205 |
| 10.09 to 10.93 | 0.1534 | 0.1177 | 0.0064 | 0.0294 |
| 10.93 to 11.77 | 0.1386 | 0.0911 | 0.0016 | 0.0459 |
| 11.77 to 12.61 | 0.0998 | 0.0616 | 0.0003 | 0.0379 |
| 12.61 to 13.45 | 0.0383 | 0.0308 | 0.0002 | 0.0074 |
| 13.45 to 14.30 | 0.0471 | 0.0430 | 0.0001 | 0.0041 |
| 14.30 to 15.14 | 0.0928 | 0.0805 | 0.0004 | 0.0120 |
| 15.14 to 15.98 | 0.0865 | 0.0686 | 0.0020 | 0.0159 |
| 15.98 to 16.82 | 0.0592 | 0.0494 | 0.0035 | 0.0063 |
| 16.82 to 17.66 | 0.0609 | 0.0512 | 0.0031 | 0.0066 |
| 17.66 to 18.50 | 0.0524 | 0.0447 | 0.0016 | 0.0060 |
| 18.50 to 19.34 | 0.0669 | 0.0585 | 0.0035 | 0.0049 |
| 21.02 to 21.86 | 0.0769 | 0.0668 | 0.0010 | 0.0091 |
| 21.86 to 22.70 | 0.0385 | 0.0282 | 0.0003 | 0.0100 |
| 23.55 to 24.39 | 0.0446 | 0.0305 | 0.0138 | 0.0003 |
| 24.39 to 25.23 | 0.0323 | 0.0188 | 0.0132 | 0.0003 |

#### Heat capacity and entropy

With x = hν/kT, a mode adds k·x²eˣ/(eˣ − 1)² to the heat capacity, k[x/(eˣ − 1) − ln(1 − e⁻ˣ)] to the entropy, and hν/2 + kT ln(1 − e⁻ˣ) to the free energy. These are averaged over the mesh, and given per atom. The mean square frequency is 118.06 THz², which corresponds to a Debye temperature of (h/k)·√(5⟨ν²⟩/3) = 673 K.

| T (K) | Free energy (meV) | Energy (meV) | Entropy (k) | Cv (k) | Cv (J/(g K)) |
| --- | --- | --- | --- | --- | --- |
| 0 | 57.62 | 57.62 | 0.0000 | 0.0000 | 0.0000 |
| 30 | 57.58 | 57.72 | 0.0544 | 0.1512 | 0.0451 |
| 40 | 57.51 | 57.91 | 0.1155 | 0.2838 | 0.0845 |
| 50 | 57.38 | 58.22 | 0.1945 | 0.4315 | 0.1285 |
| 75 | 56.70 | 59.55 | 0.4408 | 0.8056 | 0.2400 |
| 100 | 55.46 | 61.66 | 0.7199 | 1.1425 | 0.3404 |
| 125 | 53.60 | 64.44 | 1.0064 | 1.4281 | 0.4255 |
| 150 | 51.12 | 67.78 | 1.2885 | 1.6654 | 0.4962 |
| 200 | 44.41 | 75.77 | 1.8198 | 2.0228 | 0.6027 |
| 250 | 35.52 | 85.05 | 2.2991 | 2.2671 | 0.6755 |
| 300 | 24.67 | 95.20 | 2.7284 | 2.4368 | 0.7260 |
| 350 | 12.07 | 105.98 | 3.1135 | 2.5571 | 0.7619 |
| 400 | −2.11 | 117.19 | 3.4610 | 2.6444 | 0.7879 |
| 450 | −17.71 | 128.73 | 3.7764 | 2.7093 | 0.8072 |
| 500 | −34.61 | 140.52 | 4.0645 | 2.7585 | 0.8218 |
| 600 | −71.89 | 164.60 | 4.5739 | 2.8264 | 0.8421 |
| 700 | −113.24 | 189.16 | 5.0131 | 2.8697 | 0.8550 |
| 800 | −158.13 | 214.02 | 5.3983 | 2.8988 | 0.8637 |
| 900 | −206.15 | 239.09 | 5.7410 | 2.9192 | 0.8698 |
| 1000 | −256.98 | 264.32 | 6.0494 | 2.9341 | 0.8742 |

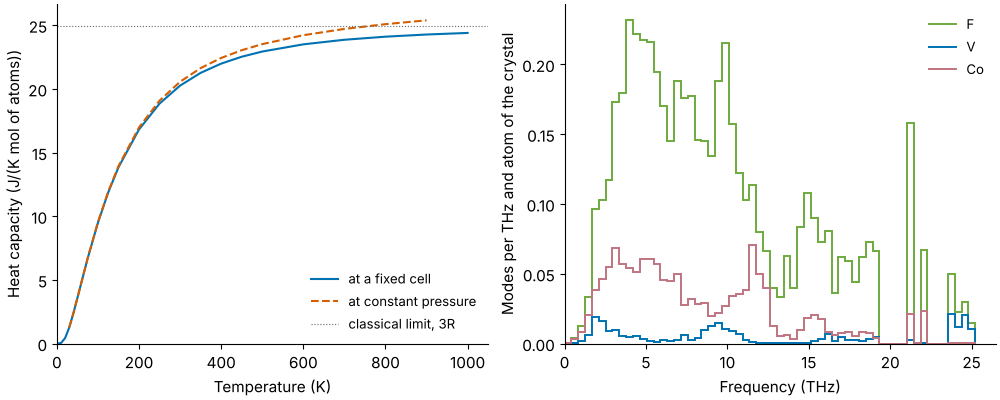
The lattice's heat capacity in S9 (left), and the density of the phonons from which it comes, divided among the elements by their shares of each mode's kinetic energy (right). The curve at constant pressure ends before the strain from warming passes 1.7% in the mean or 3% in one direction.

#### Stiffness

The cell was strained by ±0.6% in each of the six Voigt directions, with shears as engineering strains, and its atoms were relaxed each time. x, y and z are the Cartesian axes in which the conventional cell's unit vectors are a = (1.000, 0.000, 0.000), b = (0.009, 1.000, 0.000), c = (0.007, 0.180, 0.984). Stresses are in GPa, and positive in tension.

| Strain | xx | yy | zz | yz | xz | xy | Energy (meV/atom) | Largest shift (Å) |
| --- | --- | --- | --- | --- | --- | --- | --- | --- |
| +xx | 0.417 | 0.193 | 0.087 | −0.038 | −0.029 | 0.009 | 0.094 | 0.022 |
| −xx | −0.435 | −0.205 | −0.094 | 0.039 | 0.029 | −0.007 | 0.097 | 0.021 |
| +yy | 0.193 | 0.505 | 0.088 | −0.054 | −0.010 | −0.013 | 0.114 | 0.017 |
| −yy | −0.205 | −0.522 | −0.093 | 0.057 | 0.009 | 0.012 | 0.116 | 0.016 |
| +zz | 0.087 | 0.088 | 0.528 | −0.068 | 0.002 | 0.028 | 0.120 | 0.017 |
| −zz | −0.094 | −0.094 | −0.561 | 0.070 | 0.001 | −0.030 | 0.125 | 0.017 |
| +yz | −0.040 | −0.057 | −0.072 | 0.135 | 0.002 | −0.009 | 0.032 | 0.013 |
| −yz | 0.037 | 0.055 | 0.066 | −0.135 | −0.003 | 0.009 | 0.031 | 0.013 |
| +xz | −0.030 | −0.010 | 0.000 | 0.003 | 0.166 | −0.006 | 0.038 | 0.012 |
| −xz | 0.028 | 0.009 | −0.002 | −0.002 | −0.165 | 0.006 | 0.038 | 0.012 |
| +xy | 0.007 | −0.014 | 0.028 | −0.008 | −0.006 | 0.360 | 0.081 | 0.012 |
| −xy | −0.009 | 0.011 | −0.030 | 0.009 | 0.005 | −0.360 | 0.081 | 0.012 |

Each column of the stiffness is the difference between two such stresses over 0.012. So C₁₁ = (0.417 − (−0.435))/0.012 = 71.0 GPa. Making the matrix symmetric and giving it the relaxed structure's symmetry changes no entry by more than 0.1 GPa.

| C (GPa) | xx | yy | zz | yz | xz | xy |
| --- | --- | --- | --- | --- | --- | --- |
| xx | 71.0 | 33.2 | 15.1 | −6.4 | −4.8 | 1.3 |
| yy | 33.2 | 85.6 | 15.1 | −9.3 | −1.6 | −2.1 |
| zz | 15.1 | 15.1 | 90.8 | −11.5 | 0.1 | 4.8 |
| yz | −6.4 | −9.3 | −11.5 | 22.6 | 0.4 | −1.5 |
| xz | −4.8 | −1.6 | 0.1 | 0.4 | 27.6 | −1.0 |
| xy | 1.3 | −2.1 | 4.8 | −1.5 | −1.0 | 60.0 |

Its least eigenvalue is 19.9 GPa, so it resists every strain. Its inverse is the compliance S, and one over the sum of S's upper left nine entries is the static bulk modulus under even pressure, 37.5 GPa.

#### Grüneisen parameters

The force constants were calculated again in each of the twelve strained cells. A mode with eigenvector e and angular frequency ω then has γᵢ = −⟨e|∂D/∂εᵢ|e⟩/(2ω²) = −∂ln ω/∂εᵢ, where D is the dynamical matrix, and its volume parameter is the mean of γ along x, y and z. The optical modes at Γ are these. Modes within 0.005 THz share their mean. No separate long-range electric term is added to the phonons, so the splitting of longitudinal from transverse optical modes is missing at Γ and rough near it.

| Mode | THz | Mostly | γ xx | γ yy | γ zz | γ volume |
| --- | --- | --- | --- | --- | --- | --- |
| 4 | 1.70 | F 50% | 1.46 | 1.22 | 1.18 | 1.29 |
| 5 | 1.77 | F 50% | 1.89 | 1.43 | 1.08 | 1.47 |
| 6 | 2.00 | F 57% | 0.38 | 1.37 | 2.79 | 1.51 |
| 7 | 2.39 | F 65% | 1.13 | 1.48 | 1.95 | 1.52 |
| 8 | 2.72 | F 76% | 0.92 | 1.53 | 1.66 | 1.37 |
| 9 | 2.97 | F 80% | 0.51 | 1.52 | 3.63 | 1.89 |
| 10 | 3.35 | F 70% | 1.93 | 1.22 | 3.33 | 2.16 |
| 11 | 3.46 | F 78% | 1.64 | 1.30 | 2.42 | 1.79 |
| 12 | 3.54 | F 63% | 0.28 | 0.43 | 1.84 | 0.85 |
| 13 | 3.75 | F 86% | 2.07 | 2.56 | 2.46 | 2.36 |
| 14 | 3.94 | F 85% | 1.98 | 2.13 | 2.36 | 2.16 |
| 15 | 4.05 | F 90% | 1.71 | 0.40 | 1.40 | 1.17 |
| 16 | 4.21 | F 80% | 1.50 | 1.15 | 1.19 | 1.28 |
| 17 | 4.39 | F 88% | 2.08 | 1.19 | 1.98 | 1.75 |
| 18 | 4.56 | F 84% | 1.40 | 1.26 | 0.04 | 0.90 |
| 19 | 4.70 | F 83% | 1.27 | 1.34 | 1.06 | 1.22 |
| 20 | 4.80 | F 72% | 0.88 | 0.98 | 1.92 | 1.26 |
| 21 | 4.94 | F 80% | 0.92 | 0.04 | 1.17 | 0.71 |
| 22 | 5.14 | F 92% | 1.26 | 1.35 | 1.10 | 1.24 |
| 23 | 5.28 | F 82% | 0.58 | 0.11 | 0.46 | 0.38 |
| 24 | 5.34 | F 86% | 1.04 | 1.15 | 1.02 | 1.07 |
| 25 | 5.60 | F 80% | 0.47 | 0.38 | 0.12 | 0.32 |
| 26 | 5.65 | F 80% | 0.71 | 0.57 | 0.71 | 0.66 |
| 27 | 5.72 | F 77% | 0.75 | 0.78 | 1.40 | 0.98 |
| 28 | 6.03 | F 74% | 0.27 | 0.42 | 0.31 | 0.33 |
| 29 | 6.32 | F 78% | 0.08 | 0.33 | 0.66 | 0.36 |
| 30 | 6.45 | F 70% | 0.28 | 0.51 | 0.46 | 0.42 |
| 31 | 6.68 | F 74% | 0.69 | −0.23 | 0.24 | 0.23 |
| 32 | 6.77 | F 67% | 0.69 | 0.48 | 0.71 | 0.63 |
| 33 | 6.89 | F 73% | 0.97 | 0.54 | 0.44 | 0.65 |
| 34 | 7.05 | F 83% | 0.80 | 0.37 | 0.63 | 0.60 |
| 35 | 7.09 | F 74% | 0.89 | 0.31 | 0.81 | 0.67 |
| 36 | 7.28 | F 85% | 0.69 | 0.41 | 0.37 | 0.49 |
| 37 | 7.55 | F 89% | 0.92 | 0.50 | 0.92 | 0.78 |
| 38 | 7.81 | F 81% | 0.84 | 0.26 | 1.55 | 0.88 |
| 39 | 7.96 | F 90% | 0.99 | 0.37 | 0.86 | 0.74 |
| 40 | 8.20 | F 83% | 0.80 | 0.73 | 0.59 | 0.71 |
| 41 | 8.26 | F 75% | 0.64 | 0.69 | 0.98 | 0.77 |
| 42 | 8.45 | F 78% | 0.72 | 0.46 | 0.64 | 0.61 |
| 43 | 8.64 | F 82% | 0.25 | 0.25 | 0.79 | 0.43 |
| 44 | 8.76 | F 76% | 0.64 | 0.38 | 1.36 | 0.80 |
| 45 | 9.30 | F 85% | 0.44 | 0.37 | 0.84 | 0.55 |
| 46 | 9.46 | F 94% | 1.13 | 1.29 | 0.02 | 0.82 |
| 47 | 9.55 | F 73% | 0.25 | 0.21 | 0.44 | 0.30 |
| 48 | 9.73 | F 87% | 1.25 | 0.75 | 1.22 | 1.07 |
| 49 | 9.87 | F 89% | 0.42 | 0.38 | 0.07 | 0.29 |
| 50 | 10.00 | F 90% | 0.46 | 0.35 | 0.35 | 0.39 |
| 51 | 10.09 | F 87% | 0.52 | 0.30 | 0.96 | 0.59 |
| 52 | 10.32 | F 85% | 0.66 | 0.37 | 0.56 | 0.53 |
| 53 | 10.66 | F 87% | 0.87 | −0.14 | −0.74 | 0.00 |
| 54 | 11.01 | F 94% | 0.92 | 0.07 | −0.33 | 0.22 |
| 55 | 11.15 | F 59% | 1.04 | 1.21 | 0.08 | 0.78 |
| 56 | 11.47 | F 51% | 1.08 | 1.30 | 0.36 | 0.91 |
| 57 | 11.57 | F 60% | 1.00 | 0.95 | 0.69 | 0.88 |
| 58 | 11.75 | F 51% | 1.13 | 0.92 | 0.22 | 0.76 |
| 59 | 11.85 | Co 61% | 1.12 | 1.07 | 0.14 | 0.78 |
| 60 | 12.45 | F 51% | 0.93 | 1.10 | 0.17 | 0.73 |
| 61 | 13.27 | F 90% | 0.23 | 0.39 | 0.25 | 0.29 |
| 62 | 14.17 | F 93% | 0.38 | 0.34 | 1.55 | 0.76 |
| 63 | 14.67 | F 88% | 0.98 | 1.80 | 0.01 | 0.93 |
| 64 | 14.72 | F 88% | 0.47 | 0.33 | 0.88 | 0.56 |
| 65 | 15.01 | F 83% | 0.27 | 0.50 | 1.00 | 0.59 |
| 66 | 15.10 | F 85% | 0.75 | 1.32 | −0.21 | 0.62 |
| 67 | 15.70 | F 77% | 0.21 | 0.09 | 0.87 | 0.39 |
| 68 | 16.30 | F 84% | 0.24 | 0.39 | 0.62 | 0.42 |
| 69 | 16.50 | F 76% | 0.51 | 0.44 | −0.34 | 0.20 |
| 70 | 16.79 | F 92% | 0.13 | 0.32 | 0.84 | 0.43 |
| 71 | 18.11 | F 84% | 0.02 | 0.28 | 0.39 | 0.23 |
| 72 | 18.71 | F 87% | 0.26 | 0.37 | 0.40 | 0.34 |
| 73 | 19.19 | F 91% | 0.06 | 0.25 | 0.25 | 0.19 |
| 74 | 21.13 | F 97% | 0.01 | 0.06 | 0.13 | 0.07 |
| 75 | 21.43 | F 75% | 0.03 | 0.06 | 0.24 | 0.11 |
| 76 | 21.98 | F 75% | −0.01 | 0.09 | 0.13 | 0.07 |
| 77 | 23.58 | F 73% | 0.19 | 0.08 | 0.23 | 0.16 |
| 78 | 24.05 | F 58% | −0.02 | −0.03 | 0.05 | 0.00 |

Over the whole mesh, with the branches numbered by frequency at each wave vector:

| Branch | Range (THz) | Mean γ | Its standard deviation | Heat capacity at 300 K (k) | Mostly |
| --- | --- | --- | --- | --- | --- |
| 1 | 0.34 to 1.90 | 2.09 | 0.72 | 0.995 | F 61% |
| 2 | 0.44 to 2.21 | 1.62 | 0.38 | 0.993 | F 59% |
| 3 | 0.63 to 2.47 | 1.85 | 0.39 | 0.991 | F 61% |
| 4 | 1.39 to 2.70 | 1.77 | 0.40 | 0.989 | F 62% |
| 5 | 1.54 to 2.85 | 1.55 | 0.32 | 0.986 | F 63% |
| 6 | 2.05 to 3.02 | 1.46 | 0.32 | 0.984 | F 63% |
| 7 | 2.34 to 3.19 | 1.43 | 0.25 | 0.982 | F 68% |
| 8 | 2.64 to 3.26 | 1.38 | 0.25 | 0.980 | F 68% |
| 9 | 2.87 to 3.44 | 1.40 | 0.26 | 0.978 | F 69% |
| 10 | 3.21 to 3.60 | 1.45 | 0.29 | 0.975 | F 73% |
| 11 | 3.37 to 3.79 | 1.38 | 0.23 | 0.973 | F 74% |
| 12 | 3.47 to 3.87 | 1.35 | 0.26 | 0.971 | F 77% |
| 13 | 3.67 to 3.99 | 1.41 | 0.33 | 0.969 | F 81% |
| 14 | 3.89 to 4.15 | 1.29 | 0.21 | 0.966 | F 80% |
| 15 | 4.03 to 4.29 | 1.07 | 0.24 | 0.964 | F 80% |
| 16 | 4.11 to 4.40 | 1.15 | 0.21 | 0.962 | F 79% |
| 17 | 4.26 to 4.56 | 1.14 | 0.26 | 0.960 | F 80% |
| 18 | 4.38 to 4.72 | 1.02 | 0.21 | 0.957 | F 79% |
| 19 | 4.51 to 4.83 | 0.92 | 0.18 | 0.954 | F 79% |
| 20 | 4.69 to 4.94 | 0.83 | 0.21 | 0.952 | F 77% |
| 21 | 4.81 to 5.06 | 0.76 | 0.18 | 0.950 | F 77% |
| 22 | 4.97 to 5.19 | 0.71 | 0.14 | 0.947 | F 76% |
| 23 | 5.14 to 5.36 | 0.72 | 0.13 | 0.944 | F 78% |
| 24 | 5.23 to 5.46 | 0.62 | 0.14 | 0.941 | F 79% |
| 25 | 5.35 to 5.69 | 0.52 | 0.14 | 0.937 | F 75% |
| 26 | 5.47 to 5.88 | 0.52 | 0.11 | 0.934 | F 77% |
| 27 | 5.61 to 5.98 | 0.51 | 0.15 | 0.931 | F 77% |
| 28 | 5.78 to 6.20 | 0.47 | 0.17 | 0.926 | F 76% |
| 29 | 6.04 to 6.42 | 0.53 | 0.12 | 0.922 | F 80% |
| 30 | 6.13 to 6.60 | 0.52 | 0.11 | 0.918 | F 75% |
| 31 | 6.24 to 6.78 | 0.54 | 0.10 | 0.914 | F 75% |
| 32 | 6.38 to 6.92 | 0.56 | 0.10 | 0.909 | F 78% |
| 33 | 6.71 to 7.02 | 0.57 | 0.12 | 0.905 | F 77% |
| 34 | 6.84 to 7.21 | 0.55 | 0.10 | 0.901 | F 80% |
| 35 | 7.03 to 7.40 | 0.58 | 0.09 | 0.895 | F 85% |
| 36 | 7.12 to 7.63 | 0.57 | 0.09 | 0.891 | F 83% |
| 37 | 7.33 to 7.78 | 0.57 | 0.09 | 0.886 | F 82% |
| 38 | 7.51 to 7.91 | 0.65 | 0.12 | 0.881 | F 84% |
| 39 | 7.69 to 8.16 | 0.73 | 0.12 | 0.876 | F 85% |
| 40 | 7.92 to 8.32 | 0.75 | 0.13 | 0.870 | F 82% |
| 41 | 8.09 to 8.71 | 0.70 | 0.13 | 0.863 | F 79% |
| 42 | 8.33 to 8.92 | 0.68 | 0.13 | 0.856 | F 77% |
| 43 | 8.50 to 9.07 | 0.67 | 0.12 | 0.850 | F 80% |
| 44 | 8.76 to 9.33 | 0.60 | 0.14 | 0.842 | F 82% |
| 45 | 8.98 to 9.43 | 0.62 | 0.12 | 0.836 | F 83% |
| 46 | 9.19 to 9.55 | 0.58 | 0.17 | 0.831 | F 84% |
| 47 | 9.37 to 9.76 | 0.46 | 0.16 | 0.826 | F 83% |
| 48 | 9.63 to 9.93 | 0.65 | 0.13 | 0.818 | F 87% |
| 49 | 9.83 to 10.10 | 0.51 | 0.13 | 0.813 | F 85% |
| 50 | 9.98 to 10.21 | 0.54 | 0.12 | 0.809 | F 84% |
| 51 | 10.06 to 10.33 | 0.61 | 0.09 | 0.804 | F 80% |
| 52 | 10.21 to 10.66 | 0.72 | 0.10 | 0.797 | F 77% |
| 53 | 10.41 to 10.91 | 0.62 | 0.27 | 0.789 | F 75% |
| 54 | 10.57 to 11.16 | 0.75 | 0.10 | 0.781 | F 74% |
| 55 | 10.77 to 11.69 | 0.77 | 0.08 | 0.772 | F 68% |
| 56 | 10.98 to 11.84 | 0.80 | 0.11 | 0.764 | F 60% |
| 57 | 11.19 to 12.20 | 0.76 | 0.11 | 0.755 | F 61% |
| 58 | 11.50 to 12.54 | 0.74 | 0.11 | 0.747 | F 62% |
| 59 | 11.78 to 12.76 | 0.61 | 0.15 | 0.737 | F 60% |
| 60 | 11.98 to 13.08 | 0.55 | 0.21 | 0.726 | F 66% |
| 61 | 12.27 to 13.99 | 0.40 | 0.16 | 0.706 | F 84% |
| 62 | 13.56 to 14.54 | 0.70 | 0.08 | 0.675 | F 91% |
| 63 | 14.19 to 14.73 | 0.68 | 0.08 | 0.651 | F 90% |
| 64 | 14.67 to 14.98 | 0.73 | 0.13 | 0.640 | F 87% |
| 65 | 14.99 to 15.29 | 0.58 | 0.04 | 0.627 | F 80% |
| 66 | 15.09 to 15.90 | 0.47 | 0.06 | 0.616 | F 82% |
| 67 | 15.54 to 16.26 | 0.43 | 0.06 | 0.601 | F 78% |
| 68 | 15.98 to 16.54 | 0.34 | 0.07 | 0.584 | F 84% |
| 69 | 16.43 to 17.48 | 0.37 | 0.07 | 0.561 | F 83% |
| 70 | 16.78 to 17.74 | 0.34 | 0.06 | 0.544 | F 85% |
| 71 | 17.60 to 18.53 | 0.27 | 0.04 | 0.519 | F 84% |
| 72 | 17.93 to 18.90 | 0.32 | 0.03 | 0.503 | F 88% |
| 73 | 18.72 to 19.24 | 0.22 | 0.02 | 0.486 | F 88% |
| 74 | 21.11 to 21.14 | 0.07 | 0.01 | 0.417 | F 94% |
| 75 | 21.25 to 21.45 | 0.11 | 0.00 | 0.411 | F 79% |
| 76 | 21.93 to 22.18 | 0.07 | 0.01 | 0.388 | F 73% |
| 77 | 23.57 to 24.13 | 0.13 | 0.05 | 0.337 | F 70% |
| 78 | 24.06 to 25.22 | 0.03 | 0.05 | 0.313 | F 58% |

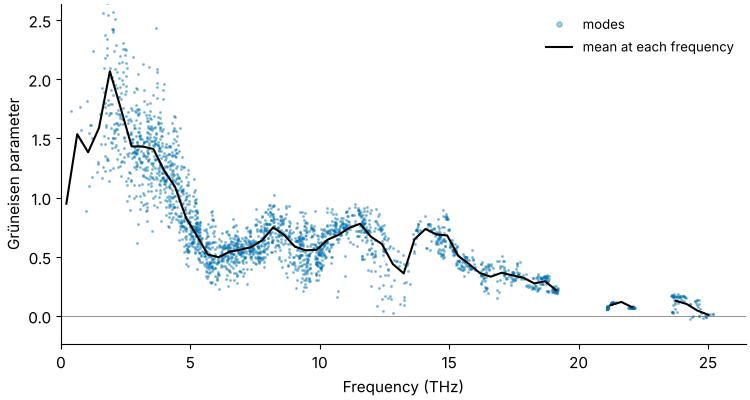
The volume Grüneisen parameters of 2,500 modes of S9 picked at random from the mesh, of which 18 lie outside the plot. A positive one softens as the crystal swells. Modes with a negative one hold 0.2% of the heat capacity at 300 K.

#### Expansion to first order

Warming at a fixed cell builds up a thermal pressure, positive in compression, whose slope with temperature is Σ c·γᵢ/V over the modes, where c is a mode's heat capacity. Letting the cell yield turns that into α = S·Σ c·γ/V. At 300 K, Cv = 2.4368 k per atom and V = 11.801 Å³ per atom, so Cv/V = 2.8508 MPa/K.

| Direction | γ, weighted by heat capacity | Thermal pressure's slope (MPa/K) | α (10⁻⁶/K) |
| --- | --- | --- | --- |
| xx | 0.836 | 2.383 | 24.69 |
| yy | 0.700 | 1.996 | 10.80 |
| zz | 0.922 | 2.627 | 24.09 |
| yz | −0.110 | −0.314 | 9.98 |
| xz | 0.022 | 0.063 | 7.11 |
| xy | 0.118 | 0.337 | 3.87 |

The first three add up to a volume coefficient of 59.6×10⁻⁶/K, and the shears are engineering strains. The tensor's principal values are 9.1, 21.2, 29.2×10⁻⁶/K. Zero-point motion alone swells the static cell by 1.05% in volume. The heat capacity at constant pressure adds T·V·α·C·α, which is 0.0365 k per atom at 300 K.

| T (K) | γ = αBV/Cv | α along a (10⁻⁶/K) | along b | along c | α volume | Volume over the static one (%) | Cp (J/(K mol of atoms)) |
| --- | --- | --- | --- | --- | --- | --- | --- |
| 30 | 1.648 | 2.44 | 1.70 | 4.33 | 7.77 | 1.054 | 1.258 |
| 40 | 1.485 | 4.40 | 2.58 | 7.12 | 13.13 | 1.065 | 2.361 |
| 50 | 1.354 | 6.40 | 3.33 | 9.62 | 18.20 | 1.080 | 3.592 |
| 75 | 1.140 | 10.83 | 4.79 | 14.39 | 28.63 | 1.139 | 6.716 |
| 100 | 1.023 | 14.37 | 5.97 | 17.58 | 36.43 | 1.221 | 9.537 |
| 125 | 0.952 | 17.12 | 6.99 | 19.79 | 42.37 | 1.320 | 11.938 |
| 150 | 0.904 | 19.21 | 7.87 | 21.37 | 46.93 | 1.432 | 13.941 |
| 200 | 0.844 | 22.00 | 9.25 | 23.44 | 53.20 | 1.684 | 16.979 |
| 250 | 0.808 | 23.65 | 10.19 | 24.68 | 57.07 | 1.960 | 19.082 |
| 300 | 0.784 | 24.69 | 10.83 | 25.48 | 59.57 | 2.252 | 20.564 |
| 350 | 0.769 | 25.36 | 11.28 | 26.01 | 61.25 | 2.554 | 21.635 |
| 400 | 0.758 | 25.82 | 11.61 | 26.39 | 62.43 | 2.864 | 22.431 |
| 450 | 0.749 | 26.15 | 11.84 | 26.66 | 63.28 | 3.178 | 23.040 |
| 500 | 0.743 | 26.39 | 12.02 | 26.86 | 63.91 | 3.496 | 23.517 |
| 600 | 0.735 | 26.72 | 12.26 | 27.14 | 64.76 | 4.140 | 24.217 |
| 700 | 0.730 | 26.92 | 12.41 | 27.31 | 65.29 | 4.790 | 24.710 |
| 800 | 0.727 | 27.05 | 12.52 | 27.42 | 65.65 | 5.445 | 25.085 |
| 900 | 0.724 | 27.14 | 12.59 | 27.50 | 65.89 | 6.103 | 25.386 |

Under 30 K the mesh is too coarse for the few modes that count. By 1000 K the strain from warming has passed 1.7% in the mean or 3% in one direction, and a theory of first order gives no value.

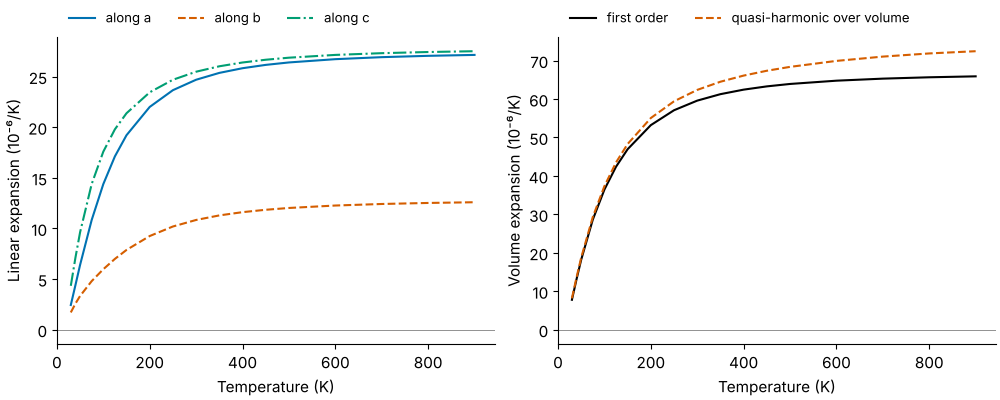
The coefficients of thermal expansion of S9, along the conventional cell's axes to first order (left) and of its volume (right). The first-order curves end before the strain from warming passes 1.7% in the mean or 3% in one direction. The quasi-harmonic curve ends where its least free energy leaves the volumes in the fit, or at 1,000 K.

#### The quasi-harmonic approximation over volume

At each of these volumes the cell's shape and the atoms were relaxed in the static potential, and the phonons were calculated again. Energies are in meV per atom, the static one being measured from the static minimum.

| Change (%) | Volume (Å³/atom) | Static energy | Static pressure (GPa) | Lowest mode (THz) | Mean (THz) | Phonons' free energy at 0 K | 300 K | 600 K | 900 K | In the fit |
| --- | --- | --- | --- | --- | --- | --- | --- | --- | --- | --- |
| −3.5 | 11.388 | 1.86 | 1.518 | 0.35 | 9.466 | 58.73 | 27.00 | −67.62 | −199.87 | yes |
| −2.0 | 11.565 | 0.58 | 0.815 | 0.35 | 9.386 | 58.23 | 25.97 | −69.51 | −202.65 | yes |
| −1.0 | 11.683 | 0.14 | 0.391 | 0.34 | 9.336 | 57.92 | 25.31 | −70.72 | −204.43 | yes |
| 0.0 | 11.801 | 0.00 | 0.000 | 0.33 | 9.288 | 57.62 | 24.67 | −71.89 | −206.15 | yes |
| 1.0 | 11.919 | 0.13 | −0.361 | 0.32 | 9.243 | 57.34 | 24.06 | −73.01 | −207.80 | yes |
| 2.0 | 12.037 | 0.52 | −0.693 | 0.32 | 9.199 | 57.07 | 23.48 | −74.09 | −209.40 | yes |
| 3.5 | 12.214 | 1.54 | −1.143 | 0.32 | 9.137 | 56.68 | 22.63 | −75.65 | −211.70 | yes |
| 5.0 | 12.391 | 3.03 | −1.540 | 0.32 | 9.079 | 56.32 | 21.82 | −77.15 | −213.92 | yes |
| 7.0 | 12.627 | 5.64 | −1.993 | 0.30 | 9.002 | 55.84 | 20.70 | −79.24 | −217.01 | yes |
| 9.5 | 12.922 | 9.51 | −2.285 | 0.28 | 8.984 | 55.73 | 20.07 | −80.49 | −218.88 | no |

Modes that are imaginary or under 0.1 THz are left out of the sums, and take their entropy with them. So the fit uses the longest run of volumes round the static one in which a real lowest mode keeps a third of its frequency, the share that is left out changes by under 0.05%, the cell relaxed, and the results lie on smooth curves.

The static energy is fitted by a third-order Birch–Murnaghan curve, which gives the calculated pressures within 0.01 GPa, and the phonons' free energy by a parabola, which misses it at 300 K by at most 0.041 meV per atom. Their sum F is least at the equilibrium volume. There B = V·∂²F/∂V², α = (∂s/∂V)/B with s the entropy, and Cp = Cv + T·V·B·α².

| T (K) | Volume (Å³/atom) | B (GPa) | α volume (10⁻⁶/K) | The same to first order | Cp (J/(K mol of atoms)) |
| --- | --- | --- | --- | --- | --- |
| 0 | 11.9260 | 36.3 | 0.0 | 0.0 | 0.000 |
| 50 | 11.9300 | 36.2 | 18.7 | 18.2 | 3.658 |
| 75 | 11.9372 | 36.1 | 29.3 | 28.6 | 6.793 |
| 100 | 11.9474 | 35.9 | 37.3 | 36.4 | 9.621 |
| 125 | 11.9595 | 35.7 | 43.5 | 42.4 | 12.024 |
| 150 | 11.9731 | 35.5 | 48.3 | 46.9 | 14.026 |
| 200 | 12.0044 | 35.0 | 55.0 | 53.2 | 17.057 |
| 250 | 12.0388 | 34.6 | 59.4 | 57.1 | 19.149 |
| 300 | 12.0756 | 34.1 | 62.4 | 59.6 | 20.621 |
| 350 | 12.1140 | 33.6 | 64.5 | 61.3 | 21.683 |
| 400 | 12.1534 | 33.1 | 66.1 | 62.4 | 22.469 |
| 450 | 12.1943 | 32.6 | 67.3 | 63.3 | 23.069 |
| 500 | 12.2355 | 32.2 | 68.4 | 63.9 | 23.538 |
| 600 | 12.3207 | 31.3 | 69.9 | 64.8 | 24.222 |
| 700 | 12.4077 | 30.4 | 71.0 | 65.3 | 24.698 |
| 800 | 12.4966 | 29.6 | 71.8 | 65.6 | 25.053 |
| 900 | 12.5871 | 28.8 | 72.4 | 65.9 | 25.331 |

By 1000 K the least free energy has left the volumes in the fit, and no value is given.

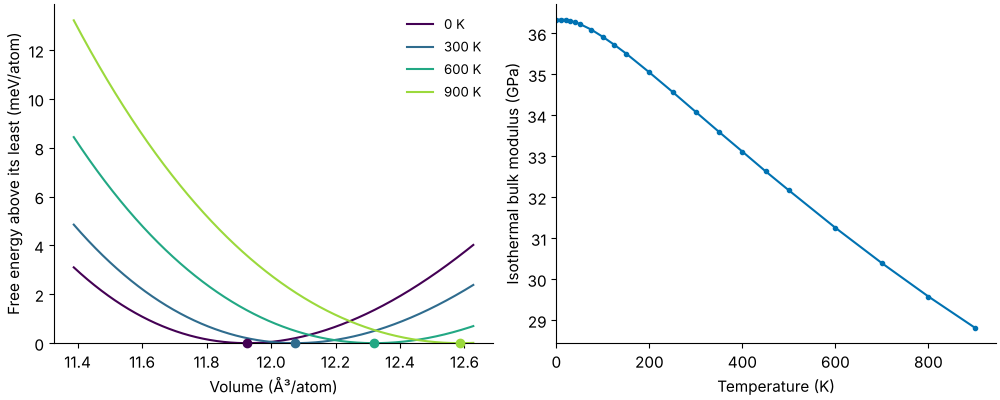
The fitted quasi-harmonic free energy of S9 against volume, each curve measured from its own lowest value, with a dot on each minimum that lies inside the range (left). The bulk modulus is the curvature at the minimum (right).

#### Error bars

The first-order calculation was repeated with a supercell of 1456 atoms, a mesh of 8×8×4 and strains of ±1.0%. Its lowest mode is 0.43 THz. At 300 K the two runs give the following.

| Run | α along a (10⁻⁶/K) | along b | along c | α volume | γ = αBV/Cv | Static B (GPa) | Cp (J/(K mol of atoms)) | Entropy (J/(K mol of atoms)) |
| --- | --- | --- | --- | --- | --- | --- | --- | --- |
| Main | 24.69 | 10.83 | 25.48 | 59.57 | 0.78 | 37.54 | 20.56 | 22.68 |
| Repeated | 24.61 | 10.86 | 25.75 | 59.75 | 0.79 | 37.56 | 20.57 | 22.69 |

The fit over volume was repeated without an outer volume.

| Fit | B (GPa) | α volume (10⁻⁶/K) |
| --- | --- | --- |
| All volumes | 34.08 | 62.36 |
| Without the smallest | 33.73 | 62.78 |
| Without the largest | 34.91 | 59.70 |

The potential was tested against r²SCAN+rVV10 (with 2 of the cell's spins up and 3 down, and U = 3.30 eV on Co, from the calculation of U) in a cell of 26 atoms of S9, at rest and with every atom moved at random by about 0.06 Å along each axis, one way and then the opposite way. The part of the forces that changes sign is harmonic, and the part that keeps its sign is anharmonic.

| Part | DFT's rms force (eV/Å) | The potential's over DFT's, by least squares | Rms miss |
| --- | --- | --- | --- |
| Harmonic | 1.3096 | 0.95 | 9% |
| Anharmonic | 0.4107 | 0.96 | 13% |

Scaling each set of constants to match DFT gives a further row. The expansion goes as the cubic constants over the square of the harmonic ones, γ as their plain ratio, B as the harmonic ones, and the entropy as −1.5R times their logarithm.

| Value | Source | Arithmetic | Change |
| --- | --- | --- | --- |
| Volume expansion, first order (10⁻⁶/K) | supercell, mesh and strain | 59.75 − 59.57 | 0.18 |
| Volume expansion, first order (10⁻⁶/K) | the two theories | 62.36 − 59.57 | 2.79 |
| Volume expansion, first order (10⁻⁶/K) | the potential against DFT | 59.57 × (0.95²/0.96 − 1) | −3.57 |
| Volume expansion, quasi-harmonic over volume (10⁻⁶/K) | the two theories | 59.57 − 62.36 | −2.79 |
| Volume expansion, quasi-harmonic over volume (10⁻⁶/K) | the fit's range | 59.70 − 62.36 | −2.66 |
| Volume expansion, quasi-harmonic over volume (10⁻⁶/K) | the potential against DFT | 62.36 × (0.95²/0.96 − 1) | −3.74 |
| Grüneisen parameter, αBV/Cv | supercell, mesh and strain | 0.79 − 0.78 | 0.01 |
| Grüneisen parameter, αBV/Cv | the two theories | 2.79 × 0.0132, which is BV/Cv in 10⁶ K | 0.04 |
| Grüneisen parameter, αBV/Cv | the potential against DFT | 0.78 × (0.95/0.96 − 1) | −0.01 |
| Cp (J/(K mol of atoms)) | supercell, mesh and strain | 20.57 − 20.56 | 0.01 |
| Cp (J/(K mol of atoms)) | the expansion's bar | 2 × 4.53/59.57 × 0.30, which is Cp − Cv | 0.05 |
| Vibrational entropy (J/(K mol of atoms)) | supercell, mesh and strain | 22.69 − 22.68 | 0.01 |
| Vibrational entropy (J/(K mol of atoms)) | the potential against DFT | 1.5R × ln 0.95 | −0.64 |
| Static bulk modulus (GPa) | supercell, mesh and strain | 37.56 − 37.54 | 0.02 |
| Static bulk modulus (GPa) | the potential against DFT | 37.54 × (1/0.95 − 1) | 1.98 |
| Bulk modulus, quasi-harmonic over volume (GPa) | the fit's range | 34.91 − 34.08 | 0.83 |
| Bulk modulus, quasi-harmonic over volume (GPa) | the potential against DFT | 34.08 × (1/0.95 − 1) | 1.79 |

A value's bar is the root of the sum of the squares of its changes, and at least one in the last place that is printed.

### The polymorph's values

| At 300 K | Value | Error bar | The bar covers |
| --- | --- | --- | --- |
| Volume expansion, first order (10⁻⁶/K) | 59.6 | ±4.5 | supercell, mesh and strain; the two theories; the potential against DFT |
| Volume expansion, quasi-harmonic over volume (10⁻⁶/K) | 62.4 | ±5.4 | the two theories; the fit's range; the potential against DFT |
| Grüneisen parameter, αBV/Cv | 0.78 | ±0.04 | supercell, mesh and strain; the two theories; the potential against DFT |
| Cp (J/(K mol of atoms)) | 20.56 | ±0.05 | supercell, mesh and strain; the expansion's bar |
| Vibrational entropy (J/(K mol of atoms)) | 22.68 | ±0.64 | supercell, mesh and strain; the potential against DFT |
| Static bulk modulus (GPa) | 37.5 | ±2.0 | supercell, mesh and strain; the potential against DFT |
| Bulk modulus, quasi-harmonic over volume (GPa) | 34.1 | ±2.0 | the fit's range; the potential against DFT |
| Cp (J/(g K)) | 0.737 | ±0.002 | supercell, mesh and strain; the expansion's bar |
| Debye temperature of the hot limit, from the mean square frequency (K) | 673 | not calculated | nothing |

The linear expansion of S9 at 300 K, to first order and in 10⁻⁶/K, is:

| Run | Along a | Along b | Along c | Least principal value | Middle | Greatest |
| --- | --- | --- | --- | --- | --- | --- |
| Main | 24.7 | 10.8 | 25.5 | 9.1 | 21.2 | 29.2 |
| Repeated with other settings | 24.6 | 10.9 | 25.8 | 9.1 | 21.3 | 29.4 |

As a test, six supercells were drawn from the harmonic phonons' own distribution of displacements, with zero-point motion. This is the rms force that the harmonic constants miss in them, as a share of the whole, at the first of 100, 300 and 600 K where it passes 40%. The test's supercell is smaller than the phonons', and has harmonic constants of its own. A large share need not shift an element's mean frequency much.

| T (K) | All atoms of S9 | F | V | Co |
| --- | --- | --- | --- | --- |
| 600 | 43% | 43% | 37% | 45% |

No bar covers anharmonicity beyond the quasi-harmonic level or the functional's error. The test against DFT enters only as overall ratios of the forces in a fixed cell, and strains nothing, so the potential's error can be far over these bars, most of all in the bulk modulus. The potential has no spins, so magnetic order, its heat capacity and its coupling to the lattice are left out. In S9 43% of the rms force at 600 K isn't harmonic, so its values at that temperature and above are rough. No separate long-range electric term is added to the phonons, so the splitting of longitudinal from transverse optical modes is missing at Γ and rough near it. Values above room temperature assume that the phase survives.

## Optical properties of VCo5F20 in polymorph S9

It is one ordered structure, in space group P1.

#### Set-up

The cell has 26 atoms, and these vectors in Å, which fix the axes x, y and z and all fractional coordinates: a₁ = (4.8393, 0.0018, -0.0097); a₂ = (0.0475, 5.2920, -0.0369); a₃ = (0.0607, 2.0868, 11.7846). The ground state is that of r²SCAN+rVV10 in VASP, at 600 eV on a 5×5×2 mesh, with 238 valence electrons. A Hubbard U − J of 3.3 eV on the d shell of Co is added, as calculated in VASP for this composition, chosen within the range tried to match HSE06's moment, and the structure is kept as it was relaxed, without a U and with the relaxation's own spins. The spins are in the lowest collinear order that was found for a cell of 26 atoms, with opposed sublattices.

```
       N       E                     dE             d eps       ncg     rms          rms(c)
DAV:   1     0.768187426563E+04    0.76819E+04   -0.11212E+05 22880   0.404E+03
DAV:   2     0.216468367553E+04   -0.55172E+04   -0.50259E+04 21950   0.160E+03
DAV:   3     0.205065872398E+03   -0.19596E+04   -0.18590E+04 28965   0.102E+03
DAV:   4    -0.218617629958E+03   -0.42368E+03   -0.37308E+03 29715   0.530E+02
DAV:   5    -0.313986313910E+03   -0.95369E+02   -0.89606E+02 30100   0.366E+02
DAV:   6    -0.334121305641E+03   -0.20135E+02   -0.19516E+02 30150   0.180E+02    0.543E+01
DAV:   7    -0.207573026336E+03    0.12655E+03   -0.34426E+02 27740   0.283E+02    0.405E+01
DAV:   8    -0.202507486973E+03    0.50655E+01   -0.14845E+02 30160   0.244E+02    0.419E+01
DAV:   9    -0.195305451816E+03    0.72020E+01   -0.34518E+01 28120   0.117E+02    0.409E+01
DAV:  10    -0.192534912655E+03    0.27705E+01   -0.26336E+01 29220   0.902E+01    0.320E+01
DAV:  11    -0.195438787721E+03   -0.29039E+01   -0.52220E+01 23670   0.169E+02    0.384E+01
DAV:  12    -0.191947160523E+03    0.34916E+01   -0.17442E+01 27480   0.103E+02    0.186E+01
DAV:  13    -0.192332668701E+03   -0.38551E+00   -0.13491E+00 29500   0.254E+01    0.174E+01
DAV:  14    -0.192423611115E+03   -0.90942E-01   -0.50050E-01 28120   0.225E+01    0.127E+01
DAV:  15    -0.193791987112E+03   -0.13684E+01   -0.19413E+00 26920   0.327E+01    0.116E+01
DAV:  16    -0.195330642725E+03   -0.15387E+01   -0.13313E+00 29490   0.413E+01    0.758E+00
DAV:  17    -0.195729939423E+03   -0.39930E+00   -0.10433E+00 29910   0.328E+01    0.605E+00
DAV:  18    -0.196089573917E+03   -0.35963E+00   -0.41618E-01 29690   0.250E+01    0.502E+00
DAV:  19    -0.196084822447E+03    0.47515E-02   -0.13693E-01 29110   0.154E+01    0.488E+00
DAV:  20    -0.196031745129E+03    0.53077E-01   -0.11352E-01 27190   0.175E+01    0.374E+00
DAV:  21    -0.195994106288E+03    0.37639E-01   -0.70469E-02 29870   0.117E+01    0.296E+00
DAV:  22    -0.195991422513E+03    0.26838E-02   -0.20793E-02 30160   0.524E+00    0.264E+00
DAV:  23    -0.195973097787E+03    0.18325E-01   -0.23739E-02 30160   0.895E+00    0.209E+00
DAV:  24    -0.195957258010E+03    0.15840E-01   -0.39173E-02 30160   0.894E+00    0.162E+00
DAV:  25    -0.195950959586E+03    0.62984E-02   -0.28523E-02 30110   0.419E+00    0.138E+00
DAV:  26    -0.195944967853E+03    0.59917E-02   -0.98406E-03 29130   0.534E+00    0.101E+00
DAV:  27    -0.195940201280E+03    0.47666E-02   -0.12444E-02 30080   0.429E+00    0.762E-01
DAV:  28    -0.195937300579E+03    0.29007E-02   -0.74872E-03 30140   0.343E+00    0.582E-01
DAV:  29    -0.195932604732E+03    0.46958E-02   -0.85258E-03 27830   0.741E+00    0.217E-01
DAV:  30    -0.195933399219E+03   -0.79449E-03   -0.14332E-02 29680   0.254E+00    0.143E-01
DAV:  31    -0.195933964604E+03   -0.56538E-03   -0.31039E-03 30080   0.336E+00    0.137E-01
DAV:  32    -0.195934844370E+03   -0.87977E-03   -0.40383E-03 30130   0.981E-01    0.131E-01
DAV:  33    -0.195935165440E+03   -0.32107E-03   -0.57340E-04 30030   0.541E-01    0.135E-01
DAV:  34    -0.195935655614E+03   -0.49017E-03   -0.45278E-04 26440   0.107E+00    0.184E-01
DAV:  35    -0.195935673738E+03   -0.18124E-04   -0.24949E-04 26550   0.460E-01    0.166E-01
DAV:  36    -0.195935791346E+03   -0.11761E-03   -0.12887E-04 19460   0.594E-01    0.156E-01
DAV:  37    -0.195935934918E+03   -0.14357E-03   -0.15525E-04 18370   0.551E-01    0.149E-01
DAV:  38    -0.195936223442E+03   -0.28852E-03   -0.86338E-04 27730   0.134E+00    0.121E-01
DAV:  39    -0.195936425713E+03   -0.20227E-03   -0.50935E-04 29170   0.404E-01    0.120E-01
DAV:  40    -0.195936467196E+03   -0.41483E-04   -0.46529E-05 14080   0.249E-01    0.111E-01
DAV:  41    -0.195936947040E+03   -0.47984E-03   -0.18471E-03 28870   0.210E+00    0.101E-01
DAV:  42    -0.195937277609E+03   -0.33057E-03   -0.90828E-04 29050   0.529E-01    0.883E-02
DAV:  43    -0.195937314168E+03   -0.36559E-04   -0.89197E-05 18750   0.142E-01    0.872E-02
DAV:  44    -0.195937338645E+03   -0.24477E-04   -0.13178E-05 11830   0.132E-01    0.822E-02
DAV:  45    -0.195937661148E+03   -0.32250E-03   -0.75763E-04 26380   0.129E+00    0.863E-02
DAV:  46    -0.195937706183E+03   -0.45035E-04   -0.22601E-04 24170   0.179E-01    0.809E-02
DAV:  47    -0.195937666028E+03    0.40155E-04   -0.16842E-05 11810   0.144E-01    0.869E-02
DAV:  48    -0.195937786654E+03   -0.12063E-03   -0.70732E-05 16180   0.478E-01    0.775E-02
DAV:  49    -0.195937803467E+03   -0.16813E-04   -0.52394E-05 16480   0.288E-01    0.775E-02
DAV:  50    -0.195937707860E+03    0.95608E-04   -0.33242E-04 26620   0.641E-01    0.102E-01
DAV:  51    -0.195937765531E+03   -0.57671E-04   -0.73429E-05 19230   0.213E-01    0.103E-01
DAV:  52    -0.195937754608E+03    0.10923E-04   -0.17745E-05 12960   0.208E-01    0.111E-01
DAV:  53    -0.195937919676E+03   -0.16507E-03   -0.24024E-04 21480   0.687E-01    0.987E-02
DAV:  54    -0.195937995210E+03   -0.75533E-04   -0.10904E-04 16260   0.263E-01    0.934E-02
DAV:  55    -0.195938076311E+03   -0.81101E-04   -0.66990E-05 16070   0.321E-01    0.839E-02
DAV:  56    -0.195938143533E+03   -0.67223E-04   -0.13479E-04 18100   0.268E-01    0.736E-02
DAV:  57    -0.195938242829E+03   -0.99295E-04   -0.22974E-04 20950   0.603E-01    0.646E-02
DAV:  58    -0.195938284330E+03   -0.41502E-04   -0.16750E-04 18310   0.905E-02    0.667E-02
DAV:  59    -0.195938284907E+03   -0.57636E-06   -0.15531E-05 12270   0.635E-02
   1 F= -.19593828E+03 E0= -.19593828E+03  d E =-.224515E-49  mag=    -3.9999
```

Its density was then held while many empty bands were found on other meshes. ε₂ is the sum of the squared dipoles of all the vertical transitions at each energy, broadened by Gaussians of 0.1 eV, since tetrahedra need too much memory in so large a cell. This treats electrons and holes as independent, so it has no excitons, no local fields and no transitions that need a phonon. These are the optical run's main settings.

```
ENCUT = 600
NBANDS = 220
ISMEAR = 0
SIGMA = 0.1
ISPIN = 2
LDAU = True
LDAUL = -1 -1 2
LDAUU = 0.0 0.0 3.3
METAGGA = R2SCAN
LUSE_VDW = True
BPARAM = 11.95
CPARAM = 0.0093
ICHARG = 11
LOPTICS = True
OMEGAMAX = 120
NEDOS = 12001
CSHIFT = 1e-06
```

#### Convergence

On the 4×4×1 mesh VASP's real part begins with the static tensor:

```
  frequency dependent      REAL DIELECTRIC FUNCTION (independent particle, no local field effects) density-density
     E(ev)        X           Y           Z
    0.000000    3.039053    3.201050    3.139192
```

On the 5×5×2 mesh VASP's real part begins with the static tensor:

```
  frequency dependent      REAL DIELECTRIC FUNCTION (independent particle, no local field effects) density-density
     E(ev)        X           Y           Z
    0.000000    3.055084    3.217682    3.159391
```

| Mesh | Distinct points | Bands | Complete to (eV) | Least direct gap (eV) | ε₁(0) along x | Along y | Along z | Mean |
| --- | --- | --- | --- | --- | --- | --- | --- | --- |
| 4×4×1 | 10 | 228 | 31.25 | 2.383 | 3.039 | 3.201 | 3.139 | 3.126 |
| 5×5×2 | 26 | 240 | 33.47 | 2.382 | 3.055 | 3.217 | 3.159 | 3.144 |

A run is complete up to its top band's lowest level, measured from the valence top. VASP rounds the number of bands up to suit its processors, so two meshes can have unlike numbers. The finer mesh is the one used from here on. As a check, the static limit was also summed directly from the dipoles at the mesh's points, as ε = 1 + (8π e²/V) Σ w r²/ΔE, where r² is the squared dipole as a mean over x, y and z, with e² = 14.400 eV Å, V = 302.18 Å³ and w each point's weight with its spins. That gives 3.144, against 3.144 from VASP. Up to 28 eV, where both runs are complete, this sum is 3.046 on the coarser mesh and 3.047 on the finer. The table shows how this sum and the oscillator strengths build up with the transitions' energy.

| Up to (eV) | ε₁(0) so far | Electrons' worth of strength |
| --- | --- | --- |
| 3 | 1.017 | 0.03 |
| 4 | 1.303 | 0.87 |
| 5 | 1.772 | 2.91 |
| 6 | 2.011 | 4.49 |
| 7 | 2.190 | 6.13 |
| 8 | 2.309 | 7.60 |
| 9 | 2.394 | 8.92 |
| 10 | 2.446 | 9.95 |
| 12 | 2.509 | 11.62 |
| 14 | 2.575 | 14.08 |
| 16 | 2.657 | 18.13 |
| 18 | 2.731 | 22.80 |
| 20 | 2.812 | 29.28 |
| 22 | 2.894 | 37.21 |
| 24 | 2.959 | 44.66 |
| 26 | 3.011 | 51.74 |
| 28 | 3.047 | 57.45 |
| 30 | 3.072 | 62.18 |
| all | 3.144 | 87.74 |

A complete set of bands would give about the cell's 238 electrons, so 150 are missing, all in transitions above 33.47 eV. One electron's strength at the energy ΔE adds (4π e² ħ²/mV)/ΔE² = 4.56 eV²/ΔE² to the static permittivity. So the permittivity here is too low, by at most 150 × 4.56/33.47² = 0.61, and by less as far as those transitions lie higher.

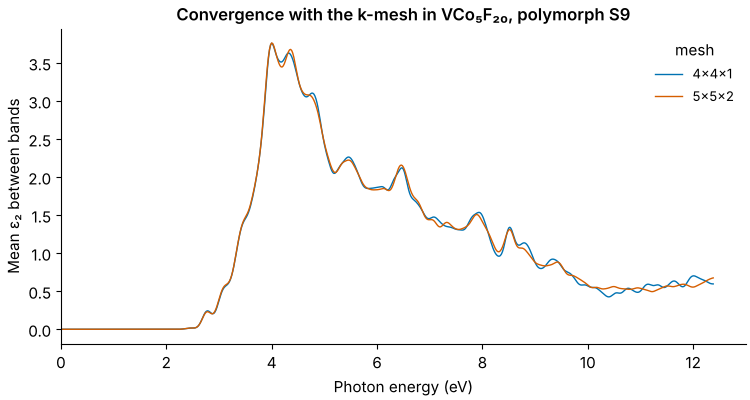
The mean ε₂ of transitions between bands on each k-mesh, as calculated, with no shift and no further smoothing.

#### The gap

The band edges were sought on the finer mesh and in a further run at the held density, at Γ and at the points where the band edges lay without a U. These are VASP's levels in eV round the gap, where the edges and the least direct gap lie.

```
 spin component 1
 k-point     1 :       0.0000    0.0000    0.5000
  band No.  band energies     occupation
    116      -1.1976      1.00000
    117      -0.7718      1.00000
    118       1.6104      0.00000
    119       1.8984      0.00000
 spin component 1
 k-point    22 :       0.0000    0.4000    0.5000
  band No.  band energies     occupation
    116      -1.1838      1.00000
    117      -0.8404      1.00000
    118       1.5926      0.00000
    119       1.9020      0.00000
```

So r²SCAN+rVV10+U has the valence top at (0, 0, 0.5), spin 1 and the conduction bottom at (0, 0.4, 0.5), spin 1, and its gap is 1.5926 − (-0.7718) = 2.364 eV. The least direct gap is 2.382 eV, at (0, 0, 0.5), spin 1.

A semilocal functional tends to make gaps too narrow, so the levels were calculated again in the hybrid HSE06, with no U. A gap needs fewer k-points than a spectrum does. It was run at 500 eV on a 3×3×1 mesh, with the points where the band edges lay without a U added at no weight where the mesh lacks them. r²SCAN+U was run first with the same settings and no rVV10, to give the starting orbitals and a gap to compare with.

```
 spin component 1
 k-point     1 :       0.0000    0.0000    0.0000
  band No.  band energies     occupation
    116      -1.1897      1.00000
    117      -0.7700      1.00000
    118       1.6097      0.00000
    119       1.8890      0.00000
 k-point     2 :       0.3333    0.0000    0.0000
  band No.  band energies     occupation
    116      -1.1515      1.00000
    117      -0.8569      1.00000
    118       1.6141      0.00000
    119       1.8846      0.00000
 k-point     3 :       0.0000    0.3333    0.0000
  band No.  band energies     occupation
    116      -1.1745      1.00000
    117      -0.8231      1.00000
    118       1.5972      0.00000
    119       1.8999      0.00000
 k-point     4 :       0.3333    0.3333    0.0000
  band No.  band energies     occupation
    116      -1.1614      1.00000
    117      -0.8551      1.00000
    118       1.6065      0.00000
    119       1.8915      0.00000
 k-point     5 :      -0.3333    0.3333    0.0000
  band No.  band energies     occupation
    116      -1.1931      1.00000
    117      -0.7909      1.00000
    118       1.6133      0.00000
    119       1.8872      0.00000
 k-point     6 :       0.0000    0.0000    0.5000
  band No.  band energies     occupation
    116      -1.1917      1.00000
    117      -0.7666      1.00000
    118       1.6119      0.00000
    119       1.9003      0.00000
 spin component 2
 k-point     1 :       0.0000    0.0000    0.0000
  band No.  band energies     occupation
    120      -1.0751      1.00000
    121      -0.8089      1.00000
    122       1.6618      0.00000
    123       1.8422      0.00000
 k-point     2 :       0.3333    0.0000    0.0000
  band No.  band energies     occupation
    120      -1.1479      1.00000
    121      -0.9281      1.00000
    122       1.6579      0.00000
    123       1.8702      0.00000
 k-point     3 :       0.0000    0.3333    0.0000
  band No.  band energies     occupation
    120      -1.1138      1.00000
    121      -0.9456      1.00000
    122       1.6636      0.00000
    123       1.8230      0.00000
 k-point     4 :       0.3333    0.3333    0.0000
  band No.  band energies     occupation
    120      -1.0616      1.00000
    121      -0.8829      1.00000
    122       1.6594      0.00000
    123       1.8833      0.00000
 k-point     5 :      -0.3333    0.3333    0.0000
  band No.  band energies     occupation
    120      -1.0476      1.00000
    121      -0.7860      1.00000
    122       1.6607      0.00000
    123       1.8791      0.00000
 k-point     6 :       0.0000    0.0000    0.5000
  band No.  band energies     occupation
    120      -1.0974      1.00000
    121      -0.8100      1.00000
    122       1.6612      0.00000
    123       1.8427      0.00000
```

Its gap is 1.5972 − (-0.7666) = 2.364 eV, and its least direct gap among these few points 2.378 eV. The hybrid then took these settings and cycles.

```
ENCUT = 500
NBANDS = 140
ISPIN = 2
GGA = PE
LHFCALC = True
HFSCREEN = 0.20787
PRECFOCK = Fast
```

```
       N       E                     dE             d eps       ncg     rms          rms(c)
DAV:   1    -0.183877979961E+03   -0.18388E+03   -0.23087E+00  6260   0.439E+01    0.254E+00
DAV:   2    -0.183790861083E+03    0.87119E-01   -0.54954E-01  6050   0.140E+01    0.110E+00
DAV:   3    -0.183812715389E+03   -0.21854E-01   -0.11774E-01  6720   0.697E+00    0.126E+00
DAV:   4    -0.183807373708E+03    0.53417E-02   -0.19949E-02  6160   0.217E+00    0.856E-01
DAV:   5    -0.183807318166E+03    0.55542E-04   -0.94904E-03  5580   0.146E+00    0.543E-01
DAV:   6    -0.183807208701E+03    0.10946E-03   -0.25678E-03  3510   0.924E-01    0.391E-01
DAV:   7    -0.183807046361E+03    0.16234E-03   -0.54457E-04  2210   0.632E-01
   1 F= -.18380705E+03 E0= -.18380705E+03  d E =-.158145E-31  mag=    -4.0000
```

These are its levels at every point that was run.

```
 spin component 1
 k-point     1 :       0.0000    0.0000    0.0000
  band No.  band energies     occupation
    116      -2.0721      1.00000
    117      -1.6545      1.00000
    118       1.9965      0.00000
    119       2.0981      0.00000
 k-point     2 :       0.3333    0.0000    0.0000
  band No.  band energies     occupation
    116      -2.0325      1.00000
    117      -1.7418      1.00000
    118       2.0026      0.00000
    119       2.0997      0.00000
 k-point     3 :       0.0000    0.3333    0.0000
  band No.  band energies     occupation
    116      -2.0656      1.00000
    117      -1.7102      1.00000
    118       1.9817      0.00000
    119       2.1093      0.00000
 k-point     4 :       0.3333    0.3333    0.0000
  band No.  band energies     occupation
    116      -2.0423      1.00000
    117      -1.7336      1.00000
    118       1.9927      0.00000
    119       2.1120      0.00000
 k-point     5 :      -0.3333    0.3333    0.0000
  band No.  band energies     occupation
    116      -2.0832      1.00000
    117      -1.6624      1.00000
    118       2.0033      0.00000
    119       2.1126      0.00000
 k-point     6 :       0.0000    0.0000    0.5000
  band No.  band energies     occupation
    116      -2.0727      1.00000
    117      -1.6500      1.00000
    118       2.0015      0.00000
    119       2.1003      0.00000
 spin component 2
 k-point     1 :       0.0000    0.0000    0.0000
  band No.  band energies     occupation
    120      -1.9869      1.00000
    121      -1.5887      1.00000
    122       2.0499      0.00000
    123       2.0810      0.00000
 k-point     2 :       0.3333    0.0000    0.0000
  band No.  band energies     occupation
    120      -2.0805      1.00000
    121      -1.7285      1.00000
    122       2.0717      0.00000
    123       2.0773      0.00000
 k-point     3 :       0.0000    0.3333    0.0000
  band No.  band energies     occupation
    120      -2.0080      1.00000
    121      -1.7090      1.00000
    122       2.0333      0.00000
    123       2.0814      0.00000
 k-point     4 :       0.3333    0.3333    0.0000
  band No.  band energies     occupation
    120      -1.9630      1.00000
    121      -1.6913      1.00000
    122       2.0710      0.00000
    123       2.0921      0.00000
 k-point     5 :      -0.3333    0.3333    0.0000
  band No.  band energies     occupation
    120      -1.9593      1.00000
    121      -1.5926      1.00000
    122       2.0726      0.00000
    123       2.0840      0.00000
 k-point     6 :       0.0000    0.0000    0.5000
  band No.  band energies     occupation
    120      -1.9901      1.00000
    121      -1.5889      1.00000
    122       2.0485      0.00000
    123       2.0819      0.00000
```

The valence top lies at Γ in spin 2 and the conduction bottom at (0, 0.333, 0) in spin 1, so the gap is 1.9817 − (-1.5887) = 3.570 eV. Among these points the least direct gap is 3.637 eV, at (0, 0, 0.5). At the same settings the hybrid thus changes the gap by +1.207 eV. Those settings, with no rVV10, a lower cutoff and fewer points, take the gap from r²SCAN+rVV10+U's 2.364 to 2.364 eV, which no error bar here covers. Against the gap of the spectrum's own bands, HSE06's lies 3.5704 − 2.3644 = 1.2060 eV higher. Moving all their empty levels up by that puts their least direct gap at 2.382 + 1.206 = 3.59 eV.

These are the gaps within each spin, from the levels of those two runs.

| Spin | r²SCAN+U (eV) | HSE06 (eV) | Change |
| --- | --- | --- | --- |
| 1 | 2.364 | 3.631 | +1.267 |
| 2 | 2.443 | 3.622 | +1.179 |

For an error bar both were run again on a 2×2×1 mesh. First r²SCAN+U, then HSE06:

```
 spin component 2
 k-point     4 :       0.5000    0.5000    0.0000
  band No.  band energies     occupation
    120      -1.0172      1.00000
    121      -0.7659      1.00000
    122       1.6510      0.00000
    123       1.9161      0.00000
 spin component 1
 k-point     3 :       0.0000    0.5000    0.0000
  band No.  band energies     occupation
    116      -1.1787      1.00000
    117      -0.8545      1.00000
    118       1.5875      0.00000
    119       1.8933      0.00000
```

```
 spin component 2
 k-point     4 :       0.5000    0.5000    0.0000
  band No.  band energies     occupation
    120      -1.9297      1.00000
    121      -1.5833      1.00000
    122       2.0629      0.00000
    123       2.1300      0.00000
 spin component 1
 k-point     3 :       0.0000    0.5000    0.0000
  band No.  band energies     occupation
    116      -2.0708      1.00000
    117      -1.7477      1.00000
    118       1.9748      0.00000
    119       2.1260      0.00000
```

Here the gaps are 1.5875 − (-0.7659) = 2.353 eV and 1.9748 − (-1.5833) = 3.558 eV, so the hybrid's change is +1.205 eV. HSE06's gaps on the two meshes differ by |3.5704 − 3.5581| = 0.0123 eV.

Spin–orbit coupling was left out, since without a U no p, d or f shell of arsenic or a heavier element makes up 5% of either band edge.

#### Which transitions are allowed

A transition's oscillator strength along an axis is f = ΔE |r|² / (ħ²/2m), with r the dipole between its two states, read from VASP's file WAVEDER. It is added up over degenerate levels, for one spin. ħ²/2m is 3.810 eV Å². Here and below, physical constants are CODATA's. V1 is the highest filled band and C1 the lowest empty one. Here a transition counts as allowed if f reaches 0.05 along some axis, as forbidden if it stays under 0.001, and as weak in between. These are the lowest at the points of the further run, among those from at most the 11 highest filled bands to at most the 7 lowest empty ones, with r²SCAN+rVV10+U's own energies.

At (0, 0, 0.5):

| ΔE (eV) | Spin | From | To | r² along x, y, z (Å²) | f along x | f along y | f along z | Kind |
| --- | --- | --- | --- | --- | --- | --- | --- | --- |
| 2.382 | 1 | V1 (F p 65% and Co d 33%) | C1 (V d 77% and F p 17%) | 0.0000, 0.0029, 0.0004 | 0.0000 | 0.0018 | 0.0003 | weak |
| 2.471 | 2 | V1 (Co d 51% and F p 49%) | C1 (V d 81% and F p 18%) | 0.0000, 0.0001, 0.0022 | 0.0000 | 0.0000 | 0.0014 | weak |
| 2.656 | 2 | V1 (Co d 51% and F p 49%) | C2 (Co d 86% and F p 12%) | 0.0005, 0.0000, 0.0001 | 0.0003 | 0.0000 | 0.0001 | forbidden |
| 2.670 | 1 | V1 (F p 65% and Co d 33%) | C2 (Co d 63%, V d 24% and F p 13%) | 0.0009, 0.0003, 0.0110 | 0.0007 | 0.0002 | 0.0077 | weak |
| 2.686 | 1 | V1 (F p 65% and Co d 33%) | C3 (V d 44%, Co d 40% and F p 16%) | 0.0002, 0.0043, 0.0060 | 0.0001 | 0.0030 | 0.0043 | weak |
| 2.746 | 1 | V1 (F p 65% and Co d 33%) | C4 (Co d 86% and F p 11%) | 0.0003, 0.0001, 0.0100 | 0.0002 | 0.0001 | 0.0072 | weak |
| 2.757 | 2 | V1 (Co d 51% and F p 49%) | C3 (V d 74% and F p 20%) | 0.0000, 0.0004, 0.0007 | 0.0000 | 0.0003 | 0.0005 | forbidden |
| 2.761 | 2 | V2 (F p 70% and Co d 28%) | C1 (V d 81% and F p 18%) | 0.0068, 0.0000, 0.0014 | 0.0050 | 0.0000 | 0.0010 | weak |
| 2.793 | 2 | V1 (Co d 51% and F p 49%) | C4 (Co d 88%) | 0.0001, 0.0000, 0.0001 | 0.0001 | 0.0000 | 0.0000 | forbidden |
| 2.808 | 1 | V2 (F p 69% and Co d 30%) | C1 (V d 77% and F p 17%) | 0.0026, 0.0018, 0.0003 | 0.0019 | 0.0013 | 0.0002 | weak |
| 2.822 | 2 | V3 (F p 90%) | C1 (V d 81% and F p 18%) | 0.0012, 0.0009, 0.0003 | 0.0009 | 0.0007 | 0.0002 | forbidden |
| 2.833 | 1 | V3 (F p 56% and Co d 44%) | C1 (V d 77% and F p 17%) | 0.0007, 0.0005, 0.0012 | 0.0005 | 0.0004 | 0.0009 | forbidden |

At Γ:

| ΔE (eV) | Spin | From | To | r² along x, y, z (Å²) | f along x | f along y | f along z | Kind |
| --- | --- | --- | --- | --- | --- | --- | --- | --- |
| 2.383 | 1 | V1 (F p 65% and Co d 33%) | C1 (V d 76% and F p 17%) | 0.0000, 0.0023, 0.0002 | 0.0000 | 0.0015 | 0.0001 | weak |
| 2.470 | 2 | V1 (Co d 51% and F p 49%) | C1 (V d 81% and F p 18%) | 0.0000, 0.0001, 0.0009 | 0.0000 | 0.0001 | 0.0006 | forbidden |
| 2.654 | 2 | V1 (Co d 51% and F p 49%) | C2 (Co d 85% and F p 12%) | 0.0006, 0.0000, 0.0005 | 0.0004 | 0.0000 | 0.0003 | forbidden |
| 2.662 | 1 | V1 (F p 65% and Co d 33%) | C2 (Co d 57%, V d 29% and F p 13%) | 0.0000, 0.0051, 0.0161 | 0.0000 | 0.0036 | 0.0112 | weak |
| 2.703 | 1 | V1 (F p 65% and Co d 33%) | C3 (Co d 45%, V d 38% and F p 16%) | 0.0010, 0.0005, 0.0055 | 0.0007 | 0.0004 | 0.0039 | weak |
| 2.740 | 2 | V2 (F p 75% and Co d 24%) | C1 (V d 81% and F p 18%) | 0.0030, 0.0005, 0.0006 | 0.0022 | 0.0004 | 0.0004 | weak |
| 2.751 | 1 | V1 (F p 65% and Co d 33%) | C4 (Co d 86% and F p 11%) | 0.0006, 0.0003, 0.0099 | 0.0005 | 0.0002 | 0.0072 | weak |
| 2.757 | 2 | V1 (Co d 51% and F p 49%) | C3 (V d 74% and F p 20%) | 0.0001, 0.0002, 0.0012 | 0.0001 | 0.0001 | 0.0008 | forbidden |
| 2.791 | 2 | V1 (Co d 51% and F p 49%) | C4 (Co d 89%) | 0.0002, 0.0000, 0.0000 | 0.0001 | 0.0000 | 0.0000 | forbidden |
| 2.803 | 1 | V2 (F p 69% and Co d 30%) | C1 (V d 76% and F p 17%) | 0.0053, 0.0027, 0.0011 | 0.0039 | 0.0020 | 0.0008 | weak |
| 2.830 | 1 | V3 (F p 56% and Co d 43%) | C1 (V d 76% and F p 17%) | 0.0000, 0.0004, 0.0044 | 0.0000 | 0.0003 | 0.0033 | weak |
| 2.845 | 2 | V3 (F p 86% and Co d 13%) | C1 (V d 81% and F p 18%) | 0.0027, 0.0002, 0.0005 | 0.0020 | 0.0001 | 0.0004 | weak |

The lowest transition, at (0, 0, 0.5), goes from F p 65% and Co d 33% to V d 77% and F p 17%. It is weak, with f = 0.002 along y. None of the transitions listed is allowed.

#### The spectrum

These are rows of VASP's imaginary part, every 0.1 eV and then every 0.5, on the 5×5×2 mesh, from just under the gap, before any shift.

```
  frequency dependent IMAGINARY DIELECTRIC FUNCTION (independent particle, no local field effects) density-density
     E(ev)      X         Y         Z
    2.100000    0.000000    0.000001    0.000000
    2.200000    0.000041    0.000127    0.000097
    2.300000    0.001163    0.002818    0.003456
    2.400000    0.005384    0.010972    0.022331
    2.500000    0.005084    0.011073    0.033092
    2.600000    0.014567    0.025560    0.077475
    2.700000    0.088565    0.092675    0.307464
    2.800000    0.150513    0.122304    0.413249
    2.900000    0.192598    0.129877    0.319444
    3.000000    0.387438    0.284852    0.495383
    3.100000    0.559597    0.416574    0.719810
    3.200000    0.590833    0.550135    0.760038
    3.300000    0.791636    1.055003    0.853437
    3.400000    1.079997    1.498093    1.229959
    3.500000    1.251104    1.674080    1.500342
    3.600000    1.394610    1.944611    1.587319
    3.700000    1.665696    2.337613    1.897815
    3.800000    2.128668    2.770690    2.488972
    3.900000    2.966799    3.412464    3.521768
    4.000000    3.329708    3.649106    4.272996
    4.100000    3.151776    3.494805    4.091432
    4.200000    3.084727    3.561149    3.713054
    4.300000    3.323218    4.048222    3.469163
    4.400000    3.343620    4.399588    3.153968
    4.500000    3.110298    4.036636    2.767908
    4.600000    2.777480    3.819446    2.711202
    4.700000    2.602178    3.792487    2.813091
    4.800000    2.583168    3.521704    2.912485
    4.900000    2.527347    3.067790    2.768011
    5.000000    2.286196    2.490334    2.583144
    5.100000    2.054827    2.173078    2.368720
    5.200000    1.963941    1.993174    2.245623
    5.300000    2.166922    2.035617    2.228321
    5.400000    2.404357    2.093441    2.099066
    5.500000    2.418070    2.175897    2.019739
    5.600000    2.239122    2.132435    1.923619
    5.700000    2.017586    2.006273    1.838626
    5.800000    1.804176    1.924020    1.871309
    5.900000    1.708191    1.865851    1.920616
    6.000000    1.736242    1.848479    1.905845
    6.100000    1.757779    1.815024    1.966987
    6.200000    1.713437    1.765349    2.008032
    6.300000    1.730799    1.822621    2.153188
    6.400000    1.802423    1.983301    2.508908
    6.500000    1.835156    2.027220    2.498991
    6.600000    1.787297    1.686594    2.236100
    6.700000    1.780484    1.500147    1.942981
    6.800000    1.757231    1.328298    1.884814
    6.900000    1.625157    1.202753    1.634205
    7.000000    1.540837    1.244860    1.528417
    7.100000    1.495217    1.270699    1.476613
    7.200000    1.294974    1.330953    1.410441
    7.300000    1.282614    1.423475    1.500545
    7.400000    1.332053    1.389713    1.384647
    7.500000    1.303345    1.375535    1.267011
    7.600000    1.246889    1.531237    1.179252
    7.700000    1.275004    1.690618    1.102786
    7.800000    1.334262    1.876499    1.085160
    7.900000    1.464662    2.000413    1.040493
    8.000000    1.472604    1.832337    0.957493
    8.100000    1.358449    1.657018    0.844216
    8.200000    1.154602    1.441545    0.788550
    8.300000    0.947440    1.256945    0.839845
    8.400000    0.939509    1.455305    0.964318
    8.500000    1.233470    1.690461    1.017184
    8.600000    1.276511    1.400613    0.878621
    8.700000    1.141537    1.079676    0.979362
    8.800000    1.052541    0.909769    1.200968
    8.900000    1.000587    0.858698    1.036249
    9.000000    0.990581    0.847758    0.788388
    9.100000    0.929338    0.888221    0.724660
    9.200000    0.843673    0.874078    0.781156
    9.300000    0.840874    0.813804    0.866185
    9.400000    1.031949    0.735032    0.872264
    9.500000    0.996330    0.703606    0.812216
    9.600000    0.825749    0.634811    0.740212
    9.700000    0.777754    0.563787    0.779457
    9.800000    0.729045    0.558601    0.752026
    9.900000    0.670148    0.566174    0.673073
   10.000000    0.602828    0.528535    0.608660
   10.100000    0.573936    0.539321    0.526378
   10.200000    0.578248    0.517691    0.536061
   10.300000    0.581599    0.443119    0.566170
   10.400000    0.584729    0.482954    0.566641
   10.500000    0.569816    0.574591    0.540400
   10.600000    0.529207    0.581524    0.504470
   10.700000    0.531748    0.495129    0.560520
   10.800000    0.518987    0.480752    0.579598
   10.900000    0.513403    0.555756    0.549931
   11.000000    0.511005    0.570771    0.531601
   11.100000    0.509184    0.532085    0.507879
   11.200000    0.510633    0.490198    0.487482
   11.300000    0.521436    0.512272    0.509147
   11.400000    0.583210    0.535771    0.501993
   11.500000    0.619357    0.560729    0.524224
   11.600000    0.558326    0.577275    0.550334
   11.700000    0.561419    0.581292    0.572194
   11.800000    0.596329    0.556702    0.616230
   11.900000    0.569069    0.539167    0.628246
   12.000000    0.558685    0.507194    0.599516
   12.100000    0.561224    0.579256    0.609797
   12.200000    0.590028    0.678022    0.578572
   12.300000    0.664504    0.698038    0.593848
   12.500000    0.674564    0.698208    0.681162
   13.000000    0.677010    0.693779    0.688454
   13.500000    0.643250    0.672686    0.686287
   14.000000    0.792688    0.780479    0.795720
   14.500000    0.888531    0.915377    0.872510
   15.000000    0.995420    0.974401    0.982140
   15.500000    1.048243    1.008932    1.017690
   16.000000    1.029694    1.027794    1.028042
   16.500000    0.953511    0.928276    0.985765
   17.000000    0.972762    0.965515    0.985125
   17.500000    1.024246    0.941144    1.019444
   18.000000    1.063934    0.999288    1.082774
   18.500000    1.103193    1.157718    1.139334
   19.000000    1.234647    1.238153    1.271789
   19.500000    1.326691    1.271057    1.306618
   20.000000    1.372372    1.325386    1.382586
   20.500000    1.412597    1.353777    1.376981
   21.000000    1.425995    1.375994    1.309090
   21.500000    1.353710    1.314864    1.327643
   22.000000    1.271084    1.329771    1.324880
   22.500000    1.101092    1.253466    1.255882
   23.000000    1.087623    1.179493    1.166197
   23.500000    1.093112    1.161081    1.144680
```

Every transition under 30 eV was moved up by the 1.206 eV that brings the gap to HSE06's, with its dipole kept, and ε₁ was found again. That takes the mean static permittivity from 3.14 to 2.82, with principal values from 2.71 to 2.90.

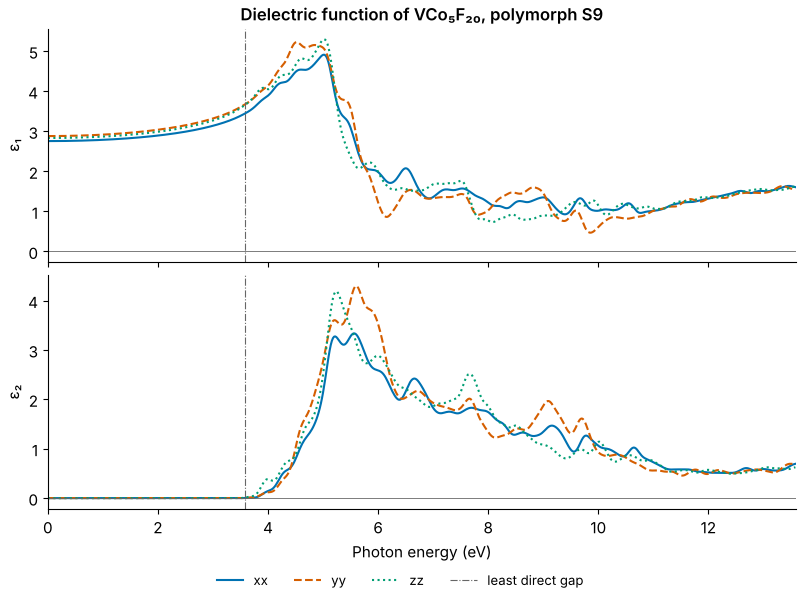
The real (top) and imaginary (bottom) diagonal parts of the dielectric tensor from independent transitions in r²SCAN+rVV10+U, moved up by 1.21 eV to HSE06's gap, smoothed by 0.05 eV.

The table gives the tensor that results, in the axes above, each value as a mean over 0.02 eV. The complex index is n + ik = √ε, the absorption coefficient is α = 4πk/λ, and the reflectance face on is |(√ε − 1)/(√ε + 1)|². In the table n, k and α are those of the mean of the tensor's diagonal, and R is the mean over its three principal polarisations.

| Energy (eV) | ε₁ xx | ε₁ yy | ε₁ zz | ε₁ xy | ε₁ xz | ε₁ yz | ε₂ xx | ε₂ yy | ε₂ zz | ε₂ xy | ε₂ xz | ε₂ yz | n | k | α (1/µm) | R (%) |
| --- | --- | --- | --- | --- | --- | --- | --- | --- | --- | --- | --- | --- | --- | --- | --- | --- |
| 0.0 | 2.76 | 2.88 | 2.83 | -0.04 | 0.05 | 0.03 | 0.00 | 0.00 | 0.00 | 0.00 | 0.00 | 0.00 | 1.680 | 0.000 | 0.00 | 6.4 |
| 0.5 | 2.76 | 2.89 | 2.84 | -0.04 | 0.05 | 0.03 | 0.00 | 0.00 | 0.00 | 0.00 | 0.00 | 0.00 | 1.683 | 0.000 | 0.00 | 6.5 |
| 1.0 | 2.79 | 2.92 | 2.87 | -0.04 | 0.06 | 0.03 | 0.00 | 0.00 | 0.00 | 0.00 | 0.00 | 0.00 | 1.690 | 0.000 | 0.00 | 6.6 |
| 1.5 | 2.83 | 2.96 | 2.91 | -0.05 | 0.06 | 0.03 | 0.00 | 0.00 | 0.00 | 0.00 | 0.00 | 0.00 | 1.704 | 0.000 | 0.00 | 6.8 |
| 2.0 | 2.89 | 3.04 | 2.99 | -0.05 | 0.06 | 0.03 | 0.00 | 0.00 | 0.00 | 0.00 | 0.00 | 0.00 | 1.724 | 0.000 | 0.00 | 7.1 |
| 2.5 | 2.99 | 3.15 | 3.10 | -0.05 | 0.07 | 0.03 | 0.00 | 0.00 | 0.00 | 0.00 | 0.00 | 0.00 | 1.755 | 0.000 | 0.00 | 7.5 |
| 2.6 | 3.01 | 3.18 | 3.13 | -0.05 | 0.07 | 0.03 | 0.00 | 0.00 | 0.00 | 0.00 | 0.00 | 0.00 | 1.762 | 0.000 | 0.00 | 7.6 |
| 2.7 | 3.04 | 3.21 | 3.16 | -0.06 | 0.07 | 0.03 | 0.00 | 0.00 | 0.00 | 0.00 | 0.00 | 0.00 | 1.771 | 0.000 | 0.00 | 7.7 |
| 2.8 | 3.07 | 3.24 | 3.19 | -0.06 | 0.08 | 0.03 | 0.00 | 0.00 | 0.00 | 0.00 | 0.00 | 0.00 | 1.780 | 0.000 | 0.00 | 7.9 |
| 2.9 | 3.10 | 3.28 | 3.23 | -0.06 | 0.08 | 0.03 | 0.00 | 0.00 | 0.00 | 0.00 | 0.00 | 0.00 | 1.790 | 0.000 | 0.00 | 8.0 |
| 3.0 | 3.14 | 3.32 | 3.27 | -0.06 | 0.08 | 0.03 | 0.00 | 0.00 | 0.00 | 0.00 | 0.00 | 0.00 | 1.800 | 0.000 | 0.00 | 8.2 |
| 3.1 | 3.18 | 3.36 | 3.31 | -0.06 | 0.09 | 0.03 | 0.00 | 0.00 | 0.00 | 0.00 | 0.00 | 0.00 | 1.812 | 0.000 | 0.00 | 8.3 |
| 3.2 | 3.22 | 3.41 | 3.37 | -0.06 | 0.09 | 0.03 | 0.00 | 0.00 | 0.00 | 0.00 | 0.00 | 0.00 | 1.825 | 0.000 | 0.00 | 8.5 |
| 3.3 | 3.27 | 3.47 | 3.42 | -0.06 | 0.09 | 0.03 | 0.00 | 0.00 | 0.00 | 0.00 | 0.00 | 0.00 | 1.840 | 0.000 | 0.00 | 8.7 |
| 3.4 | 3.32 | 3.53 | 3.49 | -0.07 | 0.10 | 0.03 | 0.00 | 0.00 | 0.00 | 0.00 | 0.00 | 0.00 | 1.857 | 0.000 | 0.00 | 9.0 |
| 3.5 | 3.38 | 3.60 | 3.58 | -0.07 | 0.10 | 0.03 | 0.00 | 0.00 | 0.00 | 0.00 | 0.00 | 0.00 | 1.877 | 0.000 | 0.00 | 9.3 |
| 3.6 | 3.46 | 3.69 | 3.68 | -0.07 | 0.11 | 0.02 | 0.01 | 0.01 | 0.02 | 0.00 | 0.00 | -0.01 | 1.899 | 0.003 | 0.12 | 9.6 |
| 3.7 | 3.54 | 3.78 | 3.78 | -0.07 | 0.12 | 0.03 | 0.01 | 0.01 | 0.03 | 0.00 | 0.00 | -0.01 | 1.923 | 0.004 | 0.16 | 10.0 |
| 3.8 | 3.66 | 3.91 | 3.97 | -0.07 | 0.13 | 0.02 | 0.01 | 0.02 | 0.07 | 0.00 | 0.00 | -0.01 | 1.961 | 0.009 | 0.36 | 10.5 |
| 3.9 | 3.80 | 4.04 | 4.12 | -0.07 | 0.14 | 0.01 | 0.08 | 0.09 | 0.29 | 0.01 | 0.01 | -0.02 | 1.996 | 0.039 | 1.52 | 11.1 |
| 4.0 | 3.88 | 4.13 | 4.02 | -0.07 | 0.14 | 0.03 | 0.15 | 0.12 | 0.42 | 0.03 | 0.00 | -0.05 | 2.003 | 0.057 | 2.31 | 11.2 |
| 4.1 | 4.04 | 4.32 | 4.13 | -0.08 | 0.17 | 0.05 | 0.19 | 0.13 | 0.32 | 0.04 | 0.00 | -0.04 | 2.041 | 0.052 | 2.14 | 11.7 |
| 4.2 | 4.21 | 4.55 | 4.38 | -0.11 | 0.21 | 0.06 | 0.38 | 0.27 | 0.48 | 0.08 | 0.04 | -0.02 | 2.095 | 0.090 | 3.83 | 12.6 |
| 4.3 | 4.21 | 4.68 | 4.41 | -0.20 | 0.16 | 0.02 | 0.55 | 0.41 | 0.71 | 0.11 | 0.11 | -0.01 | 2.110 | 0.133 | 5.78 | 12.9 |
| 4.4 | 4.30 | 4.99 | 4.43 | -0.31 | 0.10 | -0.01 | 0.59 | 0.54 | 0.76 | 0.01 | 0.04 | -0.06 | 2.143 | 0.146 | 6.53 | 13.4 |
| 4.5 | 4.50 | 5.28 | 4.66 | -0.32 | 0.17 | 0.00 | 0.78 | 1.02 | 0.84 | -0.16 | -0.03 | -0.11 | 2.203 | 0.199 | 9.07 | 14.4 |
| 4.6 | 4.55 | 5.15 | 4.86 | -0.14 | 0.26 | 0.03 | 1.07 | 1.49 | 1.21 | -0.30 | -0.02 | -0.21 | 2.220 | 0.282 | 13.16 | 15.0 |
| 4.7 | 4.52 | 5.07 | 4.75 | 0.07 | 0.34 | 0.18 | 1.24 | 1.65 | 1.50 | -0.16 | 0.02 | -0.25 | 2.211 | 0.331 | 15.77 | 15.1 |
| 4.8 | 4.61 | 5.16 | 4.83 | 0.01 | 0.40 | 0.30 | 1.38 | 1.93 | 1.58 | 0.02 | 0.11 | -0.20 | 2.236 | 0.365 | 17.74 | 15.6 |
| 4.9 | 4.77 | 5.15 | 5.07 | -0.07 | 0.45 | 0.43 | 1.64 | 2.32 | 1.86 | 0.06 | 0.19 | -0.09 | 2.275 | 0.426 | 21.17 | 16.5 |
| 5.0 | 4.94 | 5.11 | 5.34 | -0.19 | 0.57 | 0.41 | 2.09 | 2.74 | 2.44 | 0.14 | 0.36 | 0.12 | 2.324 | 0.521 | 26.42 | 17.8 |
| 5.1 | 4.81 | 4.86 | 5.19 | -0.38 | 0.52 | 0.26 | 2.91 | 3.37 | 3.47 | 0.01 | 0.77 | 0.14 | 2.332 | 0.697 | 36.01 | 19.4 |
| 5.2 | 3.99 | 4.17 | 4.21 | -0.33 | 0.01 | 0.30 | 3.35 | 3.67 | 4.25 | -0.16 | 1.08 | 0.08 | 2.202 | 0.853 | 44.93 | 19.7 |
| 5.3 | 3.46 | 3.79 | 3.17 | -0.28 | -0.58 | 0.38 | 3.16 | 3.50 | 4.11 | -0.20 | 0.79 | 0.13 | 2.058 | 0.872 | 46.85 | 18.9 |
| 5.4 | 3.34 | 3.79 | 2.67 | -0.24 | -0.66 | 0.43 | 3.07 | 3.54 | 3.73 | -0.17 | 0.26 | 0.24 | 2.002 | 0.861 | 47.11 | 18.3 |
| 5.5 | 3.13 | 3.65 | 2.38 | -0.39 | -0.44 | 0.46 | 3.31 | 4.02 | 3.48 | -0.17 | -0.04 | 0.43 | 1.972 | 0.913 | 50.90 | 18.5 |
| 5.6 | 2.62 | 2.90 | 2.08 | -0.40 | -0.19 | 0.28 | 3.35 | 4.39 | 3.17 | -0.45 | -0.10 | 0.66 | 1.866 | 0.975 | 55.34 | 18.3 |
| 5.7 | 2.22 | 2.21 | 2.08 | -0.20 | -0.05 | 0.05 | 3.12 | 4.06 | 2.78 | -0.51 | 0.02 | 0.66 | 1.752 | 0.947 | 54.71 | 17.0 |
| 5.8 | 2.04 | 2.03 | 2.22 | -0.15 | -0.10 | -0.10 | 2.80 | 3.83 | 2.71 | -0.52 | 0.08 | 0.67 | 1.711 | 0.910 | 53.51 | 16.2 |
| 5.9 | 2.05 | 1.68 | 2.23 | -0.09 | -0.12 | -0.28 | 2.62 | 3.81 | 2.81 | -0.58 | 0.03 | 0.61 | 1.680 | 0.916 | 54.79 | 16.2 |
| 6.0 | 2.00 | 1.21 | 1.99 | 0.02 | -0.06 | -0.45 | 2.59 | 3.55 | 2.92 | -0.69 | -0.02 | 0.50 | 1.614 | 0.935 | 56.85 | 16.4 |
| 6.1 | 1.83 | 0.87 | 1.72 | 0.30 | 0.01 | -0.51 | 2.53 | 3.09 | 2.78 | -0.70 | -0.01 | 0.29 | 1.523 | 0.919 | 56.83 | 16.0 |
| 6.2 | 1.69 | 0.87 | 1.58 | 0.45 | 0.05 | -0.47 | 2.30 | 2.51 | 2.59 | -0.45 | 0.06 | 0.16 | 1.450 | 0.850 | 53.42 | 14.6 |
| 6.3 | 1.74 | 1.06 | 1.52 | 0.39 | 0.02 | -0.45 | 2.07 | 2.19 | 2.38 | -0.31 | 0.07 | 0.12 | 1.429 | 0.774 | 49.39 | 12.8 |
| 6.4 | 1.95 | 1.30 | 1.58 | 0.36 | 0.06 | -0.51 | 1.95 | 1.99 | 2.24 | -0.28 | 0.09 | 0.04 | 1.454 | 0.709 | 46.01 | 11.7 |
| 6.5 | 2.12 | 1.51 | 1.57 | 0.38 | 0.06 | -0.49 | 2.15 | 2.03 | 2.23 | -0.28 | 0.12 | -0.15 | 1.497 | 0.714 | 47.02 | 11.9 |
| 6.6 | 1.96 | 1.55 | 1.51 | 0.42 | 0.09 | -0.34 | 2.41 | 2.11 | 2.11 | -0.27 | 0.15 | -0.26 | 1.490 | 0.741 | 49.57 | 12.0 |
| 6.7 | 1.63 | 1.49 | 1.52 | 0.54 | 0.09 | -0.21 | 2.43 | 2.19 | 2.03 | -0.25 | 0.27 | -0.24 | 1.458 | 0.759 | 51.56 | 12.2 |
| 6.8 | 1.43 | 1.36 | 1.52 | 0.68 | -0.08 | -0.16 | 2.25 | 2.14 | 1.94 | -0.05 | 0.32 | -0.21 | 1.411 | 0.747 | 51.50 | 11.9 |
| 6.9 | 1.31 | 1.31 | 1.58 | 0.58 | -0.14 | -0.14 | 2.04 | 2.01 | 1.84 | 0.20 | 0.18 | -0.21 | 1.381 | 0.711 | 49.74 | 11.0 |
| 7.0 | 1.35 | 1.33 | 1.69 | 0.39 | -0.06 | -0.08 | 1.81 | 1.92 | 1.86 | 0.27 | 0.16 | -0.22 | 1.382 | 0.674 | 47.82 | 9.9 |
| 7.1 | 1.47 | 1.35 | 1.70 | 0.28 | -0.06 | -0.03 | 1.71 | 1.87 | 1.92 | 0.20 | 0.23 | -0.16 | 1.393 | 0.659 | 47.39 | 9.6 |
| 7.2 | 1.56 | 1.36 | 1.68 | 0.33 | -0.14 | -0.10 | 1.73 | 1.85 | 1.92 | 0.16 | 0.24 | -0.13 | 1.400 | 0.655 | 47.76 | 9.6 |
| 7.3 | 1.54 | 1.35 | 1.72 | 0.36 | -0.18 | -0.10 | 1.76 | 1.82 | 1.97 | 0.25 | 0.17 | -0.20 | 1.404 | 0.658 | 48.68 | 9.7 |
| 7.4 | 1.52 | 1.38 | 1.68 | 0.30 | -0.16 | -0.03 | 1.72 | 1.77 | 2.00 | 0.33 | 0.13 | -0.23 | 1.399 | 0.654 | 49.03 | 9.5 |
| 7.5 | 1.58 | 1.45 | 1.80 | 0.26 | -0.12 | 0.03 | 1.72 | 1.81 | 2.11 | 0.39 | 0.14 | -0.23 | 1.429 | 0.658 | 50.02 | 9.7 |
| 7.6 | 1.56 | 1.41 | 1.63 | 0.19 | -0.12 | 0.07 | 1.80 | 1.98 | 2.50 | 0.50 | 0.20 | -0.19 | 1.436 | 0.728 | 56.09 | 11.0 |
| 7.7 | 1.46 | 1.07 | 1.15 | -0.03 | -0.18 | 0.05 | 1.84 | 2.04 | 2.53 | 0.57 | 0.24 | -0.14 | 1.358 | 0.786 | 61.36 | 12.1 |
| 7.8 | 1.37 | 0.89 | 0.81 | -0.20 | -0.29 | 0.04 | 1.80 | 1.70 | 2.27 | 0.46 | 0.21 | -0.19 | 1.265 | 0.760 | 60.07 | 11.7 |
| 7.9 | 1.32 | 0.95 | 0.81 | -0.28 | -0.31 | 0.12 | 1.78 | 1.51 | 1.95 | 0.37 | 0.13 | -0.21 | 1.235 | 0.706 | 56.52 | 10.6 |
| 8.0 | 1.22 | 1.01 | 0.78 | -0.34 | -0.34 | 0.19 | 1.75 | 1.33 | 1.89 | 0.25 | 0.09 | -0.15 | 1.212 | 0.684 | 55.44 | 10.3 |
| 8.1 | 1.13 | 1.18 | 0.71 | -0.35 | -0.35 | 0.18 | 1.63 | 1.21 | 1.66 | 0.15 | 0.00 | -0.06 | 1.186 | 0.632 | 51.91 | 9.3 |
| 8.2 | 1.15 | 1.33 | 0.82 | -0.32 | -0.30 | 0.11 | 1.54 | 1.24 | 1.53 | 0.06 | -0.05 | -0.07 | 1.207 | 0.597 | 49.58 | 8.4 |
| 8.3 | 1.08 | 1.39 | 0.84 | -0.31 | -0.26 | 0.13 | 1.50 | 1.27 | 1.48 | 0.05 | -0.08 | -0.14 | 1.204 | 0.588 | 49.43 | 8.1 |
| 8.4 | 1.10 | 1.48 | 0.93 | -0.35 | -0.22 | 0.23 | 1.30 | 1.32 | 1.41 | -0.03 | -0.09 | -0.12 | 1.215 | 0.554 | 47.17 | 7.5 |
| 8.5 | 1.25 | 1.46 | 0.91 | -0.29 | -0.20 | 0.26 | 1.28 | 1.42 | 1.50 | -0.14 | -0.07 | -0.04 | 1.235 | 0.566 | 48.74 | 7.6 |
| 8.6 | 1.27 | 1.43 | 0.78 | -0.21 | -0.22 | 0.23 | 1.33 | 1.40 | 1.39 | -0.14 | -0.05 | 0.00 | 1.215 | 0.565 | 49.28 | 7.6 |
| 8.7 | 1.22 | 1.52 | 0.80 | -0.22 | -0.27 | 0.25 | 1.31 | 1.37 | 1.28 | -0.12 | -0.06 | 0.00 | 1.215 | 0.543 | 47.90 | 7.3 |
| 8.8 | 1.26 | 1.62 | 0.80 | -0.27 | -0.30 | 0.31 | 1.25 | 1.51 | 1.19 | -0.16 | -0.16 | 0.05 | 1.230 | 0.535 | 47.74 | 7.3 |
| 8.9 | 1.32 | 1.58 | 0.86 | -0.29 | -0.25 | 0.35 | 1.27 | 1.68 | 1.10 | -0.27 | -0.26 | 0.17 | 1.244 | 0.542 | 48.90 | 7.1 |
| 9.0 | 1.37 | 1.49 | 0.91 | -0.23 | -0.16 | 0.27 | 1.33 | 1.88 | 1.09 | -0.45 | -0.30 | 0.32 | 1.256 | 0.570 | 51.97 | 7.3 |
| 9.1 | 1.29 | 1.16 | 0.89 | 0.03 | -0.07 | 0.12 | 1.46 | 2.01 | 1.05 | -0.54 | -0.33 | 0.37 | 1.223 | 0.616 | 56.81 | 8.0 |
| 9.2 | 1.12 | 0.89 | 0.89 | 0.21 | 0.03 | 0.00 | 1.47 | 1.83 | 0.96 | -0.40 | -0.31 | 0.33 | 1.158 | 0.613 | 57.13 | 8.0 |
| 9.3 | 0.98 | 0.80 | 0.95 | 0.25 | 0.13 | -0.06 | 1.37 | 1.66 | 0.85 | -0.27 | -0.24 | 0.28 | 1.115 | 0.580 | 54.69 | 7.6 |
| 9.4 | 0.91 | 0.74 | 1.07 | 0.23 | 0.17 | -0.10 | 1.17 | 1.45 | 0.79 | -0.17 | -0.13 | 0.22 | 1.086 | 0.525 | 50.00 | 6.7 |
| 9.5 | 1.01 | 0.90 | 1.21 | 0.19 | 0.13 | -0.09 | 0.96 | 1.27 | 0.83 | -0.15 | -0.03 | 0.18 | 1.117 | 0.457 | 43.97 | 5.2 |
| 9.6 | 1.27 | 1.08 | 1.24 | 0.25 | 0.05 | -0.10 | 0.93 | 1.44 | 0.95 | -0.19 | -0.01 | 0.19 | 1.189 | 0.465 | 45.29 | 5.4 |
| 9.7 | 1.36 | 0.80 | 1.16 | 0.34 | 0.05 | -0.16 | 1.21 | 1.68 | 1.01 | -0.04 | -0.04 | 0.16 | 1.187 | 0.547 | 53.79 | 7.3 |
| 9.8 | 1.10 | 0.46 | 1.14 | 0.19 | 0.08 | -0.19 | 1.29 | 1.43 | 0.89 | 0.09 | -0.02 | 0.12 | 1.096 | 0.548 | 54.44 | 7.5 |
| 9.9 | 1.02 | 0.47 | 1.32 | 0.09 | 0.08 | -0.23 | 1.15 | 1.10 | 0.96 | -0.02 | 0.08 | 0.04 | 1.086 | 0.493 | 49.44 | 6.6 |
| 10.0 | 1.01 | 0.61 | 1.16 | 0.18 | -0.09 | -0.15 | 1.06 | 0.91 | 1.19 | -0.07 | 0.11 | -0.08 | 1.079 | 0.488 | 49.45 | 5.9 |
| 10.1 | 1.06 | 0.74 | 0.91 | 0.22 | -0.12 | -0.04 | 1.00 | 0.86 | 1.06 | 0.01 | -0.04 | -0.05 | 1.056 | 0.461 | 47.16 | 5.2 |
| 10.2 | 1.04 | 0.84 | 0.92 | 0.16 | -0.04 | -0.02 | 0.99 | 0.85 | 0.81 | 0.06 | -0.07 | 0.04 | 1.053 | 0.420 | 43.40 | 4.2 |
| 10.3 | 1.03 | 0.86 | 1.08 | 0.17 | -0.01 | -0.10 | 0.93 | 0.88 | 0.72 | 0.01 | -0.05 | 0.06 | 1.071 | 0.395 | 41.21 | 3.9 |
| 10.4 | 1.07 | 0.84 | 1.19 | 0.20 | -0.02 | -0.14 | 0.85 | 0.88 | 0.78 | 0.06 | -0.01 | 0.01 | 1.087 | 0.383 | 40.37 | 3.8 |
| 10.5 | 1.19 | 0.81 | 1.18 | 0.21 | -0.09 | -0.16 | 0.84 | 0.83 | 0.87 | 0.10 | 0.00 | -0.04 | 1.100 | 0.384 | 40.90 | 3.9 |
| 10.6 | 1.20 | 0.83 | 1.11 | 0.18 | -0.13 | -0.12 | 1.02 | 0.74 | 0.87 | 0.22 | -0.13 | -0.12 | 1.099 | 0.400 | 42.94 | 4.0 |
| 10.7 | 0.97 | 0.86 | 1.07 | 0.02 | 0.01 | -0.04 | 1.01 | 0.70 | 0.82 | 0.25 | -0.21 | -0.14 | 1.061 | 0.397 | 43.08 | 3.8 |
| 10.8 | 0.96 | 0.88 | 1.09 | -0.04 | 0.10 | 0.01 | 0.83 | 0.64 | 0.74 | 0.15 | -0.13 | -0.12 | 1.049 | 0.350 | 38.32 | 3.1 |
| 10.9 | 1.00 | 0.94 | 1.14 | -0.04 | 0.12 | 0.04 | 0.78 | 0.57 | 0.77 | 0.11 | -0.05 | -0.10 | 1.066 | 0.332 | 36.68 | 2.8 |
| 11.0 | 1.01 | 1.02 | 1.06 | -0.04 | 0.08 | 0.06 | 0.73 | 0.56 | 0.76 | 0.10 | 0.02 | -0.07 | 1.065 | 0.319 | 35.58 | 2.5 |
| 11.1 | 1.03 | 1.05 | 1.06 | -0.07 | 0.03 | 0.09 | 0.67 | 0.56 | 0.68 | 0.08 | 0.00 | -0.04 | 1.066 | 0.299 | 33.59 | 2.2 |
| 11.2 | 1.07 | 1.08 | 1.06 | -0.09 | 0.04 | 0.07 | 0.61 | 0.53 | 0.62 | 0.03 | -0.01 | 0.02 | 1.071 | 0.273 | 31.00 | 1.9 |
| 11.3 | 1.14 | 1.13 | 1.14 | -0.05 | 0.05 | 0.01 | 0.57 | 0.54 | 0.53 | -0.01 | 0.01 | 0.02 | 1.095 | 0.250 | 28.62 | 1.6 |
| 11.4 | 1.19 | 1.11 | 1.22 | -0.04 | 0.03 | 0.01 | 0.58 | 0.52 | 0.54 | -0.03 | 0.04 | -0.02 | 1.111 | 0.246 | 28.45 | 1.6 |
| 11.5 | 1.21 | 1.18 | 1.26 | 0.01 | -0.01 | 0.05 | 0.58 | 0.44 | 0.57 | -0.05 | 0.03 | -0.01 | 1.128 | 0.235 | 27.38 | 1.6 |
| 11.6 | 1.23 | 1.29 | 1.25 | 0.03 | -0.02 | 0.05 | 0.58 | 0.48 | 0.57 | -0.02 | 0.01 | 0.02 | 1.147 | 0.237 | 27.81 | 1.7 |
| 11.7 | 1.23 | 1.31 | 1.26 | 0.03 | -0.01 | 0.02 | 0.57 | 0.57 | 0.54 | -0.01 | -0.01 | 0.03 | 1.152 | 0.243 | 28.87 | 1.8 |
| 11.8 | 1.26 | 1.25 | 1.32 | 0.05 | 0.00 | 0.00 | 0.53 | 0.58 | 0.50 | 0.00 | -0.02 | 0.01 | 1.153 | 0.234 | 28.00 | 1.7 |
| 11.9 | 1.30 | 1.25 | 1.37 | 0.05 | 0.02 | 0.01 | 0.53 | 0.50 | 0.56 | 0.01 | -0.01 | 0.00 | 1.164 | 0.228 | 27.52 | 1.7 |
| 12.0 | 1.32 | 1.34 | 1.34 | 0.05 | 0.02 | 0.02 | 0.52 | 0.48 | 0.58 | 0.04 | 0.01 | -0.01 | 1.175 | 0.223 | 27.15 | 1.7 |
| 12.1 | 1.36 | 1.39 | 1.33 | 0.03 | 0.01 | 0.05 | 0.51 | 0.55 | 0.55 | 0.06 | 0.02 | 0.00 | 1.187 | 0.227 | 27.78 | 1.8 |
| 12.2 | 1.38 | 1.34 | 1.35 | 0.00 | 0.00 | 0.05 | 0.51 | 0.57 | 0.53 | 0.05 | 0.03 | 0.03 | 1.187 | 0.227 | 28.08 | 1.8 |
| 12.3 | 1.41 | 1.33 | 1.37 | -0.01 | -0.03 | 0.02 | 0.51 | 0.54 | 0.51 | 0.04 | 0.02 | 0.03 | 1.191 | 0.218 | 27.17 | 1.7 |
| 12.4 | 1.44 | 1.37 | 1.41 | -0.02 | -0.02 | 0.02 | 0.51 | 0.49 | 0.49 | 0.03 | 0.00 | 0.02 | 1.203 | 0.207 | 25.96 | 1.7 |
| 12.5 | 1.49 | 1.43 | 1.45 | -0.03 | -0.03 | 0.03 | 0.52 | 0.51 | 0.51 | 0.02 | 0.00 | 0.03 | 1.226 | 0.208 | 26.38 | 1.9 |
| 12.6 | 1.52 | 1.45 | 1.48 | -0.02 | -0.03 | 0.03 | 0.58 | 0.53 | 0.50 | 0.00 | -0.03 | 0.04 | 1.238 | 0.218 | 27.82 | 2.1 |
| 12.7 | 1.47 | 1.47 | 1.52 | 0.00 | 0.00 | 0.02 | 0.62 | 0.56 | 0.52 | 0.00 | -0.04 | 0.05 | 1.240 | 0.229 | 29.49 | 2.2 |
| 12.8 | 1.45 | 1.47 | 1.54 | -0.01 | 0.02 | 0.01 | 0.56 | 0.58 | 0.55 | 0.00 | -0.01 | 0.04 | 1.240 | 0.226 | 29.37 | 2.1 |
| 12.9 | 1.52 | 1.46 | 1.56 | -0.01 | 0.02 | 0.01 | 0.56 | 0.58 | 0.57 | -0.01 | 0.00 | 0.06 | 1.250 | 0.229 | 29.89 | 2.2 |
| 13.0 | 1.51 | 1.46 | 1.56 | 0.01 | 0.01 | -0.03 | 0.60 | 0.56 | 0.61 | -0.01 | 0.01 | 0.05 | 1.251 | 0.236 | 31.14 | 2.3 |
| 13.1 | 1.50 | 1.48 | 1.52 | 0.02 | 0.00 | -0.03 | 0.57 | 0.54 | 0.63 | 0.01 | 0.02 | 0.02 | 1.247 | 0.232 | 30.76 | 2.2 |
| 13.2 | 1.54 | 1.54 | 1.53 | 0.00 | -0.01 | -0.01 | 0.56 | 0.51 | 0.60 | 0.02 | 0.02 | 0.01 | 1.259 | 0.220 | 29.45 | 2.3 |
| 13.3 | 1.57 | 1.63 | 1.54 | -0.01 | -0.02 | -0.01 | 0.56 | 0.57 | 0.61 | 0.00 | 0.01 | 0.01 | 1.278 | 0.227 | 30.56 | 2.5 |
| 13.4 | 1.63 | 1.63 | 1.55 | -0.01 | -0.02 | -0.01 | 0.59 | 0.67 | 0.58 | -0.01 | -0.01 | 0.00 | 1.288 | 0.238 | 32.39 | 2.6 |
| 13.5 | 1.64 | 1.56 | 1.60 | 0.00 | -0.01 | 0.01 | 0.67 | 0.70 | 0.59 | -0.02 | -0.01 | -0.01 | 1.291 | 0.253 | 34.62 | 2.8 |
| 14.0 | 1.58 | 1.55 | 1.61 | 0.01 | -0.02 | 0.02 | 0.65 | 0.67 | 0.65 | 0.01 | 0.00 | 0.06 | 1.282 | 0.257 | 36.42 | 2.8 |
| 14.5 | 1.59 | 1.57 | 1.57 | -0.02 | 0.00 | -0.03 | 0.68 | 0.71 | 0.68 | 0.04 | 0.00 | 0.05 | 1.284 | 0.267 | 39.27 | 2.9 |
| 15.0 | 1.73 | 1.65 | 1.68 | 0.00 | 0.00 | -0.02 | 0.76 | 0.69 | 0.73 | -0.02 | 0.00 | 0.01 | 1.328 | 0.273 | 41.48 | 3.3 |
| 15.5 | 1.73 | 1.65 | 1.68 | 0.03 | -0.03 | -0.02 | 0.86 | 0.88 | 0.88 | 0.00 | 0.02 | 0.02 | 1.339 | 0.325 | 51.06 | 4.0 |
| 16.0 | 1.67 | 1.60 | 1.69 | 0.00 | -0.03 | -0.04 | 1.02 | 0.94 | 0.92 | 0.01 | -0.01 | 0.00 | 1.335 | 0.360 | 58.34 | 4.3 |
| 16.5 | 1.56 | 1.55 | 1.62 | 0.01 | -0.01 | 0.00 | 1.08 | 0.96 | 0.98 | 0.02 | -0.02 | 0.01 | 1.313 | 0.382 | 63.96 | 4.4 |
| 17.0 | 1.46 | 1.48 | 1.54 | -0.01 | -0.03 | -0.02 | 1.06 | 1.06 | 1.05 | 0.03 | -0.03 | 0.04 | 1.290 | 0.410 | 70.65 | 4.7 |
| 17.5 | 1.42 | 1.36 | 1.46 | 0.01 | 0.01 | 0.00 | 0.96 | 0.96 | 0.94 | 0.02 | -0.03 | 0.03 | 1.248 | 0.382 | 67.73 | 4.0 |
| 18.0 | 1.46 | 1.43 | 1.43 | 0.00 | 0.00 | -0.02 | 0.97 | 0.97 | 1.00 | 0.01 | -0.04 | 0.03 | 1.262 | 0.388 | 70.85 | 4.2 |
| 18.5 | 1.44 | 1.44 | 1.47 | -0.01 | 0.01 | 0.00 | 0.99 | 0.93 | 1.01 | -0.02 | 0.02 | -0.02 | 1.264 | 0.387 | 72.48 | 4.2 |
| 19.0 | 1.48 | 1.47 | 1.46 | 0.02 | 0.00 | 0.01 | 1.01 | 0.99 | 1.05 | -0.02 | 0.00 | 0.02 | 1.276 | 0.399 | 76.91 | 4.4 |
| 19.5 | 1.44 | 1.52 | 1.46 | 0.00 | -0.01 | 0.01 | 1.08 | 1.07 | 1.10 | 0.01 | 0.01 | 0.02 | 1.285 | 0.421 | 83.28 | 4.8 |
| 20.0 | 1.45 | 1.44 | 1.47 | 0.02 | 0.00 | -0.01 | 1.23 | 1.17 | 1.18 | 0.01 | -0.03 | 0.00 | 1.291 | 0.463 | 93.88 | 5.5 |
| 20.5 | 1.38 | 1.40 | 1.35 | 0.02 | -0.01 | 0.02 | 1.26 | 1.26 | 1.28 | 0.00 | -0.02 | 0.02 | 1.274 | 0.497 | 103.33 | 6.0 |
| 21.0 | 1.28 | 1.26 | 1.27 | 0.00 | 0.01 | -0.01 | 1.34 | 1.30 | 1.36 | 0.03 | -0.07 | 0.03 | 1.249 | 0.535 | 113.82 | 6.5 |
| 21.5 | 1.14 | 1.17 | 1.08 | -0.01 | 0.04 | -0.03 | 1.44 | 1.36 | 1.34 | 0.02 | -0.03 | 0.00 | 1.208 | 0.571 | 124.53 | 7.1 |
| 22.0 | 1.00 | 1.07 | 1.00 | -0.03 | 0.05 | -0.07 | 1.43 | 1.40 | 1.28 | 0.01 | -0.01 | 0.01 | 1.167 | 0.586 | 130.69 | 7.4 |
| 22.5 | 0.86 | 0.93 | 0.97 | -0.05 | 0.05 | -0.04 | 1.37 | 1.37 | 1.30 | 0.01 | -0.01 | 0.00 | 1.129 | 0.597 | 136.04 | 7.7 |
| 23.0 | 0.72 | 0.85 | 0.86 | -0.02 | 0.04 | -0.04 | 1.29 | 1.33 | 1.29 | -0.02 | 0.03 | -0.03 | 1.084 | 0.602 | 140.23 | 7.9 |
| 23.5 | 0.65 | 0.74 | 0.74 | 0.00 | 0.00 | -0.03 | 1.18 | 1.31 | 1.31 | -0.02 | 0.06 | -0.02 | 1.040 | 0.610 | 145.26 | 8.3 |
| 24.0 | 0.69 | 0.66 | 0.64 | -0.01 | -0.01 | -0.03 | 1.07 | 1.19 | 1.20 | 0.00 | 0.02 | -0.04 | 1.000 | 0.577 | 140.41 | 7.7 |
| 24.5 | 0.70 | 0.62 | 0.66 | -0.03 | -0.03 | 0.02 | 1.07 | 1.18 | 1.16 | -0.01 | 0.01 | -0.04 | 0.994 | 0.574 | 142.43 | 7.7 |
| 25.0 | 0.67 | 0.55 | 0.58 | 0.00 | -0.02 | 0.00 | 1.08 | 1.09 | 1.09 | -0.02 | 0.00 | -0.04 | 0.959 | 0.566 | 143.41 | 7.8 |

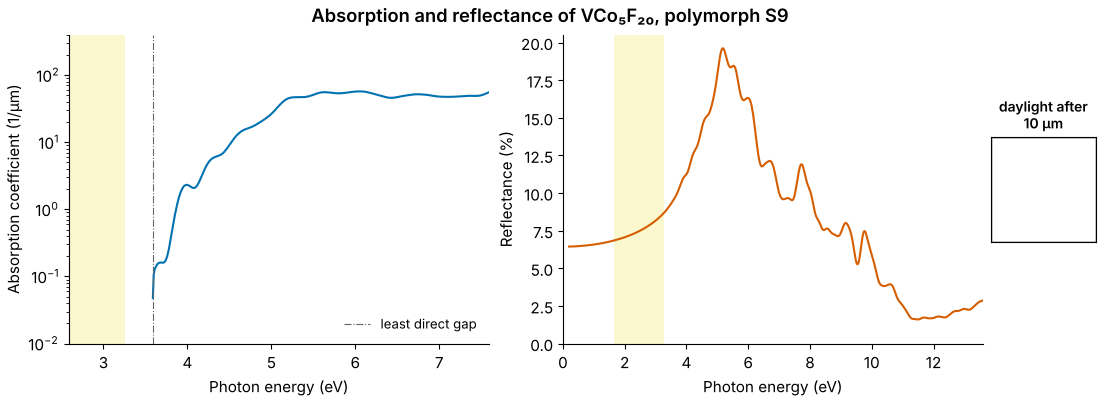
The absorption coefficient of the mean permittivity (left), and the reflectance face on as a mean over polarisations, smoothed by 0.05 eV (middle), moved up by 1.21 eV to HSE06's gap. Yellow marks the visible range. The square is the colour of daylight after 10 µm of the crystal, with no loss to reflection.

Daylight that has passed 10 µm of the crystal has the CIELAB coordinates L* 100, a* 0, b* 0, which is colourless. With no shift it has L* 95, a* -13, b* 116, which is yellow. Daylight and the eye are the CIE's standards, D65 and the observer of 1931. Excitons, which are left out, absorb below the gap, and so could colour it.

These are the most prominent peaks of the mean ε₂ between bands below 14 eV, after smoothing by 0.1 eV. The shares are those of the transitions within 0.25 eV of each, by the shells on which they start and end.

| Energy (eV) | ε₂ | Largest shares |
| --- | --- | --- |
| 5.28 | 3.57 | F p → Co d 51%, F p → V d 22% and F p → F p 13% |

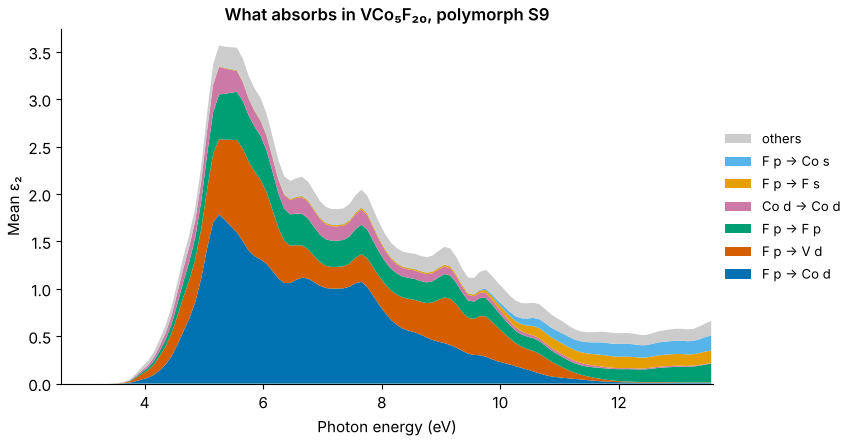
The mean ε₂, moved up by 1.21 eV to HSE06's gap, smoothed by 0.1 eV and split by the shells on which its transitions start and end. The shares are those at the coarser mesh's points, by the states' weights in the atoms' spheres.

#### Energy loss and films

A fast electron loses energy in proportion to −Im(1/ε), which peaks at a plasmon, where ε₁ passes through zero. A peak at which ε₁ stays far from zero comes from transitions between bands, and the main plasmon can lie above the range shown. Local fields, which are left out, move such peaks, and transitions above 30 eV count here only by their static part. The curve is highest near the end of its range, and isn't reliable there, since local fields can damp such a rise strongly and the calculated bands are running out.

A free-standing film of thickness d passes the share |(1 − r²) e^(iδ) / (1 − r² e^(2iδ))|² of the light, with r = (√ε − 1)/(√ε + 1) and δ = 2π √ε d/λ. The table gives it in %, for the mean permittivity.

| Wavelength (nm) | 50 nm | 200 nm | 1000 nm |
| --- | --- | --- | --- |
| 193 | 10.1 | 0.0 | 0.0 |
| 248 | 20.9 | 0.4 | 0.0 |
| 355 | 69.1 | 94.9 | 69.8 |
| 405 | 72.3 | 86.7 | 97.9 |
| 486 | 77.4 | 74.4 | 86.1 |
| 589 | 82.6 | 91.7 | 95.2 |
| 656 | 85.2 | 99.3 | 86.8 |
| 1064 | 93.5 | 79.9 | 91.7 |
| 1550 | 96.8 | 77.7 | 92.4 |
| 2500 | 98.7 | 85.8 | 81.2 |

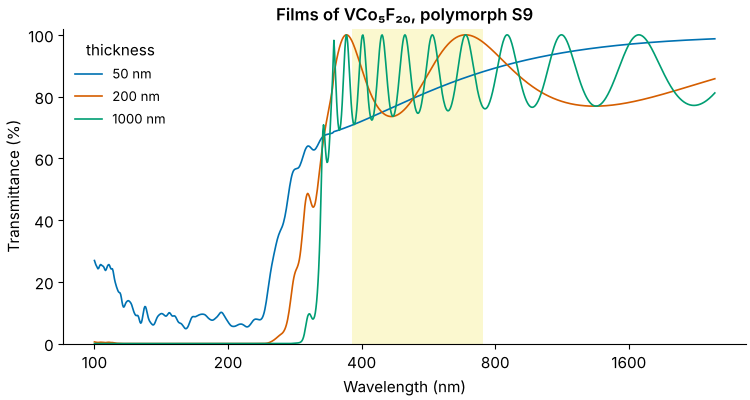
The transmittance of free-standing films of fine grains, with their interference fringes, moved up by 1.21 eV to HSE06's gap. Yellow marks the visible range.

#### Refractive index

Under the gap the principal indices are the roots of the tensor's eigenvalues, and the birefringence is the greatest less the least. The lattice's part, which lowers the index in the infrared, is left out.

| Wavelength (nm) | Least | Middle | Greatest | Mean | Birefringence |
| --- | --- | --- | --- | --- | --- |
| 405 | 1.761 | 1.826 | 1.834 | 1.807 | 0.073 |
| 486 | 1.717 | 1.774 | 1.784 | 1.758 | 0.067 |
| 589 | 1.691 | 1.743 | 1.754 | 1.729 | 0.062 |
| 656 | 1.682 | 1.732 | 1.742 | 1.719 | 0.061 |
| 1064 | 1.659 | 1.705 | 1.716 | 1.694 | 0.057 |
| 1550 | 1.653 | 1.698 | 1.708 | 1.686 | 0.056 |
| 2500 | 1.649 | 1.693 | 1.704 | 1.682 | 0.055 |
| 5000 | 1.648 | 1.692 | 1.702 | 1.680 | 0.055 |

The Abbe number is (n₅₈₉ − 1)/(n₄₈₆ − n₆₅₆) = 0.7294/0.03953 = 18. Infrared phonons and excitons, which are missing, would both lower it.

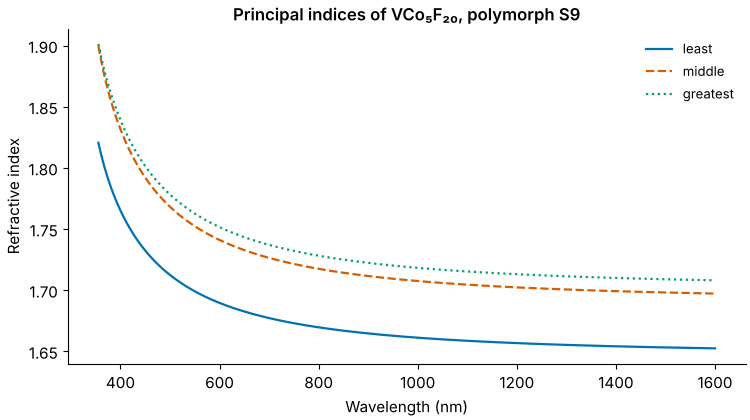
The three principal refractive indices where the crystal doesn't absorb by direct transitions, moved up by 1.21 eV to HSE06's gap. The lattice's part is left out.

Up to 2.69 eV the mean permittivity fits Sellmeier's form n² = 1.8218 + 1.0008 λ²/(λ² − 0.05011), with λ in µm, and misses by 9.8e-05 as a root mean square. From it come the group index, n − λ dn/dλ, and the dispersion of the group velocity, λ³/(2πc²) d²n/dλ². The lattice's part, which turns the dispersion negative in the infrared, is left out.

| Wavelength (nm) | Index | Group index | Dispersion (fs²/mm) |
| --- | --- | --- | --- |
| 486 | 1.758 | 1.953 | 664 |
| 589 | 1.730 | 1.844 | 430 |
| 656 | 1.719 | 1.806 | 351 |
| 1064 | 1.694 | 1.722 | 171 |
| 1550 | 1.686 | 1.699 | 109 |
| 2500 | 1.682 | 1.687 | 65 |

#### As a solar absorber

A film of thickness d with a mirror behind it absorbs the share 1 − exp(−2αd) of each energy in the standard spectrum AM1.5G (ASTM G173, 1000 W/m²), which gives its short-circuit current J. Its dark current is taken as the emission of a perfect absorber with its gap of 3.5704 eV, without spin–orbit coupling, at 300 K: J₀ = 2πq (kT)³ (x² + 2x + 2) exp(−x)/(h³c²) = 5.54e-54 mA/cm², with q the electron's charge and x the gap over kT. So a weak edge lowers the current, and isn't allowed to raise the open-circuit voltage, V = kT ln(J/J₀ + 1)/q. The efficiency is the greatest power on the diode's curve, J × V × the fill factor, over the sunlight's. All the sunlight above the gap would give 0.3 mA/cm² and 1.0%, which is Shockley and Queisser's limit. Defects, reflection and transport are left out.

| Thickness (nm) | J (mA/cm²) | Share of the light above the gap (%) | V (V) | Fill factor | Efficiency (%) |
| --- | --- | --- | --- | --- | --- |
| 50 | 0.01 | 4 | 3.058 | 0.952 | 0.0 |
| 100 | 0.02 | 7 | 3.075 | 0.952 | 0.1 |
| 200 | 0.04 | 13 | 3.090 | 0.952 | 0.1 |
| 500 | 0.09 | 26 | 3.107 | 0.952 | 0.3 |
| 1000 | 0.13 | 40 | 3.118 | 0.952 | 0.4 |
| 2000 | 0.19 | 56 | 3.127 | 0.952 | 0.6 |
| 5000 | 0.26 | 79 | 3.136 | 0.953 | 0.8 |

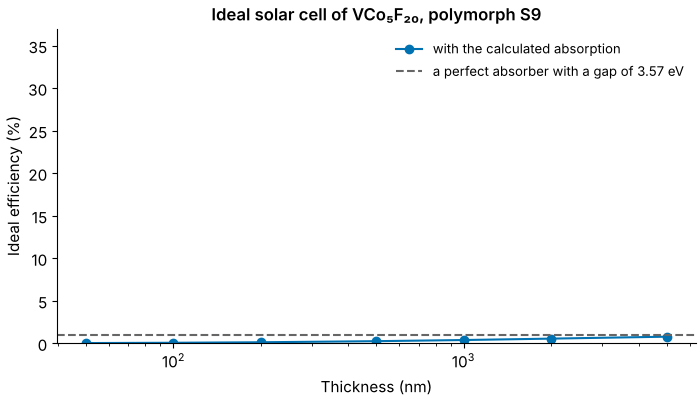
An ideal solar cell's efficiency against the film's thickness, with two passes of the light and a perfect absorber's dark current.

#### Error bars

Each value was found again from the coarser mesh's spectrum, and with the gap raised by its own error bar. Its error bar is the root of the sum of the two changes' squares. That covers the sampling of the Brillouin zone alone. The last column has each value with r²SCAN+rVV10+U's own gap, and so shows how much it hangs on the functional. Neither covers excitons, local fields or the lattice's motion.

|  | Finer mesh | Coarser mesh | Gap raised by its error bar | ± | With no shift |
| --- | --- | --- | --- | --- | --- |
| Mean electronic permittivity after the shift | 2.823 | 2.822 | 2.820 | 0.003 | 3.144 |
| Least principal permittivity | 2.713 | 2.712 | 2.710 | 0.003 | 3.001 |
| Greatest principal permittivity | 2.896 | 2.896 | 2.893 | 0.003 | 3.236 |
| Mean index at 589 nm | 1.7294 | 1.7291 | 1.7282 | 0.0012 | 1.8835 |
| Birefringence at 589 nm without local fields | 0.0623 | 0.0626 | 0.0621 | 0.0003 | 0.0817 |
| Abbe number | 18.5 | 18.5 | 18.6 | 0.1 | – |
| Energy at which absorption first reaches 1 per µm (eV) | 3.864 | 3.863 | 3.877 | 0.012 | 2.691 |
| Absorption 0.5 eV above the least direct gap (1/µm) | 2.10 | 2.10 | 2.09 | 0.01 | 1.45 |
| Absorption 1 eV above the least direct gap (1/µm) | 12.71 | 12.63 | 12.75 | 0.09 | 9.26 |
| Ideal solar efficiency of a 500 nm film (%) | 0.26 | 0.26 | 0.24 | 0.02 | 8.08 |
| Ideal solar efficiency of a 2 µm film (%) | 0.56 | 0.55 | 0.52 | 0.04 | 11.12 |
| Solar limit of a perfect absorber with the same gap (%) | 1.00 | 1.00 | 0.95 | 0.04 | 15.19 |
| Reflectance at 589 nm (%) | 7.14 | 7.14 | 7.13 | 0.02 | 9.39 |

The error bar of HSE06's gaps is the 0.0123 eV between its two meshes, and covers the mesh alone.

#### Limits

The shift rests on HSE06. Another hybrid can give another gap, which the error bars don't cover.

Local fields differ between the axes, so they can change the birefringence by far more than its error bar here. A self-consistent response to a field includes them, and this spectrum doesn't.

Gaussians at a few k-points give the absorption just above the edge as separate bumps, and what they spill under the least direct gap is cut from ε₂ but kept in ε₁. So the onset and any thin film's efficiency are rough.

Transitions within an open shell (d–d or f–f), which are weak but can set a crystal's colour, aren't described by independent electrons. Nor are the multiplets and the pull of a hole left in such a shell, so an edge that starts on one is rough.

HSE06's gap may not have fully settled, since a run with more cycles gives a slightly different one. The error bars don't cover that.



Further known sources of error: the limited number of empty bands; the electrons' incomplete convergence.

## Carrier masses and polarons of VCo5F20 (S9)

The bands are VASP's, in r²SCAN, with a Hubbard U where the polymorph has one.

The values are those of state S9, which stands for the polymorph.

### The bands

The cell, in Å, is the one relaxed in r²SCAN+rVV10, with 26 atoms. Tensors below are in its Cartesian frame, directions in square brackets are the nearest short multiples of its vectors, within 8°, and k-points are fractions of its reciprocal vectors.

```
    4.8393     0.0018    -0.0097
    0.0475     5.2920    -0.0369
    0.0607     2.0868    11.7846
```

The density was found in r²SCAN+U without spin–orbit coupling, in VASP, with plane waves to 500 eV on a 5×5×3 mesh. rVV10, which serves the forces, is left out. U − J is 3.3 eV on Co d, as fixed by matching HSE06's moment in this compound. The moments were started opposed, as in the lowest of the calculated orders, and the cell ended with 4.0 μB. That state is kept at every temperature. That parts the two spins' edges by 1 meV for holes and 60 meV for electrons. Once heat disorders the moments both spins would count alike, which can double a band's effective density of states and add up to (k/e) ln 2 to the size of its Seebeck coefficient.

VASP printed these iterations, with the energy, its change and the residuals:

```
       N       E                     dE             d eps       ncg     rms          rms(c)
DAV:   1     0.675674188754E+04    0.67567E+04   -0.10573E+05 34190   0.327E+03
DAV:   2     0.165570269222E+04   -0.51010E+04   -0.46696E+04 32850   0.134E+03
DAV:   3     0.480401565731E+02   -0.16077E+04   -0.15046E+04 43175   0.844E+02
DAV:   4    -0.270647670699E+03   -0.31869E+03   -0.28383E+03 43825   0.447E+02
DAV:   5    -0.333851650729E+03   -0.63204E+02   -0.60659E+02 43990   0.293E+02
DAV:   6    -0.345331659355E+03   -0.11480E+02   -0.11121E+02 44080   0.125E+02    0.549E+01
DAV:   7    -0.216144875227E+03    0.12919E+03   -0.32620E+02 39440   0.253E+02    0.406E+01
DAV:   8    -0.210323524385E+03    0.58214E+01   -0.14473E+02 43690   0.224E+02    0.420E+01
DAV:   9    -0.202968854316E+03    0.73547E+01   -0.27162E+01 40570   0.105E+02    0.410E+01
DAV:  10    -0.200340975831E+03    0.26279E+01   -0.27616E+01 42410   0.816E+01    0.319E+01
DAV:  11    -0.203494194631E+03   -0.31532E+01   -0.33043E+01 34960   0.158E+02    0.374E+01
DAV:  12    -0.200560723870E+03    0.29335E+01   -0.18169E+01 39620   0.941E+01    0.212E+01
DAV:  13    -0.200432471677E+03    0.12825E+00   -0.13815E+00 40890   0.369E+01    0.186E+01
DAV:  14    -0.202320473857E+03   -0.18880E+01   -0.46264E+00 35860   0.801E+01    0.296E+01
DAV:  15    -0.201255110660E+03    0.10654E+01   -0.59016E+00 40140   0.472E+01    0.160E+01
DAV:  16    -0.201405082090E+03   -0.14997E+00   -0.44994E-01 42430   0.145E+01    0.967E+00
DAV:  17    -0.201869200434E+03   -0.46412E+00   -0.30822E-01 43040   0.931E+00    0.944E+00
DAV:  18    -0.201966240030E+03   -0.97040E-01   -0.33899E-02 43540   0.368E+00    0.922E+00
DAV:  19    -0.203014602667E+03   -0.10484E+01   -0.74417E-01 41700   0.374E+01    0.662E+00
DAV:  20    -0.203223379677E+03   -0.20878E+00   -0.44400E-01 43900   0.222E+01    0.545E+00
DAV:  21    -0.203256248466E+03   -0.32869E-01   -0.28745E-01 42820   0.242E+01    0.561E+00
DAV:  22    -0.203460239668E+03   -0.20399E+00   -0.12294E-01 43480   0.128E+01    0.483E+00
DAV:  23    -0.203545744207E+03   -0.85505E-01   -0.49964E-02 43510   0.700E+00    0.443E+00
DAV:  24    -0.203631544229E+03   -0.85800E-01   -0.24585E-02 43380   0.623E+00    0.403E+00
DAV:  25    -0.203733294397E+03   -0.10175E+00   -0.34557E-02 43220   0.851E+00    0.332E+00
DAV:  26    -0.203753830859E+03   -0.20536E-01   -0.16288E-02 44080   0.455E+00    0.304E+00
DAV:  27    -0.203760566812E+03   -0.67360E-02   -0.54173E-03 42650   0.237E+00    0.285E+00
DAV:  28    -0.203770643957E+03   -0.10077E-01   -0.73702E-03 40620   0.443E+00    0.247E+00
DAV:  29    -0.203770630523E+03    0.13434E-04   -0.66601E-03 43580   0.279E+00    0.226E+00
DAV:  30    -0.203766369149E+03    0.42614E-02   -0.26084E-03 41100   0.277E+00    0.205E+00
DAV:  31    -0.203762965324E+03    0.34038E-02   -0.33309E-03 42630   0.267E+00    0.185E+00
DAV:  32    -0.203756165559E+03    0.67998E-02   -0.38057E-03 40500   0.442E+00    0.154E+00
DAV:  33    -0.203746533813E+03    0.96317E-02   -0.10196E-02 43560   0.568E+00    0.117E+00
DAV:  34    -0.203742294733E+03    0.42391E-02   -0.14132E-02 43390   0.342E+00    0.959E-01
DAV:  35    -0.203739495184E+03    0.27995E-02   -0.38738E-03 44020   0.229E+00    0.817E-01
DAV:  36    -0.203738112910E+03    0.13823E-02   -0.20298E-03 41110   0.129E+00    0.740E-01
DAV:  37    -0.203735323432E+03    0.27895E-02   -0.12127E-03 35260   0.271E+00    0.579E-01
DAV:  38    -0.203733859184E+03    0.14642E-02   -0.20275E-03 37860   0.195E+00    0.474E-01
DAV:  39    -0.203733897306E+03   -0.38122E-04   -0.20711E-03 42010   0.534E-01    0.458E-01
DAV:  40    -0.203733501060E+03    0.39625E-03   -0.13724E-04 20300   0.694E-01    0.437E-01
DAV:  41    -0.203732955001E+03    0.54606E-03   -0.51609E-04 28620   0.154E+00    0.355E-01
DAV:  42    -0.203732729858E+03    0.22514E-03   -0.15994E-03 34810   0.193E+00    0.264E-01
DAV:  43    -0.203733131164E+03   -0.40131E-03   -0.23790E-03 39160   0.130E+00    0.197E-01
DAV:  44    -0.203733392757E+03   -0.26159E-03   -0.54316E-04 27580   0.950E-01    0.142E-01
DAV:  45    -0.203733823569E+03   -0.43081E-03   -0.70241E-04 29380   0.102E+00    0.107E-01
DAV:  46    -0.203734071689E+03   -0.24812E-03   -0.59144E-04 25470   0.473E-01    0.966E-02
DAV:  47    -0.203734404196E+03   -0.33251E-03   -0.22711E-04 23020   0.703E-01    0.788E-02
DAV:  48    -0.203734866599E+03   -0.46240E-03   -0.31037E-03 37290   0.220E+00    0.930E-02
DAV:  49    -0.203735572043E+03   -0.70544E-03   -0.14577E-03 30820   0.928E-01    0.706E-02
DAV:  50    -0.203735888112E+03   -0.31607E-03   -0.29822E-04 21260   0.503E-01    0.503E-02
DAV:  51    -0.203736043065E+03   -0.15495E-03   -0.67188E-04 27880   0.120E+00    0.546E-02
DAV:  52    -0.203736328509E+03   -0.28544E-03   -0.97694E-04 26520   0.465E-01    0.380E-02
DAV:  53    -0.203736445655E+03   -0.11715E-03   -0.37673E-04 19320   0.407E-01    0.356E-02
DAV:  54    -0.203736347540E+03    0.98114E-04   -0.16138E-04 18450   0.559E-01    0.375E-02
DAV:  55    -0.203736505704E+03   -0.15816E-03   -0.11539E-04 16700   0.517E-01    0.402E-02
DAV:  56    -0.203736600939E+03   -0.95235E-04   -0.15914E-04 17830   0.508E-01    0.471E-02
DAV:  57    -0.203736628562E+03   -0.27623E-04   -0.11074E-04 17040   0.623E-01    0.287E-02
DAV:  58    -0.203736690947E+03   -0.62385E-04   -0.21905E-04 18990   0.477E-01    0.287E-02
DAV:  59    -0.203736785989E+03   -0.95042E-04   -0.56257E-04 24550   0.206E-01    0.274E-02
DAV:  60    -0.203736832657E+03   -0.46668E-04   -0.10072E-04 15680   0.228E-01    0.251E-02
DAV:  61    -0.203736856422E+03   -0.23764E-04   -0.16160E-04 17650   0.177E-01    0.253E-02
DAV:  62    -0.203736922417E+03   -0.65996E-04   -0.10652E-04 16530   0.380E-01    0.228E-02
DAV:  63    -0.203736966078E+03   -0.43661E-04   -0.57037E-05 14440   0.248E-01    0.210E-02
DAV:  64    -0.203737015763E+03   -0.49684E-04   -0.34320E-04 21000   0.585E-01    0.257E-02
DAV:  65    -0.203736992049E+03    0.23714E-04   -0.12964E-03 27570   0.112E+00    0.410E-02
DAV:  66    -0.203737266170E+03   -0.27412E-03   -0.92246E-04 27430   0.179E-01    0.189E-02
DAV:  67    -0.203737286688E+03   -0.20519E-04   -0.56755E-05 15270   0.301E-01    0.196E-02
DAV:  68    -0.203737298682E+03   -0.11994E-04   -0.66296E-05 15700   0.921E-02    0.180E-02
DAV:  69    -0.203737293426E+03    0.52556E-05   -0.17430E-05 12850   0.879E-02    0.184E-02
DAV:  70    -0.203737285450E+03    0.79766E-05   -0.10971E-05 12830   0.815E-02    0.199E-02
DAV:  71    -0.203737289231E+03   -0.37815E-05   -0.89784E-06 12710   0.874E-02
   1 F= -.20373729E+03 E0= -.20373729E+03  d E =-.139140E-83  mag=    -3.9999
```

Transport needs the bands' slopes within a few kT of each edge, which a uniform mesh smooths over where a valley is narrow. So the levels were found on an 8×8×4 mesh. No band bends sharply enough near an edge to need a finer spacing there. The mesh has 132 distinct k-points. 30 valence and 18 conduction levels come within 1.2 eV of the edges, and BoltzTraP2 fitted each by a Fourier series that reaches 87 Å in real space.

These are the levels in eV that VASP returned at those k-points, beginning with the nearest to either edge. V1 is the highest valence level and C1 the lowest conduction level.

| k | V3 | V2 | V1 | C1 | C2 | C3 |
| --- | --- | --- | --- | --- | --- | --- |
| (0.5, 0.5, 0.5) | −1.0180 | −0.7895 | −0.7640 | 1.6150 | 1.6584 | 1.8914 |
| (0, 0.5, 0.5) | −1.1072 | −1.0182 | −0.8457 | 1.5938 | 1.6663 | 1.8022 |
| (0, 0.5, 0.25) | −1.1213 | −1.0177 | −0.8491 | 1.5940 | 1.6658 | 1.8053 |
| (0.5, 0.5, 0.25) | −1.0170 | −0.7900 | −0.7643 | 1.6126 | 1.6578 | 1.8947 |
| (0.5, 0.5, 0) | −1.0156 | −0.7900 | −0.7644 | 1.6104 | 1.6576 | 1.8940 |
| (0, 0, 0.5) | −1.0979 | −0.8083 | −0.7646 | 1.6133 | 1.6627 | 1.8362 |
| (0, 0.5, 0) | −1.1390 | −1.0171 | −0.8529 | 1.5944 | 1.6653 | 1.8083 |
| (0, 0, 0.25) | −1.0846 | −0.8079 | −0.7664 | 1.6122 | 1.6629 | 1.8358 |
| (0, 0.375, 0.25) | −1.1058 | −0.9714 | −0.8306 | 1.5962 | 1.6658 | 1.8100 |
| (0, 0.375, 0.5) | −1.0974 | −0.9716 | −0.8274 | 1.5967 | 1.6658 | 1.8077 |
| (0, 0.375, 0) | −1.1204 | −0.9710 | −0.8328 | 1.5968 | 1.6652 | 1.8126 |
| (0, 0.375, −0.25) | −1.1103 | −0.9711 | −0.8299 | 1.5972 | 1.6652 | 1.8102 |
| (0, 0, 0) | −1.0746 | −0.8072 | −0.7681 | 1.6112 | 1.6633 | 1.8357 |
| (0.125, 0.5, 0.25) | −1.0977 | −0.9567 | −0.8458 | 1.5984 | 1.6664 | 1.8190 |
| (0.125, 0.375, 0.25) | −1.0943 | −0.9598 | −0.8487 | 1.5985 | 1.6662 | 1.8243 |
| (0.125, 0.5, 0) | −1.1075 | −0.9596 | −0.8511 | 1.5985 | 1.6660 | 1.8224 |
| (0.125, 0.375, 0) | −1.1054 | −0.9610 | −0.8526 | 1.5987 | 1.6655 | 1.8268 |
| (0.125, 0.5, 0.5) | −1.0942 | −0.9573 | −0.8447 | 1.5987 | 1.6670 | 1.8164 |
| (0.125, 0.375, 0.5) | −1.0912 | −0.9609 | −0.8474 | 1.5990 | 1.6662 | 1.8220 |
| (0.125, 0.5, −0.25) | −1.1036 | −0.9602 | −0.8493 | 1.5991 | 1.6668 | 1.8199 |
| (0.125, 0.375, −0.25) | −1.1021 | −0.9620 | −0.8510 | 1.5992 | 1.6656 | 1.8246 |
| (0.125, −0.125, 0.5) | −1.0990 | −0.8078 | −0.7727 | 1.6145 | 1.6642 | 1.8370 |
| (0, 0.25, 0.25) | −1.0931 | −0.8896 | −0.7979 | 1.6025 | 1.6651 | 1.8213 |
| (0, 0.125, 0.5) | −1.0976 | −0.8297 | −0.7728 | 1.6104 | 1.6632 | 1.8316 |
| (0.125, 0.25, 0.25) | −1.0936 | −0.9294 | −0.8290 | 1.6027 | 1.6651 | 1.8333 |
| (0, 0.25, 0) | −1.0977 | −0.8894 | −0.7989 | 1.6028 | 1.6646 | 1.8224 |
| (0.125, −0.375, 0) | −1.0904 | −0.9098 | −0.8185 | 1.6028 | 1.6662 | 1.8242 |
| (0.125, 0.25, 0) | −1.0981 | −0.9292 | −0.8309 | 1.6029 | 1.6646 | 1.8343 |
| (0.125, −0.375, 0.25) | −1.0832 | −0.9084 | −0.8145 | 1.6029 | 1.6660 | 1.8212 |
| (0.125, −0.375, 0.5) | −1.0840 | −0.9084 | −0.8133 | 1.6030 | 1.6669 | 1.8189 |
| (0.125, −0.375, −0.25) | −1.0919 | −0.9097 | −0.8170 | 1.6031 | 1.6672 | 1.8219 |
| (0.125, −0.125, 0.25) | −1.0886 | −0.8085 | −0.7734 | 1.6142 | 1.6643 | 1.8371 |
| (0, 0.125, −0.25) | −1.0905 | −0.8294 | −0.7737 | 1.6101 | 1.6632 | 1.8316 |
| (0, 0.25, 0.5) | −1.0952 | −0.8899 | −0.7953 | 1.6035 | 1.6646 | 1.8201 |
| (0.125, 0.25, 0.5) | −1.0975 | −0.9295 | −0.8268 | 1.6036 | 1.6648 | 1.8320 |
| (0, 0.25, −0.25) | −1.1008 | −0.8898 | −0.7966 | 1.6037 | 1.6640 | 1.8211 |
| (0.125, 0.25, −0.25) | −1.1033 | −0.9293 | −0.8290 | 1.6037 | 1.6643 | 1.8329 |
| (0.25, 0.375, 0) | −1.0766 | −0.9076 | −0.8580 | 1.6044 | 1.6641 | 1.8571 |
| (0.125, −0.125, −0.25) | −1.0870 | −0.8072 | −0.7748 | 1.6138 | 1.6650 | 1.8375 |
| (0, 0.125, 0.25) | −1.0865 | −0.8289 | −0.7750 | 1.6091 | 1.6638 | 1.8319 |
| (0.25, 0.375, −0.25) | −1.0740 | −0.9080 | −0.8578 | 1.6048 | 1.6643 | 1.8549 |
| (0.125, −0.125, 0) | −1.0801 | −0.8079 | −0.7753 | 1.6133 | 1.6649 | 1.8376 |
| (0.25, 0.375, 0.25) | −1.0722 | −0.9053 | −0.8548 | 1.6054 | 1.6648 | 1.8548 |
| (0.25, 0.375, 0.5) | −1.0701 | −0.9058 | −0.8548 | 1.6057 | 1.6649 | 1.8524 |
| (0.375, −0.375, 0.25) | −1.0360 | −0.7890 | −0.7760 | 1.6129 | 1.6603 | 1.8776 |
| (0, 0.125, 0) | −1.0811 | −0.8287 | −0.7761 | 1.6086 | 1.6636 | 1.8318 |
| (0.375, −0.375, 0.5) | −1.0435 | −0.7885 | −0.7761 | 1.6156 | 1.6611 | 1.8763 |
| (0.25, 0.5, 0) | −1.0563 | −0.8657 | −0.8301 | 1.6059 | 1.6649 | 1.8552 |
| (0.25, 0.25, −0.25) | −1.1006 | −0.9546 | −0.8635 | 1.6062 | 1.6627 | 1.8560 |
| (0.375, −0.375, 0) | −1.0344 | −0.7907 | −0.7767 | 1.6129 | 1.6604 | 1.8821 |
| (0.375, −0.375, −0.25) | −1.0415 | −0.7906 | −0.7768 | 1.6156 | 1.6612 | 1.8805 |
| (0.25, 0.25, 0) | −1.1024 | −0.9541 | −0.8646 | 1.6066 | 1.6632 | 1.8578 |
| (0.25, 0.25, 0.5) | −1.0954 | −0.9542 | −0.8616 | 1.6066 | 1.6632 | 1.8554 |
| (0.25, 0.5, 0.25) | −1.0562 | −0.8633 | −0.8262 | 1.6068 | 1.6654 | 1.8514 |
| (0.25, 0.25, 0.25) | −1.0969 | −0.9536 | −0.8628 | 1.6069 | 1.6636 | 1.8571 |
| (0.25, 0.5, −0.25) | −1.0584 | −0.8654 | −0.8297 | 1.6073 | 1.6658 | 1.8531 |
| (0.375, 0.25, −0.25) | −1.0756 | −0.9115 | −0.8674 | 1.6076 | 1.6579 | 1.8757 |
| (0.25, 0.5, 0.5) | −1.0586 | −0.8629 | −0.8261 | 1.6080 | 1.6662 | 1.8493 |
| (0.375, 0.375, 0) | −1.0406 | −0.8348 | −0.8339 | 1.6084 | 1.6596 | 1.8849 |
| (0.375, 0.375, −0.25) | −1.0418 | −0.8343 | −0.8333 | 1.6084 | 1.6598 | 1.8818 |
| (0.125, 0.125, 0) | −1.1015 | −0.8738 | −0.8060 | 1.6089 | 1.6638 | 1.8403 |
| (0.375, 0.25, 0.5) | −1.0712 | −0.9111 | −0.8666 | 1.6089 | 1.6585 | 1.8753 |
| (0.125, 0.125, 0.25) | −1.1071 | −0.8743 | −0.8043 | 1.6090 | 1.6640 | 1.8405 |
| (0.125, −0.25, 0) | −1.0798 | −0.8420 | −0.7862 | 1.6091 | 1.6659 | 1.8306 |
| (0.125, −0.25, −0.25) | −1.0832 | −0.8418 | −0.7855 | 1.6091 | 1.6664 | 1.8294 |
| (0.375, 0.25, 0) | −1.0743 | −0.9118 | −0.8693 | 1.6093 | 1.6585 | 1.8784 |
| (0.125, −0.25, 0.25) | −1.0822 | −0.8420 | −0.7838 | 1.6095 | 1.6652 | 1.8289 |
| (0.125, −0.25, 0.5) | −1.0863 | −0.8418 | −0.7830 | 1.6096 | 1.6658 | 1.8277 |
| (0.375, 0.125, 0.5) | −1.0789 | −1.0189 | −0.8784 | 1.6097 | 1.6569 | 1.8693 |
| (0.375, 0.5, 0) | −1.0240 | −0.8014 | −0.7923 | 1.6097 | 1.6603 | 1.8862 |
| (0.125, 0.125, −0.25) | −1.1093 | −0.8735 | −0.8038 | 1.6098 | 1.6633 | 1.8399 |
| (0.5, 0.375, −0.25) | −1.0298 | −0.8040 | −0.7801 | 1.6109 | 1.6571 | 1.8901 |
| (0.125, 0.125, 0.5) | −1.1160 | −0.8743 | −0.8022 | 1.6099 | 1.6634 | 1.8400 |
| (0.375, 0.125, −0.25) | −1.0788 | −1.0188 | −0.8799 | 1.6100 | 1.6569 | 1.8695 |
| (0.5, 0.375, 0.5) | −1.0309 | −0.8040 | −0.7803 | 1.6140 | 1.6577 | 1.8884 |
| (0.5, 0, 0.5) | −1.0727 | −1.0579 | −0.8861 | 1.6102 | 1.6534 | 1.8699 |
| (0.5, 0.25, −0.25) | −1.0693 | −0.8414 | −0.8314 | 1.6102 | 1.6555 | 1.8819 |
| (0.25, 0.125, 0.5) | −1.1238 | −0.9488 | −0.8468 | 1.6105 | 1.6618 | 1.8560 |
| (0.375, 0.25, 0.25) | −1.0700 | −0.9117 | −0.8686 | 1.6105 | 1.6589 | 1.8777 |
| (0.5, 0.125, 0.5) | −1.1077 | −0.9306 | −0.8764 | 1.6105 | 1.6541 | 1.8732 |
| (0.5, 0.375, 0) | −1.0310 | −0.8052 | −0.7808 | 1.6110 | 1.6571 | 1.8909 |
| (0.25, −0.375, 0.25) | −1.0539 | −0.8250 | −0.7967 | 1.6106 | 1.6651 | 1.8498 |
| (0.25, 0.125, 0.25) | −1.1249 | −0.9491 | −0.8489 | 1.6107 | 1.6624 | 1.8570 |
| (0.25, 0.125, −0.25) | −1.1290 | −0.9485 | −0.8486 | 1.6107 | 1.6618 | 1.8559 |
| (0.25, −0.375, 0) | −1.0517 | −0.8263 | −0.7997 | 1.6107 | 1.6654 | 1.8536 |
| (0.375, 0.375, 0.5) | −1.0389 | −0.8336 | −0.8327 | 1.6107 | 1.6603 | 1.8796 |
| (0.5, 0.125, −0.25) | −1.1099 | −0.9301 | −0.8779 | 1.6107 | 1.6541 | 1.8738 |
| (0.5, 0.375, 0.25) | −1.0323 | −0.8053 | −0.7810 | 1.6140 | 1.6576 | 1.8925 |
| (0.375, 0.375, 0.25) | −1.0377 | −0.8341 | −0.8333 | 1.6108 | 1.6603 | 1.8826 |
| (0.25, 0.125, 0) | −1.1309 | −0.9489 | −0.8507 | 1.6110 | 1.6623 | 1.8568 |
| (0.125, 0, 0.5) | −1.1155 | −0.8232 | −0.7814 | 1.6146 | 1.6631 | 1.8418 |
| (0.375, 0.125, 0.25) | −1.0805 | −1.0186 | −0.8805 | 1.6115 | 1.6575 | 1.8709 |
| (0.375, 0.5, 0.25) | −1.0254 | −0.8002 | −0.7916 | 1.6116 | 1.6607 | 1.8820 |
| (0.375, 0.5, −0.25) | −1.0276 | −0.8016 | −0.7923 | 1.6117 | 1.6610 | 1.8838 |
| (0.5, 0, 0.25) | −1.0728 | −1.0583 | −0.8874 | 1.6119 | 1.6540 | 1.8710 |
| (0.375, 0.125, 0) | −1.0803 | −1.0184 | −0.8819 | 1.6120 | 1.6578 | 1.8711 |
| (0.25, −0.375, 0.5) | −1.0626 | −0.8244 | −0.7958 | 1.6121 | 1.6661 | 1.8481 |
| (0.5, 0.25, 0.5) | −1.0676 | −0.8406 | −0.8318 | 1.6121 | 1.6561 | 1.8812 |
| (0.25, −0.375, −0.25) | −1.0590 | −0.8258 | −0.7988 | 1.6122 | 1.6663 | 1.8518 |
| (0.375, 0, 0.5) | −1.1293 | −0.9576 | −0.8659 | 1.6122 | 1.6565 | 1.8657 |
| (0.5, 0.25, 0) | −1.0718 | −0.8433 | −0.8321 | 1.6123 | 1.6561 | 1.8851 |
| (0.125, 0, 0.25) | −1.1034 | −0.8237 | −0.7826 | 1.6138 | 1.6635 | 1.8419 |
| (0.125, 0, −0.25) | −1.1018 | −0.8224 | −0.7832 | 1.6140 | 1.6635 | 1.8416 |
| (0.125, 0, 0) | −1.0935 | −0.8229 | −0.7847 | 1.6132 | 1.6639 | 1.8415 |
| (0.5, 0.125, 0.25) | −1.1102 | −0.9309 | −0.8778 | 1.6132 | 1.6550 | 1.8752 |
| (0.375, 0, 0.25) | −1.1323 | −0.9578 | −0.8674 | 1.6134 | 1.6571 | 1.8668 |
| (0.5, 0.125, 0) | −1.1127 | −0.9304 | −0.8792 | 1.6134 | 1.6551 | 1.8760 |
| (0.375, 0, −0.25) | −1.1343 | −0.9580 | −0.8676 | 1.6137 | 1.6571 | 1.8663 |
| (0.375, 0.5, 0.5) | −1.0291 | −0.7999 | −0.7913 | 1.6137 | 1.6615 | 1.8799 |
| (0.5, 0, 0) | −1.0728 | −1.0585 | −0.8887 | 1.6139 | 1.6547 | 1.8721 |
| (0.5, 0.25, 0.25) | −1.0700 | −0.8427 | −0.8327 | 1.6142 | 1.6566 | 1.8843 |
| (0.375, −0.25, 0.25) | −1.0694 | −0.8063 | −0.7894 | 1.6143 | 1.6591 | 1.8721 |
| (0.375, −0.125, 0.25) | −1.1083 | −0.8492 | −0.8410 | 1.6148 | 1.6578 | 1.8675 |
| (0.375, −0.125, 0.5) | −1.1098 | −0.8495 | −0.8400 | 1.6148 | 1.6577 | 1.8666 |
| (0.375, 0, 0) | −1.1382 | −0.9582 | −0.8689 | 1.6149 | 1.6577 | 1.8673 |
| (0.25, −0.25, 0.25) | −1.0711 | −0.7983 | −0.7865 | 1.6150 | 1.6642 | 1.8506 |
| (0.25, 0, 0.25) | −1.1344 | −0.8728 | −0.8238 | 1.6151 | 1.6622 | 1.8549 |
| (0.25, 0, 0.5) | −1.1334 | −0.8719 | −0.8222 | 1.6151 | 1.6617 | 1.8546 |
| (0.25, −0.25, 0.5) | −1.0824 | −0.7981 | −0.7855 | 1.6159 | 1.6649 | 1.8494 |
| (0.25, 0, 0) | −1.1364 | −0.8728 | −0.8258 | 1.6155 | 1.6626 | 1.8550 |
| (0.25, 0, −0.25) | −1.1345 | −0.8719 | −0.8242 | 1.6156 | 1.6622 | 1.8546 |
| (0.25, −0.25, 0) | −1.0674 | −0.7985 | −0.7884 | 1.6158 | 1.6651 | 1.8531 |
| (0.375, −0.25, 0) | −1.0704 | −0.8079 | −0.7899 | 1.6160 | 1.6598 | 1.8752 |
| (0.375, −0.25, 0.5) | −1.0756 | −0.8055 | −0.7899 | 1.6161 | 1.6597 | 1.8711 |
| (0.25, −0.25, −0.25) | −1.0760 | −0.7983 | −0.7874 | 1.6166 | 1.6656 | 1.8519 |
| (0.375, −0.125, 0) | −1.1099 | −0.8496 | −0.8425 | 1.6168 | 1.6587 | 1.8692 |
| (0.375, −0.125, −0.25) | −1.1116 | −0.8498 | −0.8413 | 1.6168 | 1.6585 | 1.8683 |
| (0.25, −0.125, 0.25) | −1.0939 | −0.8109 | −0.7995 | 1.6171 | 1.6630 | 1.8525 |
| (0.25, −0.125, 0.5) | −1.0944 | −0.8104 | −0.7984 | 1.6175 | 1.6631 | 1.8522 |
| (0.25, −0.125, 0) | −1.0954 | −0.8109 | −0.8012 | 1.6176 | 1.6638 | 1.8535 |
| (0.375, −0.25, −0.25) | −1.0772 | −0.8072 | −0.7905 | 1.6177 | 1.6602 | 1.8742 |
| (0.25, −0.125, −0.25) | −1.0960 | −0.8103 | −0.8002 | 1.6180 | 1.6638 | 1.8531 |

BoltzTraP2 returned −0.7640 eV for the valence band's top and 1.5938 eV for the conduction band's bottom. Their difference is a gap of 2.358 eV, against 0.630 eV in the run that relaxed the cell, which had rVV10 and other settings, and no Hubbard term. The gap is left as it is, with no hybrid's correction.

A series can swing between its points, so 40 further k-points beside the edges were calculated and kept out of the fit:

| k | V1 calculated | V1 fitted | C1 calculated | C1 fitted |
| --- | --- | --- | --- | --- |
| (0.004, −0.009, 0.239) | −0.7665 | −0.7665 | 1.6121 | 1.6122 |
| (−0.02, −0.007, 0.278) | −0.7668 | −0.7667 | 1.6124 | 1.6124 |
| (−0.012, 0.024, 0.179) | −0.7675 | −0.7674 | 1.6116 | 1.6117 |
| (−0.051, 0.044, 0.307) | −0.7676 | −0.7676 | 1.6128 | 1.6128 |
| (0.004, −0.009, 0.489) | −0.7646 | −0.7646 | 1.6133 | 1.6133 |
| (−0.02, −0.007, −0.472) | −0.7653 | −0.7652 | 1.6133 | 1.6133 |
| (−0.012, 0.024, 0.429) | −0.7652 | −0.7650 | 1.6131 | 1.6131 |
| (−0.051, 0.044, −0.443) | −0.7662 | −0.7662 | 1.6136 | 1.6136 |
| (0.004, 0.366, −0.011) | −0.8309 | −0.8309 | 1.5971 | 1.5971 |
| (−0.02, 0.369, 0.028) | −0.8284 | −0.8285 | 1.5975 | 1.5974 |
| (−0.012, 0.399, −0.071) | −0.8372 | −0.8372 | 1.5964 | 1.5964 |
| (−0.051, 0.419, 0.057) | −0.8393 | −0.8392 | 1.5968 | 1.5967 |
| (0.004, 0.366, 0.239) | −0.8289 | −0.8290 | 1.5965 | 1.5965 |
| (−0.02, 0.369, 0.278) | −0.8260 | −0.8260 | 1.5970 | 1.5970 |
| (−0.012, 0.399, 0.179) | −0.8365 | −0.8363 | 1.5957 | 1.5957 |
| (−0.051, 0.419, 0.307) | −0.8357 | −0.8358 | 1.5964 | 1.5964 |
| (0.004, 0.491, −0.011) | −0.8528 | −0.8528 | 1.5944 | 1.5944 |
| (−0.02, 0.494, 0.028) | −0.8527 | −0.8527 | 1.5945 | 1.5945 |
| (−0.012, −0.476, −0.071) | −0.8519 | −0.8519 | 1.5944 | 1.5944 |
| (−0.051, −0.456, 0.057) | −0.8529 | −0.8530 | 1.5952 | 1.5952 |
| (0.004, 0.491, 0.239) | −0.8493 | −0.8492 | 1.5940 | 1.5940 |
| (−0.02, 0.494, 0.278) | −0.8488 | −0.8486 | 1.5941 | 1.5942 |
| (−0.012, −0.476, 0.179) | −0.8503 | −0.8504 | 1.5944 | 1.5944 |
| (−0.051, −0.456, 0.307) | −0.8488 | −0.8489 | 1.5951 | 1.5952 |
| (0.004, 0.491, 0.489) | −0.8456 | −0.8456 | 1.5938 | 1.5938 |
| (−0.02, 0.494, −0.472) | −0.8455 | −0.8455 | 1.5940 | 1.5940 |
| (−0.012, −0.476, 0.429) | −0.8455 | −0.8457 | 1.5941 | 1.5940 |
| (−0.051, −0.456, −0.443) | −0.8459 | −0.8462 | 1.5947 | 1.5946 |
| (−0.496, 0.491, −0.011) | −0.7644 | −0.7644 | 1.6105 | 1.6104 |
| (0.48, 0.494, 0.028) | −0.7653 | −0.7654 | 1.6104 | 1.6104 |
| (0.488, −0.476, −0.071) | −0.7649 | −0.7647 | 1.6108 | 1.6108 |
| (0.449, −0.456, 0.057) | −0.7669 | −0.7663 | 1.6107 | 1.6107 |
| (−0.496, 0.491, 0.239) | −0.7645 | −0.7644 | 1.6126 | 1.6126 |
| (0.48, 0.494, 0.278) | −0.7652 | −0.7653 | 1.6131 | 1.6131 |
| (0.488, −0.476, 0.179) | −0.7646 | −0.7645 | 1.6114 | 1.6114 |
| (0.449, −0.456, 0.307) | −0.7664 | −0.7660 | 1.6131 | 1.6130 |
| (−0.496, 0.491, 0.489) | −0.7642 | −0.7640 | 1.6150 | 1.6150 |
| (0.48, 0.494, −0.472) | −0.7651 | −0.7650 | 1.6149 | 1.6149 |
| (0.488, −0.476, 0.429) | −0.7645 | −0.7642 | 1.6146 | 1.6146 |
| (0.449, −0.456, −0.443) | −0.7667 | −0.7661 | 1.6151 | 1.6151 |

Over all the bands, weighted by how near each level is to its edge, the root mean square miss is 0.3 meV. The series doesn't overshoot the calculated edges.

### Valleys and band edges

A valley is a minimum of a band's distance from the gap. Minima with a barrier of under 15 meV between them count as one valley, which is placed at a point of symmetry if it holds one, and its depth is that of its lowest point. These lie within 0.3 eV of their edge. Copies are those that symmetry makes, less any that are joined in that way, and more copies or bands hold more carriers at the same energy. Each band here holds one electron to a cell, since the two spins are counted apart.

| Carriers | k | Depth (eV) | Copies | Bands |
| --- | --- | --- | --- | --- |
| holes | (0.5, 0.5, 0.5) | 0.000 | 1 | 1 |
| holes | (0, 0, 0.5) | 0.001 | 1 | 1 |
| holes | (0.5, 0.5, 0) | 0.252 | 1 | 1 |
| electrons | (0, 0.5, 0.5) | 0.000 | 1 | 1 |
| electrons | (0.5, 0, 0.5) | 0.060 | 1 | 1 |
| electrons | (0, 0.5, 0.5) | 0.208 | 1 | 1 |
| electrons | (0.5, 0, 0) | 0.285 | 1 | 1 |

The highest valence band is 0.29 eV wide among the calculated points, and the lowest conduction band 0.02 eV.

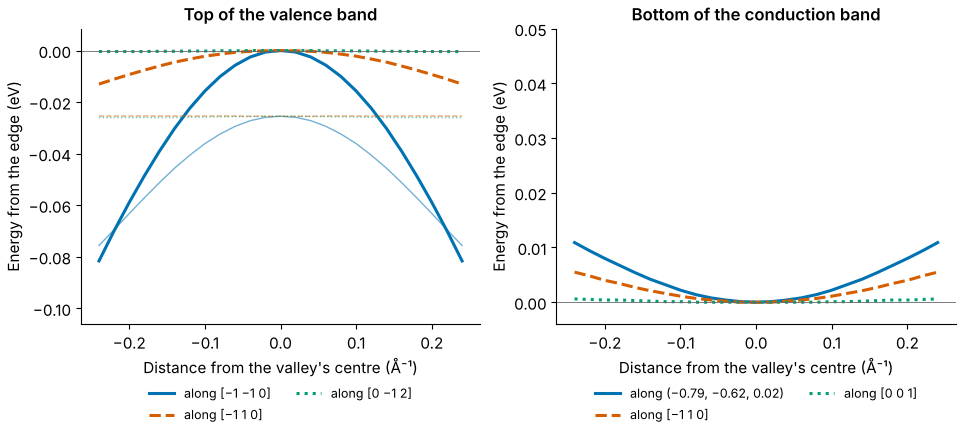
The interpolated bands of VCo5F20 (S9) near each edge, in r²SCAN+U, along the three principal axes of that side's conductivity. Thick lines are the band at the edge, and thin ones any of the next three that come into view. The two panels have their own scales.

The band at the holes' edge, in eV from that edge, through k = (0.5, 0.5, 0.5):

| Distance (Å⁻¹) | Along [−1 −1 0] | Along [−1 1 0] | Along [0 −1 2] |
| --- | --- | --- | --- |
| −0.24 | −0.0816 | −0.0130 | −0.0004 |
| −0.22 | −0.0699 | −0.0111 | −0.0004 |
| −0.20 | −0.0589 | −0.0093 | −0.0004 |
| −0.18 | −0.0486 | −0.0076 | −0.0004 |
| −0.16 | −0.0390 | −0.0060 | −0.0003 |
| −0.14 | −0.0302 | −0.0045 | −0.0003 |
| −0.12 | −0.0224 | −0.0033 | −0.0002 |
| −0.10 | −0.0157 | −0.0022 | −0.0002 |
| −0.08 | −0.0101 | −0.0014 | −0.0001 |
| −0.06 | −0.0057 | −0.0007 | −0.0001 |
| −0.04 | −0.0025 | −0.0003 | 0.0000 |
| −0.02 | −0.0006 | −0.0001 | 0.0000 |
| 0.00 | 0.0000 | 0.0000 | 0.0000 |
| 0.02 | −0.0006 | −0.0001 | 0.0000 |
| 0.04 | −0.0025 | −0.0003 | 0.0000 |
| 0.06 | −0.0057 | −0.0007 | −0.0001 |
| 0.08 | −0.0101 | −0.0014 | −0.0001 |
| 0.10 | −0.0157 | −0.0022 | −0.0002 |
| 0.12 | −0.0224 | −0.0033 | −0.0002 |
| 0.14 | −0.0302 | −0.0045 | −0.0003 |
| 0.16 | −0.0390 | −0.0060 | −0.0003 |
| 0.18 | −0.0486 | −0.0076 | −0.0004 |
| 0.20 | −0.0589 | −0.0093 | −0.0004 |
| 0.22 | −0.0699 | −0.0111 | −0.0004 |
| 0.24 | −0.0816 | −0.0130 | −0.0004 |

Its rise is its mean move away from the gap at ±0.04 Å⁻¹, and a parabola has m/mₑ = 3.81 eV Å² × k² over that rise. These masses are the fitted series' at this one point, and the next section's average over all the warm carriers.

| Along | Rise (meV) | Mass (mₑ) |
| --- | --- | --- |
| [−1 −1 0] | 2.50 | 2.4 |
| [−1 1 0] | 0.30 | 20 |
| [0 −1 2] | 0.00 | flat |

The band at the electrons' edge, in eV from that edge, through k = (0, 0.5, 0.5):

| Distance (Å⁻¹) | Along (−0.79, −0.62, 0.02) | Along [−1 1 0] | Along [0 0 1] |
| --- | --- | --- | --- |
| −0.24 | 0.0109 | 0.0055 | 0.0006 |
| −0.22 | 0.0094 | 0.0048 | 0.0005 |
| −0.20 | 0.0080 | 0.0040 | 0.0004 |
| −0.18 | 0.0067 | 0.0034 | 0.0004 |
| −0.16 | 0.0054 | 0.0027 | 0.0003 |
| −0.14 | 0.0042 | 0.0021 | 0.0002 |
| −0.12 | 0.0032 | 0.0016 | 0.0001 |
| −0.10 | 0.0022 | 0.0011 | 0.0001 |
| −0.08 | 0.0014 | 0.0007 | 0.0000 |
| −0.06 | 0.0008 | 0.0004 | 0.0000 |
| −0.04 | 0.0004 | 0.0002 | 0.0000 |
| −0.02 | 0.0001 | 0.0000 | 0.0000 |
| 0.00 | 0.0000 | 0.0000 | 0.0000 |
| 0.02 | 0.0001 | 0.0000 | 0.0000 |
| 0.04 | 0.0004 | 0.0002 | 0.0000 |
| 0.06 | 0.0008 | 0.0004 | 0.0000 |
| 0.08 | 0.0014 | 0.0007 | 0.0000 |
| 0.10 | 0.0022 | 0.0011 | 0.0001 |
| 0.12 | 0.0032 | 0.0016 | 0.0001 |
| 0.14 | 0.0042 | 0.0021 | 0.0002 |
| 0.16 | 0.0054 | 0.0027 | 0.0003 |
| 0.18 | 0.0067 | 0.0034 | 0.0004 |
| 0.20 | 0.0080 | 0.0040 | 0.0004 |
| 0.22 | 0.0094 | 0.0048 | 0.0005 |
| 0.24 | 0.0109 | 0.0055 | 0.0006 |

Its rises and masses are found in the same way.

| Along | Rise (meV) | Mass (mₑ) |
| --- | --- | --- |
| (−0.79, −0.62, 0.02) | 0.40 | 15 |
| [−1 1 0] | 0.20 | flat |
| [0 0 1] | 0.00 | flat |

### Effective masses

The mass that counts for conduction averages over every valley and band that the carriers occupy. With one time τ between collisions, σ = ne²τ/m, so the calculated σ/τ and n give the tensor 1/m without any knowledge of τ.

For holes at 300 K, BoltzTraP2 returned these densities and conductivities, with σ/τ in 10¹⁶ S/(m s):

| Fermi level into the band (eV) | Holes per cm³ | xx | xy | xz | yy | yz | zz |
| --- | --- | --- | --- | --- | --- | --- | --- |
| −0.290 | 1.37×10¹⁶ | 0.0055 | 0.0046 | 0.0000 | 0.0051 | 0.0000 | 0.0000 |
| −0.270 | 2.97×10¹⁶ | 0.0119 | 0.0100 | −0.0001 | 0.0111 | −0.0001 | 0.0001 |
| −0.250 | 6.45×10¹⁶ | 0.0258 | 0.0217 | −0.0002 | 0.0242 | −0.0002 | 0.0001 |
| −0.230 | 1.40×10¹⁷ | 0.0558 | 0.0470 | −0.0004 | 0.0524 | −0.0004 | 0.0003 |
| −0.210 | 3.03×10¹⁷ | 0.1210 | 0.1019 | −0.0009 | 0.1136 | −0.0009 | 0.0006 |
| −0.190 | 6.57×10¹⁷ | 0.2623 | 0.2210 | −0.0020 | 0.2461 | −0.0020 | 0.0013 |
| −0.170 | 1.42×10¹⁸ | 0.5684 | 0.4788 | −0.0043 | 0.5333 | −0.0043 | 0.0028 |
| −0.150 | 3.08×10¹⁸ | 1.2311 | 1.0371 | −0.0093 | 1.1552 | −0.0094 | 0.0061 |
| −0.130 | 6.67×10¹⁸ | 2.6636 | 2.2443 | −0.0200 | 2.5000 | −0.0203 | 0.0132 |
| −0.110 | 1.44×10¹⁹ | 5.7509 | 4.8479 | −0.0433 | 5.4005 | −0.0439 | 0.0285 |
| −0.090 | 3.10×10¹⁹ | 12.3601 | 10.4301 | −0.0931 | 11.6205 | −0.0944 | 0.0610 |
| −0.070 | 6.63×10¹⁹ | 26.3110 | 22.2512 | −0.1986 | 24.7973 | −0.2014 | 0.1289 |

Between those rows, the 1.0×10¹⁷ holes per cm³ of a net doping of 10¹⁷ have this σ/τ, in the same unit:

```
    0.039953     0.033650    -0.000301
    0.033650     0.037480    -0.000304
   -0.000301    -0.000304     0.000199
```

Dividing by ne²/mₑ = 0.2818, also in that unit, gives 1/m in 1/mₑ:

```
    0.14178     0.11941    -0.00107
    0.11941     0.13300    -0.00108
   -0.00107    -0.00108     0.00070
```

Its principal masses are 3.9 along [1 1 0], over 30 along [−1 1 0] and over 30 along [0 −1 2]. The conductivity mass of grains side by side is their harmonic mean, 10.9 mₑ. The Fermi level lies 0.239 eV from the edge, inside the gap, where one parabolic band of free electrons would hold 2.46×10¹⁵ per cm³. The density-of-states mass is therefore (1.00×10¹⁷/2.46×10¹⁵)^(2/3) = 11.8 mₑ.

With four different tenths of the k-points left out of the fit, though never the two at the edges, the conductivity mass is 10.88, 10.92, 10.89 and 10.90. Its largest change, 0.030 mₑ, is taken as the error from the sampling.

For electrons at 300 K, BoltzTraP2 returned these densities and conductivities, with σ/τ in 10¹⁶ S/(m s):

| Fermi level into the band (eV) | Electrons per cm³ | xx | xy | xz | yy | yz | zz |
| --- | --- | --- | --- | --- | --- | --- | --- |
| −0.308 | 1.41×10¹⁶ | 0.0001 | 0.0001 | 0.0000 | 0.0001 | 0.0000 | 0.0000 |
| −0.288 | 3.06×10¹⁶ | 0.0003 | 0.0001 | 0.0000 | 0.0002 | 0.0000 | 0.0000 |
| −0.268 | 6.63×10¹⁶ | 0.0006 | 0.0003 | 0.0000 | 0.0005 | 0.0000 | 0.0001 |
| −0.248 | 1.44×10¹⁷ | 0.0014 | 0.0005 | 0.0000 | 0.0011 | 0.0000 | 0.0002 |
| −0.228 | 3.12×10¹⁷ | 0.0030 | 0.0012 | 0.0000 | 0.0025 | −0.0001 | 0.0004 |
| −0.208 | 6.75×10¹⁷ | 0.0066 | 0.0026 | 0.0000 | 0.0053 | −0.0002 | 0.0008 |
| −0.188 | 1.46×10¹⁸ | 0.0143 | 0.0056 | −0.0001 | 0.0115 | −0.0005 | 0.0017 |
| −0.168 | 3.17×10¹⁸ | 0.0310 | 0.0121 | −0.0002 | 0.0249 | −0.0011 | 0.0037 |
| −0.148 | 6.87×10¹⁸ | 0.0671 | 0.0262 | −0.0004 | 0.0539 | −0.0024 | 0.0080 |
| −0.128 | 1.49×10¹⁹ | 0.1448 | 0.0565 | −0.0008 | 0.1163 | −0.0051 | 0.0172 |
| −0.108 | 3.21×10¹⁹ | 0.3107 | 0.1213 | −0.0017 | 0.2495 | −0.0111 | 0.0370 |
| −0.088 | 6.88×10¹⁹ | 0.6591 | 0.2572 | −0.0037 | 0.5291 | −0.0235 | 0.0787 |

Between those rows, the 1.0×10¹⁷ electrons per cm³ of a net doping of 10¹⁷ have this σ/τ, in the same unit:

```
    0.000978     0.000383    -0.000005
    0.000383     0.000787    -0.000035
   -0.000005    -0.000035     0.000116
```

Dividing by ne²/mₑ = 0.2818, also in that unit, gives 1/m in 1/mₑ:

```
    0.00347     0.00136    -0.00002
    0.00136     0.00279    -0.00012
   -0.00002    -0.00012     0.00041
```

Its principal masses are over 30 along (0.79, 0.62, −0.02), over 30 along [−1 1 0] and over 30 along [0 0 1]. The conductivity mass of grains side by side is their harmonic mean, 450 mₑ, which says only that the band is flat and its carriers are localised. The Fermi level lies 0.257 eV from the edge, inside the gap, where one parabolic band of free electrons would hold 1.20×10¹⁵ per cm³. The density-of-states mass is therefore (1.00×10¹⁷/1.20×10¹⁵)^(2/3) = 19.1 mₑ.

With four different tenths of the k-points left out of the fit, though never the two at the edges, the conductivity mass is 451.9, 450.2, 450.6 and 450.2. Its largest change, 2.3 mₑ, is taken as the error from the sampling. BoltzTraP2's four fits and sums, for both carriers, took 48 s on 4 CPUs (AMD EPYC).

Hotter carriers reach further from the edge, where a band is no longer a parabola and other valleys begin:

| Carriers | T (K) | Lightest | Middle | Heaviest | Conductivity mass | Density-of-states mass |
| --- | --- | --- | --- | --- | --- | --- |
| holes | 300 | 3.89 | over 30 | over 30 | 10.9 | 11.8 |
| holes | 600 | 4.91 | over 30 | over 30 | 13.9 | 9.41 |
| holes | 900 | 6.11 | over 30 | over 30 | 17.1 | 7.90 |
| electrons | 300 | over 30 | over 30 | over 30 | over 30 | 19.1 |
| electrons | 600 | over 30 | over 30 | over 30 | over 30 | 13.2 |
| electrons | 900 | over 30 | over 30 | over 30 | over 30 | 10.5 |

### Polarons

A carrier in a polar crystal polarises the ions round it, and drags that cloud along. The coupling comes from the gap between the electronic permittivity ε∞ and the static one ε₀, which were calculated with the infrared response:

```
    2.787    -0.042     0.075
   -0.042     2.825    -0.045
    0.075    -0.045     2.873
```

```
    7.810    -0.530     0.654
   -0.530     6.696    -0.685
    0.654    -0.685     9.963
```

For long waves along x, y and z the longitudinal modes are the zeros of ε(ω), and each contributes a part of 1/ε∞ − 1/ε₀, here divided by three for the mean over the directions. The strongest are:

| Wave along | Energy (meV) | Frequency (THz) | Part of 1/ε∞ − 1/ε₀ |
| --- | --- | --- | --- |
| z | 81.1 | 19.61 | 0.0258 |
| y | 100.5 | 24.30 | 0.0145 |
| x | 77.7 | 18.79 | 0.0126 |
| y | 74.4 | 18.00 | 0.0105 |
| x | 99.7 | 24.11 | 0.0104 |
| x | 80.9 | 19.57 | 0.0104 |
| z | 88.4 | 21.39 | 0.0091 |
| y | 77.5 | 18.74 | 0.0070 |
| z | 98.6 | 23.84 | 0.0068 |
| y | 33.4 | 8.07 | 0.0048 |
| x | 31.2 | 7.54 | 0.0048 |
| z | 50.1 | 12.12 | 0.0044 |
| z | 20.2 | 4.89 | 0.0037 |
| x | 76.1 | 18.41 | 0.0037 |
| y | 49.6 | 12.00 | 0.0032 |
| x | 74.7 | 18.05 | 0.0030 |
| y | 90.1 | 21.80 | 0.0029 |
| x | 43.4 | 10.49 | 0.0028 |
| x | 36.8 | 8.89 | 0.0028 |
| y | 80.2 | 19.39 | 0.0026 |
| x | 49.8 | 12.04 | 0.0026 |
| x | 89.7 | 21.68 | 0.0024 |
| y | 32.5 | 7.86 | 0.0024 |
| z | 34.7 | 8.38 | 0.0022 |
| z | 28.4 | 6.87 | 0.0022 |
| z | 89.3 | 21.59 | 0.0021 |
| y | 30.9 | 7.47 | 0.0020 |
| x | 45.4 | 10.97 | 0.0020 |
| x | 25.4 | 6.14 | 0.0019 |
| x | 87.2 | 21.07 | 0.0017 |

All of them add up to 0.2277. They are replaced by the one phonon that a slow carrier would absorb as often, which is 51.4 meV at 300 K.

The electrons have a mass over 30, so they are localised already, and the models of a polaron and a hydrogen-like dopant don't apply to them.

For holes, with their conductivity mass at 300 K, Fröhlich's coupling is α = (1/ε∞ − 1/ε₀) √(m Ry/ħω) = 0.2277 × √(10.9 × 13.606/0.0514) = 12.23. Feynman's model ties the carrier by a spring to a second particle that stands for the cloud, and chooses its two frequencies v and w, in units of ω, to make the energy least. At 0 K they are 19.44 and 1.12, which binds the polaron by 962 meV. At 300 K the free energy is least for 22.28 and 1.38. The length √(ħ/mω) is 3.7 Å, so the radius is 3.7 × √(3v/(2(v² − w²))) = 0.96 Å. That is under 5 Å, no more than a few bonds, so the continuum fails: its binding isn't to be believed, and its mass and mobility aren't given. Such a carrier is likely to trap itself on one site and move by hopping.

| Carriers | T (K) | Phonon (meV) | α | v | w | Radius (Å) |
| --- | --- | --- | --- | --- | --- | --- |
| holes | 300 | 51.4 | 12.23 | 22.28 | 1.38 | 0.96 |
| holes | 600 | 54.5 | 11.87 | 23.05 | 2.48 | 0.92 |
| holes | 900 | 55.0 | 11.81 | 25.19 | 4.23 | 0.88 |

The model takes one round, parabolic band, with its mass at 300 K in every row, and one phonon, and leaves out the short-range pull of the lattice, which can trap a carrier even where the radius is large.

### The undoped crystal, and its dopants

A band holds carriers as N = 2(m kT/2πħ²)^(3/2) levels at its edge would, with m the density-of-states mass above. Heat then excites nᵢ = √(N_c N_v) exp(−E_g/2kT) of each kind. The gap is 2.358 eV, as these bands have it, and is kept at its value for atoms at rest.

| T (K) | N_c (per cm³) | N_v (per cm³) | E_g/2kT | nᵢ (per cm³) | Fermi level above the valence top (eV) |
| --- | --- | --- | --- | --- | --- |
| 300 | 2.09×10²¹ | 1.02×10²¹ | 45.60 | 22.9 | 1.170 |
| 600 | 3.40×10²¹ | 2.05×10²¹ | 22.80 | 3.30×10¹¹ | 1.166 |
| 900 | 4.42×10²¹ | 2.89×10²¹ | 15.20 | 8.95×10¹⁴ | 1.162 |

A singly charged acceptor that kept the band's shape would hold one of its holes as a hydrogen atom does. With the mean static permittivity of 8.156, it is bound by 13.606 eV × 10.9/8.156² = 2230 meV, at a radius of 0.529 Å × 8.156/10.9 = 0.40 Å. That is under 5 Å, too small for this picture, so the real level depends on the dopant and is likely to be deep.

### Limits

A mass's error bar is its largest change when a tenth of the k-points is left out of the fit. That covers the sampling alone, and not the functional or the model. Any open shell's filling is the one in which the run settled, and wasn't compared with others. No Boltzmann mobility is given. Moments that heat has disordered would scatter the carriers and change their bands, which this calculation leaves out. Whether the crystal can be doped is a question for its defects.

## The gap against temperature of VCo5F20 in polymorph S9

Structure: S9 (P1), 26 atoms
Spins: collinear, with opposed sublattices (Co↑, Co↓, Co↓, Co↑, Co↓), held fully ordered at every temperature; U − J: Co 3.3 eV, from the calculation of the Hubbard U

Atoms move even at 0 K, and that moves the band edges. The shift is found here by freezing the motion. In a supercell every phonon is given its root mean square amplitude at a temperature, with a random sign, and DFT gives the levels of that one arrangement. Each pattern of signs is calculated forward and reversed, which cancels every term that is odd in the displacements, and several patterns show how much is left of the cross terms between modes. The same signs serve at every temperature. Freezing the atoms is sound between levels that lie far more than a phonon's energy apart, and is rough for closer ones.

The levels are from VASP with r²SCAN+rVV10+U at a cutoff of 500 eV. The density is summed at the one wave vector (¼, ¼, ¼) of the supercell, which can split degenerate levels a little, and the wave vectors of the band edges are added with no weight. The weighted point alone sets the Fermi level, so the occupations that VASP prints at the others mean nothing, and the edges are found by counting bands. Only differences from the same supercell at rest are used. A single edge's shift is measured from the cell's mean electrostatic potential, and only the gap's is free of that reference.

### The magnetic state

The crystal's own cell was first run in r²SCAN+rVV10+U with its moment free, at 600 eV and on a 5×5×2 mesh. VASP's last line, and its levels at the edges, were:

```
   1 F= -.19594156E+03 E0= -.19594156E+03  d E =-.159027E-95  mag=    -3.9999
 spin component 1
 k-point    14 :       0.0000    0.0000    0.5000
  band No.  band energies     occupation
    116      -1.1985      1.00000
    117      -0.7712      1.00000
    118       1.6123      0.00000
    119       1.8912      0.00000
 spin component 1
 k-point    22 :       0.0000    0.4000    0.5000
  band No.  band energies     occupation
    116      -1.1809      1.00000
    117      -0.8403      1.00000
    118       1.5947      0.00000
    119       1.9011      0.00000
```

The moments within the atoms' spheres, in μB, are +3.09 on Co, −3.09 on Co, −3.09 on Co, +3.04 on Co and −3.04 on Co, and the gap is 2.366 eV. Every supercell that is shown ends with this cell's net moment, −4 μB for each cell in it, and takes these edges' wave vectors. The supercells' energies can't be compared with this one, as their cutoff and wave vectors differ.

### The supercells and their phonons

A displaced supercell samples only the phonons whose waves fit it, so it should be wide in every direction. Among the multiples of the cell of its size, the roundest was taken, and a smaller one to show how much the size matters.

| Supercell | Atoms | Rows, in the cell's vectors | Lengths (Å) | Volume (Å³) |
| --- | --- | --- | --- | --- |
| Main | 78 | −1 −1 0; −2 1 0; 0 0 −1 | 7.20, 10.99, 11.97 | 907 |
| Small | 26 | 1 0 0; 0 1 0; 0 0 1 | 4.84, 5.29, 11.97 | 302 |

The phonons come from PET-MAD, a potential learned from r²SCAN, which is the one meant here unless another is named, by displacements of 0.02 Å at DFT's lattice. Its atoms were first relaxed, and moved by at most 0.336 Å. The modes are then laid on DFT's own positions. The main supercell has 231 modes besides the translations, all real. Their frequencies in THz are:

```
1.89 2.05 2.05 2.13 2.37 2.41 2.41 2.62 2.76 2.76 2.90 2.90 2.96 2.96 3.24 3.28
3.30 3.30 3.51 3.51 3.52 3.70 3.70 3.75 3.83 3.83 4.00 4.00 4.05 4.13 4.13 4.19
4.32 4.32 4.39 4.49 4.49 4.73 4.73 4.79 4.79 4.82 4.87 5.03 5.03 5.06 5.13 5.13
5.20 5.20 5.36 5.46 5.46 5.58 5.69 5.69 5.69 5.89 5.93 5.93 6.01 6.01 6.07 6.18
6.18 6.29 6.37 6.38 6.38 6.47 6.47 6.53 6.67 6.67 6.74 6.74 6.79 6.89 6.93 6.93
7.08 7.08 7.17 7.28 7.28 7.44 7.44 7.46 7.50 7.56 7.56 7.65 7.72 7.72 7.75 7.98
7.98 8.06 8.13 8.25 8.25 8.29 8.29 8.38 8.38 8.45 8.59 8.64 8.64 8.72 8.84 8.84
8.85 9.03 9.11 9.11 9.14 9.24 9.24 9.32 9.45 9.45 9.55 9.64 9.64 9.66 9.78 9.79
9.79 9.85 10.02 10.02 10.16 10.16 10.25 10.27 10.47 10.47 10.65 10.65 10.68 10.77 10.77 10.78
11.16 11.21 11.21 11.51 11.51 11.54 12.02 12.02 12.11 12.40 12.40 12.66 12.79 12.79 12.81 12.91
13.12 13.12 13.35 13.35 13.38 13.50 13.50 13.55 13.67 13.84 13.84 14.03 14.12 14.12 14.35 14.35
14.41 14.47 14.47 14.76 14.76 14.77 14.82 14.93 15.09 15.09 15.14 15.16 15.16 15.46 15.49 15.57
15.57 15.63 15.63 15.73 15.75 15.75 15.84 16.08 16.08 16.09 16.28 16.28 16.34 16.47 16.47 16.64
16.64 16.68 17.07 17.07 17.16 18.15 18.15 18.26 20.52 20.52 20.56 20.61 20.77 20.77 21.32 21.32
21.66 24.15 24.44 24.44 24.91 25.56 25.56
```

A mode of angular frequency ω has the mean square amplitude σ² = (ħ/2ω) coth(ħω/2kT), in coordinates weighted by the square root of the mass. Summed over the modes, that gives each element's root mean square displacement along one axis, in pm:

| T (K) | F | V | Co |
| --- | --- | --- | --- |
| 0 | 6.0 | 4.1 | 3.4 |
| 75 | 6.4 | 4.6 | 3.7 |
| 150 | 7.5 | 5.8 | 4.3 |
| 300 | 9.8 | 7.7 | 5.7 |
| 600 | 13.5 | 10.8 | 7.8 |

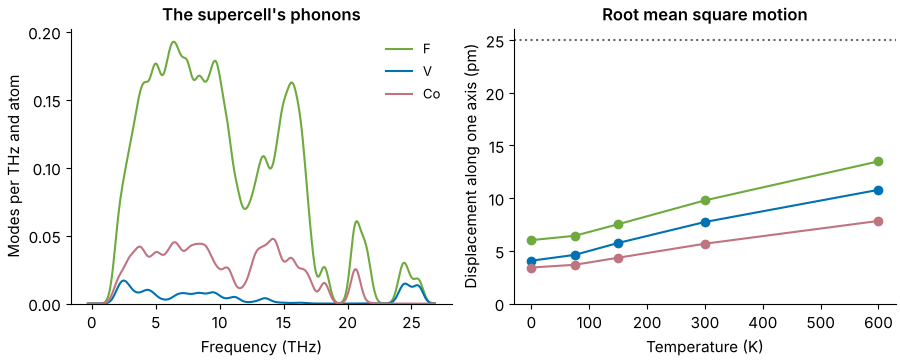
The phonons from which the supercell of 78 atoms is displaced, divided among the elements by their shares of each mode's kinetic energy (left), and each element's harmonic motion (right). Temperatures at which any element passes the dotted line aren't used.

Harmonic motion is taken as a guide only up to 25 pm, and the supercells are displaced as at 0, 300 and 600 K.

### The main supercell, of 78 atoms

At rest its 714 electrons fill 351 and 363 bands in the two spins. VASP's settings, its cycles and its levels round the gap were:

```
ENCUT = 500
EDIFF = 2.34e-05
NBANDS = 434
ISMEAR = 0
SIGMA = 0.02
ISPIN = 2
NUPDOWN = -12
LDAU = True
LDAUL = -1 -1 2
LDAUU = 0.0 0.0 3.3
METAGGA = R2SCAN
LUSE_VDW = True
BPARAM = 11.95
CPARAM = 0.0093
ISYM = -1
```

```
       N       E                     dE             d eps       ncg     rms          rms(c)
DAV:   1     0.250336651081E+05    0.25034E+05   -0.26195E+05  7335   0.325E+03
DAV:   2     0.807087185288E+04   -0.16963E+05   -0.15393E+05  6620   0.140E+03
DAV:   3     0.165708422744E+04   -0.64138E+04   -0.60208E+04  8600   0.916E+02
DAV:   4    -0.111981516036E+03   -0.17691E+04   -0.15582E+04 10280   0.660E+02
DAV:   5    -0.700608935107E+03   -0.58863E+03   -0.51530E+03 10300   0.485E+02
DAV:   6    -0.909133317471E+03   -0.20852E+03   -0.19850E+03 10440   0.269E+02    0.806E+01
DAV:   7    -0.679602176686E+03    0.22953E+03   -0.77331E+02 10390   0.179E+02    0.788E+01
DAV:   8    -0.682987631453E+03   -0.33855E+01   -0.23894E+02 10440   0.944E+01    0.717E+01
DAV:   9    -0.660252925817E+03    0.22735E+02   -0.77828E+01 10270   0.700E+01    0.647E+01
DAV:  10    -0.607686543132E+03    0.52566E+02   -0.81084E+01  9880   0.105E+02    0.438E+01
DAV:  11    -0.580326362382E+03    0.27360E+02   -0.12663E+02 10040   0.224E+02    0.304E+01
DAV:  12    -0.585100663842E+03   -0.47743E+01   -0.36799E+01 10060   0.612E+01    0.269E+01
DAV:  13    -0.585188388467E+03   -0.87725E-01   -0.93243E+00 10440   0.375E+01    0.263E+01
DAV:  14    -0.588529281227E+03   -0.33409E+01   -0.12036E+01  8575   0.859E+01    0.221E+01
DAV:  15    -0.586424642520E+03    0.21046E+01   -0.11829E+01  9980   0.107E+02    0.136E+01
DAV:  16    -0.586369281652E+03    0.55361E-01   -0.64193E+00  9960   0.465E+01    0.761E+00
DAV:  17    -0.586691977900E+03   -0.32270E+00   -0.13908E+00 10400   0.115E+01    0.636E+00
DAV:  18    -0.586897244029E+03   -0.20527E+00   -0.24358E-01 10170   0.676E+00    0.504E+00
DAV:  19    -0.587204502800E+03   -0.30726E+00   -0.35880E-01  9440   0.166E+01    0.249E+00
DAV:  20    -0.587230973232E+03   -0.26470E-01   -0.25737E-01 10400   0.399E+00    0.219E+00
DAV:  21    -0.587242712678E+03   -0.11739E-01   -0.44947E-02 10330   0.297E+00    0.172E+00
DAV:  22    -0.587244334015E+03   -0.16213E-02   -0.31644E-02  9920   0.361E+00    0.119E+00
DAV:  23    -0.587244020496E+03    0.31352E-03   -0.29616E-02  9830   0.302E+00    0.888E-01
DAV:  24    -0.587246650335E+03   -0.26298E-02   -0.10557E-02 10370   0.100E+00    0.770E-01
DAV:  25    -0.587252603017E+03   -0.59527E-02   -0.58451E-03 10140   0.187E+00    0.641E-01
DAV:  26    -0.587253990553E+03   -0.13875E-02   -0.75293E-03 10010   0.154E+00    0.448E-01
DAV:  27    -0.587257762536E+03   -0.37720E-02   -0.43363E-03 10180   0.138E+00    0.371E-01
DAV:  28    -0.587259305042E+03   -0.15425E-02   -0.26257E-03 10410   0.656E-01    0.333E-01
DAV:  29    -0.587262003656E+03   -0.26986E-02   -0.13309E-03  9800   0.858E-01    0.322E-01
DAV:  30    -0.587265058926E+03   -0.30553E-02   -0.12473E-03  8780   0.830E-01    0.320E-01
DAV:  31    -0.587266587171E+03   -0.15282E-02   -0.15086E-03  9780   0.625E-01    0.294E-01
DAV:  32    -0.587270116981E+03   -0.35298E-02   -0.10348E-03  8580   0.979E-01    0.299E-01
DAV:  33    -0.587270617718E+03   -0.50074E-03   -0.98960E-04  9620   0.261E-01    0.292E-01
DAV:  34    -0.587272979516E+03   -0.23618E-02   -0.46683E-04  6680   0.757E-01    0.271E-01
DAV:  35    -0.587280709799E+03   -0.77303E-02   -0.66674E-03 10000   0.255E+00    0.302E-01
DAV:  36    -0.587282781563E+03   -0.20718E-02   -0.41479E-03 10390   0.638E-01    0.271E-01
DAV:  37    -0.587285248489E+03   -0.24669E-02   -0.10874E-03  8140   0.858E-01    0.270E-01
DAV:  38    -0.587289435169E+03   -0.41867E-02   -0.35828E-03  9820   0.164E+00    0.283E-01
DAV:  39    -0.587291325844E+03   -0.18907E-02   -0.25078E-03  9620   0.680E-01    0.276E-01
DAV:  40    -0.587293131499E+03   -0.18057E-02   -0.93024E-04  8900   0.737E-01    0.273E-01
DAV:  41    -0.587296194829E+03   -0.30633E-02   -0.25609E-03  9360   0.136E+00    0.280E-01
DAV:  42    -0.587294606447E+03    0.15884E-02   -0.11623E-03  8890   0.794E-01    0.274E-01
DAV:  43    -0.587296082019E+03   -0.14756E-02   -0.24786E-04  5760   0.578E-01    0.272E-01
DAV:  44    -0.587297613554E+03   -0.15315E-02   -0.53272E-04  6890   0.624E-01    0.251E-01
DAV:  45    -0.587301454201E+03   -0.38406E-02   -0.44762E-03  9590   0.207E+00    0.243E-01
DAV:  46    -0.587303136408E+03   -0.16822E-02   -0.31441E-03  9810   0.655E-01    0.203E-01
DAV:  47    -0.587304554306E+03   -0.14179E-02   -0.88134E-04  8050   0.727E-01    0.189E-01
DAV:  48    -0.587306507346E+03   -0.19530E-02   -0.21359E-03  9680   0.118E+00    0.157E-01
DAV:  49    -0.587306455412E+03    0.51934E-04   -0.11918E-03  9500   0.391E-01    0.151E-01
DAV:  50    -0.587307774711E+03   -0.13193E-02   -0.42133E-04  7300   0.656E-01    0.146E-01
DAV:  51    -0.587309477706E+03   -0.17030E-02   -0.12640E-03  9050   0.935E-01    0.157E-01
DAV:  52    -0.587309930884E+03   -0.45318E-03   -0.93575E-04  8660   0.463E-01    0.145E-01
DAV:  53    -0.587310624207E+03   -0.69332E-03   -0.26648E-04  5700   0.363E-01    0.141E-01
DAV:  54    -0.587311996219E+03   -0.13720E-02   -0.68832E-04  7220   0.709E-01    0.142E-01
DAV:  55    -0.587311332431E+03    0.66379E-03   -0.27767E-04  5730   0.422E-01    0.138E-01
DAV:  56    -0.587307694546E+03    0.36379E-02   -0.16879E-03  8730   0.136E+00    0.156E-01
DAV:  57    -0.587311002426E+03   -0.33079E-02   -0.10366E-03  8800   0.121E+00    0.142E-01
DAV:  58    -0.587309601504E+03    0.14009E-02   -0.19652E-04  5300   0.640E-01    0.140E-01
DAV:  59    -0.587313566530E+03   -0.39650E-02   -0.31443E-03  9150   0.203E+00    0.148E-01
DAV:  60    -0.587314062851E+03   -0.49632E-03   -0.13793E-03  9280   0.166E-01    0.130E-01
DAV:  61    -0.587314212566E+03   -0.14972E-03   -0.85073E-05  4830   0.152E-01    0.127E-01
DAV:  62    -0.587312343194E+03    0.18694E-02   -0.53034E-04  8160   0.816E-01    0.140E-01
DAV:  63    -0.587312542893E+03   -0.19970E-03   -0.29723E-04  6160   0.104E-01    0.139E-01
DAV:  64    -0.587312324991E+03    0.21790E-03   -0.24962E-05  3460   0.117E-01    0.138E-01
DAV:  65    -0.587312472137E+03   -0.14715E-03   -0.47943E-05  4240   0.272E-01    0.122E-01
DAV:  66    -0.587314528622E+03   -0.20565E-02   -0.10530E-03  8770   0.104E+00    0.127E-01
DAV:  67    -0.587313990560E+03    0.53806E-03   -0.50253E-04  6340   0.390E-01    0.166E-01
DAV:  68    -0.587314255816E+03   -0.26526E-03   -0.10238E-04  4560   0.233E-01    0.139E-01
DAV:  69    -0.587313815473E+03    0.44034E-03   -0.34693E-05  3960   0.229E-01    0.147E-01
DAV:  70    -0.587313345337E+03    0.47014E-03   -0.34359E-04  6905   0.557E-01    0.238E-01
DAV:  71    -0.587311178968E+03    0.21664E-02   -0.21017E-03  9380   0.110E+00    0.354E-01
DAV:  72    -0.587310104163E+03    0.10748E-02   -0.91892E-04  8610   0.570E-01    0.372E-01
DAV:  73    -0.587309989696E+03    0.11447E-03   -0.26494E-04  6110   0.206E-01    0.355E-01
DAV:  74    -0.587311064119E+03   -0.10744E-02   -0.20486E-04  6340   0.486E-01    0.365E-01
DAV:  75    -0.587311015188E+03    0.48931E-04   -0.48366E-05  4050   0.806E-02    0.368E-01
DAV:  76    -0.587310895853E+03    0.11934E-03   -0.16709E-05  3160   0.516E-02    0.368E-01
DAV:  77    -0.587310995794E+03   -0.99941E-04   -0.19649E-05  3640   0.140E-01    0.401E-01
DAV:  78    -0.587311076747E+03   -0.80954E-04   -0.22434E-05  3280   0.684E-02    0.403E-01
DAV:  79    -0.587310180472E+03    0.89628E-03   -0.10912E-04  5130   0.418E-01    0.425E-01
DAV:  80    -0.587306845724E+03    0.33347E-02   -0.19202E-03  9240   0.126E+00    0.452E-01
DAV:  81    -0.587307084026E+03   -0.23830E-03   -0.76022E-04  8830   0.148E-01    0.442E-01
DAV:  82    -0.587309069394E+03   -0.19854E-02   -0.68734E-04  8430   0.102E+00    0.440E-01
DAV:  83    -0.587308555629E+03    0.51377E-03   -0.14521E-04  5510   0.399E-01    0.436E-01
DAV:  84    -0.587308055346E+03    0.50028E-03   -0.42291E-05  4100   0.216E-01    0.432E-01
DAV:  85    -0.587310936967E+03   -0.28816E-02   -0.17928E-03  8750   0.153E+00    0.390E-01
DAV:  86    -0.587308725587E+03    0.22114E-02   -0.12229E-03  8700   0.118E+00    0.377E-01
DAV:  87    -0.587309961550E+03   -0.12360E-02   -0.15919E-04  5200   0.574E-01    0.424E-01
DAV:  88    -0.587310354480E+03   -0.39293E-03   -0.15342E-04  4800   0.190E-01    0.405E-01
DAV:  89    -0.587310242497E+03    0.11198E-03   -0.36784E-05  3640   0.132E-01    0.417E-01
DAV:  90    -0.587309575044E+03    0.66745E-03   -0.42396E-05  4230   0.287E-01    0.412E-01
DAV:  91    -0.587306127770E+03    0.34473E-02   -0.18398E-03  8950   0.131E+00    0.434E-01
DAV:  92    -0.587307780112E+03   -0.16523E-02   -0.64688E-04  7550   0.722E-01    0.494E-01
DAV:  93    -0.587308287435E+03   -0.50732E-03   -0.18725E-04  5060   0.241E-01    0.469E-01
DAV:  94    -0.587308675898E+03   -0.38846E-03   -0.73669E-05  4240   0.210E-01    0.452E-01
DAV:  95    -0.587304967799E+03    0.37081E-02   -0.15132E-03  7910   0.150E+00    0.543E-01
DAV:  96    -0.587305257765E+03   -0.28997E-03   -0.73408E-04  8870   0.128E-01    0.532E-01
DAV:  97    -0.587305994771E+03   -0.73701E-03   -0.79065E-05  4750   0.353E-01    0.561E-01
DAV:  98    -0.587306367586E+03   -0.37281E-03   -0.12036E-04  4660   0.220E-01    0.568E-01
DAV:  99    -0.587306143497E+03    0.22409E-03   -0.50218E-05  3710   0.166E-01    0.570E-01
DAV: 100    -0.587304503514E+03    0.16400E-02   -0.39903E-04  6420   0.688E-01    0.620E-01
DAV: 101    -0.587304563387E+03   -0.59872E-04   -0.34585E-04  7160   0.954E-02    0.618E-01
DAV: 102    -0.587309913150E+03   -0.53498E-02   -0.47317E-02  9990   0.722E+00    0.298E-01
DAV: 103    -0.587319863537E+03   -0.99504E-02   -0.17424E-02  9980   0.692E-01    0.195E-01
DAV: 104    -0.587320202766E+03   -0.33923E-03   -0.12135E-03  9370   0.303E-01    0.187E-01
DAV: 105    -0.587319896116E+03    0.30665E-03   -0.95230E-05  4900   0.168E-01    0.185E-01
DAV: 106    -0.587319954883E+03   -0.58767E-04   -0.32898E-05  4290   0.147E-01    0.182E-01
DAV: 107    -0.587319169306E+03    0.78558E-03   -0.17199E-04  5680   0.415E-01    0.152E-01
DAV: 108    -0.587318639336E+03    0.52997E-03   -0.17797E-04  5070   0.267E-01    0.148E-01
DAV: 109    -0.587318943791E+03   -0.30446E-03   -0.62556E-05  4020   0.164E-01    0.148E-01
DAV: 110    -0.587319066815E+03   -0.12302E-03   -0.26661E-05  3340   0.893E-02    0.151E-01
DAV: 111    -0.587319201345E+03   -0.13453E-03   -0.26836E-05  3770   0.155E-01    0.172E-01
DAV: 112    -0.587320492764E+03   -0.12914E-02   -0.36802E-04  5680   0.636E-01    0.173E-01
DAV: 113    -0.587320145711E+03    0.34705E-03   -0.99135E-05  4520   0.206E-01    0.171E-01
DAV: 114    -0.587320235274E+03   -0.89564E-04   -0.47580E-05  3570   0.107E-01    0.171E-01
DAV: 115    -0.587321084355E+03   -0.84908E-03   -0.18137E-04  4830   0.418E-01    0.181E-01
DAV: 116    -0.587321540440E+03   -0.45609E-03   -0.23692E-04  5180   0.234E-01    0.185E-01
DAV: 117    -0.587320162806E+03    0.13776E-02   -0.67600E-04  8480   0.727E-01    0.160E-01
DAV: 118    -0.587320557895E+03   -0.39509E-03   -0.95109E-05  4670   0.157E-01    0.159E-01
DAV: 119    -0.587320527379E+03    0.30516E-04   -0.46813E-05  3620   0.710E-02    0.160E-01
DAV: 120    -0.587320551292E+03   -0.23913E-04   -0.15788E-05  3130   0.461E-02    0.159E-01
DAV: 121    -0.587321592211E+03   -0.10409E-02   -0.18359E-04  5470   0.535E-01    0.166E-01
DAV: 122    -0.587318726644E+03    0.28656E-02   -0.94148E-04  7350   0.119E+00    0.170E-01
DAV: 123    -0.587319495426E+03   -0.76878E-03   -0.24303E-04  4920   0.217E-01    0.159E-01
DAV: 124    -0.587319971742E+03   -0.47632E-03   -0.91429E-05  5360   0.351E-01    0.150E-01
DAV: 125    -0.587319739415E+03    0.23233E-03   -0.56024E-05  4090   0.163E-01    0.149E-01
DAV: 126    -0.587319615458E+03    0.12396E-03   -0.61913E-05  4940   0.333E-01    0.156E-01
DAV: 127    -0.587319952725E+03   -0.33727E-03   -0.47980E-05  4170   0.243E-01    0.160E-01
DAV: 128    -0.587319838447E+03    0.11428E-03   -0.20281E-05  3430   0.945E-02    0.160E-01
DAV: 129    -0.587319769453E+03    0.68994E-04   -0.10344E-05  2880   0.736E-02    0.162E-01
DAV: 130    -0.587320595873E+03   -0.82642E-03   -0.12598E-04  5070   0.420E-01    0.162E-01
DAV: 131    -0.587320288259E+03    0.30761E-03   -0.29016E-05  3790   0.166E-01    0.158E-01
DAV: 132    -0.587320482994E+03   -0.19473E-03   -0.23555E-05  3710   0.155E-01    0.156E-01
DAV: 133    -0.587320231880E+03    0.25111E-03   -0.24121E-05  3390   0.207E-01    0.163E-01
DAV: 134    -0.587320003980E+03    0.22790E-03   -0.22542E-05  3660   0.204E-01    0.159E-01
DAV: 135    -0.587319727258E+03    0.27672E-03   -0.26664E-05  3520   0.178E-01    0.164E-01
DAV: 136    -0.587319639731E+03    0.87527E-04   -0.15868E-05  3380   0.136E-01    0.162E-01
DAV: 137    -0.587316924115E+03    0.27156E-02   -0.13945E-03  8920   0.108E+00    0.145E-01
DAV: 138    -0.587317185488E+03   -0.26137E-03   -0.74261E-04  6170   0.159E-01    0.136E-01
DAV: 139    -0.587319398691E+03   -0.22132E-02   -0.12440E-03  8910   0.117E+00    0.144E-01
DAV: 140    -0.587318348398E+03    0.10503E-02   -0.25785E-04  5440   0.560E-01    0.149E-01
DAV: 141    -0.587318332122E+03    0.16276E-04   -0.12026E-04  4740   0.940E-02
   1 F= -.58731833E+03 E0= -.58731833E+03  d E =-.147847E-34  mag=   -12.0006
```

```
 spin component 1
 k-point     2 :       0.0000    0.0000   -0.5000
  band No.  band energies     occupation
    346      -1.1968      1.00000
    347      -1.1881      1.00000
    348      -1.1730      1.00000
    349      -0.8038      1.00000
    350      -0.7850      1.00000
    351      -0.7621      1.00000
    352       1.6070      0.00000
    353       1.6126      0.00000
    354       1.6155      0.00000
    355       1.8962      0.00000
    356       1.8983      0.00000
    357       1.9021      0.00000
 spin component 1
 k-point     3 :      -0.4000    0.4000   -0.5000
  band No.  band energies     occupation
    346      -1.1919      1.00000
    347      -1.1755      1.00000
    348      -1.1349      1.00000
    349      -0.8762      1.00000
    350      -0.8613      1.00000
    351      -0.8337      1.00000
    352       1.5910      0.00000
    353       1.6041      0.00000
    354       1.6096      0.00000
    355       1.8959      0.00000
    356       1.8982      0.00000
    357       1.9035      0.00000
```

In the supercell's zone the valence edge lies at (0, 0, −0.5) in spin 1, and the conduction edge at (−0.4, 0.4, −0.5) in spin 1. The gap at rest is 1.5910 − (−0.7621) = 2.3531 eV, the energy is −587.3183 eV, and the root mean square force 0.090 eV/Å.

Vibrations mix levels that are closer than a phonon's energy, which here reaches 106 meV. So each edge is followed as the mean of a group of levels, cut off at the widest spacing that starts within 100 meV of the edge and ends beyond 35 meV. That is the mean of 3 levels within 0.042 eV for the valence edge, at −0.7836 eV, and the mean of 3 levels within 0.019 eV for the conduction edge, at 1.6016 eV. Their separation at rest is 2.3852 eV, and its change is taken as the gap's shift.

#### Main supercell at 0 K

Pattern 1, forward: 44 cycles, energy −585.2512 eV, root mean square force 0.621 eV/Å.

```
 spin component 1
 k-point     2 :       0.0000    0.0000   -0.5000
  band No.  band energies     occupation
    346      -1.0570      1.00000
    347      -1.0084      1.00000
    348      -0.9743      1.00000
    349      -0.8941      1.00000
    350      -0.6193      1.00000
    351      -0.6016      1.00000
    352       1.4005      0.00000
    353       1.4728      0.00000
    354       1.5975      0.00000
    355       1.6553      0.00000
    356       1.6803      0.00000
    357       1.7149      0.00000
 spin component 1
 k-point     3 :      -0.4000    0.4000   -0.5000
  band No.  band energies     occupation
    346      -1.0143      1.00000
    347      -1.0033      1.00000
    348      -0.9515      1.00000
    349      -0.9241      1.00000
    350      -0.7528      1.00000
    351      -0.6787      1.00000
    352       1.3926      0.00000
    353       1.4665      0.00000
    354       1.5631      0.00000
    355       1.6531      0.00000
    356       1.6759      0.00000
    357       1.7061      0.00000
```

Pattern 1, reversed: 58 cycles, energy −585.1489 eV, root mean square force 0.692 eV/Å.

```
 spin component 1
 k-point     2 :       0.0000    0.0000   -0.5000
  band No.  band energies     occupation
    346      -1.1199      1.00000
    347      -1.0957      1.00000
    348      -0.9553      1.00000
    349      -0.7550      1.00000
    350      -0.7047      1.00000
    351      -0.6045      1.00000
    352       1.6717      0.00000
    353       1.6806      0.00000
    354       1.7343      0.00000
    355       1.7957      0.00000
    356       1.8202      0.00000
    357       1.8463      0.00000
 spin component 1
 k-point     3 :      -0.4000    0.4000   -0.5000
  band No.  band energies     occupation
    346      -1.1152      1.00000
    347      -1.0661      1.00000
    348      -0.9995      1.00000
    349      -0.7512      1.00000
    350      -0.7062      1.00000
    351      -0.6533      1.00000
    352       1.6707      0.00000
    353       1.6783      0.00000
    354       1.7350      0.00000
    355       1.7806      0.00000
    356       1.8132      0.00000
    357       1.8447      0.00000
```

Pattern 2, forward: 48 cycles, energy −585.1034 eV, root mean square force 0.740 eV/Å.

```
 spin component 1
 k-point     2 :       0.0000    0.0000   -0.5000
  band No.  band energies     occupation
    346      -1.0063      1.00000
    347      -0.9684      1.00000
    348      -0.9344      1.00000
    349      -0.8687      1.00000
    350      -0.7742      1.00000
    351      -0.6420      1.00000
    352       1.2641      0.00000
    353       1.5218      0.00000
    354       1.6384      0.00000
    355       1.7322      0.00000
    356       1.7789      0.00000
    357       1.7868      0.00000
 spin component 1
 k-point     3 :      -0.4000    0.4000   -0.5000
  band No.  band energies     occupation
    346      -1.0139      1.00000
    347      -0.9782      1.00000
    348      -0.9530      1.00000
    349      -0.9116      1.00000
    350      -0.7867      1.00000
    351      -0.7351      1.00000
    352       1.2577      0.00000
    353       1.5152      0.00000
    354       1.6383      0.00000
    355       1.7332      0.00000
    356       1.7614      0.00000
    357       1.7858      0.00000
```

Pattern 2, reversed: 57 cycles, energy −585.2934 eV, root mean square force 0.678 eV/Å.

```
 spin component 1
 k-point     2 :       0.0000    0.0000   -0.5000
  band No.  band energies     occupation
    346      -1.0141      1.00000
    347      -0.8644      1.00000
    348      -0.8321      1.00000
    349      -0.7890      1.00000
    350      -0.6632      1.00000
    351      -0.6465      1.00000
    352       1.4342      0.00000
    353       1.4784      0.00000
    354       1.4974      0.00000
    355       1.5139      0.00000
    356       1.5367      0.00000
    357       1.5580      0.00000
 spin component 1
 k-point     3 :      -0.4000    0.4000   -0.5000
  band No.  band energies     occupation
    346      -1.0073      1.00000
    347      -0.9034      1.00000
    348      -0.8532      1.00000
    349      -0.8162      1.00000
    350      -0.7374      1.00000
    351      -0.6779      1.00000
    352       1.4321      0.00000
    353       1.4678      0.00000
    354       1.4912      0.00000
    355       1.5037      0.00000
    356       1.5365      0.00000
    357       1.5527      0.00000
```

Pattern 3, forward: 65 cycles, energy −585.0286 eV, root mean square force 0.700 eV/Å.

```
 spin component 1
 k-point     2 :       0.0000    0.0000   -0.5000
  band No.  band energies     occupation
    346      -1.0249      1.00000
    347      -1.0057      1.00000
    348      -0.8977      1.00000
    349      -0.6925      1.00000
    350      -0.6617      1.00000
    351      -0.5073      1.00000
    352       1.4508      0.00000
    353       1.5635      0.00000
    354       1.6031      0.00000
    355       1.6203      0.00000
    356       1.6489      0.00000
    357       1.6787      0.00000
 spin component 1
 k-point     3 :      -0.4000    0.4000   -0.5000
  band No.  band energies     occupation
    346      -1.0278      1.00000
    347      -0.9903      1.00000
    348      -0.9454      1.00000
    349      -0.7924      1.00000
    350      -0.7258      1.00000
    351      -0.5222      1.00000
    352       1.4475      0.00000
    353       1.5522      0.00000
    354       1.5954      0.00000
    355       1.6199      0.00000
    356       1.6328      0.00000
    357       1.6552      0.00000
```

Pattern 3, reversed: 63 cycles, energy −585.1194 eV, root mean square force 0.703 eV/Å.

```
 spin component 1
 k-point     2 :       0.0000    0.0000   -0.5000
  band No.  band energies     occupation
    346      -1.0835      1.00000
    347      -1.0568      1.00000
    348      -0.9006      1.00000
    349      -0.8626      1.00000
    350      -0.8179      1.00000
    351      -0.7595      1.00000
    352       1.5568      0.00000
    353       1.6477      0.00000
    354       1.6734      0.00000
    355       1.7361      0.00000
    356       1.7725      0.00000
    357       1.7857      0.00000
 spin component 1
 k-point     3 :      -0.4000    0.4000   -0.5000
  band No.  band energies     occupation
    346      -1.1016      1.00000
    347      -1.0589      1.00000
    348      -0.9763      1.00000
    349      -0.9256      1.00000
    350      -0.8810      1.00000
    351      -0.7718      1.00000
    352       1.5497      0.00000
    353       1.6384      0.00000
    354       1.6705      0.00000
    355       1.7294      0.00000
    356       1.7537      0.00000
    357       1.7838      0.00000
```

| Pattern | Separation, forward (eV) | Reversed (eV) | Their mean (eV) | Less that at rest (meV) | Valence edge's shift (meV) | Conduction edge's shift (meV) |
| --- | --- | --- | --- | --- | --- | --- |
| 1 | 2.1791 | 2.3827 | 2.2809 | −104.3 | +87.1 | −17.2 |
| 2 | 2.2320 | 2.1633 | 2.1977 | −187.5 | +53.0 | −134.5 |
| 3 | 2.1522 | 2.4329 | 2.2925 | −92.7 | +66.7 | −25.9 |

The mean shift of the gap is −128.2 meV, with a standard error of 29.9 meV over the 3 patterns.

#### Main supercell at 300 K

Pattern 1, forward: 52 cycles, energy −583.8365 eV, root mean square force 0.735 eV/Å.

```
 spin component 1
 k-point     2 :       0.0000    0.0000   -0.5000
  band No.  band energies     occupation
    346      -1.0090      1.00000
    347      -0.9854      1.00000
    348      -0.9526      1.00000
    349      -0.9244      1.00000
    350      -0.5985      1.00000
    351      -0.5845      1.00000
    352       1.3097      0.00000
    353       1.4477      0.00000
    354       1.5977      0.00000
    355       1.6180      0.00000
    356       1.6567      0.00000
    357       1.6762      0.00000
 spin component 1
 k-point     3 :      -0.4000    0.4000   -0.5000
  band No.  band energies     occupation
    346      -0.9882      1.00000
    347      -0.9680      1.00000
    348      -0.9349      1.00000
    349      -0.8852      1.00000
    350      -0.7134      1.00000
    351      -0.6527      1.00000
    352       1.3051      0.00000
    353       1.4440      0.00000
    354       1.5698      0.00000
    355       1.6152      0.00000
    356       1.6506      0.00000
    357       1.6600      0.00000
```

Pattern 1, reversed: 53 cycles, energy −583.8108 eV, root mean square force 0.756 eV/Å.

```
 spin component 1
 k-point     2 :       0.0000    0.0000   -0.5000
  band No.  band energies     occupation
    346      -1.0798      1.00000
    347      -1.0388      1.00000
    348      -0.9662      1.00000
    349      -0.7194      1.00000
    350      -0.6265      1.00000
    351      -0.5642      1.00000
    352       1.5897      0.00000
    353       1.6454      0.00000
    354       1.7201      0.00000
    355       1.7920      0.00000
    356       1.8244      0.00000
    357       1.8386      0.00000
 spin component 1
 k-point     3 :      -0.4000    0.4000   -0.5000
  band No.  band energies     occupation
    346      -1.0695      1.00000
    347      -1.0415      1.00000
    348      -0.9838      1.00000
    349      -0.6837      1.00000
    350      -0.6516      1.00000
    351      -0.6176      1.00000
    352       1.5902      0.00000
    353       1.6443      0.00000
    354       1.7233      0.00000
    355       1.7911      0.00000
    356       1.8155      0.00000
    357       1.8293      0.00000
```

Pattern 2, forward: 77 cycles, energy −583.8135 eV, root mean square force 0.826 eV/Å.

```
 spin component 1
 k-point     2 :       0.0000    0.0000   -0.5000
  band No.  band energies     occupation
    346      -0.9616      1.00000
    347      -0.9466      1.00000
    348      -0.9374      1.00000
    349      -0.7960      1.00000
    350      -0.6901      1.00000
    351      -0.6421      1.00000
    352       1.1930      0.00000
    353       1.4747      0.00000
    354       1.5817      0.00000
    355       1.6856      0.00000
    356       1.7570      0.00000
    357       1.7893      0.00000
 spin component 1
 k-point     3 :      -0.4000    0.4000   -0.5000
  band No.  band energies     occupation
    346      -0.9712      1.00000
    347      -0.9521      1.00000
    348      -0.9290      1.00000
    349      -0.8459      1.00000
    350      -0.7631      1.00000
    351      -0.6818      1.00000
    352       1.1875      0.00000
    353       1.4689      0.00000
    354       1.5813      0.00000
    355       1.6863      0.00000
    356       1.7525      0.00000
    357       1.7717      0.00000
```

Pattern 2, reversed: 60 cycles, energy −583.8989 eV, root mean square force 0.787 eV/Å.

```
 spin component 1
 k-point     2 :       0.0000    0.0000   -0.5000
  band No.  band energies     occupation
    346      -0.9285      1.00000
    347      -0.8312      1.00000
    348      -0.7721      1.00000
    349      -0.7435      1.00000
    350      -0.6696      1.00000
    351      -0.6544      1.00000
    352       1.3809      0.00000
    353       1.4398      0.00000
    354       1.4735      0.00000
    355       1.4894      0.00000
    356       1.4916      0.00000
    357       1.5539      0.00000
 spin component 1
 k-point     3 :      -0.4000    0.4000   -0.5000
  band No.  band energies     occupation
    346      -0.9315      1.00000
    347      -0.8407      1.00000
    348      -0.8167      1.00000
    349      -0.7977      1.00000
    350      -0.7209      1.00000
    351      -0.6533      1.00000
    352       1.3783      0.00000
    353       1.4295      0.00000
    354       1.4683      0.00000
    355       1.4810      0.00000
    356       1.4887      0.00000
    357       1.5423      0.00000
```

Pattern 3, forward: 55 cycles, energy −583.6148 eV, root mean square force 0.798 eV/Å.

```
 spin component 1
 k-point     2 :       0.0000    0.0000   -0.5000
  band No.  band energies     occupation
    346      -0.9880      1.00000
    347      -0.8759      1.00000
    348      -0.8253      1.00000
    349      -0.7021      1.00000
    350      -0.6468      1.00000
    351      -0.4911      1.00000
    352       1.3523      0.00000
    353       1.5413      0.00000
    354       1.5615      0.00000
    355       1.5839      0.00000
    356       1.5913      0.00000
    357       1.6271      0.00000
 spin component 1
 k-point     3 :      -0.4000    0.4000   -0.5000
  band No.  band energies     occupation
    346      -0.9670      1.00000
    347      -0.9185      1.00000
    348      -0.8486      1.00000
    349      -0.7784      1.00000
    350      -0.7402      1.00000
    351      -0.5100      1.00000
    352       1.3523      0.00000
    353       1.5316      0.00000
    354       1.5573      0.00000
    355       1.5700      0.00000
    356       1.5811      0.00000
    357       1.6084      0.00000
```

Pattern 3, reversed: 81 cycles, energy −583.6193 eV, root mean square force 0.814 eV/Å.

```
 spin component 1
 k-point     2 :       0.0000    0.0000   -0.5000
  band No.  band energies     occupation
    346      -0.9962      1.00000
    347      -0.9412      1.00000
    348      -0.8511      1.00000
    349      -0.7784      1.00000
    350      -0.7510      1.00000
    351      -0.6742      1.00000
    352       1.5653      0.00000
    353       1.5709      0.00000
    354       1.6066      0.00000
    355       1.6910      0.00000
    356       1.7860      0.00000
    357       1.8164      0.00000
 spin component 1
 k-point     3 :      -0.4000    0.4000   -0.5000
  band No.  band energies     occupation
    346      -1.0003      1.00000
    347      -0.9653      1.00000
    348      -0.9277      1.00000
    349      -0.8594      1.00000
    350      -0.7633      1.00000
    351      -0.6700      1.00000
    352       1.5583      0.00000
    353       1.5670      0.00000
    354       1.6025      0.00000
    355       1.6805      0.00000
    356       1.7768      0.00000
    357       1.7840      0.00000
```

| Pattern | Separation, forward (eV) | Reversed (eV) | Their mean (eV) | Less that at rest (meV) | Valence edge's shift (meV) | Conduction edge's shift (meV) |
| --- | --- | --- | --- | --- | --- | --- |
| 1 | 2.1421 | 2.2893 | 2.2157 | −169.5 | +114.0 | −55.5 |
| 2 | 2.1220 | 2.1145 | 2.1183 | −267.0 | +84.4 | −182.6 |
| 3 | 2.0937 | 2.3105 | 2.2021 | −183.1 | +109.7 | −73.4 |

The mean shift of the gap is −206.5 meV, with a standard error of 30.5 meV over the 3 patterns.

#### Main supercell at 600 K

Pattern 1, forward: 64 cycles, energy −581.0699 eV, root mean square force 0.997 eV/Å.

```
 spin component 1
 k-point     2 :       0.0000    0.0000   -0.5000
  band No.  band energies     occupation
    346      -0.8872      1.00000
    347      -0.8232      1.00000
    348      -0.7936      1.00000
    349      -0.7698      1.00000
    350      -0.5561      1.00000
    351      -0.4759      1.00000
    352       1.1839      0.00000
    353       1.3925      0.00000
    354       1.5066      0.00000
    355       1.5873      0.00000
    356       1.5943      0.00000
    357       1.6192      0.00000
 spin component 1
 k-point     3 :      -0.4000    0.4000   -0.5000
  band No.  band energies     occupation
    346      -0.8839      1.00000
    347      -0.8383      1.00000
    348      -0.7838      1.00000
    349      -0.7369      1.00000
    350      -0.6486      1.00000
    351      -0.5235      1.00000
    352       1.1818      0.00000
    353       1.3911      0.00000
    354       1.4901      0.00000
    355       1.5679      0.00000
    356       1.6000      0.00000
    357       1.6139      0.00000
```

Pattern 1, reversed: 52 cycles, energy −581.2003 eV, root mean square force 0.941 eV/Å.

```
 spin component 1
 k-point     2 :       0.0000    0.0000   -0.5000
  band No.  band energies     occupation
    346      -0.9910      1.00000
    347      -0.9459      1.00000
    348      -0.8757      1.00000
    349      -0.6541      1.00000
    350      -0.5046      1.00000
    351      -0.4042      1.00000
    352       1.5444      0.00000
    353       1.5792      0.00000
    354       1.6624      0.00000
    355       1.7376      0.00000
    356       1.7654      0.00000
    357       1.8449      0.00000
 spin component 1
 k-point     3 :      -0.4000    0.4000   -0.5000
  band No.  band energies     occupation
    346      -0.9727      1.00000
    347      -0.9346      1.00000
    348      -0.8807      1.00000
    349      -0.6178      1.00000
    350      -0.5679      1.00000
    351      -0.4052      1.00000
    352       1.5461      0.00000
    353       1.5798      0.00000
    354       1.6663      0.00000
    355       1.7330      0.00000
    356       1.7687      0.00000
    357       1.8411      0.00000
```

Pattern 2, forward: 50 cycles, energy −581.2910 eV, root mean square force 1.027 eV/Å.

```
 spin component 1
 k-point     2 :       0.0000    0.0000   -0.5000
  band No.  band energies     occupation
    346      -0.9187      1.00000
    347      -0.9096      1.00000
    348      -0.8556      1.00000
    349      -0.6695      1.00000
    350      -0.6099      1.00000
    351      -0.5828      1.00000
    352       1.0707      0.00000
    353       1.4477      0.00000
    354       1.4703      0.00000
    355       1.6511      0.00000
    356       1.6933      0.00000
    357       1.7951      0.00000
 spin component 1
 k-point     3 :      -0.4000    0.4000   -0.5000
  band No.  band energies     occupation
    346      -0.9037      1.00000
    347      -0.8705      1.00000
    348      -0.8586      1.00000
    349      -0.7722      1.00000
    350      -0.6747      1.00000
    351      -0.5820      1.00000
    352       1.0654      0.00000
    353       1.4422      0.00000
    354       1.4694      0.00000
    355       1.6511      0.00000
    356       1.6872      0.00000
    357       1.7796      0.00000
```

Pattern 2, reversed: 64 cycles, energy −581.2576 eV, root mean square force 0.998 eV/Å.

```
 spin component 1
 k-point     2 :       0.0000    0.0000   -0.5000
  band No.  band energies     occupation
    346      -0.7536      1.00000
    347      -0.7224      1.00000
    348      -0.6704      1.00000
    349      -0.5852      1.00000
    350      -0.5376      1.00000
    351      -0.5159      1.00000
    352       1.2160      0.00000
    353       1.2945      0.00000
    354       1.3231      0.00000
    355       1.3890      0.00000
    356       1.4300      0.00000
    357       1.4735      0.00000
 spin component 1
 k-point     3 :      -0.4000    0.4000   -0.5000
  band No.  band energies     occupation
    346      -0.7652      1.00000
    347      -0.7528      1.00000
    348      -0.6976      1.00000
    349      -0.6521      1.00000
    350      -0.5405      1.00000
    351      -0.5071      1.00000
    352       1.2128      0.00000
    353       1.2791      0.00000
    354       1.3114      0.00000
    355       1.3866      0.00000
    356       1.4240      0.00000
    357       1.4706      0.00000
```

Pattern 3, forward: 44 cycles, energy −580.7879 eV, root mean square force 1.030 eV/Å.

```
 spin component 1
 k-point     2 :       0.0000    0.0000   -0.5000
  band No.  band energies     occupation
    346      -0.8776      1.00000
    347      -0.7343      1.00000
    348      -0.6869      1.00000
    349      -0.6526      1.00000
    350      -0.5894      1.00000
    351      -0.4100      1.00000
    352       1.2498      0.00000
    353       1.4120      0.00000
    354       1.4611      0.00000
    355       1.4781      0.00000
    356       1.5297      0.00000
    357       1.5928      0.00000
 spin component 1
 k-point     3 :      -0.4000    0.4000   -0.5000
  band No.  band energies     occupation
    346      -0.8795      1.00000
    347      -0.8051      1.00000
    348      -0.7297      1.00000
    349      -0.6902      1.00000
    350      -0.6557      1.00000
    351      -0.4238      1.00000
    352       1.2517      0.00000
    353       1.4021      0.00000
    354       1.4401      0.00000
    355       1.4748      0.00000
    356       1.5200      0.00000
    357       1.5828      0.00000
```

Pattern 3, reversed: 57 cycles, energy −580.8184 eV, root mean square force 1.049 eV/Å.

```
 spin component 1
 k-point     2 :       0.0000    0.0000   -0.5000
  band No.  band energies     occupation
    346      -0.8590      1.00000
    347      -0.8110      1.00000
    348      -0.7887      1.00000
    349      -0.7847      1.00000
    350      -0.6945      1.00000
    351      -0.6487      1.00000
    352       1.5151      0.00000
    353       1.5273      0.00000
    354       1.5713      0.00000
    355       1.6199      0.00000
    356       1.6738      0.00000
    357       1.7654      0.00000
 spin component 1
 k-point     3 :      -0.4000    0.4000   -0.5000
  band No.  band energies     occupation
    346      -0.8872      1.00000
    347      -0.8656      1.00000
    348      -0.8326      1.00000
    349      -0.7905      1.00000
    350      -0.6718      1.00000
    351      -0.6544      1.00000
    352       1.5123      0.00000
    353       1.5214      0.00000
    354       1.5664      0.00000
    355       1.6076      0.00000
    356       1.6626      0.00000
    357       1.7397      0.00000
```

| Pattern | Separation, forward (eV) | Reversed (eV) | Their mean (eV) | Less that at rest (meV) | Valence edge's shift (meV) | Conduction edge's shift (meV) |
| --- | --- | --- | --- | --- | --- | --- |
| 1 | 1.9549 | 2.1184 | 2.0366 | −348.6 | +222.8 | −125.7 |
| 2 | 1.9464 | 1.8140 | 1.8802 | −505.0 | +200.1 | −304.9 |
| 3 | 1.9153 | 2.2427 | 2.0790 | −306.2 | +153.6 | −152.6 |

The mean shift of the gap is −386.6 meV, with a standard error of 60.5 meV over the 3 patterns.

### The small supercell, of 26 atoms

At rest its 238 electrons fill 117 and 121 bands in the two spins. VASP's settings, its cycles and its levels round the gap were:

```
ENCUT = 500
EDIFF = 7.8e-06
NBANDS = 145
ISMEAR = 0
SIGMA = 0.02
ISPIN = 2
NUPDOWN = -4
LDAU = True
LDAUL = -1 -1 2
LDAUU = 0.0 0.0 3.3
METAGGA = R2SCAN
LUSE_VDW = True
BPARAM = 11.95
CPARAM = 0.0093
ISYM = -1
```

```
       N       E                     dE             d eps       ncg     rms          rms(c)
DAV:   1     0.712622409101E+04    0.71262E+04   -0.10018E+05  2756   0.320E+03
DAV:   2     0.191497166784E+04   -0.52113E+04   -0.46904E+04  2592   0.135E+03
DAV:   3     0.161329027825E+03   -0.17536E+04   -0.16420E+04  3356   0.840E+02
DAV:   4    -0.225070881648E+03   -0.38640E+03   -0.33193E+03  3508   0.479E+02
DAV:   5    -0.310964902668E+03   -0.85894E+02   -0.80854E+02  3512   0.335E+02
DAV:   6    -0.330182463149E+03   -0.19218E+02   -0.18653E+02  3552   0.169E+02    0.523E+01
DAV:   7    -0.205898458221E+03    0.12428E+03   -0.19246E+02  3368   0.235E+02    0.408E+01
DAV:   8    -0.199428914381E+03    0.64695E+01   -0.60245E+01  3464   0.180E+02    0.384E+01
DAV:   9    -0.196146784607E+03    0.32821E+01   -0.56832E+01  3384   0.142E+02    0.365E+01
DAV:  10    -0.193001021830E+03    0.31458E+01   -0.15548E+01  3432   0.112E+02    0.223E+01
DAV:  11    -0.193247635783E+03   -0.24661E+00   -0.77128E+00  3488   0.330E+01    0.220E+01
DAV:  12    -0.193499914987E+03   -0.25228E+00   -0.10993E+00  3256   0.430E+01    0.126E+01
DAV:  13    -0.194557462034E+03   -0.10575E+01   -0.82996E-01  3352   0.185E+01    0.103E+01
DAV:  14    -0.195399615848E+03   -0.84215E+00   -0.14906E+00  3248   0.344E+01    0.493E+00
DAV:  15    -0.195566350682E+03   -0.16673E+00   -0.86567E-01  3472   0.156E+01    0.273E+00
DAV:  16    -0.195779930968E+03   -0.21358E+00   -0.15654E-01  3480   0.141E+01    0.120E+00
DAV:  17    -0.195783915540E+03   -0.39846E-02   -0.56041E-02  3456   0.657E+00    0.753E-01
DAV:  18    -0.195790854273E+03   -0.69387E-02   -0.16920E-02  3432   0.378E+00    0.458E-01
DAV:  19    -0.195791609683E+03   -0.75541E-03   -0.66331E-03  3320   0.282E+00    0.289E-01
DAV:  20    -0.195793008436E+03   -0.13988E-02   -0.39841E-03  3536   0.200E+00    0.220E-01
DAV:  21    -0.195794113729E+03   -0.11053E-02   -0.16375E-03  3552   0.870E-01    0.179E-01
DAV:  22    -0.195794898273E+03   -0.78454E-03   -0.82118E-04  3496   0.812E-01    0.146E-01
DAV:  23    -0.195796000855E+03   -0.11026E-02   -0.14341E-03  3192   0.110E+00    0.130E-01
DAV:  24    -0.195796531733E+03   -0.53088E-03   -0.57756E-04  3000   0.571E-01    0.120E-01
DAV:  25    -0.195798011442E+03   -0.14797E-02   -0.28438E-03  3152   0.163E+00    0.124E-01
DAV:  26    -0.195798637245E+03   -0.62580E-03   -0.98466E-04  3384   0.604E-01    0.115E-01
DAV:  27    -0.195799770710E+03   -0.11335E-02   -0.16866E-03  3160   0.130E+00    0.120E-01
DAV:  28    -0.195800178174E+03   -0.40746E-03   -0.46433E-04  2832   0.414E-01    0.112E-01
DAV:  29    -0.195801054325E+03   -0.87615E-03   -0.90358E-04  3088   0.953E-01    0.119E-01
DAV:  30    -0.195801732176E+03   -0.67785E-03   -0.71821E-04  3128   0.729E-01    0.120E-01
DAV:  31    -0.195802497376E+03   -0.76520E-03   -0.63352E-04  3200   0.845E-01    0.125E-01
DAV:  32    -0.195802166576E+03    0.33080E-03   -0.14720E-04  2072   0.352E-01    0.118E-01
DAV:  33    -0.195799941210E+03    0.22254E-02   -0.18804E-03  3360   0.177E+00    0.125E-01
DAV:  34    -0.195797696489E+03    0.22447E-02   -0.32444E-03  3408   0.197E+00    0.148E-01
DAV:  35    -0.195799645588E+03   -0.19491E-02   -0.11466E-03  3400   0.105E+00    0.138E-01
DAV:  36    -0.195799649250E+03   -0.36616E-05   -0.10115E-04  2080   0.134E-01    0.135E-01
DAV:  37    -0.195799967707E+03   -0.31846E-03   -0.59719E-05  1856   0.332E-01    0.133E-01
DAV:  38    -0.195801220151E+03   -0.12524E-02   -0.13320E-03  3336   0.145E+00    0.136E-01
DAV:  39    -0.195801572934E+03   -0.35278E-03   -0.47033E-04  2608   0.285E-01    0.123E-01
DAV:  40    -0.195802270754E+03   -0.69782E-03   -0.62721E-04  2632   0.767E-01    0.134E-01
DAV:  41    -0.195804641122E+03   -0.23704E-02   -0.13195E-02  3432   0.485E+00    0.239E-01
DAV:  42    -0.195807587534E+03   -0.29464E-02   -0.52741E-03  3528   0.120E+00    0.186E-01
DAV:  43    -0.195807988616E+03   -0.40108E-03   -0.61251E-04  3296   0.561E-01    0.169E-01
DAV:  44    -0.195807953823E+03    0.34793E-04   -0.13709E-04  2072   0.219E-01    0.178E-01
DAV:  45    -0.195808484997E+03   -0.53117E-03   -0.13645E-04  2296   0.521E-01    0.188E-01
DAV:  46    -0.195808759044E+03   -0.27405E-03   -0.97016E-05  1968   0.286E-01    0.188E-01
DAV:  47    -0.195810878159E+03   -0.21191E-02   -0.49301E-03  3272   0.305E+00    0.246E-01
DAV:  48    -0.195813109974E+03   -0.22318E-02   -0.54464E-03  3504   0.192E+00    0.243E-01
DAV:  49    -0.195811135270E+03    0.19747E-02   -0.23781E-03  3392   0.175E+00    0.212E-01
DAV:  50    -0.195811475046E+03   -0.33978E-03   -0.40603E-04  3008   0.150E-01    0.212E-01
DAV:  51    -0.195811924679E+03   -0.44963E-03   -0.35545E-05  1736   0.282E-01    0.207E-01
DAV:  52    -0.195814268199E+03   -0.23435E-02   -0.32714E-03  3312   0.246E+00    0.228E-01
DAV:  53    -0.195815424812E+03   -0.11566E-02   -0.18388E-03  3392   0.778E-01    0.212E-01
DAV:  54    -0.195815707247E+03   -0.28244E-03   -0.19087E-04  2296   0.257E-01    0.208E-01
DAV:  55    -0.195815087422E+03    0.61983E-03   -0.15521E-04  2368   0.501E-01    0.204E-01
DAV:  56    -0.195815155982E+03   -0.68559E-04   -0.31515E-05  1920   0.513E-02    0.205E-01
DAV:  57    -0.195813602537E+03    0.15534E-02   -0.73817E-04  3112   0.121E+00    0.216E-01
DAV:  58    -0.195815432292E+03   -0.18298E-02   -0.10681E-03  3232   0.144E+00    0.190E-01
DAV:  59    -0.195815379443E+03    0.52849E-04   -0.13197E-04  2280   0.175E-01    0.169E-01
DAV:  60    -0.195815988662E+03   -0.60922E-03   -0.21852E-04  2400   0.549E-01    0.182E-01
DAV:  61    -0.195815982084E+03    0.65784E-05   -0.55850E-05  2000   0.103E-01
   1 F= -.19581598E+03 E0= -.19581598E+03  d E =-.368951E-41  mag=    -3.9999
```

```
 spin component 1
 k-point     2 :       0.0000    0.0000   -0.5000
  band No.  band energies     occupation
    112      -1.4991      1.00000
    113      -1.4602      1.00000
    114      -1.3943      1.00000
    115      -1.1933      1.00000
    116      -1.1285      1.00000
    117      -0.7651      1.00000
    118       1.5986      0.00000
    119       1.9028      0.00000
    120       1.9489      0.00000
    121       2.0136      0.00000
    122       2.0998      0.00000
    123       2.1403      0.00000
 spin component 1
 k-point     3 :       0.0000    0.4000   -0.5000
  band No.  band energies     occupation
    112      -1.5174      1.00000
    113      -1.4302      1.00000
    114      -1.3278      1.00000
    115      -1.3045      1.00000
    116      -1.1815      1.00000
    117      -0.8408      1.00000
    118       1.5803      0.00000
    119       1.8969      0.00000
    120       1.9653      0.00000
    121       1.9931      0.00000
    122       2.0881      0.00000
    123       2.1507      0.00000
```

In the supercell's zone the valence edge lies at (0, 0, −0.5) in spin 1, and the conduction edge at (0, 0.4, −0.5) in spin 1. The gap at rest is 1.5803 − (−0.7651) = 2.3454 eV, the energy is −195.8160 eV, and the root mean square force 0.105 eV/Å.

Vibrations mix levels that are closer than a phonon's energy, which here reaches 103 meV. So each edge is followed as the mean of a group of levels, cut off at the widest spacing that starts within 100 meV of the edge and ends beyond 35 meV. That is one level for the valence edge, at −0.7651 eV, and one level for the conduction edge, at 1.5803 eV. Their separation at rest is 2.3454 eV, and its change is taken as the gap's shift.

#### Small supercell at 300 K

Pattern 1, forward: 54 cycles, energy −194.7250 eV, root mean square force 0.648 eV/Å.

```
 spin component 1
 k-point     2 :       0.0000    0.0000   -0.5000
  band No.  band energies     occupation
    112      -1.2804      1.00000
    113      -1.1813      1.00000
    114      -1.1640      1.00000
    115      -1.1166      1.00000
    116      -1.0529      1.00000
    117      -0.6165      1.00000
    118       1.2279      0.00000
    119       1.5743      0.00000
    120       1.6940      0.00000
    121       1.7705      0.00000
    122       1.8870      0.00000
    123       2.1084      0.00000
 spin component 1
 k-point     3 :       0.0000    0.4000   -0.5000
  band No.  band energies     occupation
    112      -1.2662      1.00000
    113      -1.2511      1.00000
    114      -1.2047      1.00000
    115      -1.0982      1.00000
    116      -0.9711      1.00000
    117      -0.6203      1.00000
    118       1.2196      0.00000
    119       1.5805      0.00000
    120       1.7108      0.00000
    121       1.7604      0.00000
    122       1.9390      0.00000
    123       2.1338      0.00000
```

Pattern 1, reversed: 69 cycles, energy −194.6877 eV, root mean square force 0.658 eV/Å.

```
 spin component 1
 k-point     2 :       0.0000    0.0000   -0.5000
  band No.  band energies     occupation
    112      -1.4245      1.00000
    113      -1.3396      1.00000
    114      -1.2542      1.00000
    115      -1.1805      1.00000
    116      -1.1046      1.00000
    117      -0.8484      0.99707
    118       1.8796      0.00000
    119       1.9471      0.00000
    120       2.0028      0.00000
    121       2.0478      0.00000
    122       2.0968      0.00000
    123       2.1683      0.00000
 spin component 1
 k-point     3 :       0.0000    0.4000   -0.5000
  band No.  band energies     occupation
    112      -1.4442      1.00000
    113      -1.3616      1.00000
    114      -1.3416      1.00000
    115      -1.2502      1.00000
    116      -1.1738      1.00000
    117      -0.9666      1.00000
    118       1.8519      0.00000
    119       1.9687      0.00000
    120       2.0085      0.00000
    121       2.0210      0.00000
    122       2.0914      0.00000
    123       2.2091      0.00000
```

Pattern 2, forward: 60 cycles, energy −194.5812 eV, root mean square force 0.720 eV/Å.

```
 spin component 1
 k-point     2 :       0.0000    0.0000   -0.5000
  band No.  band energies     occupation
    112      -1.3936      1.00000
    113      -1.3168      1.00000
    114      -1.2329      1.00000
    115      -1.1263      1.00000
    116      -1.0279      1.00000
    117      -0.8587      1.00000
    118       1.4185      0.00000
    119       1.4375      0.00000
    120       1.7889      0.00000
    121       1.8318      0.00000
    122       1.9640      0.00000
    123       2.0855      0.00000
 spin component 1
 k-point     3 :       0.0000    0.4000   -0.5000
  band No.  band energies     occupation
    112      -1.3769      1.00000
    113      -1.3605      1.00000
    114      -1.1958      1.00000
    115      -1.1340      1.00000
    116      -1.0384      1.00000
    117      -0.9646      1.00000
    118       1.4093      0.00000
    119       1.4349      0.00000
    120       1.7785      0.00000
    121       1.8591      0.00000
    122       1.9768      0.00000
    123       2.0938      0.00000
```

Pattern 2, reversed: 88 cycles, energy −194.6671 eV, root mean square force 0.777 eV/Å.

```
 spin component 1
 k-point     2 :       0.0000    0.0000   -0.5000
  band No.  band energies     occupation
    112      -1.3369      1.00000
    113      -1.2434      1.00000
    114      -1.1809      1.00000
    115      -1.0206      1.00000
    116      -0.9194      1.00000
    117      -0.4923      1.00000
    118       1.3914      0.00000
    119       1.7678      0.00000
    120       2.1303      0.00000
    121       2.1838      0.00000
    122       2.1957      0.00000
    123       2.2811      0.00000
 spin component 1
 k-point     3 :       0.0000    0.4000   -0.5000
  band No.  band energies     occupation
    112      -1.3191      1.00000
    113      -1.3002      1.00000
    114      -1.1585      1.00000
    115      -1.0433      1.00000
    116      -0.9437      1.00000
    117      -0.4986      1.00000
    118       1.3742      0.00000
    119       1.7863      0.00000
    120       2.1244      0.00000
    121       2.1805      0.00000
    122       2.2706      0.00000
    123       2.2966      0.00000
```

| Pattern | Separation, forward (eV) | Reversed (eV) | Their mean (eV) | Less that at rest (meV) | Valence edge's shift (meV) | Conduction edge's shift (meV) |
| --- | --- | --- | --- | --- | --- | --- |
| 1 | 1.8361 | 2.7003 | 2.2682 | −77.2 | +32.6 | −44.5 |
| 2 | 2.2680 | 1.8665 | 2.0673 | −278.2 | +89.6 | −188.5 |

The mean shift of the gap is −177.7 meV, with a standard error of 100.5 meV over the 2 patterns.

### Wider groups of levels

Displacements also make the edge's levels repel those a little further out. That narrows the gap in the real crystal too, but a supercell holds only a few of those levels, and one that happens to lie close can push far too hard. In a flat band the outermost level is also just that of the site which the displacements favour most. The mean of a wider group, cut off at the widest spacing between 0.15 and 0.35 eV from the edge, has none of these effects among its own levels, real or not, though it keeps those with deeper ones, and may take in other bands that move differently. Its difference from the edge's own shift is counted as an error. In the main supercell the wide groups have 3 and 3 of the valence and conduction levels, whose means lie 2.3852 eV apart at rest. In the small supercell the wide groups have 1 and 1 of the valence and conduction levels, whose means lie 2.3454 eV apart at rest.

| Supercell | T (K) | Pattern | Separation, forward (eV) | Reversed (eV) | Their mean less that at rest (meV) |
| --- | --- | --- | --- | --- | --- |
| Main | 0 | 1 | 2.1791 | 2.3827 | −104.3 |
| Main | 0 | 2 | 2.2320 | 2.1633 | −187.5 |
| Main | 0 | 3 | 2.1522 | 2.4329 | −92.7 |
| Main | 300 | 1 | 2.1421 | 2.2893 | −169.5 |
| Main | 300 | 2 | 2.1220 | 2.1145 | −267.0 |
| Main | 300 | 3 | 2.0937 | 2.3105 | −183.1 |
| Main | 600 | 1 | 1.9549 | 2.1184 | −348.6 |
| Main | 600 | 2 | 1.9464 | 1.8140 | −505.0 |
| Main | 600 | 3 | 1.9153 | 2.2427 | −306.2 |
| Small | 300 | 1 | 1.8361 | 2.7003 | −77.2 |
| Small | 300 | 2 | 2.2680 | 1.8665 | −278.2 |

### The amplitudes against DFT's forces

The displaced supercells also test the amplitudes. DFT's forces F do the work W = −F·u against the displacements u, which for harmonic motion is twice the energy E above rest. So 2E − W/2 is the quadratic part of DFT's energy, which should equal the potential's harmonic energy, and W/2 − E is the quartic part.

| T (K) | Pattern | Potential's harmonic energy (eV) | E, mean of the pair (eV) | W, mean of the pair (eV) | Quadratic part (eV) | Quartic part (eV) |
| --- | --- | --- | --- | --- | --- | --- |
| 0 | 1 | 2.409 | 2.118 | 4.402 | 2.036 | 0.083 |
| 0 | 2 | 2.409 | 2.120 | 4.428 | 2.026 | 0.094 |
| 0 | 3 | 2.409 | 2.244 | 4.697 | 2.140 | 0.104 |
| 300 | 1 | 3.741 | 3.495 | 7.170 | 3.405 | 0.090 |
| 300 | 2 | 3.741 | 3.462 | 7.151 | 3.349 | 0.114 |
| 300 | 3 | 3.741 | 3.701 | 7.629 | 3.588 | 0.113 |
| 600 | 1 | 6.377 | 6.183 | 12.682 | 6.025 | 0.158 |
| 600 | 2 | 6.377 | 6.044 | 12.554 | 5.811 | 0.233 |
| 600 | 3 | 6.377 | 6.515 | 13.746 | 6.158 | 0.358 |

The mean work over twice the potential's mean harmonic energy is r = 0.936 at 0 K, r = 0.978 at 300 K and r = 1.019 at 600 K. A ratio above 1, from either part, means that DFT's own amplitudes would be smaller. Their squares, and with them the shift, go as 1/√r at 0 K and nearer to 1/r when warm.

### Polar waves longer than the supercell

A periodic supercell holds no wave longer than itself, and so misses the long-range field of those longitudinal optical phonons, which binds a free electron and a free hole. That part is added by Fröhlich's model, to lowest order, over a sphere of wave vectors with the volume of the supercell's zone. Its radius is q = (6π²/907)^(1/3) = 0.4027 Å⁻¹. A phonon of energy ħω and strength s moves an edge of mass m into the gap by s (e²k/π) [(n + 1) arctan(q/k) + (n/2) ln|(q − k)/(q + k)|], where k = √(2mω/ħ), n is its Bose occupation and e² = 14.400 eV Å. The second term, for absorption, works against the first, so this part need not grow on warming. Its singularity at q = k is rounded off over a tenth of k.

The phonons and strengths are the poles of the inverse of the direction-averaged permittivity, from this structure's Born charges, modes at Γ and electronic permittivity, ε∞ = 2.828. Those three are taken from the calculation of the permittivity and Born charges, by perturbation theory and finite displacements. The strengths add up to 0.2307, which is 1/ε∞ less the inverse of the static permittivity. The bands' curvatures are second differences of VASP's r²SCAN levels in the relaxed structure, at each edge and 0.05 Å⁻¹ to either side of it:

| Inverse mass (1/mₑ) | Along x | Along y | Along z |
| --- | --- | --- | --- |
| Holes | 0.724 | 1.029 | 0.000 |
| Electrons | 0.168 | 0.157 | 0.010 |

The masses are the inverses of these, and are capped at 50 electron masses. An inverse mass under 0.1 means that the level moves by under 1 meV over that step, or the wrong way, so it shows little more than that the band is flat there. The formula is averaged over 400 directions d, along each of which the inverse mass is the sum of d²/m over x, y and z. Those masses are from a run without a U that started from parallel spins, and the permittivity has its own calculation's spin order and U, so they need not be of the supercell's electronic state.

| Phonon (meV) | Strength s | Hole at 0 K (meV) | Electron at 0 K (meV) | Hole at 300 K (meV) | Electron at 300 K (meV) | Hole at 600 K (meV) | Electron at 600 K (meV) |
| --- | --- | --- | --- | --- | --- | --- | --- |
| 7.29 | 0.0003 | 0.1 | 0.2 | 0.5 | 0.8 | 0.9 | 1.3 |
| 8.19 | 0.0002 | 0.1 | 0.2 | 0.3 | 0.4 | 0.5 | 0.7 |
| 10.02 | 0.0005 | 0.3 | 0.5 | 0.7 | 1.0 | 1.2 | 1.7 |
| 11.34 | 0.0002 | 0.1 | 0.2 | 0.3 | 0.4 | 0.5 | 0.6 |
| 12.32 | 0.0004 | 0.2 | 0.3 | 0.4 | 0.6 | 0.7 | 1.0 |
| 13.97 | 0.0004 | 0.2 | 0.4 | 0.5 | 0.7 | 0.8 | 1.0 |
| 14.84 | 0.0003 | 0.2 | 0.3 | 0.3 | 0.4 | 0.5 | 0.6 |
| 16.26 | 0.0002 | 0.1 | 0.2 | 0.2 | 0.2 | 0.3 | 0.3 |
| 16.45 | 0.0002 | 0.1 | 0.2 | 0.2 | 0.3 | 0.4 | 0.4 |
| 17.39 | 0.0005 | 0.3 | 0.5 | 0.5 | 0.7 | 0.8 | 0.9 |
| 17.63 | 0.0004 | 0.3 | 0.5 | 0.5 | 0.6 | 0.7 | 0.8 |
| 18.18 | 0.0061 | 3.8 | 6.5 | 6.4 | 8.5 | 10.1 | 11.4 |
| 19.01 | 0.0012 | 0.8 | 1.3 | 1.2 | 1.7 | 1.9 | 2.2 |
| 19.59 | 0.0017 | 1.1 | 1.9 | 1.8 | 2.3 | 2.7 | 3.0 |
| 20.78 | 0.0008 | 0.5 | 0.8 | 0.8 | 1.0 | 1.2 | 1.3 |
| 21.26 | 0.0012 | 0.8 | 1.3 | 1.2 | 1.6 | 1.8 | 2.0 |
| 21.59 | 0.0019 | 1.2 | 2.1 | 1.9 | 2.5 | 2.9 | 3.1 |
| 22.54 | 0.0001 | 0.1 | 0.2 | 0.1 | 0.2 | 0.2 | 0.2 |
| 22.73 | 0.0015 | 1.0 | 1.7 | 1.5 | 2.0 | 2.2 | 2.4 |
| 23.36 | 0.0020 | 1.4 | 2.3 | 2.0 | 2.6 | 2.9 | 3.1 |
| 24.15 | 0.0006 | 0.4 | 0.7 | 0.6 | 0.8 | 0.8 | 0.9 |
| 24.99 | 0.0013 | 0.9 | 1.5 | 1.3 | 1.7 | 1.9 | 1.9 |
| 25.96 | 0.0015 | 1.0 | 1.7 | 1.4 | 1.9 | 2.1 | 2.1 |
| 27.61 | 0.0016 | 1.1 | 1.9 | 1.5 | 2.0 | 2.2 | 2.2 |
| 28.31 | 0.0006 | 0.4 | 0.7 | 0.5 | 0.7 | 0.7 | 0.7 |
| 28.94 | 0.0009 | 0.7 | 1.1 | 0.9 | 1.2 | 1.3 | 1.3 |
| 29.32 | 0.0003 | 0.2 | 0.4 | 0.3 | 0.4 | 0.4 | 0.4 |
| 29.86 | 0.0011 | 0.8 | 1.3 | 1.0 | 1.3 | 1.4 | 1.4 |
| 30.42 | 0.0025 | 1.9 | 3.0 | 2.4 | 3.1 | 3.3 | 3.2 |
| 30.95 | 0.0070 | 5.3 | 8.6 | 6.6 | 8.7 | 9.1 | 9.0 |
| 31.88 | 0.0045 | 3.4 | 5.6 | 4.3 | 5.6 | 5.8 | 5.7 |
| 33.05 | 0.0016 | 1.2 | 2.0 | 1.5 | 2.0 | 2.0 | 2.0 |
| 33.61 | 0.0020 | 1.5 | 2.5 | 1.9 | 2.4 | 2.5 | 2.4 |
| 34.25 | 0.0035 | 2.7 | 4.4 | 3.3 | 4.4 | 4.4 | 4.3 |
| 35.13 | 0.0006 | 0.5 | 0.8 | 0.6 | 0.8 | 0.8 | 0.8 |
| 35.75 | 0.0011 | 0.9 | 1.4 | 1.0 | 1.4 | 1.4 | 1.3 |
| 36.26 | 0.0053 | 4.2 | 6.7 | 5.0 | 6.6 | 6.5 | 6.3 |
| 37.34 | 0.0029 | 2.4 | 3.8 | 2.8 | 3.7 | 3.6 | 3.5 |
| 39.00 | 0.0009 | 0.8 | 1.2 | 0.9 | 1.2 | 1.1 | 1.1 |
| 40.28 | 0.0001 | 0.1 | 0.1 | 0.1 | 0.1 | 0.1 | 0.1 |
| 40.64 | 0.0023 | 1.9 | 3.1 | 2.2 | 2.9 | 2.8 | 2.7 |
| 41.26 | 0.0029 | 2.4 | 3.8 | 2.7 | 3.7 | 3.5 | 3.4 |
| 42.62 | 0.0030 | 2.5 | 4.0 | 2.9 | 3.8 | 3.6 | 3.5 |
| 43.06 | 0.0030 | 2.5 | 4.0 | 2.9 | 3.8 | 3.6 | 3.5 |
| 45.09 | 0.0018 | 1.5 | 2.4 | 1.7 | 2.3 | 2.1 | 2.0 |
| 47.00 | 0.0016 | 1.4 | 2.1 | 1.5 | 2.0 | 1.8 | 1.8 |
| 47.50 | 0.0015 | 1.3 | 2.0 | 1.4 | 1.9 | 1.7 | 1.7 |
| 48.33 | 0.0010 | 0.9 | 1.4 | 1.0 | 1.3 | 1.2 | 1.2 |
| 49.86 | 0.0101 | 9.0 | 13.8 | 9.7 | 13.2 | 11.7 | 11.5 |
| 51.47 | 0.0019 | 1.7 | 2.6 | 1.8 | 2.5 | 2.2 | 2.2 |
| 51.82 | 0.0004 | 0.3 | 0.5 | 0.4 | 0.5 | 0.4 | 0.4 |
| 55.76 | 0.0012 | 1.1 | 1.7 | 1.2 | 1.6 | 1.4 | 1.4 |
| 58.68 | 0.0015 | 1.4 | 2.1 | 1.4 | 2.0 | 1.7 | 1.7 |
| 61.84 | 0.0002 | 0.2 | 0.3 | 0.2 | 0.3 | 0.2 | 0.2 |
| 63.14 | 0.0005 | 0.5 | 0.7 | 0.5 | 0.7 | 0.5 | 0.6 |
| 64.05 | 0.0004 | 0.4 | 0.6 | 0.4 | 0.6 | 0.5 | 0.5 |
| 64.80 | 0.0014 | 1.3 | 2.0 | 1.4 | 1.9 | 1.5 | 1.6 |
| 67.98 | 0.0010 | 1.0 | 1.4 | 1.0 | 1.4 | 1.1 | 1.2 |
| 69.10 | 0.0014 | 1.4 | 2.0 | 1.4 | 1.9 | 1.5 | 1.6 |
| 74.67 | 0.0090 | 9.1 | 13.3 | 9.3 | 12.8 | 10.1 | 10.9 |
| 75.89 | 0.0112 | 11.4 | 16.6 | 11.6 | 16.0 | 12.6 | 13.7 |
| 78.30 | 0.0374 | 38.3 | 55.6 | 39.0 | 53.9 | 42.0 | 46.3 |
| 80.54 | 0.0246 | 25.5 | 36.8 | 25.9 | 35.8 | 27.8 | 30.9 |
| 86.53 | 0.0005 | 0.6 | 0.8 | 0.6 | 0.8 | 0.6 | 0.7 |
| 87.33 | 0.0062 | 6.6 | 9.4 | 6.7 | 9.2 | 7.1 | 8.1 |
| 89.87 | 0.0099 | 10.5 | 15.0 | 10.6 | 14.7 | 11.2 | 12.9 |
| 96.36 | 0.0016 | 1.8 | 2.5 | 1.8 | 2.5 | 1.9 | 2.2 |
| 99.59 | 0.0331 | 36.4 | 51.1 | 36.6 | 50.4 | 38.0 | 45.6 |
| Sum | 0.2307 | 215.8 | 322.4 | 236.6 | 322.7 | 279.0 | 302.6 |

Both edges move into the gap, so its shift is minus their sum. A band isn't parabolic over the whole sphere, so the sum is repeated with every mass halved and doubled, and the larger change is its error bar.

| T (K) | Shift of the gap (meV) | With the masses halved | Doubled | Error bar |
| --- | --- | --- | --- | --- |
| 0 | −538.2 | −448.0 | −622.9 | 90.2 |
| 300 | −559.3 | −484.6 | −619.8 | 74.7 |
| 600 | −581.6 | −551.6 | −598.2 | 30.0 |

Fröhlich's coupling constant, the sum of s e²k/2ħω averaged over directions, is 5.68 for holes and 11.84 for electrons with these masses. The carriers' calculation uses its own bands' thermally averaged masses and one effective phonon, so its constants differ.

### Thermal expansion

The supercells keep the static lattice. In the calculation of compression and biaxial strain, VASP's relaxations under pressure changed this polymorph's gap by dE/d ln V = 0.79 eV. The calculation of thermal expansion and heat capacity works to first order in the phonons' Grüneisen tensors, in the structure search's learned potential, which isn't PET-MAD. It gave the volume's expansion coefficient, in 10⁻⁶/K, as 36.4 at 100 K, 53.2 at 200 K, 59.6 at 300 K, 62.4 at 400 K and 64.8 at 600 K. That is joined by straight lines from zero at 0 K and integrated. This leaves out the expansion by zero-point motion, and takes the cell to swell in the shape in which it shrinks under pressure.

| T (K) | ΔV/V | Shift of the gap (meV) |
| --- | --- | --- |
| 300 | 0.01194 | 0.79 eV × 0.01194 = +9.4 |
| 600 | 0.03076 | 0.79 eV × 0.03076 = +24.3 |

### Error bars and the sum

The sampling error is the standard error over the patterns. The error from the choice of levels is the difference from the wide groups' mean shifts, of −128.2 meV at 0 K, −206.5 meV at 300 K and −386.6 meV at 600 K. The error from the size is the difference between the two supercells' wide groups at 300 K, |−206.5 − (−177.7)| = 28.8 meV, or that difference's standard error of 105.0 meV if it is more. It includes the smaller supercell's sampling noise and its coarser sum over the electrons' wave vectors, and tests no direction in which the two are equally long. At another temperature it is multiplied by the ratio of the wide groups' shifts, capped at 2. The error from the amplitudes is the shift times |1/√r − 1| at 0 K, and times |1/r − 1| above.

| T (K) | Sampling (meV) | Choice of levels (meV) | Supercell's size, by the wider groups (meV) | Amplitudes (meV) | In quadrature (meV) | DFT's restoring work over the harmonic one |
| --- | --- | --- | --- | --- | --- | --- |
| 0 | 29.9 | 0.0 | 65.2 | 4.3 | 71.8 | 0.94 |
| 300 | 30.5 | 0.0 | 105.0 | 4.6 | 109.4 | 0.98 |
| 600 | 60.5 | 0.0 | 196.5 | 7.2 | 205.8 | 1.02 |

The parts add up as follows, and their bars in quadrature.

| T (K) | In the supercell (meV) | By longer polar waves (meV) | By expansion (meV) | In all (meV) |
| --- | --- | --- | --- | --- |
| 0 | −128 ± 72 | −538 ± 90 | 0 | −666 ± 115 |
| 300 | −207 ± 109 | −559 ± 75 | +9 | −757 ± 133 |
| 600 | −387 ± 206 | −582 ± 30 | +24 | −945 ± 208 |

Between 300 and 600 K the slope is (−945 − (−757))/300 = −0.627 meV/K. The patterns' own slopes in the supercell are −0.597, −0.794 and −0.410 meV/K, with a standard error of 0.111. The errors from the levels, the size and the amplitudes change between those temperatures by 0.000, 0.305 and 0.008 meV/K, and all four in quadrature give ±0.325 meV/K.

If one phonon of energy E did it all, the supercell's shift would be A coth(E/2kT). A least-squares fit to the three temperatures gives A = −126.2 meV and E = 35.3 meV, and misses by at most 6.1 meV. Fitted one at a time, the patterns give 31.1, 39.6 and 33.1 meV, a standard error of 2.6. Fitted in the same way, the wider groups of levels give 35.3. The supercell's mean phonon has 41.7 meV.

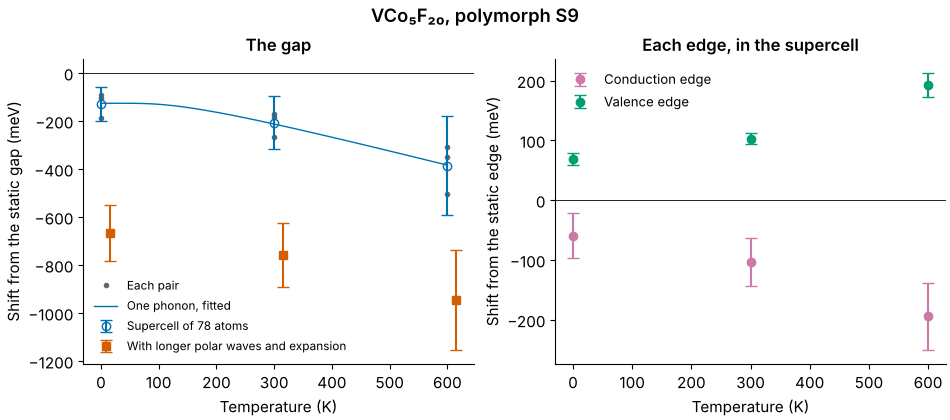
The gap's shift from its value with the atoms at rest, with its error bars (left), and each edge's shift in the main supercell, with its standard error (right). Points of one temperature are set a little apart.

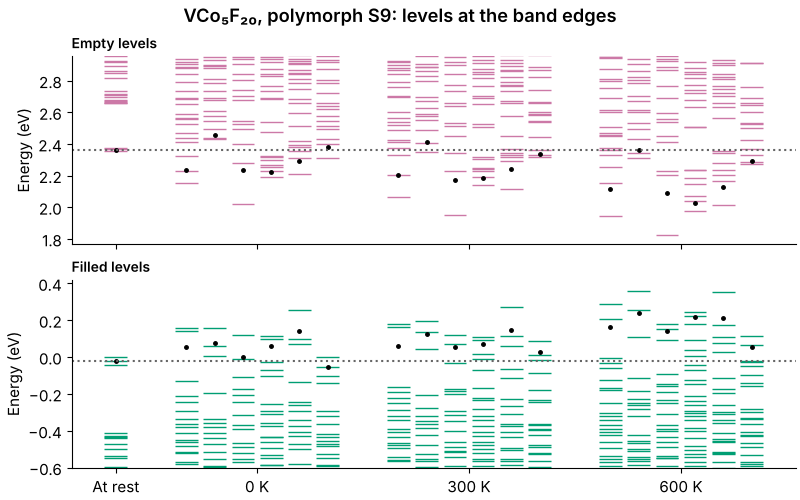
The levels at each band edge's wave vector in the main supercell, at rest and in each displaced arrangement that is used, measured from the highest filled level at rest. Black dots are the means that stand for the edges, and the dotted lines are those at rest.

### Limits

No bar covers the functional's error in the coupling, or the error of the expansion's part. Self-trapping, spin disorder and spin–orbit coupling are left out. Each edge is followed at one wave vector and in one spin, and another may pass it.

The phonons are those of the potential's own structure, whose atoms lie up to 0.34 Å from DFT's.

Fröhlich's coupling constant is 5.7 for holes and 11.8 for electrons, from the masses at the very edges and summed over all polar phonons (thermally averaged masses and one effective phonon, as used for mobility, give other values). The longer polar waves are taken only to lowest order, which no bar covers.

The longer polar waves' part is for a free electron and a free hole, and would be smaller for a bound pair. Its bar is from halving and doubling the masses. They come from a run without a U that started from parallel spins, so this state's own may lie outside that range.

The expansion by zero-point motion is left out.

### Wall time and hardware

Phonons by finite displacements in PET-MAD, supercells of 78 and 26 atoms: 81 s of wall time on 16 virtual x86-64 CPUs (AMD EPYC), loading included

## Absorption with the atoms in motion, of VCo5F20 in polymorph S9

Structure: S9 (P1), 26 atoms
Spins: collinear, with opposed sublattices (Co↑, Co↓, Co↓, Co↑, Co↓), held fully ordered at every temperature; U − J: Co 3.3 eV, from the calculation of the Hubbard U

Displacing a supercell's atoms lets light drive transitions that the static crystal forbids, by momentum or by symmetry, and it shifts and smears the allowed ones. So the independent-particle spectrum of the main supercell of 78 atoms, from the calculation of the gap against temperature, is compared at rest and as displaced for 300 K. Each is VASP's, in r²SCAN+rVV10+U at the held density, on a 4×2×2 mesh of 8 distinct wave vectors, with Gaussians of 0.1 eV. It is used up to 6.38 eV, within which the empty bands cover every transition. The density comes from one wave vector and the mesh need not have the crystal's symmetry, so directions that should be alike can differ a little.

### At rest

The least gap on the mesh is 2.3766 eV. VASP printed these diagonal components:

```
  frequency dependent IMAGINARY DIELECTRIC FUNCTION (independent particle, no local field effects) density-density
     E(ev)      X         Y         Z
    1.500000    0.000000    0.000000    0.000000
    1.600000    0.000000    0.000000    0.000000
    1.700000    0.000000    0.000000    0.000000
    1.800000    0.000000    0.000000    0.000000
    1.900000    0.000000    0.000000    0.000000
    2.000000    0.000000    0.000000    0.000000
    2.100000    0.000000    0.000001    0.000000
    2.200000    0.000039    0.000122    0.000092
    2.300000    0.001152    0.002783    0.003334
    2.400000    0.005340    0.010847    0.021904
    2.500000    0.005054    0.011033    0.033486
    2.600000    0.015254    0.027175    0.086372
    2.700000    0.089832    0.092661    0.319422
    2.800000    0.150812    0.123379    0.414617
    2.900000    0.189634    0.131214    0.322493
    3.000000    0.381969    0.281820    0.503295
    3.100000    0.555980    0.408325    0.724048
    3.200000    0.574307    0.551707    0.763638
    3.300000    0.773738    1.051245    0.871905
    3.400000    1.079274    1.461168    1.235591
    3.500000    1.256281    1.691900    1.484253
    3.600000    1.406473    1.965922    1.593456
    3.700000    1.667194    2.323736    1.890687
    3.800000    2.146755    2.781793    2.492709
    3.900000    2.938227    3.415399    3.526250
    4.000000    3.274329    3.599983    4.195864
    4.100000    3.166094    3.538848    4.079089
    4.200000    3.209857    3.653552    3.727828
    4.300000    3.284811    4.052266    3.385661
    4.400000    3.288925    4.321682    3.103405
    4.500000    3.106639    4.131384    2.826841
    4.600000    2.796979    3.880758    2.698722
    4.700000    2.652188    3.755555    2.769667
    4.800000    2.556024    3.479752    2.892022
    4.900000    2.491558    3.031926    2.758771
    5.000000    2.305945    2.607710    2.592538
    5.100000    2.052585    2.223765    2.354004
    5.200000    1.965231    1.950104    2.244628
    5.300000    2.155977    1.985322    2.218613
    5.400000    2.385010    2.109644    2.108814
    5.500000    2.424991    2.245874    1.987620
    5.600000    2.274242    2.145497    1.907794
    5.700000    2.020121    2.009788    1.859848
    5.800000    1.786086    1.938849    1.855561
    5.900000    1.704759    1.851205    1.972319
    6.000000    1.744123    1.827983    1.924451
    6.100000    1.748116    1.800591    1.913483
    6.200000    1.715895    1.783790    1.986067
    6.300000    1.737253    1.825507    2.224071
```

### At 300 K, pattern 1, forward

The least gap on the mesh is 1.8918 eV. VASP printed these diagonal components:

```
  frequency dependent IMAGINARY DIELECTRIC FUNCTION (independent particle, no local field effects) density-density
     E(ev)      X         Y         Z
    1.500000    0.000000    0.000000    0.000000
    1.600000    0.000000    0.000000    0.000000
    1.700000    0.000004    0.000003    0.000010
    1.800000    0.000115    0.000092    0.000300
    1.900000    0.000880    0.000978    0.001983
    2.000000    0.003584    0.005382    0.007189
    2.100000    0.010923    0.011671    0.025040
    2.200000    0.028516    0.026683    0.050078
    2.300000    0.044905    0.047511    0.076780
    2.400000    0.069197    0.079748    0.123703
    2.500000    0.121269    0.130713    0.203565
    2.600000    0.185202    0.180696    0.340974
    2.700000    0.265799    0.274568    0.525515
    2.800000    0.420674    0.407091    0.590644
    2.900000    0.625317    0.644599    0.653552
    3.000000    0.781754    0.958832    0.784753
    3.100000    0.861245    1.123855    0.887569
    3.200000    1.027577    1.359376    1.077585
    3.300000    1.208710    1.662867    1.361809
    3.400000    1.478945    2.062675    1.878652
    3.500000    1.685217    2.394230    2.359921
    3.600000    1.892040    2.579676    2.555372
    3.700000    2.249754    3.045907    2.641117
    3.800000    2.636360    3.682767    2.700135
    3.900000    3.003830    3.756856    3.043125
    4.000000    3.153634    3.593059    3.348504
    4.100000    3.124506    3.429681    3.271580
    4.200000    2.969803    3.230310    3.070401
    4.300000    2.728527    3.040438    2.944592
    4.400000    2.524395    2.846415    2.930749
    4.500000    2.428122    2.816428    2.917759
    4.600000    2.417687    2.971333    2.784909
    4.700000    2.444850    3.072080    2.674756
    4.800000    2.459440    3.153730    2.621335
    4.900000    2.433679    3.085009    2.627012
    5.000000    2.393851    2.805003    2.647606
    5.100000    2.444552    2.596569    2.576148
    5.200000    2.517692    2.498465    2.457402
    5.300000    2.376738    2.350484    2.413664
    5.400000    2.194272    2.189052    2.409410
    5.500000    2.107998    2.213745    2.400241
    5.600000    2.106128    2.213195    2.319735
    5.700000    1.972885    2.130878    2.247101
    5.800000    1.825279    2.132682    2.240573
    5.900000    1.732029    2.089292    2.276150
    6.000000    1.684902    2.033423    2.327474
    6.100000    1.726176    1.988962    2.390655
    6.200000    1.812843    1.904838    2.312576
    6.300000    1.788489    1.849920    2.223665
```

### At 300 K, pattern 1, reversed

The least gap on the mesh is 2.0502 eV. VASP printed these diagonal components:

```
  frequency dependent IMAGINARY DIELECTRIC FUNCTION (independent particle, no local field effects) density-density
     E(ev)      X         Y         Z
    1.500000    0.000000    0.000000    0.000000
    1.600000    0.000000    0.000000    0.000000
    1.700000    0.000000    0.000000    0.000000
    1.800000    0.000003    0.000004    0.000005
    1.900000    0.000234    0.000311    0.000403
    2.000000    0.003219    0.003561    0.004718
    2.100000    0.023932    0.014297    0.019699
    2.200000    0.079981    0.042638    0.049705
    2.300000    0.072888    0.042524    0.045925
    2.400000    0.095868    0.061302    0.103661
    2.500000    0.165126    0.097227    0.175556
    2.600000    0.209742    0.146805    0.203530
    2.700000    0.333591    0.241265    0.333967
    2.800000    0.382785    0.276946    0.406569
    2.900000    0.388123    0.337554    0.400595
    3.000000    0.509166    0.503081    0.427239
    3.100000    0.750754    0.831794    0.729411
    3.200000    0.842703    1.039000    1.001483
    3.300000    0.897625    1.121203    1.075997
    3.400000    1.087464    1.504976    1.304574
    3.500000    1.315331    1.831232    1.690932
    3.600000    1.653326    2.270176    2.073961
    3.700000    2.041823    2.566428    2.470844
    3.800000    2.359335    2.628354    2.949259
    3.900000    2.553430    2.882386    3.154054
    4.000000    2.810153    3.154931    3.121944
    4.100000    2.817812    3.392521    2.900438
    4.200000    2.835944    3.539090    2.800594
    4.300000    2.929838    3.627444    2.890603
    4.400000    3.023392    3.690710    2.930798
    4.500000    2.972239    3.480365    2.934790
    4.600000    2.739306    3.145650    2.953547
    4.700000    2.589082    3.001298    2.884497
    4.800000    2.599249    2.888800    2.738510
    4.900000    2.577850    2.699425    2.577837
    5.000000    2.568611    2.508910    2.355264
    5.100000    2.429248    2.404018    2.094598
    5.200000    2.281919    2.383861    1.957984
    5.300000    2.182443    2.431190    1.974688
    5.400000    2.077578    2.402052    1.993317
    5.500000    2.022029    2.234725    1.996365
    5.600000    2.061060    2.163713    2.023890
    5.700000    2.048012    2.125202    1.961492
    5.800000    1.941015    2.114798    1.968967
    5.900000    1.750825    2.010466    1.995518
    6.000000    1.686878    1.961003    1.890739
    6.100000    1.680974    1.941763    1.830431
    6.200000    1.672243    1.903747    1.867042
    6.300000    1.701829    1.888673    2.026996
```

### At 300 K, pattern 2, forward

The least gap on the mesh is 1.8559 eV. VASP printed these diagonal components:

```
  frequency dependent IMAGINARY DIELECTRIC FUNCTION (independent particle, no local field effects) density-density
     E(ev)      X         Y         Z
    1.500000    0.000000    0.000000    0.000000
    1.600000    0.000000    0.000000    0.000002
    1.700000    0.000018    0.000009    0.000342
    1.800000    0.000364    0.000168    0.009677
    1.900000    0.001684    0.000847    0.042352
    2.000000    0.002910    0.001834    0.032393
    2.100000    0.007622    0.006030    0.021260
    2.200000    0.020414    0.014064    0.060227
    2.300000    0.035781    0.020537    0.092332
    2.400000    0.059290    0.038406    0.120474
    2.500000    0.082825    0.070091    0.148815
    2.600000    0.122092    0.106395    0.167133
    2.700000    0.175096    0.172497    0.211775
    2.800000    0.262642    0.273432    0.300278
    2.900000    0.397458    0.418111    0.402024
    3.000000    0.559513    0.624549    0.492896
    3.100000    0.716299    0.848457    0.650623
    3.200000    0.779711    1.035999    0.843899
    3.300000    0.958691    1.505004    1.205960
    3.400000    1.289566    2.243302    1.608509
    3.500000    1.595895    2.473374    1.765266
    3.600000    1.879040    2.582660    1.933990
    3.700000    2.176970    2.930830    2.336752
    3.800000    2.380249    2.978472    2.610537
    3.900000    2.457994    2.777509    2.541425
    4.000000    2.521269    2.673436    2.433719
    4.100000    2.601285    2.818755    2.491498
    4.200000    2.724566    2.957977    2.736182
    4.300000    2.770327    3.064451    2.977352
    4.400000    2.755683    3.078491    3.015868
    4.500000    2.765906    3.065697    2.985488
    4.600000    2.676109    3.259416    2.951153
    4.700000    2.579721    3.445043    2.815613
    4.800000    2.479914    3.506091    2.738827
    4.900000    2.383339    3.450516    2.773248
    5.000000    2.330511    3.382864    2.798626
    5.100000    2.279305    3.032009    2.649249
    5.200000    2.183019    2.843768    2.497830
    5.300000    2.010302    2.591752    2.385699
    5.400000    1.968965    2.308524    2.286367
    5.500000    2.032840    2.138763    2.235764
    5.600000    2.027232    2.046962    2.258821
    5.700000    2.035262    2.020541    2.370036
    5.800000    2.049363    2.044757    2.347099
    5.900000    2.114847    2.147011    2.257625
    6.000000    2.077562    2.084689    2.147071
    6.100000    1.902263    1.961263    2.132354
    6.200000    1.797651    1.909301    2.090996
    6.300000    1.718201    1.793590    1.977269
```

### At 300 K, pattern 2, reversed

The least gap on the mesh is 1.8709 eV. VASP printed these diagonal components:

```
  frequency dependent IMAGINARY DIELECTRIC FUNCTION (independent particle, no local field effects) density-density
     E(ev)      X         Y         Z
    1.500000    0.000000    0.000000    0.000000
    1.600000    0.000000    0.000000    0.000002
    1.700000    0.000012    0.000032    0.000261
    1.800000    0.000349    0.000689    0.005344
    1.900000    0.002789    0.004173    0.031573
    2.000000    0.007750    0.010972    0.077378
    2.100000    0.015877    0.019454    0.132027
    2.200000    0.025562    0.035730    0.285782
    2.300000    0.046982    0.055581    0.344476
    2.400000    0.077724    0.075384    0.270836
    2.500000    0.117370    0.141122    0.337017
    2.600000    0.196656    0.244562    0.454171
    2.700000    0.295468    0.337376    0.579358
    2.800000    0.459081    0.558695    0.759452
    2.900000    0.689186    0.930088    0.804341
    3.000000    0.874157    1.227791    0.889511
    3.100000    0.996264    1.462959    1.003729
    3.200000    1.280651    1.964219    1.216708
    3.300000    1.695285    2.575756    1.786759
    3.400000    1.871988    2.769926    2.569226
    3.500000    1.921351    2.810096    2.910227
    3.600000    1.949149    2.826476    2.806870
    3.700000    1.981880    2.589706    2.631688
    3.800000    2.043588    2.674222    2.597133
    3.900000    2.197091    2.902565    2.464023
    4.000000    2.624162    3.119490    2.399982
    4.100000    3.079047    3.368101    2.578124
    4.200000    3.248846    3.402443    2.876105
    4.300000    3.113530    3.378501    3.076633
    4.400000    2.914391    3.240958    2.920693
    4.500000    2.873279    3.082304    2.767828
    4.600000    2.836360    2.983356    2.762339
    4.700000    2.652573    2.789884    2.656262
    4.800000    2.569647    2.643894    2.556687
    4.900000    2.527370    2.530796    2.440487
    5.000000    2.495844    2.356796    2.366427
    5.100000    2.493297    2.211408    2.443957
    5.200000    2.424359    2.108935    2.434270
    5.300000    2.251869    2.103607    2.269875
    5.400000    2.129772    2.181636    2.200571
    5.500000    2.068487    2.217856    2.208681
    5.600000    2.016535    2.220586    2.339593
    5.700000    1.916577    2.085617    2.331019
    5.800000    1.778576    1.889615    2.191032
    5.900000    1.687011    1.799306    2.096848
    6.000000    1.694482    1.774967    2.066894
    6.100000    1.669322    1.773646    2.025914
    6.200000    1.657070    1.814155    1.983099
    6.300000    1.722566    1.886315    1.967768
```

### The onset and the weight

VASP's data file has the same curves more finely. Averaged over the three directions, over steps of 0.02 eV, and over each pair of arrangements, they are:

```
E (eV), at rest, pattern 1, pattern 2
1.70 0.0000 0.0000 0.0001
1.72 0.0000 0.0000 0.0002
1.74 0.0000 0.0000 0.0005
1.76 0.0000 0.0000 0.0010
1.78 0.0000 0.0001 0.0017
1.80 0.0000 0.0001 0.0028
1.82 0.0000 0.0001 0.0044
1.84 0.0000 0.0002 0.0063
1.86 0.0000 0.0004 0.0087
1.88 0.0000 0.0005 0.0113
1.90 0.0000 0.0008 0.0139
1.92 0.0000 0.0012 0.0163
1.94 0.0000 0.0017 0.0184
1.96 0.0000 0.0024 0.0200
1.98 0.0000 0.0034 0.0212
2.00 0.0000 0.0046 0.0222
2.02 0.0000 0.0062 0.0232
2.04 0.0000 0.0081 0.0246
2.06 0.0000 0.0106 0.0265
2.08 0.0000 0.0137 0.0295
2.10 0.0000 0.0176 0.0338
2.12 0.0000 0.0226 0.0395
2.14 0.0000 0.0283 0.0467
2.16 0.0000 0.0346 0.0551
2.18 0.0000 0.0407 0.0643
2.20 0.0001 0.0462 0.0736
2.22 0.0002 0.0503 0.0821
2.24 0.0004 0.0529 0.0891
2.26 0.0008 0.0541 0.0942
2.28 0.0014 0.0545 0.0974
2.30 0.0025 0.0552 0.0992
2.32 0.0039 0.0571 0.1002
2.34 0.0058 0.0611 0.1010
2.36 0.0080 0.0678 0.1021
2.38 0.0104 0.0773 0.1041
2.40 0.0127 0.0890 0.1071
2.42 0.0146 0.1020 0.1117
2.44 0.0159 0.1152 0.1181
2.46 0.0164 0.1276 0.1266
2.48 0.0166 0.1388 0.1372
2.50 0.0166 0.1489 0.1496
2.52 0.0172 0.1584 0.1631
2.54 0.0192 0.1683 0.1768
2.56 0.0235 0.1799 0.1902
2.58 0.0313 0.1941 0.2030
2.60 0.0433 0.2114 0.2152
2.62 0.0601 0.2319 0.2275
2.64 0.0820 0.2550 0.2409
2.66 0.1084 0.2798 0.2562
2.68 0.1376 0.3049 0.2743
2.70 0.1671 0.3290 0.2955
2.72 0.1940 0.3508 0.3195
2.74 0.2152 0.3699 0.3461
2.76 0.2284 0.3863 0.3746
2.78 0.2327 0.4006 0.4045
2.80 0.2293 0.4142 0.4357
2.82 0.2210 0.4282 0.4680
2.84 0.2118 0.4439 0.5014
2.86 0.2057 0.4623 0.5359
2.88 0.2060 0.4839 0.5712
2.90 0.2151 0.5085 0.6069
2.92 0.2339 0.5357 0.6425
2.94 0.2625 0.5649 0.6777
2.96 0.2994 0.5956 0.7120
2.98 0.3426 0.6275 0.7454
3.00 0.3890 0.6609 0.7780
3.02 0.4352 0.6963 0.8104
3.04 0.4778 0.7344 0.8430
3.06 0.5140 0.7754 0.8763
3.08 0.5423 0.8190 0.9106
3.10 0.5623 0.8641 0.9465
3.12 0.5758 0.9091 0.9848
3.14 0.5854 0.9522 1.0265
3.16 0.5950 0.9917 1.0731
3.18 0.6088 1.0268 1.1262
3.20 0.6306 1.0578 1.1874
3.22 0.6631 1.0861 1.2578
3.24 0.7075 1.1139 1.3375
3.26 0.7632 1.1441 1.4260
3.28 0.8281 1.1793 1.5215
3.30 0.8992 1.2219 1.6213
3.32 0.9734 1.2734 1.7220
3.34 1.0482 1.3338 1.8195
3.36 1.1217 1.4023 1.9099
3.38 1.1923 1.4764 1.9900
3.40 1.2583 1.5528 2.0580
3.42 1.3181 1.6279 2.1136
3.44 1.3700 1.6987 2.1582
3.46 1.4132 1.7638 2.1936
3.48 1.4482 1.8234 2.2222
3.50 1.4773 1.8794 2.2458
3.52 1.5041 1.9342 2.2658
3.54 1.5328 1.9900 2.2831
3.56 1.5667 2.0480 2.2989
3.58 1.6077 2.1084 2.3140
3.60 1.6556 2.1709 2.3298
3.62 1.7093 2.2347 2.3472
3.64 1.7670 2.2998 2.3669
3.66 1.8277 2.3663 2.3895
3.68 1.8918 2.4340 2.4145
3.70 1.9610 2.5026 2.4413
3.72 2.0378 2.5713 2.4687
3.74 2.1250 2.6388 2.4947
3.76 2.2255 2.7042 2.5174
3.78 2.3416 2.7666 2.5352
3.80 2.4748 2.8258 2.5470
3.82 2.6248 2.8817 2.5531
3.84 2.7888 2.9339 2.5550
3.86 2.9609 2.9821 2.5547
3.88 3.1320 3.0260 2.5548
3.90 3.2920 3.0653 2.5570
3.92 3.4309 3.1005 2.5626
3.94 3.5415 3.1316 2.5722
3.96 3.6204 3.1587 2.5861
3.98 3.6682 3.1808 2.6048
4.00 3.6887 3.1965 2.6291
4.02 3.6879 3.2041 2.6592
4.04 3.6725 3.2027 2.6951
4.06 3.6486 3.1927 2.7358
4.08 3.6215 3.1762 2.7791
4.10 3.5949 3.1561 2.8227
4.12 3.5712 3.1353 2.8641
4.14 3.5521 3.1163 2.9019
4.16 3.5387 3.0999 2.9353
4.18 3.5316 3.0862 2.9648
4.20 3.5308 3.0744 2.9908
4.22 3.5352 3.0639 3.0139
4.24 3.5433 3.0540 3.0337
4.26 3.5532 3.0445 3.0494
4.28 3.5638 3.0354 3.0596
4.30 3.5742 3.0269 3.0630
4.32 3.5836 3.0192 3.0589
4.34 3.5906 3.0121 3.0475
4.36 3.5928 3.0054 3.0304
4.38 3.5870 2.9986 3.0096
4.40 3.5706 2.9910 2.9878
4.42 3.5427 2.9820 2.9672
4.44 3.5043 2.9709 2.9498
4.46 3.4582 2.9576 2.9367
4.48 3.4075 2.9421 2.9280
4.50 3.3550 2.9249 2.9236
4.52 3.3024 2.9066 2.9223
4.54 3.2514 2.8879 2.9223
4.56 3.2036 2.8696 2.9217
4.58 3.1612 2.8520 2.9185
4.60 3.1261 2.8355 2.9112
4.62 3.0996 2.8202 2.8992
4.64 3.0817 2.8065 2.8829
4.66 3.0708 2.7948 2.8637
4.68 3.0642 2.7853 2.8433
4.70 3.0591 2.7779 2.8233
4.72 3.0525 2.7719 2.8049
4.74 3.0422 2.7665 2.7887
4.76 3.0265 2.7605 2.7745
4.78 3.0044 2.7529 2.7616
4.80 2.9755 2.7434 2.7492
4.82 2.9402 2.7317 2.7364
4.84 2.8996 2.7180 2.7230
4.86 2.8552 2.7026 2.7095
4.88 2.8085 2.6855 2.6964
4.90 2.7607 2.6667 2.6844
4.92 2.7120 2.6460 2.6734
4.94 2.6623 2.6235 2.6629
4.96 2.6109 2.5991 2.6516
4.98 2.5576 2.5733 2.6381
5.00 2.5019 2.5465 2.6217
5.02 2.4441 2.5196 2.6024
5.04 2.3848 2.4933 2.5811
5.06 2.3249 2.4684 2.5593
5.08 2.2661 2.4452 2.5381
5.10 2.2105 2.4243 2.5183
5.12 2.1604 2.4057 2.4996
5.14 2.1182 2.3894 2.4811
5.16 2.0858 2.3749 2.4616
5.18 2.0643 2.3618 2.4398
5.20 2.0540 2.3496 2.4152
5.22 2.0541 2.3377 2.3876
5.24 2.0632 2.3259 2.3578
5.26 2.0789 2.3138 2.3271
5.28 2.0986 2.3013 2.2971
5.30 2.1199 2.2882 2.2691
5.32 2.1405 2.2742 2.2441
5.34 2.1590 2.2594 2.2228
5.36 2.1751 2.2436 2.2051
5.38 2.1889 2.2272 2.1908
5.40 2.2011 2.2110 2.1795
5.42 2.2117 2.1959 2.1705
5.44 2.2203 2.1828 2.1635
5.46 2.2253 2.1728 2.1580
5.48 2.2253 2.1661 2.1537
5.50 2.2191 2.1627 2.1505
5.52 2.2062 2.1615 2.1484
5.54 2.1874 2.1610 2.1476
5.56 2.1640 2.1595 2.1481
5.58 2.1375 2.1553 2.1496
5.60 2.1091 2.1477 2.1516
5.62 2.0798 2.1367 2.1527
5.64 2.0500 2.1231 2.1515
5.66 2.0204 2.1083 2.1470
5.68 1.9913 2.0940 2.1385
5.70 1.9634 2.0811 2.1263
5.72 1.9372 2.0702 2.1113
5.74 1.9132 2.0611 2.0948
5.76 1.8920 2.0532 2.0783
5.78 1.8743 2.0455 2.0631
5.80 1.8604 2.0371 2.0503
5.82 1.8508 2.0274 2.0400
5.84 1.8451 2.0160 2.0322
5.86 1.8426 2.0033 2.0264
5.88 1.8423 1.9896 2.0217
5.90 1.8428 1.9758 2.0170
5.92 1.8428 1.9626 2.0117
5.94 1.8419 1.9510 2.0049
5.96 1.8395 1.9417 1.9964
5.98 1.8361 1.9349 1.9861
6.00 1.8322 1.9309 1.9742
6.02 1.8284 1.9291 1.9613
6.04 1.8252 1.9286 1.9479
6.06 1.8229 1.9286 1.9346
6.08 1.8215 1.9281 1.9221
6.10 1.8208 1.9264 1.9109
6.12 1.8207 1.9235 1.9012
6.14 1.8211 1.9200 1.8930
6.16 1.8222 1.9164 1.8863
6.18 1.8244 1.9137 1.8805
6.20 1.8288 1.9123 1.8754
6.22 1.8369 1.9124 1.8704
6.24 1.8504 1.9133 1.8650
6.26 1.8703 1.9143 1.8591
6.28 1.8970 1.9145 1.8522
6.30 1.9292 1.9132 1.8442
6.32 1.9643 1.9105 1.8350
6.34 1.9993 1.9072 1.8245
```

Each is summed from zero, a row standing for 0.01 eV on either side, and the table gives the photon energy by which the area reaches each value. Areas are used since the mesh leaves spikes in the curve itself.

| Area under ε₂ from zero (eV) | Reached at rest by (eV) | At 300 K, pattern 1 (eV) | At 300 K, pattern 2 (eV) | Shift (meV) |
| --- | --- | --- | --- | --- |
| 0.01 | 2.668 | 2.306 | 2.192 | −419 ± 57 |
| 0.03 | 2.774 | 2.511 | 2.402 | −317 ± 54 |
| 0.1 | 3.033 | 2.774 | 2.745 | −273 ± 14 |
| 0.3 | 3.333 | 3.112 | 3.068 | −243 ± 22 |
| 1 | 3.771 | 3.594 | 3.511 | −218 ± 41 |
| 3 | 4.359 | 4.281 | 4.276 | −81 ± 2 |

The area in each window, in eV, shows how the motion changes the absorption there.

| Window (eV) | At rest | At 300 K |
| --- | --- | --- |
| 1.5 to 2.0 | 0.0000 | 0.0015 ± 0.0012 |
| 2.0 to 2.5 | 0.0024 | 0.0338 ± 0.0056 |
| 2.5 to 3.0 | 0.0838 | 0.1934 ± 0.0076 |
| 3.0 to 3.5 | 0.4293 | 0.6644 ± 0.0685 |
| 3.5 to 4.0 | 1.1974 | 1.2715 ± 0.0404 |
| 4.0 to 4.5 | 1.7816 | 1.4987 ± 0.0335 |
| 4.5 to 5.0 | 1.4851 | 1.3855 ± 0.0092 |
| 5.0 to 5.5 | 1.0927 | 1.1690 ± 0.0072 |
| 5.5 to 6.0 | 0.9799 | 1.0350 ± 0.0061 |

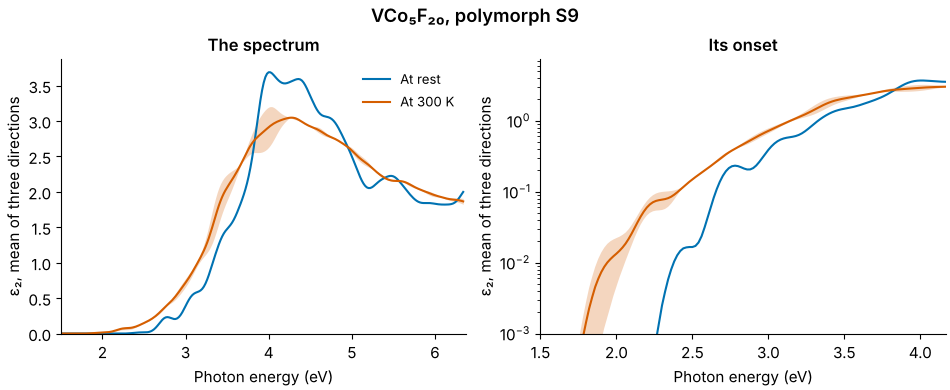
The imaginary part of the permittivity in a supercell of 78 atoms, at rest and displaced as at 300 K, on a linear and a logarithmic scale. The shading spans the two pairs of arrangements. Both curves have the same Gaussian smearing of 0.1 eV.

### Limits

The mesh's least gap at rest is 2.38 eV, against 2.35 eV at the wave vectors where the gap's shift is followed. A mesh this coarse can leave false peaks in either curve, and no finer one was tried.

The smallest areas can follow the smearing's tail and each arrangement's outermost levels, whose least gaps on the mesh are 1.89, 2.05, 1.86 and 1.87 eV. Those depend on the supercell's size, so these shifts aren't the gap's.

Electrons and holes don't interact, the gap is that of r²SCAN+rVV10+U, and spin–orbit coupling, thermal expansion and polar waves longer than the supercell are left out.

The bars are half the difference between two pairs of arrangements, and at least one in the last digit. They cover sampling alone, and two pairs can agree by chance.

The displacements are those of PET-MAD's harmonic phonons, and DFT's restoring work on them is 0.98 times the harmonic one.

### Wall time and hardware


## Molecular dynamics of VCo5F20, polymorph S9

Classical molecular dynamics in a learned interatomic potential, by velocity Verlet with stochastic rescaling of the velocities and of the cell, which sample the constant-temperature, constant-pressure ensemble. It asks whether the structure survives heat, where it melts, and how its atoms move. The nuclei are classical, which overstates the heat capacity and the expansion of light or stiffly bound atoms near room temperature, and understates their motion. The potential has no explicit electrons or spins. The runs last tens of picoseconds in small boxes, so surviving them shows that nothing happens quickly, and says nothing of slow decomposition.

### The box

Relaxed again in the learned potential, the cell has 26 atoms, with a = 4.873, b = 5.303 and c = 12.073 Å, α = 79.6°, β = 89.6° and γ = 89.5°. Its volume is 11.802 Å³ per atom, 1.5% more than in r²SCAN+rVV10. This is the smallest cell with its shortest edges, and all directions below refer to it.

| Atom | Element | x | y | z |
| --- | --- | --- | --- | --- |
| 1 | F | 0.4039 | 0.8330 | 0.4560 |
| 2 | F | 0.2253 | 0.1269 | 0.2596 |
| 3 | F | 0.8315 | 0.7183 | 0.3343 |
| 4 | F | 0.2539 | 0.5414 | 0.6511 |
| 5 | F | 0.9122 | 0.5053 | 0.1496 |
| 6 | F | 0.8580 | 0.3282 | 0.9437 |
| 7 | F | 0.3828 | 0.2168 | 0.8504 |
| 8 | F | 0.2151 | 0.9107 | 0.0372 |
| 9 | F | 0.8577 | 0.9069 | 0.5455 |
| 10 | F | 0.4063 | 0.9771 | 0.6440 |
| 11 | F | 0.7331 | 0.6247 | 0.7287 |
| 12 | F | 0.3422 | 0.6430 | 0.2554 |
| 13 | F | 0.7157 | 0.2104 | 0.3338 |
| 14 | F | 0.9029 | 0.1351 | 0.7472 |
| 15 | F | 0.3604 | 0.4015 | 0.0392 |
| 16 | F | 0.1603 | 0.6724 | 0.8564 |
| 17 | F | 0.7206 | 0.8240 | 0.9592 |
| 18 | F | 0.6748 | 0.0236 | 0.1397 |
| 19 | F | 0.1638 | 0.3402 | 0.4457 |
| 20 | F | 0.6712 | 0.4551 | 0.5521 |
| 21 | V | 0.5733 | 0.7390 | 0.5910 |
| 22 | Co | 0.5318 | 0.1128 | 0.9935 |
| 23 | Co | 0.5350 | 0.9280 | 0.2900 |
| 24 | Co | 0.0384 | 0.6158 | 0.0077 |
| 25 | Co | 0.0419 | 0.4160 | 0.3106 |
| 26 | Co | 0.0570 | 0.3959 | 0.7841 |

It was repeated 3×3×2 times, which gives 468 atoms and a box 14.6 Å wide at its narrowest. The time step was 2 fs, set by the lightest atom.

### Heating until it flows

Three independent runs began at 100 K and were heated at 20 K/ps at zero pressure, with the cell free to change size and shape. The first run's table has every element. Each row is a mean over 2 ps. An element's order is the projection of its 20 strongest Bragg amplitudes on those of the crystal at rest, Re Σ F(hkl) F₀(hkl)* / Σ |F₀(hkl)|². Vibration lowers it gently, and melting takes it to 0. Its move is the mean squared shift, in Å², of its atoms' mean positions since two rows before. The order counts as lost from where its mean over the atoms stays under 0.25, which sliding layers or turning groups can bring about too. The box flows from where every element's move stays over 1.5 Å².

| T (K) | Enthalpy (meV/atom) | V (Å³/atom) | F order | V order | Co order | Mean order | F move | V move | Co move |
| --- | --- | --- | --- | --- | --- | --- | --- | --- | --- |
| 120 | 0.0 | 11.881 | 0.96 | 1.00 | 0.99 | 0.97 | 0.00 | 0.00 | 0.00 |
| 160 | 9.5 | 11.905 | 0.95 | 1.00 | 0.99 | 0.96 | 0.00 | 0.00 | 0.00 |
| 200 | 19.7 | 11.915 | 0.94 | 0.99 | 0.99 | 0.95 | 0.00 | 0.00 | 0.00 |
| 240 | 32.1 | 12.042 | 0.91 | 0.99 | 0.98 | 0.93 | 0.00 | 0.00 | 0.00 |
| 280 | 42.9 | 12.040 | 0.90 | 0.99 | 0.98 | 0.92 | 0.00 | 0.00 | 0.00 |
| 320 | 51.1 | 12.083 | 0.89 | 0.99 | 0.98 | 0.91 | 0.00 | 0.00 | 0.00 |
| 360 | 61.9 | 12.130 | 0.87 | 0.99 | 0.97 | 0.89 | 0.00 | 0.00 | 0.00 |
| 400 | 73.5 | 12.199 | 0.83 | 0.98 | 0.97 | 0.86 | 0.00 | 0.00 | 0.00 |
| 440 | 82.2 | 12.243 | 0.84 | 0.98 | 0.97 | 0.87 | 0.00 | 0.00 | 0.00 |
| 480 | 96.2 | 12.231 | 0.82 | 0.98 | 0.96 | 0.86 | 0.00 | 0.00 | 0.00 |
| 520 | 104.9 | 12.273 | 0.80 | 0.98 | 0.95 | 0.84 | 0.00 | 0.00 | 0.00 |
| 560 | 116.5 | 12.299 | 0.80 | 0.98 | 0.95 | 0.83 | 0.00 | 0.00 | 0.00 |
| 600 | 132.5 | 12.385 | 0.77 | 0.97 | 0.94 | 0.81 | 0.00 | 0.00 | 0.00 |
| 640 | 140.3 | 12.368 | 0.78 | 0.98 | 0.94 | 0.82 | 0.00 | 0.00 | 0.00 |
| 680 | 151.0 | 12.371 | 0.76 | 0.97 | 0.94 | 0.81 | 0.00 | 0.00 | 0.00 |
| 720 | 164.9 | 12.509 | 0.73 | 0.97 | 0.93 | 0.78 | 0.00 | 0.00 | 0.00 |
| 760 | 169.9 | 12.591 | 0.70 | 0.97 | 0.93 | 0.76 | 0.00 | 0.00 | 0.00 |
| 800 | 178.5 | 12.839 | 0.66 | 0.96 | 0.91 | 0.72 | 0.01 | 0.01 | 0.01 |
| 840 | 199.3 | 12.766 | 0.64 | 0.96 | 0.91 | 0.71 | 0.01 | 0.01 | 0.00 |
| 880 | 204.1 | 12.911 | 0.61 | 0.95 | 0.88 | 0.67 | 0.01 | 0.01 | 0.01 |
| 920 | 224.5 | 13.154 | 0.56 | 0.95 | 0.87 | 0.64 | 0.02 | 0.01 | 0.01 |
| 960 | 239.3 | 13.370 | 0.49 | 0.93 | 0.84 | 0.58 | 0.02 | 0.02 | 0.01 |
| 1000 | 262.3 | 13.720 | 0.38 | 0.86 | 0.80 | 0.48 | 0.18 | 0.11 | 0.03 |
| 1040 | 275.6 | 14.152 | 0.21 | 0.76 | 0.65 | 0.32 | 0.75 | 0.44 | 0.15 |
| 1080 | 286.6 | 14.544 | 0.18 | 0.62 | 0.62 | 0.28 | 1.32 | 0.91 | 0.26 |
| 1120 | 307.5 | 14.739 | 0.13 | 0.62 | 0.58 | 0.24 | 1.32 | 0.45 | 0.04 |
| 1160 | 320.1 | 14.992 | 0.12 | 0.48 | 0.64 | 0.23 | 1.47 | 0.80 | 0.17 |
| 1200 | 333.2 | 15.491 | 0.05 | 0.32 | 0.59 | 0.17 | 1.69 | 1.42 | 0.51 |
| 1240 | 346.4 | 15.935 | 0.04 | 0.18 | 0.41 | 0.11 | 1.75 | 2.11 | 0.34 |
| 1280 | 365.2 | 16.386 | 0.03 | 0.24 | 0.36 | 0.10 | 3.32 | 6.37 | 0.84 |
| 1320 | 401.5 | 17.257 | 0.01 | 0.09 | 0.07 | 0.02 | 7.24 | 5.23 | 5.42 |
| 1360 | 428.8 | 17.670 | 0.00 | 0.05 | 0.00 | 0.01 | 10.70 | 12.88 | 6.53 |
| 1400 | 447.5 | 18.749 | 0.00 | 0.11 | 0.00 | 0.00 | 18.24 | 20.22 | 13.07 |
| 1440 | 461.9 | 19.214 | 0.00 | 0.04 | 0.00 | 0.00 | 23.31 | 16.70 | 20.04 |
| 1480 | 481.1 | 19.743 | 0.00 | 0.04 | -0.01 | 0.00 | 23.37 | 21.64 | 19.30 |

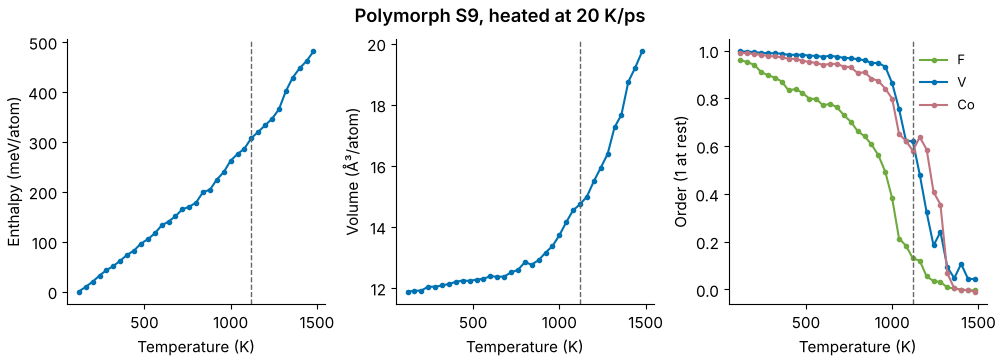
The enthalpy (from the first point), volume and each element's order as polymorph S9 is heated at 20 K/ps in the learned potential. The dashed line, at 1120 K, is where the order's mean over the atoms falls under 0.25 for good.

Heated at 20 K/ps, the crystal lost its order at about 1120 K, and all its atoms flowed from about 1320 K. A perfect crystal with no surface superheats at this rate, so it would melt below where it flowed.



The crystal was to be compared with its melt at 920 K, but by itself it had lost most of its order at 850 K, so those runs are set aside. So there is no melting point, and the heating gives only an upper bound on where this structure survives.

### Runs at fixed temperatures

Independent runs began from the crystal at rest. Each settled for 10 ps and was measured for 20 ps at zero pressure, and then ran for 20 ps in its mean cell with a weak thermostat, so that the vibrations are undisturbed. The temperatures were chosen from the runs above. The enthalpy is measured from the crystal at rest, and errors are from five blocks.

| T set (K) | T found (K) | Enthalpy (meV/atom) | V (Å³/atom) | a (Å) | b (Å) | c (Å) | α (°) | β (°) | γ (°) |
| --- | --- | --- | --- | --- | --- | --- | --- | --- | --- |
| 300 | 300 | 78.6 ± 0.3 | 12.105 ± 0.005 | 4.910 ± 0.008 | 5.338 ± 0.006 | 12.229 ± 0.009 | 79.13 ± 0.07 | 89.68 ± 0.08 | 89.52 ± 0.06 |
| 450 | 449 | 118.3 ± 1.1 | 12.216 ± 0.021 | 4.948 ± 0.003 | 5.327 ± 0.005 | 12.257 ± 0.014 | 79.55 ± 0.17 | 89.76 ± 0.20 | 89.57 ± 0.04 |
| 575 | 571 | 151.6 ± 0.8 | 12.351 ± 0.021 | 4.966 ± 0.007 | 5.338 ± 0.011 | 12.316 ± 0.016 | 79.66 ± 0.11 | 89.43 ± 0.13 | 89.56 ± 0.02 |
| 700 | 714 | 192.6 ± 1.0 | 12.632 ± 0.015 | 4.998 ± 0.008 | 5.369 ± 0.006 | 12.456 ± 0.014 | 79.36 ± 0.12 | 89.84 ± 0.09 | 89.51 ± 0.06 |
| 850 | 850 | 250.4 ± 3.4 | 14.054 ± 0.240 | 5.228 ± 0.014 | 5.337 ± 0.010 | 13.347 ± 0.227 | 78.94 ± 0.20 | 89.66 ± 0.23 | 89.38 ± 0.10 |

A run that is still changing shows a drift. These are successive tenths of each measured stretch, as the enthalpy in meV per atom and V in Å³ per atom.

| Tenth | 300 K | 450 K | 575 K | 700 K | 850 K |
| --- | --- | --- | --- | --- | --- |
| 1 | 76.6, 12.104 | 117.7, 12.264 | 150.3, 12.327 | 192.7, 12.647 | 244.3, 13.423 |
| 2 | 78.9, 12.108 | 122.8, 12.279 | 150.3, 12.224 | 190.3, 12.581 | 244.6, 13.582 |
| 3 | 79.1, 12.081 | 121.2, 12.251 | 153.1, 12.395 | 188.0, 12.578 | 250.0, 13.780 |
| 4 | 77.9, 12.121 | 118.4, 12.228 | 155.5, 12.389 | 196.7, 12.725 | 258.0, 13.837 |
| 5 | 79.1, 12.126 | 114.0, 12.147 | 153.8, 12.340 | 190.1, 12.588 | 240.3, 13.815 |
| 6 | 80.1, 12.098 | 114.9, 12.149 | 151.8, 12.375 | 193.6, 12.576 | 239.8, 13.832 |
| 7 | 79.2, 12.099 | 117.3, 12.253 | 152.3, 12.339 | 187.9, 12.652 | 255.0, 14.113 |
| 8 | 76.7, 12.134 | 117.9, 12.190 | 148.1, 12.353 | 193.6, 12.635 | 257.3, 14.377 |
| 9 | 79.3, 12.060 | 120.0, 12.190 | 148.4, 12.357 | 193.9, 12.659 | 256.0, 14.730 |
| 10 | 78.6, 12.115 | 118.7, 12.211 | 152.8, 12.411 | 198.9, 12.679 | 258.6, 15.049 |

Straight lines were put through the runs at 300, 450, 575 and 700 K. They take the two coldest runs, and further ones for as long as the framework stands, no element diffuses and the relaxed frame stays within 3 meV per atom of the coldest's (below). A line's slope is Σ (T − T̄) y / Σ (T − T̄)², where T is the temperature found and Σ (T − T̄)² = 93149 K². With y = ln V, the volume's expansion is 9.478/93149 = 102 ± 16 × 10⁻⁶/K. The same for a, b and c gives 42 ± 5, 14 ± 9 and 44 ± 11 × 10⁻⁶/K. With y the enthalpy in meV, the heat capacity is 25634/93149 = 0.2752 meV/K per atom, or 3.19 ± 0.04 k. The errors are from the blocks' errors, or from the points' scatter about the line where that is larger. These are means over that range with classical nuclei, and a classical harmonic crystal has exactly 3 k.

### Whether it survives

The last frame of each run was relaxed at 0 K, cell and all. A crystal that only vibrated returns to its starting energy, one that gathered defects ends above it, and an end below it is a lower structure or distortion that this box can hold. The framework counts as standing if the order's mean over the atoms is over 0.2 and some element's is over 0.3.

| T (K) | F order | V order | Co order | Mean order | Relaxed energy (meV/atom) | Relaxed V (Å³/atom) | Atoms off their sites |
| --- | --- | --- | --- | --- | --- | --- | --- |
| 300 | 0.89 | 0.99 | 0.98 | 0.91 | 0.0 | 11.803 | 0 |
| 450 | 0.84 | 0.98 | 0.96 | 0.87 | 0.0 | 11.801 | 0 |
| 575 | 0.79 | 0.98 | 0.95 | 0.83 | 0.0 | 11.801 | 0 |
| 700 | 0.71 | 0.97 | 0.93 | 0.76 | 0.0 | 11.801 | 0 |
| 850 | 0.03 | 0.13 | 0.08 | 0.04 | 7.9 | 13.230 | 321 F, 18 V, 81 Co |

The framework stood for 50 ps at 300, 450, 575 and 700 K. It lost most or all of its order at 850 K, whether by melting, by groups that turn or slide, or by a change of structure. Relaxed at 0 K, the last frame from 300, 450, 575 and 700 K returned to the starting structure. That from 850 K ended 7.9 meV per atom above the starting structure, with 420 atoms more than 0.7 Å from any starting site of their element. No element's own diffusion was resolved while the framework stood.

Lost order needn't be melting: an element whose atoms stay, or that keeps a reflection well above chance (2/√atoms), is still ordered, as when groups turn or layers or chains slide. Its size is the Bragg amplitude per atom, at most 1, over three frames from the last fifth of the run, and only reflections over chance or 0.5 at rest are searched.

| T (K) | element | atoms | beyond 2 Å | beyond 6 Å | its strongest reflection | at rest | at the end | chance can give |
| --- | --- | --- | --- | --- | --- | --- | --- | --- |
| 850 | F | 360 | 85 | 0 | 2 2 1 | 0.20 | 0.45 | 0.11 |
| 850 | V | 18 | 3 | 0 | 0 0 1 | 1.00 | 1.00 | 0.47 |
| 850 | Co | 90 | 6 | 0 | 0 0 4 | 0.83 | 0.89 | 0.21 |

### Thermal motion

The atoms' paths were followed over the last 40 ps of each run.

The mean squared displacement of F, in Å²:

| Time (ps) | 300 K | 450 K | 575 K | 700 K | 850 K |
| --- | --- | --- | --- | --- | --- |
| 0.05 | 0.051 | 0.076 | 0.097 | 0.125 | 0.162 |
| 0.10 | 0.088 | 0.132 | 0.172 | 0.226 | 0.326 |
| 0.15 | 0.100 | 0.150 | 0.200 | 0.268 | 0.437 |
| 0.25 | 0.094 | 0.140 | 0.194 | 0.273 | 0.579 |
| 0.45 | 0.081 | 0.116 | 0.162 | 0.239 | 0.692 |
| 0.75 | 0.085 | 0.122 | 0.167 | 0.227 | 0.764 |
| 1.35 | 0.077 | 0.121 | 0.163 | 0.228 | 0.884 |
| 2.30 | 0.080 | 0.120 | 0.169 | 0.236 | 1.045 |
| 4.00 | 0.080 | 0.120 | 0.165 | 0.230 | 1.292 |
| 6.00 | 0.085 | 0.119 | 0.167 | 0.234 | 1.610 |
| 8.00 | 0.077 | 0.119 | 0.163 | 0.236 | 1.955 |
| 10.00 | 0.083 | 0.122 | 0.163 | 0.227 | 2.302 |
| 12.00 | 0.078 | 0.118 | 0.168 | 0.237 | 2.569 |
| 14.00 | 0.084 | 0.121 | 0.164 | 0.231 | 2.899 |
| 16.00 | 0.076 | 0.122 | 0.161 | 0.236 | 3.272 |

The mean squared displacement of V, in Å²:

| Time (ps) | 300 K | 450 K | 575 K | 700 K | 850 K |
| --- | --- | --- | --- | --- | --- |
| 0.05 | 0.016 | 0.024 | 0.032 | 0.041 | 0.054 |
| 0.10 | 0.036 | 0.053 | 0.072 | 0.093 | 0.133 |
| 0.15 | 0.059 | 0.088 | 0.121 | 0.158 | 0.239 |
| 0.25 | 0.074 | 0.112 | 0.161 | 0.225 | 0.420 |
| 0.45 | 0.041 | 0.062 | 0.096 | 0.161 | 0.577 |
| 0.75 | 0.052 | 0.080 | 0.111 | 0.144 | 0.599 |
| 1.35 | 0.049 | 0.078 | 0.109 | 0.153 | 0.688 |
| 2.30 | 0.047 | 0.075 | 0.113 | 0.155 | 0.807 |
| 4.00 | 0.048 | 0.073 | 0.105 | 0.146 | 0.995 |
| 6.00 | 0.047 | 0.071 | 0.107 | 0.154 | 1.245 |
| 8.00 | 0.043 | 0.071 | 0.101 | 0.151 | 1.498 |
| 10.00 | 0.044 | 0.068 | 0.101 | 0.141 | 1.750 |
| 12.00 | 0.047 | 0.066 | 0.111 | 0.152 | 1.906 |
| 14.00 | 0.045 | 0.069 | 0.099 | 0.152 | 2.252 |
| 16.00 | 0.042 | 0.073 | 0.095 | 0.159 | 2.608 |

The mean squared displacement of Co, in Å²:

| Time (ps) | 300 K | 450 K | 575 K | 700 K | 850 K |
| --- | --- | --- | --- | --- | --- |
| 0.05 | 0.019 | 0.029 | 0.036 | 0.047 | 0.058 |
| 0.10 | 0.038 | 0.057 | 0.074 | 0.095 | 0.120 |
| 0.15 | 0.047 | 0.071 | 0.094 | 0.123 | 0.164 |
| 0.25 | 0.049 | 0.072 | 0.101 | 0.136 | 0.217 |
| 0.45 | 0.043 | 0.057 | 0.082 | 0.120 | 0.252 |
| 0.75 | 0.044 | 0.059 | 0.081 | 0.111 | 0.281 |
| 1.35 | 0.034 | 0.055 | 0.077 | 0.109 | 0.321 |
| 2.30 | 0.042 | 0.059 | 0.084 | 0.115 | 0.361 |
| 4.00 | 0.038 | 0.058 | 0.081 | 0.110 | 0.434 |
| 6.00 | 0.045 | 0.059 | 0.082 | 0.113 | 0.576 |
| 8.00 | 0.035 | 0.058 | 0.079 | 0.117 | 0.726 |
| 10.00 | 0.044 | 0.059 | 0.077 | 0.112 | 0.905 |
| 12.00 | 0.036 | 0.059 | 0.080 | 0.119 | 1.072 |
| 14.00 | 0.044 | 0.057 | 0.083 | 0.114 | 1.209 |
| 16.00 | 0.033 | 0.058 | 0.080 | 0.113 | 1.433 |

U is the variance of an atom's position along one direction, for the atoms that kept to one site, with their mean position over each picosecond within 1 Å of it, and B = 8π²U is the thermal factor that diffraction would measure. Their errors are from the scatter among copies of one site, and from how far the run was off its temperature, and are doubled, since the copies don't move independently. The counts and the furthest move compare an atom's mean position in the last picosecond with that in the first, so they leave out vibration and fast turning. D is a sixth of the slope of the mean squared displacement, between a tenth and four tenths of the run. It is resolved if it's over three times its error, from resampling the atoms, and ten atoms went beyond 2 Å, or if it's over twice its error and five went beyond 6 Å. The element then diffuses if two went beyond 6 Å, and otherwise D is an upper limit. Short of that, it changes place if any atom went beyond 2 Å, and strays if over a quarter of its atoms didn't keep to one site. Otherwise it vibrates, off its site if half its atoms ended over 0.5 Å from any. The box counts as shifted if a fifth of every element went beyond 2 Å, or lay off its sites once relaxed (half, if that changed the energy by over 1.5 meV per atom). U and B are then upper limits, and only an element that went half as far again as any other gets a D. A run that lost its order gets no D, which would not be this crystal's.

| T (K) | Element | Atoms | Kept one site | Median from a site (Å) | U (Å²) | B (Å²) | Over 2 Å | Over 6 Å | Furthest (Å) | D (cm²/s) | Verdict |
| --- | --- | --- | --- | --- | --- | --- | --- | --- | --- | --- | --- |
| 300 | F | 360 | 360 | 0.04 | 0.0136 ± 0.0001 | 1.08 ± 0.01 | 0 | 0 | 0.1 | not resolved | vibrates |
| 300 | V | 18 | 18 | 0.02 | 0.0080 ± 0.0002 | 0.63 ± 0.02 | 0 | 0 | 0.1 | not resolved | vibrates |
| 300 | Co | 90 | 90 | 0.02 | 0.0068 ± 0.0001 | 0.54 ± 0.01 | 0 | 0 | 0.1 | not resolved | vibrates |
| 450 | F | 360 | 360 | 0.05 | 0.0200 ± 0.0002 | 1.58 ± 0.01 | 0 | 0 | 0.1 | not resolved | vibrates |
| 450 | V | 18 | 18 | 0.03 | 0.0122 ± 0.0003 | 0.96 ± 0.02 | 0 | 0 | 0.1 | not resolved | vibrates |
| 450 | Co | 90 | 90 | 0.03 | 0.0097 ± 0.0001 | 0.76 ± 0.01 | 0 | 0 | 0.1 | not resolved | vibrates |
| 575 | F | 360 | 360 | 0.07 | 0.0273 ± 0.0004 | 2.16 ± 0.03 | 0 | 0 | 0.2 | not resolved | vibrates |
| 575 | V | 18 | 18 | 0.05 | 0.0176 ± 0.0006 | 1.39 ± 0.05 | 0 | 0 | 0.1 | not resolved | vibrates |
| 575 | Co | 90 | 90 | 0.03 | 0.0134 ± 0.0002 | 1.06 ± 0.02 | 0 | 0 | 0.1 | not resolved | vibrates |
| 700 | F | 360 | 360 | 0.10 | 0.0386 ± 0.0015 | 3.05 ± 0.12 | 0 | 0 | 0.3 | not resolved | vibrates |
| 700 | V | 18 | 18 | 0.06 | 0.0255 ± 0.0013 | 2.02 ± 0.10 | 0 | 0 | 0.2 | not resolved | vibrates |
| 700 | Co | 90 | 90 | 0.05 | 0.0188 ± 0.0008 | 1.48 ± 0.06 | 0 | 0 | 0.2 | not resolved | vibrates |
| 850 | F | 360 | 21 | 1.16 | at most 0.1311 | at most 10.35 | 85 | 0 | 5.3 | not given | order lost |
| 850 | V | 18 | 0 | 1.72 | none | none | 3 | 0 | 3.3 | not given | order lost |
| 850 | Co | 90 | 1 | 1.29 | none | none | 6 | 0 | 2.4 | not given | order lost |

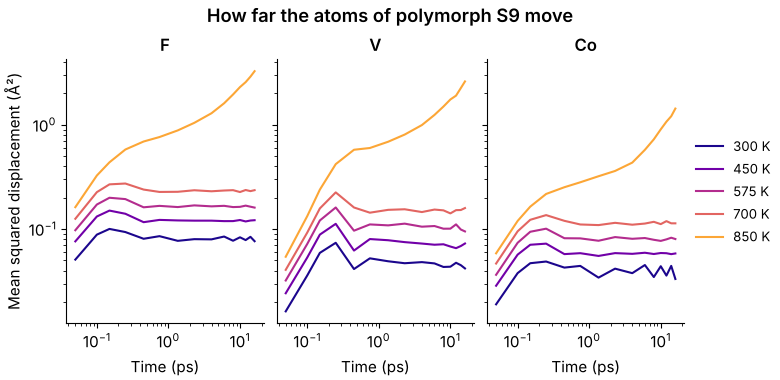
Each element's mean squared displacement against time in polymorph S9, with no defects put in. A level line is bounded motion, such as vibration or a group's turning, and one that keeps rising is hopping, diffusion or the sliding of layers or chains, or, in a run that lost its order, flow.

### Radial distributions

g(r) is the density of one element's atoms at a distance r from another's, over their mean density. It was gathered in the mean cell in steps of 0.05 Å, and is printed in steps of 0.1 Å from the first that isn't empty.

At 300 K:

| r (Å) | F–F | F–V | F–Co | V–V | V–Co | Co–Co |
| --- | --- | --- | --- | --- | --- | --- |
| 1.65 | 0 | 5.26 | 0.53 | 0 | 0 | 0 |
| 1.75 | 0 | 9.61 | 2.01 | 0 | 0 | 0 |
| 1.85 | 0 | 5.25 | 6.76 | 0 | 0 | 0 |
| 1.95 | 0 | 2.75 | 7.24 | 0 | 0 | 0 |
| 2.05 | 0 | 0.68 | 2.67 | 0 | 0 | 0 |
| 2.15 | 0 | 0.04 | 0.84 | 0 | 0 | 0 |
| 2.25 | 0.03 | 0 | 0.25 | 0 | 0 | 0 |
| 2.35 | 0.34 | 0 | 0.07 | 0 | 0 | 0 |
| 2.45 | 1.15 | 0 | 0.02 | 0 | 0 | 0 |
| 2.55 | 2.30 | 0 | 0 | 0 | 0 | 0 |
| 2.65 | 3.50 | 0 | 0 | 0 | 0 | 0 |
| 2.75 | 3.67 | 0 | 0 | 0 | 0 | 0 |
| 2.85 | 2.74 | 0 | 0 | 0 | 0 | 0 |
| 2.95 | 1.78 | 0 | 0 | 0 | 0 | 0.02 |
| 3.05 | 1.26 | 0.01 | 0.01 | 0 | 0 | 0.40 |
| 3.15 | 0.97 | 0.05 | 0.05 | 0 | 0 | 1.10 |
| 3.25 | 0.69 | 0.19 | 0.23 | 0 | 0 | 0.44 |
| 3.35 | 0.46 | 0.52 | 0.66 | 0 | 0.04 | 0.11 |
| 3.45 | 0.28 | 1.02 | 1.28 | 0 | 0.43 | 1.16 |
| 3.55 | 0.24 | 1.53 | 1.83 | 0 | 2.98 | 5.70 |
| 3.65 | 0.43 | 1.74 | 2.03 | 0 | 4.83 | 7.56 |
| 3.75 | 0.54 | 1.86 | 1.92 | 0 | 2.51 | 2.94 |
| 3.85 | 0.68 | 1.59 | 1.57 | 0 | 0.46 | 0.65 |
| 3.95 | 0.76 | 1.22 | 1.03 | 0 | 0.04 | 0.14 |
| 4.05 | 0.70 | 0.91 | 0.63 | 0 | 0 | 0.01 |
| 4.15 | 0.62 | 0.89 | 0.64 | 0 | 0 | 0 |
| 4.25 | 0.54 | 1.11 | 1.04 | 0 | 0 | 0.01 |
| 4.35 | 0.56 | 1.52 | 1.51 | 0 | 0.02 | 0.08 |
| 4.45 | 0.69 | 1.63 | 1.84 | 0 | 0.10 | 0.26 |
| 4.55 | 0.89 | 1.61 | 1.97 | 0.05 | 0.42 | 0.38 |
| 4.65 | 1.13 | 1.54 | 1.76 | 0.59 | 0.71 | 0.62 |
| 4.75 | 1.39 | 1.24 | 1.18 | 2.78 | 0.98 | 1.16 |
| 4.85 | 1.66 | 0.85 | 0.60 | 6.36 | 1.20 | 2.03 |
| 4.95 | 1.80 | 0.46 | 0.26 | 6.91 | 1.40 | 2.01 |
| 5.05 | 1.76 | 0.28 | 0.13 | 3.93 | 1.79 | 1.55 |
| 5.15 | 1.68 | 0.24 | 0.19 | 3.14 | 2.08 | 1.46 |
| 5.25 | 1.65 | 0.34 | 0.46 | 4.26 | 2.02 | 1.68 |
| 5.35 | 1.50 | 0.57 | 0.88 | 4.94 | 1.81 | 2.09 |
| 5.45 | 1.17 | 0.98 | 1.26 | 3.28 | 1.65 | 1.51 |
| 5.55 | 0.77 | 1.27 | 1.31 | 1.50 | 1.66 | 0.89 |
| 5.65 | 0.53 | 1.31 | 1.20 | 0.49 | 1.42 | 0.59 |
| 5.75 | 0.43 | 1.39 | 1.22 | 0.12 | 0.88 | 0.61 |
| 5.85 | 0.44 | 1.40 | 1.21 | 0.02 | 0.69 | 0.59 |
| 5.95 | 0.49 | 1.32 | 1.11 | 0 | 0.63 | 0.77 |

At 450 K:

| r (Å) | F–F | F–V | F–Co | V–V | V–Co | Co–Co |
| --- | --- | --- | --- | --- | --- | --- |
| 1.65 | 0 | 5.48 | 0.64 | 0 | 0 | 0 |
| 1.75 | 0 | 9.83 | 2.30 | 0 | 0 | 0 |
| 1.85 | 0 | 4.73 | 6.53 | 0 | 0 | 0 |
| 1.95 | 0 | 2.75 | 6.70 | 0 | 0 | 0 |
| 2.05 | 0 | 0.81 | 2.81 | 0 | 0 | 0 |
| 2.15 | 0 | 0.17 | 0.96 | 0 | 0 | 0 |
| 2.25 | 0.07 | 0.01 | 0.32 | 0 | 0 | 0 |
| 2.35 | 0.46 | 0 | 0.14 | 0 | 0 | 0 |
| 2.45 | 1.25 | 0 | 0.06 | 0 | 0 | 0 |
| 2.55 | 2.41 | 0 | 0.02 | 0 | 0 | 0 |
| 2.65 | 3.26 | 0 | 0.01 | 0 | 0 | 0 |
| 2.75 | 3.37 | 0 | 0 | 0 | 0 | 0 |
| 2.85 | 2.63 | 0 | 0 | 0 | 0 | 0 |
| 2.95 | 1.78 | 0 | 0.01 | 0 | 0 | 0.03 |
| 3.05 | 1.27 | 0.02 | 0.03 | 0 | 0 | 0.36 |
| 3.15 | 0.95 | 0.08 | 0.09 | 0 | 0 | 0.87 |
| 3.25 | 0.73 | 0.24 | 0.27 | 0 | 0 | 0.60 |
| 3.35 | 0.56 | 0.56 | 0.65 | 0 | 0.06 | 0.28 |
| 3.45 | 0.39 | 0.99 | 1.17 | 0 | 0.63 | 1.35 |
| 3.55 | 0.34 | 1.29 | 1.62 | 0 | 2.50 | 5.02 |
| 3.65 | 0.47 | 1.63 | 1.90 | 0 | 4.00 | 6.88 |
| 3.75 | 0.55 | 1.75 | 1.90 | 0 | 2.93 | 3.39 |
| 3.85 | 0.64 | 1.59 | 1.59 | 0 | 0.98 | 1.08 |
| 3.95 | 0.69 | 1.34 | 1.17 | 0 | 0.17 | 0.30 |
| 4.05 | 0.67 | 1.06 | 0.81 | 0 | 0.01 | 0.09 |
| 4.15 | 0.63 | 0.98 | 0.78 | 0 | 0 | 0.02 |
| 4.25 | 0.60 | 1.20 | 1.04 | 0 | 0.01 | 0.02 |
| 4.35 | 0.62 | 1.42 | 1.45 | 0 | 0.05 | 0.10 |
| 4.45 | 0.72 | 1.50 | 1.74 | 0 | 0.20 | 0.24 |
| 4.55 | 0.89 | 1.55 | 1.82 | 0.11 | 0.44 | 0.36 |
| 4.65 | 1.10 | 1.45 | 1.61 | 0.72 | 0.75 | 0.63 |
| 4.75 | 1.33 | 1.25 | 1.20 | 2.31 | 0.88 | 1.01 |
| 4.85 | 1.55 | 0.89 | 0.73 | 4.92 | 1.04 | 1.62 |
| 4.95 | 1.68 | 0.58 | 0.41 | 5.89 | 1.52 | 1.93 |
| 5.05 | 1.74 | 0.38 | 0.24 | 5.29 | 1.77 | 1.84 |
| 5.15 | 1.71 | 0.33 | 0.26 | 5.10 | 1.95 | 1.76 |
| 5.25 | 1.64 | 0.38 | 0.47 | 4.40 | 1.89 | 1.82 |
| 5.35 | 1.47 | 0.55 | 0.82 | 3.87 | 1.78 | 1.90 |
| 5.45 | 1.18 | 0.92 | 1.18 | 3.30 | 1.78 | 1.48 |
| 5.55 | 0.85 | 1.14 | 1.29 | 1.77 | 1.63 | 0.93 |
| 5.65 | 0.62 | 1.28 | 1.20 | 0.56 | 1.36 | 0.64 |
| 5.75 | 0.48 | 1.35 | 1.19 | 0.22 | 1.01 | 0.56 |
| 5.85 | 0.48 | 1.37 | 1.16 | 0.03 | 0.76 | 0.61 |
| 5.95 | 0.52 | 1.29 | 1.08 | 0 | 0.66 | 0.70 |

At 575 K:

| r (Å) | F–F | F–V | F–Co | V–V | V–Co | Co–Co |
| --- | --- | --- | --- | --- | --- | --- |
| 1.55 | 0 | 0.02 | 0 | 0 | 0 | 0 |
| 1.65 | 0 | 5.55 | 0.65 | 0 | 0 | 0 |
| 1.75 | 0 | 9.77 | 2.61 | 0 | 0 | 0 |
| 1.85 | 0 | 4.79 | 6.30 | 0 | 0 | 0 |
| 1.95 | 0 | 2.57 | 6.32 | 0 | 0 | 0 |
| 2.05 | 0 | 0.98 | 2.95 | 0 | 0 | 0 |
| 2.15 | 0.01 | 0.20 | 1.05 | 0 | 0 | 0 |
| 2.25 | 0.12 | 0.07 | 0.40 | 0 | 0 | 0 |
| 2.35 | 0.55 | 0 | 0.17 | 0 | 0 | 0 |
| 2.45 | 1.38 | 0 | 0.10 | 0 | 0 | 0 |
| 2.55 | 2.42 | 0 | 0.04 | 0 | 0 | 0 |
| 2.65 | 3.11 | 0 | 0.02 | 0 | 0 | 0 |
| 2.75 | 3.12 | 0 | 0.01 | 0 | 0 | 0 |
| 2.85 | 2.49 | 0 | 0.01 | 0 | 0 | 0 |
| 2.95 | 1.79 | 0 | 0.01 | 0 | 0 | 0.07 |
| 3.05 | 1.26 | 0.04 | 0.03 | 0 | 0 | 0.35 |
| 3.15 | 0.97 | 0.10 | 0.11 | 0 | 0 | 0.74 |
| 3.25 | 0.75 | 0.27 | 0.30 | 0 | 0 | 0.56 |
| 3.35 | 0.62 | 0.52 | 0.62 | 0 | 0.06 | 0.47 |
| 3.45 | 0.50 | 0.88 | 1.08 | 0 | 0.66 | 1.38 |
| 3.55 | 0.43 | 1.28 | 1.50 | 0 | 2.08 | 4.45 |
| 3.65 | 0.52 | 1.49 | 1.79 | 0 | 3.60 | 6.33 |
| 3.75 | 0.57 | 1.61 | 1.82 | 0 | 3.10 | 3.97 |
| 3.85 | 0.63 | 1.56 | 1.60 | 0 | 1.28 | 1.38 |
| 3.95 | 0.66 | 1.38 | 1.28 | 0 | 0.36 | 0.41 |
| 4.05 | 0.64 | 1.21 | 0.97 | 0 | 0.12 | 0.16 |
| 4.15 | 0.62 | 1.18 | 0.90 | 0 | 0.03 | 0.05 |
| 4.25 | 0.63 | 1.17 | 1.11 | 0 | 0.03 | 0.04 |
| 4.35 | 0.66 | 1.34 | 1.39 | 0 | 0.10 | 0.09 |
| 4.45 | 0.76 | 1.47 | 1.65 | 0.06 | 0.23 | 0.23 |
| 4.55 | 0.90 | 1.54 | 1.69 | 0.19 | 0.47 | 0.35 |
| 4.65 | 1.06 | 1.36 | 1.50 | 0.89 | 0.67 | 0.60 |
| 4.75 | 1.27 | 1.15 | 1.19 | 2.26 | 0.95 | 1.02 |
| 4.85 | 1.47 | 0.89 | 0.83 | 3.76 | 1.00 | 1.48 |
| 4.95 | 1.61 | 0.73 | 0.52 | 6.12 | 1.36 | 1.85 |
| 5.05 | 1.70 | 0.50 | 0.34 | 5.75 | 1.61 | 1.86 |
| 5.15 | 1.67 | 0.41 | 0.32 | 4.54 | 1.88 | 1.84 |
| 5.25 | 1.61 | 0.46 | 0.47 | 4.74 | 1.66 | 1.85 |
| 5.35 | 1.44 | 0.59 | 0.79 | 4.23 | 1.90 | 1.82 |
| 5.45 | 1.20 | 0.81 | 1.12 | 2.81 | 1.72 | 1.51 |
| 5.55 | 0.93 | 1.07 | 1.24 | 1.92 | 1.73 | 1.00 |
| 5.65 | 0.70 | 1.20 | 1.21 | 0.82 | 1.42 | 0.73 |
| 5.75 | 0.56 | 1.28 | 1.15 | 0.38 | 1.14 | 0.61 |
| 5.85 | 0.52 | 1.29 | 1.12 | 0.20 | 0.87 | 0.62 |
| 5.95 | 0.54 | 1.25 | 1.07 | 0.03 | 0.75 | 0.72 |

At 700 K:

| r (Å) | F–F | F–V | F–Co | V–V | V–Co | Co–Co |
| --- | --- | --- | --- | --- | --- | --- |
| 1.55 | 0 | 0.11 | 0.01 | 0 | 0 | 0 |
| 1.65 | 0 | 5.74 | 0.74 | 0 | 0 | 0 |
| 1.75 | 0 | 10.06 | 2.91 | 0 | 0 | 0 |
| 1.85 | 0 | 4.37 | 6.20 | 0 | 0 | 0 |
| 1.95 | 0 | 2.52 | 5.92 | 0 | 0 | 0 |
| 2.05 | 0 | 1.17 | 3.02 | 0 | 0 | 0 |
| 2.15 | 0.02 | 0.36 | 1.15 | 0 | 0 | 0 |
| 2.25 | 0.18 | 0.09 | 0.44 | 0 | 0 | 0 |
| 2.35 | 0.68 | 0.02 | 0.24 | 0 | 0 | 0 |
| 2.45 | 1.53 | 0.01 | 0.12 | 0 | 0 | 0 |
| 2.55 | 2.39 | 0 | 0.08 | 0 | 0 | 0 |
| 2.65 | 2.87 | 0 | 0.05 | 0 | 0 | 0 |
| 2.75 | 2.81 | 0 | 0.03 | 0 | 0 | 0 |
| 2.85 | 2.34 | 0 | 0.03 | 0 | 0.01 | 0.01 |
| 2.95 | 1.75 | 0 | 0.04 | 0 | 0 | 0.08 |
| 3.05 | 1.28 | 0.03 | 0.06 | 0 | 0 | 0.26 |
| 3.15 | 0.96 | 0.09 | 0.15 | 0 | 0 | 0.57 |
| 3.25 | 0.80 | 0.26 | 0.31 | 0 | 0.02 | 0.58 |
| 3.35 | 0.69 | 0.48 | 0.57 | 0 | 0.16 | 0.67 |
| 3.45 | 0.61 | 0.78 | 0.93 | 0 | 0.67 | 1.45 |
| 3.55 | 0.57 | 1.09 | 1.28 | 0 | 1.82 | 3.78 |
| 3.65 | 0.59 | 1.37 | 1.56 | 0 | 2.99 | 5.62 |
| 3.75 | 0.62 | 1.48 | 1.72 | 0 | 2.86 | 4.27 |
| 3.85 | 0.63 | 1.48 | 1.61 | 0 | 1.67 | 1.96 |
| 3.95 | 0.63 | 1.48 | 1.39 | 0 | 0.80 | 0.73 |
| 4.05 | 0.61 | 1.34 | 1.20 | 0 | 0.23 | 0.26 |
| 4.15 | 0.62 | 1.27 | 1.11 | 0 | 0.10 | 0.14 |
| 4.25 | 0.66 | 1.28 | 1.22 | 0.03 | 0.07 | 0.09 |
| 4.35 | 0.71 | 1.33 | 1.35 | 0 | 0.12 | 0.12 |
| 4.45 | 0.79 | 1.40 | 1.52 | 0.15 | 0.18 | 0.18 |
| 4.55 | 0.89 | 1.35 | 1.55 | 0.34 | 0.37 | 0.33 |
| 4.65 | 1.04 | 1.28 | 1.38 | 0.91 | 0.53 | 0.54 |
| 4.75 | 1.18 | 1.18 | 1.16 | 2.06 | 0.86 | 0.88 |
| 4.85 | 1.36 | 0.99 | 0.89 | 3.80 | 0.99 | 1.29 |
| 4.95 | 1.48 | 0.82 | 0.67 | 4.78 | 1.29 | 1.79 |
| 5.05 | 1.58 | 0.64 | 0.49 | 5.63 | 1.57 | 1.93 |
| 5.15 | 1.61 | 0.52 | 0.45 | 4.67 | 1.68 | 1.85 |
| 5.25 | 1.57 | 0.51 | 0.54 | 4.83 | 1.70 | 1.87 |
| 5.35 | 1.46 | 0.60 | 0.75 | 3.72 | 1.78 | 1.79 |
| 5.45 | 1.27 | 0.79 | 1.00 | 2.99 | 1.71 | 1.61 |
| 5.55 | 1.04 | 0.98 | 1.17 | 2.28 | 1.63 | 1.19 |
| 5.65 | 0.81 | 1.16 | 1.20 | 1.55 | 1.48 | 0.82 |
| 5.75 | 0.67 | 1.19 | 1.12 | 0.79 | 1.27 | 0.60 |
| 5.85 | 0.59 | 1.21 | 1.08 | 0.37 | 1.02 | 0.57 |
| 5.95 | 0.60 | 1.23 | 1.05 | 0.15 | 0.86 | 0.60 |

At 850 K:

| r (Å) | F–F | F–V | F–Co | V–V | V–Co | Co–Co |
| --- | --- | --- | --- | --- | --- | --- |
| 1.55 | 0 | 0.20 | 0.01 | 0 | 0 | 0 |
| 1.65 | 0 | 7.77 | 0.95 | 0 | 0 | 0 |
| 1.75 | 0 | 10.84 | 3.80 | 0 | 0 | 0 |
| 1.85 | 0 | 3.42 | 7.00 | 0 | 0 | 0 |
| 1.95 | 0 | 2.09 | 6.09 | 0 | 0 | 0 |
| 2.05 | 0.01 | 1.27 | 2.88 | 0 | 0 | 0 |
| 2.15 | 0.07 | 0.58 | 1.09 | 0 | 0 | 0 |
| 2.25 | 0.32 | 0.28 | 0.38 | 0 | 0 | 0 |
| 2.35 | 0.93 | 0.16 | 0.12 | 0 | 0 | 0 |
| 2.45 | 1.73 | 0.08 | 0.06 | 0 | 0 | 0 |
| 2.55 | 2.42 | 0.06 | 0.04 | 0 | 0 | 0 |
| 2.65 | 2.69 | 0.04 | 0.05 | 0 | 0 | 0 |
| 2.75 | 2.52 | 0.02 | 0.04 | 0 | 0 | 0 |
| 2.85 | 2.01 | 0.07 | 0.06 | 0 | 0.01 | 0 |
| 2.95 | 1.49 | 0.12 | 0.07 | 0 | 0.02 | 0 |
| 3.05 | 1.09 | 0.16 | 0.11 | 0 | 0.01 | 0.01 |
| 3.15 | 0.80 | 0.28 | 0.15 | 0 | 0.03 | 0.04 |
| 3.25 | 0.69 | 0.40 | 0.23 | 0 | 0.02 | 0.19 |
| 3.35 | 0.64 | 0.45 | 0.36 | 0 | 0.10 | 0.54 |
| 3.45 | 0.66 | 0.56 | 0.53 | 0 | 0.30 | 1.45 |
| 3.55 | 0.70 | 0.63 | 0.78 | 0 | 0.79 | 2.99 |
| 3.65 | 0.78 | 0.77 | 1.07 | 0 | 1.94 | 5.05 |
| 3.75 | 0.87 | 0.93 | 1.34 | 0 | 2.21 | 5.24 |
| 3.85 | 0.88 | 0.99 | 1.58 | 0.04 | 1.65 | 3.20 |
| 3.95 | 0.84 | 1.10 | 1.69 | 0.04 | 1.05 | 1.26 |
| 4.05 | 0.80 | 1.19 | 1.74 | 0 | 0.60 | 0.38 |
| 4.15 | 0.78 | 1.34 | 1.75 | 0.04 | 0.55 | 0.09 |
| 4.25 | 0.78 | 1.35 | 1.76 | 0.14 | 0.55 | 0.07 |
| 4.35 | 0.81 | 1.43 | 1.73 | 0.41 | 0.58 | 0.08 |
| 4.45 | 0.86 | 1.43 | 1.59 | 0.52 | 0.59 | 0.11 |
| 4.55 | 0.89 | 1.44 | 1.37 | 0.87 | 0.73 | 0.20 |
| 4.65 | 0.94 | 1.37 | 1.10 | 1.14 | 0.80 | 0.26 |
| 4.75 | 1.01 | 1.26 | 0.81 | 1.83 | 0.99 | 0.48 |
| 4.85 | 1.09 | 1.10 | 0.67 | 2.30 | 1.03 | 0.75 |
| 4.95 | 1.17 | 0.98 | 0.58 | 2.90 | 1.30 | 1.29 |
| 5.05 | 1.27 | 0.81 | 0.60 | 3.50 | 1.43 | 2.09 |
| 5.15 | 1.33 | 0.74 | 0.68 | 3.88 | 1.46 | 2.73 |
| 5.25 | 1.35 | 0.69 | 0.76 | 3.87 | 1.49 | 3.12 |
| 5.35 | 1.32 | 0.66 | 0.91 | 3.43 | 1.30 | 2.92 |
| 5.45 | 1.24 | 0.74 | 1.07 | 3.17 | 1.14 | 2.08 |
| 5.55 | 1.14 | 0.80 | 1.23 | 3.09 | 0.96 | 1.20 |
| 5.65 | 1.02 | 0.82 | 1.22 | 2.73 | 0.70 | 0.66 |
| 5.75 | 0.94 | 0.83 | 1.09 | 2.27 | 0.53 | 0.32 |
| 5.85 | 0.88 | 0.90 | 0.96 | 1.96 | 0.44 | 0.23 |
| 5.95 | 0.86 | 0.93 | 0.87 | 2.01 | 0.37 | 0.25 |

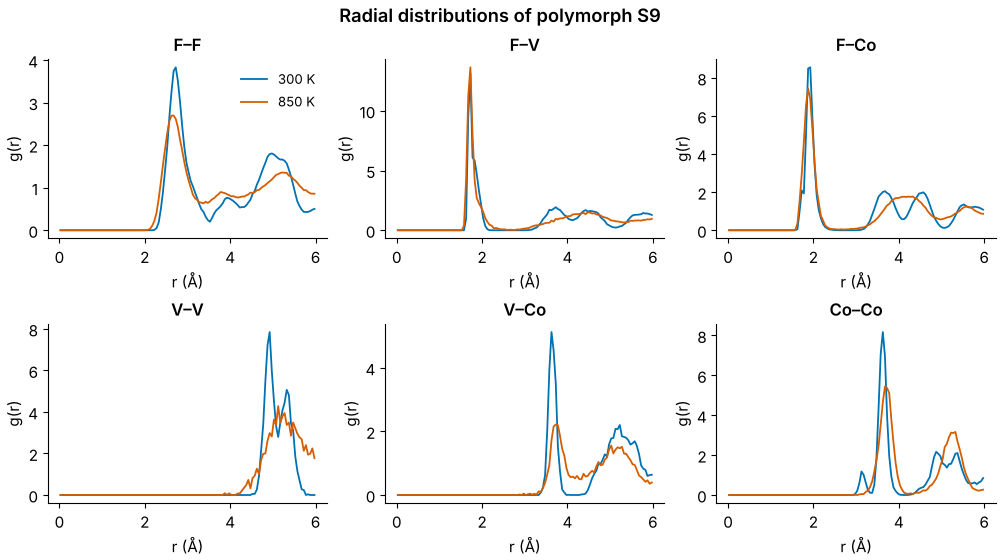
The radial distribution of each pair of elements in polymorph S9, at 300 and 850 K.

The number of neighbours is the integral of 4πr²ρ g(r) out to the minimum after the first peak, on the finer steps. A peak under 0.8 doesn't count, and a pair is left out unless g(r), smoothed, then falls to under 1 and under 0.6 of the peak within the range gathered.

| T (K) | Pair | Peak (Å) | Height | Minimum (Å) | Of the second round the first | Of the first round the second |
| --- | --- | --- | --- | --- | --- | --- |
| 300 | F–F | 2.73 | 3.8 | 3.55 | 12.16 | 12.16 |
| 450 | F–F | 2.73 | 3.5 | 3.55 | 12.12 | 12.12 |
| 575 | F–F | 2.73 | 3.2 | 3.55 | 12.02 | 12.02 |
| 700 | F–F | 2.68 | 3.0 | 3.60 | 12.03 | 12.03 |
| 850 | F–F | 2.68 | 2.7 | 3.40 | 9.14 | 9.14 |
| 300 | F–V | 1.73 | 13.1 | 2.40 | 0.30 | 6.00 |
| 450 | F–V | 1.73 | 12.7 | 2.45 | 0.30 | 6.00 |
| 575 | F–V | 1.73 | 11.9 | 2.50 | 0.30 | 6.00 |
| 700 | F–V | 1.73 | 11.8 | 2.65 | 0.30 | 6.00 |
| 850 | F–V | 1.73 | 13.6 | 2.70 | 0.30 | 5.91 |
| 300 | F–Co | 1.93 | 8.6 | 2.80 | 1.50 | 6.00 |
| 450 | F–Co | 1.88 | 7.9 | 2.85 | 1.50 | 6.00 |
| 575 | F–Co | 1.88 | 7.3 | 2.85 | 1.50 | 6.00 |
| 700 | F–Co | 1.88 | 6.9 | 2.90 | 1.50 | 5.99 |
| 850 | F–Co | 1.88 | 7.4 | 2.70 | 1.41 | 5.65 |
| 300 | V–Co | 3.62 | 5.1 | 4.20 | 3.00 | 0.60 |
| 450 | V–Co | 3.68 | 4.0 | 4.20 | 3.00 | 0.60 |
| 575 | V–Co | 3.62 | 3.6 | 4.20 | 3.00 | 0.60 |
| 700 | V–Co | 3.68 | 3.2 | 4.25 | 2.99 | 0.60 |
| 850 | V–Co | 3.73 | 2.2 | 4.30 | 2.45 | 0.49 |
| 300 | Co–Co | 3.12 | 1.2 | 3.35 | 0.40 | 0.40 |
| 450 | Co–Co | 3.62 | 7.3 | 4.20 | 5.20 | 5.20 |
| 575 | Co–Co | 3.62 | 6.5 | 4.25 | 5.20 | 5.20 |
| 700 | Co–Co | 3.68 | 5.7 | 4.30 | 5.19 | 5.19 |
| 850 | Co–Co | 3.68 | 5.4 | 4.30 | 4.82 | 4.82 |

### Vibrational spectra

Each element's spectrum is the power of the Fourier transform of its velocities, in overlapping windows of 4 ps, with the frequencies corrected for the time step. For comparison the 1404 harmonic modes of the same box were found at 0 K by finite displacements, up to 25.0 THz, and none is imaginary beyond 0.3i THz. The difference between the two is from expansion and anharmonic motion.

The spectrum of F in 1/THz, smoothed by a Gaussian of σ = 0.30 THz, up to 28.8 THz and without the empty rows:

| THz | Harmonic | 300 K | 450 K | 575 K | 700 K | 850 K |
| --- | --- | --- | --- | --- | --- | --- |
| 0.25 | 0.002 | 0.000 | 0.000 | 0.001 | 0.001 | 0.008 |
| 0.75 | 0.002 | 0.003 | 0.003 | 0.004 | 0.006 | 0.025 |
| 1.25 | 0.009 | 0.012 | 0.012 | 0.015 | 0.021 | 0.047 |
| 1.75 | 0.031 | 0.033 | 0.033 | 0.037 | 0.042 | 0.064 |
| 2.25 | 0.043 | 0.046 | 0.047 | 0.052 | 0.054 | 0.071 |
| 2.75 | 0.057 | 0.061 | 0.062 | 0.067 | 0.070 | 0.075 |
| 3.25 | 0.073 | 0.072 | 0.075 | 0.078 | 0.080 | 0.079 |
| 3.75 | 0.087 | 0.086 | 0.091 | 0.086 | 0.087 | 0.080 |
| 4.25 | 0.097 | 0.095 | 0.094 | 0.088 | 0.088 | 0.079 |
| 4.75 | 0.096 | 0.093 | 0.089 | 0.089 | 0.087 | 0.081 |
| 5.25 | 0.092 | 0.090 | 0.089 | 0.086 | 0.087 | 0.087 |
| 5.75 | 0.081 | 0.082 | 0.084 | 0.081 | 0.084 | 0.088 |
| 6.25 | 0.072 | 0.076 | 0.079 | 0.080 | 0.082 | 0.083 |
| 6.75 | 0.074 | 0.079 | 0.080 | 0.081 | 0.081 | 0.079 |
| 7.25 | 0.077 | 0.081 | 0.078 | 0.076 | 0.075 | 0.074 |
| 7.75 | 0.076 | 0.072 | 0.071 | 0.069 | 0.070 | 0.068 |
| 8.25 | 0.064 | 0.064 | 0.065 | 0.067 | 0.068 | 0.065 |
| 8.75 | 0.060 | 0.067 | 0.067 | 0.070 | 0.069 | 0.064 |
| 9.25 | 0.074 | 0.076 | 0.075 | 0.075 | 0.072 | 0.068 |
| 9.75 | 0.084 | 0.081 | 0.081 | 0.077 | 0.077 | 0.064 |
| 10.25 | 0.072 | 0.072 | 0.075 | 0.068 | 0.066 | 0.050 |
| 10.75 | 0.056 | 0.055 | 0.054 | 0.052 | 0.049 | 0.039 |
| 11.25 | 0.047 | 0.043 | 0.040 | 0.040 | 0.037 | 0.031 |
| 11.75 | 0.041 | 0.033 | 0.031 | 0.032 | 0.031 | 0.027 |
| 12.25 | 0.030 | 0.028 | 0.027 | 0.029 | 0.029 | 0.026 |
| 12.75 | 0.022 | 0.026 | 0.027 | 0.029 | 0.029 | 0.025 |
| 13.25 | 0.020 | 0.026 | 0.028 | 0.029 | 0.029 | 0.024 |
| 13.75 | 0.020 | 0.028 | 0.030 | 0.029 | 0.030 | 0.025 |
| 14.25 | 0.026 | 0.033 | 0.031 | 0.030 | 0.029 | 0.025 |
| 14.75 | 0.045 | 0.033 | 0.030 | 0.030 | 0.027 | 0.023 |
| 15.25 | 0.041 | 0.029 | 0.028 | 0.028 | 0.025 | 0.022 |
| 15.75 | 0.030 | 0.026 | 0.026 | 0.025 | 0.024 | 0.020 |
| 16.25 | 0.027 | 0.025 | 0.025 | 0.024 | 0.023 | 0.018 |
| 16.75 | 0.023 | 0.024 | 0.025 | 0.025 | 0.023 | 0.017 |
| 17.25 | 0.027 | 0.023 | 0.024 | 0.024 | 0.022 | 0.018 |
| 17.75 | 0.022 | 0.024 | 0.023 | 0.023 | 0.021 | 0.019 |
| 18.25 | 0.026 | 0.023 | 0.022 | 0.021 | 0.020 | 0.019 |
| 18.75 | 0.030 | 0.020 | 0.018 | 0.017 | 0.017 | 0.020 |
| 19.25 | 0.017 | 0.013 | 0.012 | 0.013 | 0.013 | 0.020 |
| 19.75 | 0.002 | 0.006 | 0.008 | 0.010 | 0.011 | 0.022 |
| 20.25 | 0.000 | 0.007 | 0.010 | 0.013 | 0.017 | 0.024 |
| 20.75 | 0.014 | 0.023 | 0.026 | 0.025 | 0.027 | 0.020 |
| 21.25 | 0.036 | 0.026 | 0.025 | 0.022 | 0.021 | 0.015 |
| 21.75 | 0.018 | 0.019 | 0.018 | 0.016 | 0.016 | 0.016 |
| 22.25 | 0.013 | 0.010 | 0.010 | 0.010 | 0.010 | 0.018 |
| 22.75 | 0.001 | 0.004 | 0.005 | 0.007 | 0.009 | 0.017 |
| 23.25 | 0.005 | 0.010 | 0.010 | 0.012 | 0.011 | 0.013 |
| 23.75 | 0.013 | 0.015 | 0.012 | 0.013 | 0.010 | 0.010 |
| 24.25 | 0.011 | 0.011 | 0.010 | 0.011 | 0.008 | 0.007 |
| 24.75 | 0.010 | 0.008 | 0.006 | 0.006 | 0.004 | 0.004 |
| 25.25 | 0.004 | 0.002 | 0.002 | 0.002 | 0.002 | 0.003 |
| 25.75 | 0.000 | 0.001 | 0.001 | 0.001 | 0.001 | 0.002 |
| 26.25 | 0.000 | 0.000 | 0.001 | 0.001 | 0.001 | 0.001 |
| 26.75 | 0.000 | 0.000 | 0.001 | 0.001 | 0.001 | 0.001 |
| 27.25 | 0.000 | 0.000 | 0.000 | 0.001 | 0.001 | 0.001 |
| 27.75 | 0.000 | 0.000 | 0.000 | 0.000 | 0.001 | 0.001 |
| 28.25 | 0.000 | 0.000 | 0.000 | 0.000 | 0.000 | 0.001 |
| 28.75 | 0.000 | 0.000 | 0.000 | 0.000 | 0.000 | 0.001 |

The spectrum of V in 1/THz, smoothed by a Gaussian of σ = 0.30 THz, up to 28.8 THz and without the empty rows:

| THz | Harmonic | 300 K | 450 K | 575 K | 700 K | 850 K |
| --- | --- | --- | --- | --- | --- | --- |
| 0.25 | 0.004 | 0.000 | 0.001 | 0.001 | 0.002 | 0.018 |
| 0.75 | 0.005 | 0.006 | 0.008 | 0.011 | 0.018 | 0.070 |
| 1.25 | 0.033 | 0.047 | 0.046 | 0.054 | 0.078 | 0.132 |
| 1.75 | 0.125 | 0.125 | 0.125 | 0.130 | 0.139 | 0.131 |
| 2.25 | 0.133 | 0.118 | 0.126 | 0.127 | 0.117 | 0.091 |
| 2.75 | 0.090 | 0.086 | 0.087 | 0.088 | 0.083 | 0.063 |
| 3.25 | 0.073 | 0.064 | 0.062 | 0.058 | 0.057 | 0.048 |
| 3.75 | 0.047 | 0.044 | 0.049 | 0.043 | 0.044 | 0.039 |
| 4.25 | 0.043 | 0.042 | 0.041 | 0.036 | 0.036 | 0.033 |
| 4.75 | 0.035 | 0.034 | 0.030 | 0.029 | 0.029 | 0.032 |
| 5.25 | 0.018 | 0.021 | 0.021 | 0.020 | 0.022 | 0.032 |
| 5.75 | 0.013 | 0.016 | 0.018 | 0.018 | 0.020 | 0.031 |
| 6.25 | 0.020 | 0.020 | 0.021 | 0.022 | 0.024 | 0.033 |
| 6.75 | 0.024 | 0.025 | 0.028 | 0.029 | 0.030 | 0.035 |
| 7.25 | 0.039 | 0.034 | 0.037 | 0.035 | 0.036 | 0.035 |
| 7.75 | 0.035 | 0.036 | 0.043 | 0.045 | 0.048 | 0.038 |
| 8.25 | 0.047 | 0.051 | 0.058 | 0.060 | 0.061 | 0.047 |
| 8.75 | 0.087 | 0.077 | 0.079 | 0.078 | 0.073 | 0.067 |
| 9.25 | 0.112 | 0.100 | 0.103 | 0.094 | 0.094 | 0.098 |
| 9.75 | 0.105 | 0.108 | 0.116 | 0.102 | 0.108 | 0.088 |
| 10.25 | 0.081 | 0.083 | 0.087 | 0.073 | 0.079 | 0.050 |
| 10.75 | 0.053 | 0.042 | 0.041 | 0.038 | 0.039 | 0.029 |
| 11.25 | 0.021 | 0.019 | 0.019 | 0.019 | 0.020 | 0.019 |
| 11.75 | 0.007 | 0.010 | 0.011 | 0.012 | 0.013 | 0.013 |
| 12.25 | 0.003 | 0.006 | 0.008 | 0.009 | 0.010 | 0.009 |
| 12.75 | 0.002 | 0.005 | 0.007 | 0.007 | 0.009 | 0.007 |
| 13.25 | 0.001 | 0.004 | 0.007 | 0.007 | 0.008 | 0.006 |
| 13.75 | 0.001 | 0.005 | 0.006 | 0.008 | 0.008 | 0.005 |
| 14.25 | 0.002 | 0.006 | 0.008 | 0.009 | 0.009 | 0.004 |
| 14.75 | 0.005 | 0.009 | 0.010 | 0.012 | 0.011 | 0.004 |
| 15.25 | 0.013 | 0.013 | 0.016 | 0.014 | 0.012 | 0.003 |
| 15.75 | 0.027 | 0.020 | 0.021 | 0.016 | 0.013 | 0.003 |
| 16.25 | 0.041 | 0.026 | 0.025 | 0.019 | 0.015 | 0.003 |
| 16.75 | 0.028 | 0.027 | 0.028 | 0.021 | 0.017 | 0.003 |
| 17.25 | 0.034 | 0.025 | 0.024 | 0.021 | 0.018 | 0.003 |
| 17.75 | 0.020 | 0.023 | 0.020 | 0.020 | 0.017 | 0.004 |
| 18.25 | 0.017 | 0.022 | 0.022 | 0.020 | 0.019 | 0.004 |
| 18.75 | 0.032 | 0.023 | 0.023 | 0.021 | 0.023 | 0.006 |
| 19.25 | 0.024 | 0.016 | 0.017 | 0.017 | 0.022 | 0.008 |
| 19.75 | 0.002 | 0.009 | 0.011 | 0.013 | 0.019 | 0.011 |
| 20.25 | 0.000 | 0.006 | 0.009 | 0.011 | 0.017 | 0.017 |
| 20.75 | 0.005 | 0.009 | 0.012 | 0.012 | 0.018 | 0.021 |
| 21.25 | 0.011 | 0.008 | 0.010 | 0.010 | 0.014 | 0.026 |
| 21.75 | 0.003 | 0.005 | 0.007 | 0.008 | 0.012 | 0.045 |
| 22.25 | 0.002 | 0.005 | 0.007 | 0.010 | 0.017 | 0.078 |
| 22.75 | 0.002 | 0.015 | 0.022 | 0.033 | 0.050 | 0.102 |
| 23.25 | 0.040 | 0.081 | 0.079 | 0.095 | 0.091 | 0.110 |
| 23.75 | 0.117 | 0.146 | 0.113 | 0.122 | 0.102 | 0.096 |
| 24.25 | 0.119 | 0.133 | 0.120 | 0.127 | 0.093 | 0.059 |
| 24.75 | 0.137 | 0.100 | 0.075 | 0.072 | 0.045 | 0.030 |
| 25.25 | 0.052 | 0.029 | 0.018 | 0.016 | 0.013 | 0.017 |
| 25.75 | 0.003 | 0.004 | 0.004 | 0.005 | 0.006 | 0.010 |
| 26.25 | 0.000 | 0.002 | 0.002 | 0.003 | 0.004 | 0.006 |
| 26.75 | 0.000 | 0.001 | 0.002 | 0.002 | 0.002 | 0.004 |
| 27.25 | 0.000 | 0.001 | 0.001 | 0.001 | 0.002 | 0.003 |
| 27.75 | 0.000 | 0.001 | 0.001 | 0.001 | 0.001 | 0.002 |
| 28.25 | 0.000 | 0.000 | 0.001 | 0.001 | 0.001 | 0.001 |
| 28.75 | 0.000 | 0.000 | 0.001 | 0.001 | 0.001 | 0.001 |

The spectrum of Co in 1/THz, smoothed by a Gaussian of σ = 0.30 THz, up to 28.8 THz and without the empty rows:

| THz | Harmonic | 300 K | 450 K | 575 K | 700 K | 850 K |
| --- | --- | --- | --- | --- | --- | --- |
| 0.25 | 0.005 | 0.002 | 0.001 | 0.001 | 0.002 | 0.010 |
| 0.75 | 0.006 | 0.008 | 0.008 | 0.010 | 0.014 | 0.030 |
| 1.25 | 0.021 | 0.023 | 0.024 | 0.031 | 0.040 | 0.054 |
| 1.75 | 0.055 | 0.054 | 0.057 | 0.065 | 0.068 | 0.074 |
| 2.25 | 0.075 | 0.081 | 0.084 | 0.092 | 0.090 | 0.082 |
| 2.75 | 0.101 | 0.104 | 0.108 | 0.113 | 0.110 | 0.087 |
| 3.25 | 0.109 | 0.103 | 0.106 | 0.106 | 0.102 | 0.089 |
| 3.75 | 0.094 | 0.095 | 0.098 | 0.096 | 0.100 | 0.083 |
| 4.25 | 0.092 | 0.101 | 0.099 | 0.097 | 0.101 | 0.081 |
| 4.75 | 0.100 | 0.105 | 0.104 | 0.102 | 0.102 | 0.087 |
| 5.25 | 0.108 | 0.106 | 0.108 | 0.102 | 0.101 | 0.095 |
| 5.75 | 0.092 | 0.092 | 0.097 | 0.090 | 0.091 | 0.094 |
| 6.25 | 0.079 | 0.081 | 0.084 | 0.082 | 0.081 | 0.086 |
| 6.75 | 0.081 | 0.076 | 0.075 | 0.074 | 0.075 | 0.078 |
| 7.25 | 0.062 | 0.067 | 0.066 | 0.065 | 0.068 | 0.072 |
| 7.75 | 0.055 | 0.057 | 0.057 | 0.058 | 0.061 | 0.069 |
| 8.25 | 0.047 | 0.048 | 0.051 | 0.055 | 0.058 | 0.066 |
| 8.75 | 0.045 | 0.050 | 0.052 | 0.055 | 0.057 | 0.065 |
| 9.25 | 0.040 | 0.050 | 0.054 | 0.055 | 0.059 | 0.068 |
| 9.75 | 0.041 | 0.053 | 0.058 | 0.058 | 0.062 | 0.069 |
| 10.25 | 0.052 | 0.064 | 0.069 | 0.064 | 0.064 | 0.066 |
| 10.75 | 0.068 | 0.077 | 0.074 | 0.070 | 0.061 | 0.061 |
| 11.25 | 0.090 | 0.080 | 0.068 | 0.063 | 0.052 | 0.053 |
| 11.75 | 0.099 | 0.065 | 0.052 | 0.048 | 0.040 | 0.043 |
| 12.25 | 0.070 | 0.044 | 0.036 | 0.035 | 0.032 | 0.035 |
| 12.75 | 0.035 | 0.028 | 0.027 | 0.027 | 0.027 | 0.028 |
| 13.25 | 0.014 | 0.020 | 0.022 | 0.023 | 0.024 | 0.024 |
| 13.75 | 0.008 | 0.019 | 0.021 | 0.022 | 0.023 | 0.021 |
| 14.25 | 0.011 | 0.023 | 0.023 | 0.023 | 0.022 | 0.020 |
| 14.75 | 0.028 | 0.026 | 0.023 | 0.023 | 0.020 | 0.018 |
| 15.25 | 0.035 | 0.023 | 0.021 | 0.021 | 0.017 | 0.015 |
| 15.75 | 0.025 | 0.018 | 0.017 | 0.017 | 0.015 | 0.014 |
| 16.25 | 0.015 | 0.015 | 0.014 | 0.014 | 0.014 | 0.012 |
| 16.75 | 0.013 | 0.013 | 0.013 | 0.013 | 0.013 | 0.011 |
| 17.25 | 0.014 | 0.012 | 0.012 | 0.012 | 0.011 | 0.010 |
| 17.75 | 0.011 | 0.011 | 0.010 | 0.011 | 0.010 | 0.010 |
| 18.25 | 0.013 | 0.010 | 0.009 | 0.009 | 0.009 | 0.009 |
| 18.75 | 0.012 | 0.008 | 0.007 | 0.007 | 0.007 | 0.009 |
| 19.25 | 0.005 | 0.005 | 0.005 | 0.006 | 0.006 | 0.008 |
| 19.75 | 0.000 | 0.003 | 0.004 | 0.005 | 0.006 | 0.009 |
| 20.25 | 0.000 | 0.004 | 0.005 | 0.007 | 0.009 | 0.009 |
| 20.75 | 0.005 | 0.013 | 0.014 | 0.014 | 0.016 | 0.009 |
| 21.25 | 0.021 | 0.019 | 0.018 | 0.016 | 0.015 | 0.009 |
| 21.75 | 0.020 | 0.022 | 0.020 | 0.017 | 0.017 | 0.012 |
| 22.25 | 0.019 | 0.013 | 0.013 | 0.011 | 0.010 | 0.013 |
| 22.75 | 0.002 | 0.002 | 0.003 | 0.003 | 0.004 | 0.009 |
| 23.25 | 0.000 | 0.001 | 0.001 | 0.002 | 0.002 | 0.005 |
| 23.75 | 0.000 | 0.001 | 0.001 | 0.002 | 0.002 | 0.003 |
| 24.25 | 0.000 | 0.001 | 0.001 | 0.001 | 0.002 | 0.002 |
| 24.75 | 0.001 | 0.001 | 0.001 | 0.001 | 0.001 | 0.002 |
| 25.25 | 0.000 | 0.001 | 0.001 | 0.001 | 0.001 | 0.001 |
| 25.75 | 0.000 | 0.000 | 0.001 | 0.001 | 0.001 | 0.001 |
| 26.25 | 0.000 | 0.000 | 0.000 | 0.001 | 0.001 | 0.001 |
| 26.75 | 0.000 | 0.000 | 0.000 | 0.000 | 0.001 | 0.001 |
| 27.25 | 0.000 | 0.000 | 0.000 | 0.000 | 0.000 | 0.001 |
| 27.75 | 0.000 | 0.000 | 0.000 | 0.000 | 0.000 | 0.001 |

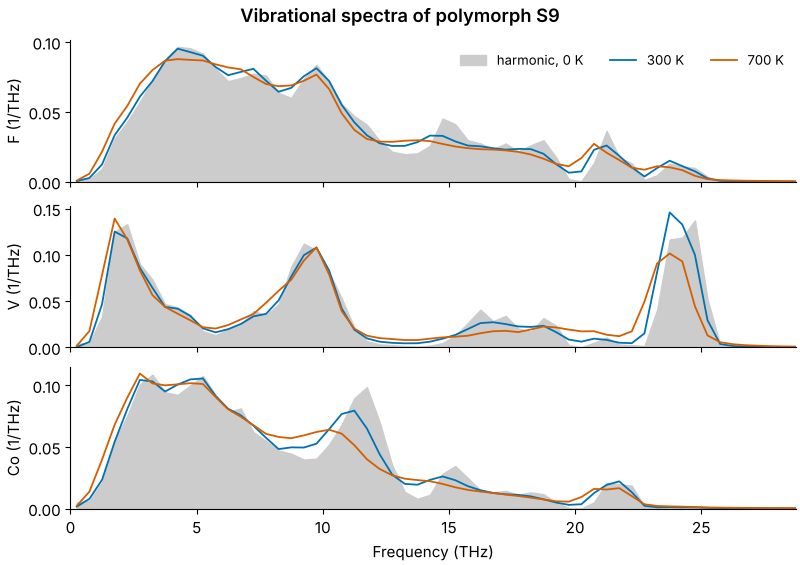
Each element's vibrational spectrum in polymorph S9, from its velocities at 300 and 700 K, over the harmonic spectrum of the same box at 0 K (grey). Each curve has an area of 1.

Each element's mean frequency is the first moment of its spectrum before smoothing, from 0.2 THz to a quarter above the highest harmonic mode. Broad tails count in it, so it can rise while the peaks fall. The table has it in THz, with the error from the scatter between parts of the run, and its change from the harmonic one.

| Element | Harmonic | 300 K | 450 K | 575 K | 700 K | 850 K |
| --- | --- | --- | --- | --- | --- | --- |
| F | 9.45 | 9.38 ± 0.02 (−0.7%) | 9.32 ± 0.02 (−1.4%) | 9.31 ± 0.05 (−1.5%) | 9.18 ± 0.05 (−2.8%) | 8.90 ± 0.05 (−5.9%) |
| V | 11.86 | 12.22 ± 0.19 (+3.0%) | 11.70 ± 0.12 (−1.3%) | 11.91 ± 0.31 (+0.5%) | 11.43 ± 0.20 (−3.6%) | 11.40 ± 0.23 (−3.9%) |
| Co | 8.10 | 8.03 ± 0.02 (−0.8%) | 7.93 ± 0.04 (−2.1%) | 7.84 ± 0.07 (−3.3%) | 7.75 ± 0.07 (−4.3%) | 7.81 ± 0.05 (−3.6%) |

